# Simulated properties of Y3Ga5B8O24, polymorph F1 (part 1 of 2)

The nominal charges in Y3Ga5B8O24 are Y +3, Ga +3, B +3 and O -2. A structure search gave the polymorphs and their orderings their names. “The learned potential” is the interatomic potential of that search. PET-MAD and PET-OMat are open learned potentials, and are named wherever they're used. Our DFT code, like VASP, is a plane-wave DFT code. These logs supplement a report on the compound, whose other calculations supply the inputs that aren't derived here.

F1-1, one ordering of polymorph F1, as relaxed in r²SCAN+rVV10 with no U, in fractional coordinates:
P-1; a 4.697, b 8.163, c 10.486, α 74.6, β 89.8, γ 89.7
Y 1d 0.500 0.000 0.000
Y 1h 0.500 0.500 0.500
Y 1b 0.000 0.000 0.500
Ga 2i 0.499 0.257 0.241
Ga 2i 0.996 0.250 0.756
Ga 1c 0.000 0.500 0.000
B 2i 0.996 0.382 0.352
B 2i 0.994 0.870 0.867
B 2i 0.505 0.882 0.356
B 2i 0.505 0.383 0.875
O 2i 0.119 0.530 0.361
O 2i 0.118 0.023 0.866
O 2i 0.703 0.371 0.354
O 2i 0.704 0.865 0.863
O 2i 0.162 0.243 0.358
O 2i 0.655 0.243 0.863
O 2i 0.844 0.275 0.118
O 2i 0.325 0.257 0.640
O 2i 0.624 0.034 0.359
O 2i 0.651 0.527 0.881
O 2i 0.216 0.859 0.366
O 2i 0.209 0.372 0.883
Y has 6 O at 2.24–2.29 Å; Ga has 6 O at 1.92–2.13 Å; B has 3 O at 1.36–1.39 Å.
By those neighbours, no two Y share an anion; the Ga polyhedra share corners with one another and form chains; no two B share an anion. All the bonds between cations and anions together form a three-dimensional network.

A calculation below may use another cell or other axes, or relax the structure again.

## Elastic constants of Y3Ga5B8O24, polymorph F1

The elastic tensor says how hard the crystal is to deform in each way, and so whether it is mechanically stable, how stiff a polycrystal or a film of it would be, and how fast sound travels in it. It is found here by straining the cell a little, relaxing the atoms and reading the stress.

The values are for this polymorph's structure F1-1.

### The set-up

The calculations are in VASP, with the projector augmented-wave method, plane waves up to 600 eV and r²SCAN+rVV10. The cell has 40 atoms, and its k-mesh is 4×2×2, centred on Γ. There is no spin polarisation or spin–orbit coupling. Every distorted cell keeps that mesh and the same Fourier grids, of which the finer is 96×180×216, so that the errors of the grids cancel between cells. VASP calculates one fixed geometry at a time, which is called a point, and a quasi-Newton optimiser outside it moves the atoms between points, with a first guess at the curvatures that it corrects as it goes. The first point of a run starts from rough orbitals in PBE.

These settings move the minimum a little, so the cell was relaxed again, from where an earlier relaxation had ended, and then the atoms alone. The points' volumes were 387.57, 387.53, 387.53, 387.53, 387.53, 387.53, 387.53 and 387.53 Å³. A soft crystal's stress depends strongly on where its atoms sit, so the limit on forces is 3 meV/Å, or 6 after eight points. VASP's input for the last of these points was:

```
ENCUT = 600
PREC = Normal
LASPH = True
GGA_COMPAT = False
LMAXMIX = 6
LREAL = False
ISIF = 2
ALGO = Normal
EDIFF = 2e-06
NELM = 100
NELMIN = 14
NBANDS = 169
ISMEAR = 0
SIGMA = 0.03
NGXF = 96
NGYF = 180
NGZF = 216
NGX = 30
NGY = 54
NGZ = 72
AMIX = 0.4
AMIX_MAG = 0.6
BMIX_MAG = 0.3
AMIN = 0.1
METAGGA = R2SCAN
LUSE_VDW = True
IVDW_NL = 2
BPARAM = 11.95
CPARAM = 0.0093
```

At the first point the electrons settled in these cycles, whose columns are the step, the energy in eV, its change, the change of the band energy, the number of evaluations, and the residuals of the orbitals and of the density:

```
DAV:   1    -0.422151218242E+03   -0.42215E+03   -0.79912E+00  5368   0.179E+01    0.336E+00
DAV:   2    -0.422055840374E+03    0.95378E-01   -0.81504E-01  6856   0.571E+00    0.322E+00
DAV:   3    -0.422058735785E+03   -0.28954E-02   -0.10488E-01  7056   0.140E+00    0.288E+00
DAV:   4    -0.422062797990E+03   -0.40622E-02   -0.35186E-02  7616   0.119E+00    0.145E+00
DAV:   5    -0.422054190514E+03    0.86075E-02   -0.22216E-02  6496   0.742E-01    0.341E-01
DAV:   6    -0.422055451969E+03   -0.12615E-02   -0.50442E-03  7176   0.378E-01    0.464E-01
DAV:   7    -0.422055275248E+03    0.17672E-03   -0.57664E-04  7440   0.994E-02    0.415E-01
DAV:   8    -0.422054529642E+03    0.74561E-03   -0.25953E-04  7640   0.715E-02    0.185E-01
DAV:   9    -0.422054152672E+03    0.37697E-03   -0.70836E-05  7640   0.450E-02    0.580E-02
DAV:  10    -0.422054142845E+03    0.98268E-05   -0.14210E-05  5488   0.282E-02    0.463E-02
DAV:  11    -0.422054039072E+03    0.10377E-03   -0.69907E-06  4728   0.218E-02    0.890E-03
DAV:  12    -0.422054001967E+03    0.37105E-04   -0.20483E-06  3680   0.831E-03    0.986E-03
DAV:  13    -0.422054032599E+03   -0.30631E-04   -0.94543E-07  3648   0.860E-03    0.551E-03
DAV:  14    -0.422054020877E+03    0.11721E-04   -0.56399E-07  3648   0.527E-03    0.100E-03
DAV:  15    -0.422054026154E+03   -0.52764E-05   -0.42306E-07  3648   0.479E-03    0.296E-03
DAV:  16    -0.422054028461E+03   -0.23075E-05   -0.31355E-07  3648   0.306E-03    0.479E-03
DAV:  17    -0.422054018826E+03    0.96354E-05   -0.27977E-07  3648   0.314E-03    0.100E-03
DAV:  18    -0.422054020094E+03   -0.12681E-05   -0.22490E-07  3648   0.292E-03
```

For each point the next listing has VASP's last cycle, its energy in eV and its stress, and then the largest force. The stress is in kbar, in the order xx, yy, zz, xy, yz, zx, and is positive in compression. Below, stresses are multiplied by −0.1, to be in GPa and positive in tension, and are put in the order xx, yy, zz, yz, xz, xy.

```
point 1
DAV:  18    -0.422054020094E+03   -0.12681E-05   -0.22490E-07  3648   0.292E-03
   1 F= -.42205402E+03 E0= -.42205402E+03  d E =-.317881E-20
  in kB      -3.96082    -3.76331    -4.04867     0.00073     0.03059    -0.05753
  largest force 7.2 meV/Å
point 2
DAV:   5    -0.422054013004E+03    0.77021E-06   -0.15739E-05  5360   0.254E-02
   1 F= -.42205401E+03 E0= -.42205401E+03  d E =-.198023E-11
  in kB      -3.63549    -3.59827    -3.62835    -0.01228    -0.00176     0.00895
  largest force 5.4 meV/Å
point 3
DAV:   5    -0.422054007716E+03    0.74489E-06   -0.21518E-07  2984   0.249E-03
   1 F= -.42205401E+03 E0= -.42205401E+03  d E =-.304532E-20
  in kB      -3.78695    -3.77153    -3.76876    -0.00972    -0.00903     0.02080
  largest force 6.3 meV/Å
point 4
DAV:   5    -0.422054003752E+03    0.73561E-06   -0.10660E-05  4536   0.204E-02
   1 F= -.42205400E+03 E0= -.42205400E+03  d E =-.188396E-36
  in kB      -3.78681    -3.85070    -3.82697    -0.02137     0.00973     0.04501
  largest force 4.5 meV/Å
point 5
DAV:   5    -0.422054010313E+03    0.73411E-07   -0.14601E-06  2920   0.752E-03
   1 F= -.42205401E+03 E0= -.42205401E+03  d E =-.993160E-41
  in kB      -3.78473    -3.80501    -3.79907    -0.02916    -0.00974     0.02315
  largest force 3.7 meV/Å
point 6
DAV:   5    -0.422053943572E+03    0.38305E-06   -0.18898E-05  5216   0.260E-02
   1 F= -.42205394E+03 E0= -.42205394E+03  d E =-.233180E-38
  in kB      -3.84213    -3.75820    -3.78389    -0.00562    -0.03865    -0.00019
  largest force 14.5 meV/Å
point 7
DAV:  14    -0.422054008982E+03    0.30745E-07   -0.16443E-08  2568   0.571E-04
   1 F= -.42205401E+03 E0= -.42205401E+03  d E =-.241260E-20
  in kB      -3.79047    -3.79490    -3.79167    -0.02258    -0.00721     0.02222
  largest force 2.1 meV/Å
point 8
DAV:  14    -0.422054008860E+03    0.11220E-07   -0.65327E-10  2496   0.126E-04
   1 F= -.42205401E+03 E0= -.42205401E+03  d E =-.569004E-44
  in kB      -3.79136    -3.79603    -3.79279    -0.02229    -0.00702     0.02247
  largest force 2.2 meV/Å
```

The last point's cell, and its atoms' positions in Å and forces in eV/Å, follow. The atoms are in the order 8 B, 24 O, 5 Ga and 3 Y.

```
  volume of cell :      387.53
      direct lattice vectors                 reciprocal lattice vectors
     4.696495571  0.000084089 -0.000240112     0.212924717 -0.001016346 -0.000391889
     0.038970410  8.164141489  0.000435398    -0.000003921  0.122488674 -0.033793472
     0.031912604  2.788491123 10.107231889     0.000005059 -0.000005301  0.098940504

 POSITION                                       TOTAL-FORCE (eV/Angst)
 -----------------------------------------------------------------------------------
      4.70193      4.10290      3.55998         0.000004      0.000014      0.000099
      4.72920      9.52244      8.76339         0.000029      0.000001     -0.000016
      0.03818      1.43028      1.34403        -0.000029     -0.000001      0.000016
      0.06544      6.84981      6.54745        -0.000004     -0.000014     -0.000099
      2.41538      8.19458      3.59906        -0.000018     -0.000015      0.000002
      2.41327      5.56560      8.84874         0.000079      0.000027      0.000098
      2.35411      5.38712      1.25868        -0.000079     -0.000027     -0.000098
      2.35200      2.75813      6.50837         0.000018      0.000015     -0.000002
      0.59205      5.33726      3.64850        -0.000053      0.000083      0.000248
      0.58332      2.60657      8.75711        -0.000165      0.000143      0.000123
      3.32794      4.01129      3.57376         0.000041      0.000026      0.000262
      3.36564      9.47085      8.72719        -0.000157      0.000064     -0.000245
      0.78095      2.97985      3.62340         0.000070     -0.000072     -0.000107
      3.11628      4.39204      8.72709        -0.000183      0.000134      0.000054
      1.40174      1.48186      1.38024         0.000157     -0.000064      0.000245
      1.43944      6.94143      6.53366        -0.000041     -0.000026     -0.000262
      3.97701      2.57830      1.19382         0.000097     -0.000136     -0.000044
      1.55562      3.88243      6.46691        -0.000073      0.000004      0.000034
      4.18406      8.34615      1.35032         0.000165     -0.000143     -0.000123
      4.17533      5.61546      6.45892         0.000053     -0.000083     -0.000248
      2.94403      1.28250      3.63143         0.000025     -0.000013     -0.000005
      3.10717      6.75593      8.90524        -0.001206      0.000335      0.001798
      1.05859      8.03506      3.69613         0.000012      0.000060     -0.000093
      1.02673      5.50323      8.92908        -0.000147      0.000110     -0.000403
      3.21176      7.07029      3.64051         0.000073     -0.000004     -0.000034
      0.79036      8.37441      8.91361        -0.000097      0.000136      0.000044
      3.74064      5.44949      1.17835         0.000147     -0.000110      0.000403
      3.70879      2.91765      6.41130        -0.000012     -0.000060      0.000093
      1.65110      6.56068      1.38034         0.000183     -0.000134     -0.000054
      3.98643      7.97287      6.48403        -0.000070      0.000072      0.000107
      1.66021      4.19679      1.20219         0.001206     -0.000335     -0.001798
      1.82335      9.67022      6.47600        -0.000025      0.000013      0.000005
      2.36030      2.77060      2.43373        -0.000436     -0.000147      0.000185
      4.71306      4.15002      7.63727         0.000706     -0.000188     -0.000107
      0.05432      6.80270      2.47016        -0.000706      0.000188      0.000107
      2.40707      8.18212      7.67370         0.000436      0.000147     -0.000185
      0.01949      4.08207      0.00022        -0.000000      0.000000     -0.000000
      2.34825      0.00004     -0.00012        -0.000000      0.000000     -0.000000
      2.38369      5.47636      5.05371        -0.000000      0.000000     -0.000000
      0.01596      1.39425      5.05362        -0.000000      0.000000     -0.000000
 -----------------------------------------------------------------------------------
    total drift:                                0.000000     -0.000000     -0.000000
```

This is the unstrained structure of polymorph F1. Reduced by its symmetry, with the conventional cell in Å and degrees and one atom of each site, it is:

```
P-1; a 4.696, b 8.164, c 10.485, α 74.6, β 89.8, γ 89.7
Y 1d 0.500 0.000 0.000
Y 1h 0.500 0.500 0.500
Y 1b 0.000 0.000 0.500
Ga 2i 0.499 0.257 0.241
Ga 2i 0.996 0.250 0.756
Ga 1c 0.000 0.500 0.000
B 2i 0.996 0.382 0.352
B 2i 0.994 0.870 0.867
B 2i 0.505 0.882 0.356
B 2i 0.505 0.383 0.875
O 2i 0.119 0.530 0.361
O 2i 0.118 0.023 0.866
O 2i 0.703 0.371 0.354
O 2i 0.704 0.865 0.863
O 2i 0.162 0.243 0.358
O 2i 0.656 0.243 0.863
O 2i 0.844 0.275 0.118
O 2i 0.325 0.257 0.640
O 2i 0.624 0.034 0.359
O 2i 0.651 0.527 0.881
O 2i 0.216 0.859 0.366
O 2i 0.210 0.372 0.883
Y has 6 O at 2.24–2.29 Å; Ga has 6 O at 1.92–2.13 Å; B has 3 O at 1.37–1.39 Å.
```

Tensors and directions refer to the frame that has x along a and y in the plane of a and b. In it the conventional cell's vectors, in Å, are:

```
a = 4.6965 0.0001 -0.0002
b = 0.0390 8.1641 0.0004
c = 0.0319 2.7885 10.1072
```

### The strained cells

Hooke's law in Voigt's notation is σ = C ε, where the indices 1 to 6 stand for xx, yy, zz, yz, xz and xy, and a shear is the engineering strain, twice the tensor's entry. The symmetry of this cell leaves 21 independent constants. Each strain gives six stresses, and 6 strains fix them all. Each is taken with both signs, and half the difference of the two stresses is used, which cancels the stress at rest and the term of second order. In each run the first point has the atoms carried along by the strain, and the later ones relax them at a fixed cell. The last geometry is calculated again, from its own orbitals, since the stress settles later than the energy. The forces' change between such repeats is their noise, and can take them a little over the limit.

Strain 1 is ε₁ = 1%.

```
point 1
DAV:  18    -0.421993801245E+03   -0.29339E-06   -0.24057E-07  3624   0.251E-03
   1 F= -.42199380E+03 E0= -.42199380E+03  d E =-.201486E-43
  in kB     -55.12094   -20.97243   -12.47858    -0.02528    -1.89687    -1.82417
  largest force 412.3 meV/Å
point 2
DAV:  11    -0.422013147735E+03    0.15649E-05   -0.80867E-07  2836   0.610E-03
   1 F= -.42201315E+03 E0= -.42201315E+03  d E =-.170586E-38
  in kB     -39.23539   -18.07276   -14.95392     0.20904    -2.04599    -2.10759
  largest force 11.1 meV/Å
point 3
DAV:   6    -0.422013168081E+03    0.19681E-05   -0.47100E-06  3280   0.201E-02
   1 F= -.42201317E+03 E0= -.42201317E+03  d E =-.102827E-13
  in kB     -39.43964   -18.13197   -14.93660     0.18581    -2.01763    -2.12516
  largest force 7.2 meV/Å
point 4
DAV:   5    -0.422013177398E+03    0.39891E-06   -0.41259E-06  3272   0.140E-02
   1 F= -.42201318E+03 E0= -.42201318E+03  d E =-.850670E-25
  in kB     -39.43886   -18.18191   -14.95007     0.19381    -1.99999    -2.11308
  largest force 2.1 meV/Å
point 5
DAV:  14    -0.422013176660E+03    0.26917E-07   -0.39440E-09  2560   0.289E-04
   1 F= -.42201318E+03 E0= -.42201318E+03  d E =-.190214E-14
  in kB     -39.43111   -18.17035   -14.94112     0.19191    -2.00642    -2.11657
  largest force 0.9 meV/Å
```

The last point's cell, positions and forces are:

```
  volume of cell :      391.41
      direct lattice vectors                 reciprocal lattice vectors
     4.743460600  0.000084100 -0.000240100     0.210816548 -0.001016346 -0.000391888
     0.039360100  8.164141500  0.000435400    -0.000003882  0.122488674 -0.033793471
     0.032231700  2.788491100 10.107231900     0.000005008 -0.000005301  0.098940504

 POSITION                                       TOTAL-FORCE (eV/Angst)
 -----------------------------------------------------------------------------------
      4.75140      4.10413      3.56144         0.000056     -0.000097     -0.000029
      4.77221      9.52145      8.76618         0.000297      0.000066     -0.000051
      0.04284      1.43126      1.34125        -0.000297     -0.000066      0.000051
      0.06365      6.84859      6.54598        -0.000056      0.000097      0.000029
      2.44596      8.19644      3.60038         0.000042      0.000068      0.000120
      2.43297      5.56557      8.84674         0.000525     -0.000097     -0.000101
      2.38208      5.38715      1.26068        -0.000525      0.000097      0.000101
      2.36909      2.75627      6.50705        -0.000042     -0.000068     -0.000120
      0.59827      5.33926      3.64877        -0.000076     -0.000197     -0.000086
      0.58486      2.60530      8.75859        -0.000425     -0.000054      0.000314
      3.37434      4.01028      3.57654         0.000559      0.000126     -0.000677
      3.40532      9.47080      8.72697         0.000777     -0.000226     -0.000172
      0.79112      2.98332      3.62541        -0.000272      0.000228      0.000137
      3.14302      4.39307      8.72569         0.000025      0.000127      0.000313
      1.40974      1.48192      1.38046        -0.000777      0.000226      0.000172
      1.44072      6.94244      6.53089        -0.000559     -0.000126      0.000677
      4.02401      2.57849      1.19104         0.000173      0.000125     -0.000194
      1.56453      3.87735      6.46488         0.000025     -0.000084      0.000292
      4.23019      8.34742      1.34884         0.000425      0.000054     -0.000314
      4.21678      5.61345      6.45866         0.000076      0.000197      0.000086
      2.97615      1.28564      3.62971        -0.000100      0.000007      0.000157
      3.13003      6.75607      8.90127        -0.000048      0.000003     -0.000276
      1.08599      8.03673      3.69823         0.000628     -0.000158     -0.000278
      1.04311      5.50246      8.92835         0.000512     -0.000017     -0.000027
      3.25052      7.07536      3.64254        -0.000025      0.000084     -0.000292
      0.79104      8.37422      8.91638        -0.000173     -0.000125      0.000194
      3.77194      5.45025      1.17907        -0.000512      0.000017      0.000027
      3.72906      2.91598      6.40920        -0.000628      0.000158      0.000278
      1.67204      6.55965      1.38174        -0.000025     -0.000127     -0.000313
      4.02393      7.96939      6.48202         0.000272     -0.000228     -0.000137
      1.68502      4.19664      1.20616         0.000048     -0.000003      0.000276
      1.83890      9.66708      6.47771         0.000100     -0.000007     -0.000157
      2.38358      2.77207      2.43526        -0.000746      0.000028      0.000310
      4.75213      4.14505      7.63496         0.000208     -0.000530     -0.000599
      0.06292      6.80766      2.47247        -0.000208      0.000530      0.000599
      2.43147      8.18064      7.67216         0.000746     -0.000028     -0.000310
      0.01968      4.08207      0.00022        -0.000000     -0.000000      0.000000
      2.37173      0.00004     -0.00012        -0.000000     -0.000000      0.000000
      2.40753      5.47636      5.05371        -0.000000     -0.000000      0.000000
      0.01612      1.39425      5.05362        -0.000000     -0.000000      0.000000
 -----------------------------------------------------------------------------------
    total drift:                                0.000000      0.000000      0.000000
```

Strain 1 reversed is ε₁ = −1%.

```
point 1
DAV:  16    -0.421985695073E+03   -0.10048E-06   -0.19598E-07  3496   0.272E-03
   1 F= -.42198570E+03 E0= -.42198570E+03  d E =-.130459E-32
  in kB      50.85345    14.46202     5.56321     0.06955     2.09360     1.94681
  largest force 455.1 meV/Å
point 2
DAV:   9    -0.422005327262E+03    0.46776E-06   -0.21844E-06  3556   0.132E-02
   1 F= -.42200533E+03 E0= -.42200533E+03  d E =-.183329E-28
  in kB      34.63372    11.34108     8.26080    -0.06782     2.43560     2.36077
  largest force 24.5 meV/Å
point 3
DAV:   6    -0.422005395589E+03    0.60308E-06   -0.95973E-06  4112   0.210E-02
   1 F= -.42200540E+03 E0= -.42200540E+03  d E =-.223657E-21
  in kB      34.11900    11.38742     8.34111    -0.03060     2.41402     2.45863
  largest force 5.1 meV/Å
point 4
DAV:   5    -0.422005396772E+03    0.10444E-06   -0.45677E-06  3320   0.152E-02
   1 F= -.42200540E+03 E0= -.42200540E+03  d E =-.457510E-12
  in kB      34.13903    11.48149     8.35382    -0.01775     2.35589     2.43985
  largest force 3.1 meV/Å
point 5
DAV:  14    -0.422005406160E+03   -0.90222E-09   -0.74331E-09  2632   0.395E-04
   1 F= -.42200541E+03 E0= -.42200541E+03  d E =-.183124E-21
  in kB      34.18752    11.47932     8.33798    -0.04443     2.37803     2.43450
  largest force 2.7 meV/Å
point 6
DAV:  14    -0.422005406151E+03    0.80036E-08   -0.39517E-10  2496   0.270E-04
   1 F= -.42200541E+03 E0= -.42200541E+03  d E =-.300993E-44
  in kB      34.18768    11.47926     8.33803    -0.04448     2.37795     2.43443
  largest force 2.7 meV/Å
```

The last point's cell, positions and forces are:

```
  volume of cell :      383.66
      direct lattice vectors                 reciprocal lattice vectors
     4.649530600  0.000084100 -0.000240100     0.215075473 -0.001016346 -0.000391889
     0.038580700  8.164141500  0.000435400    -0.000003961  0.122488674 -0.033793471
     0.031593500  2.788491100 10.107231900     0.000005109 -0.000005301  0.098940504

 POSITION                                       TOTAL-FORCE (eV/Angst)
 -----------------------------------------------------------------------------------
      4.65189      4.10193      3.55852        -0.000143     -0.000073      0.000017
      4.68529      9.52353      8.76108        -0.000284     -0.000062      0.000017
      0.03442      1.42918      1.34635         0.000284      0.000062     -0.000017
      0.06781      6.85079      6.54891         0.000143      0.000073     -0.000017
      2.38609      8.19300      3.59798        -0.000188     -0.000038      0.000004
      2.39114      5.56605      8.85031        -0.000510     -0.000182     -0.000264
      2.32856      5.38667      1.25711         0.000510      0.000182      0.000264
      2.33361      2.75971      6.50945         0.000188      0.000038     -0.000004
      0.58582      5.33523      3.64818        -0.000180      0.000534      0.000589
      0.58025      2.60825      8.75528         0.000539      0.000105     -0.000307
      3.28111      4.01298      3.57107         0.000005     -0.000168     -0.000023
      3.32504      9.47129      8.72735         0.000252     -0.000022     -0.000152
      0.76958      2.97627      3.62145        -0.000327     -0.000828     -0.000152
      3.08666      4.39116      8.72797         0.000791     -0.000403     -0.000283
      1.39466      1.48143      1.38008        -0.000252      0.000022      0.000152
      1.43859      6.93974      6.53636        -0.000005      0.000168      0.000023
      3.93148      2.57800      1.19540        -0.000783      0.000114      0.000016
      1.54548      3.88696      6.46824         0.000235      0.000426     -0.000275
      4.13945      8.34447      1.35214        -0.000539     -0.000105      0.000307
      4.13389      5.61749      6.45925         0.000180     -0.000534     -0.000589
      2.91210      1.28009      3.63268        -0.000374      0.000253      0.000182
      3.08188      6.75604      8.90818        -0.000859      0.000623      0.002503
      1.03246      8.03347      3.69478        -0.000195      0.000127      0.000182
      1.00826      5.50442      8.93003         0.000629      0.000137     -0.000672
      3.17422      7.06575      3.63919        -0.000235     -0.000426      0.000275
      0.78822      8.37471      8.91202         0.000783     -0.000114     -0.000016
      3.71145      5.44829      1.17740        -0.000629     -0.000137      0.000672
      3.68724      2.91925      6.41264         0.000195     -0.000127     -0.000182
      1.63305      6.56156      1.37945        -0.000791      0.000403      0.000283
      3.95013      7.97644      6.48598         0.000327      0.000828      0.000152
      1.63782      4.19667      1.19925         0.000859     -0.000623     -0.002503
      1.80760      9.67263      6.47475         0.000374     -0.000253     -0.000182
      2.33590      2.76958      2.43254         0.001524      0.000059      0.000805
      4.67064      4.15429      7.63882        -0.000556     -0.000082      0.001383
      0.04906      6.79843      2.46861         0.000556      0.000082     -0.001383
      2.38381      8.18314      7.67489        -0.001524     -0.000059     -0.000805
      0.01929      4.08207      0.00022         0.000000     -0.000000      0.000000
      2.32477      0.00004     -0.00012         0.000000     -0.000000      0.000000
      2.35985      5.47636      5.05371         0.000000     -0.000000      0.000000
      0.01580      1.39425      5.05362         0.000000     -0.000000      0.000000
 -----------------------------------------------------------------------------------
    total drift:                                0.000000     -0.000000     -0.000000
```

Strain 2 is ε₂ = 1%.

```
point 1
DAV:  15    -0.421993423284E+03    0.19451E-05   -0.42139E-07  3648   0.440E-03
   1 F= -.42199342E+03 E0= -.42199342E+03  d E =-.107829E-12
  in kB     -21.04781   -54.81383   -12.59731    -0.04003     1.58466     1.95555
  largest force 341.1 meV/Å
point 2
DAV:   9    -0.422013022682E+03    0.17347E-05   -0.37770E-06  3432   0.175E-02
   1 F= -.42201302E+03 E0= -.42201302E+03  d E =-.500326E-41
  in kB     -18.09724   -38.64388   -15.38166     0.41720     1.91341     2.52316
  largest force 12.0 meV/Å
point 3
DAV:   6    -0.422013069727E+03    0.18276E-05   -0.10164E-05  4456   0.193E-02
   1 F= -.42201307E+03 E0= -.42201307E+03  d E =-.182250E-17
  in kB     -18.20832   -38.80712   -15.34270     0.42349     1.88232     2.54946
  largest force 7.7 meV/Å
point 4
DAV:   5    -0.422013080539E+03    0.14192E-06   -0.53601E-06  3368   0.150E-02
   1 F= -.42201308E+03 E0= -.42201308E+03  d E =-.570429E-45
  in kB     -18.27024   -38.89612   -15.32774     0.44436     1.82960     2.54474
  largest force 3.1 meV/Å
point 5
DAV:  14    -0.422013080494E+03    0.12376E-07   -0.10662E-08  2688   0.403E-04
   1 F= -.42201308E+03 E0= -.42201308E+03  d E =-.841567E-40
  in kB     -18.27234   -38.88029   -15.32643     0.42245     1.84946     2.54767
  largest force 4.4 meV/Å
point 6
DAV:  14    -0.422013084762E+03    0.61045E-08   -0.38652E-09  2504   0.328E-04
   1 F= -.42201308E+03 E0= -.42201308E+03  d E =-.900953E-29
  in kB     -18.25135   -38.86009   -15.33598     0.42537     1.85769     2.54572
  largest force 0.6 meV/Å
point 7
DAV:  14    -0.422013084745E+03    0.78580E-09   -0.28054E-10  2496   0.820E-05
   1 F= -.42201308E+03 E0= -.42201308E+03  d E =-.426951E-15
  in kB     -18.25219   -38.86092   -15.33682     0.42535     1.85772     2.54568
  largest force 0.6 meV/Å
```

The last point's cell, positions and forces are:

```
  volume of cell :      391.41
      direct lattice vectors                 reciprocal lattice vectors
     4.696495600  0.000084900 -0.000240100     0.212924716 -0.001006283 -0.000391889
     0.038970400  8.245782900  0.000435400    -0.000003920  0.121275915 -0.033793471
     0.031912600  2.816376000 10.107231900     0.000005058 -0.000005248  0.098940504

 POSITION                                       TOTAL-FORCE (eV/Angst)
 -----------------------------------------------------------------------------------
      4.69995      4.14349      3.56185         0.000276     -0.000050     -0.000022
      4.73011      9.61698      8.76224         0.000303      0.000022      0.000107
      0.03727      1.44526      1.34518        -0.000303     -0.000022     -0.000107
      0.06743      6.91875      6.54557        -0.000276      0.000050      0.000022
      2.41275      8.27460      3.59935         0.000270      0.000023     -0.000016
      2.41834      5.62264      8.85195         0.000199      0.000017     -0.000014
      2.34904      5.43961      1.25548        -0.000199     -0.000017      0.000014
      2.35462      2.78765      6.50808        -0.000270     -0.000023      0.000016
      0.58461      5.38441      3.64864         0.000078      0.000023     -0.000163
      0.57910      2.62542      8.75856         0.000213      0.000026      0.000118
      3.32455      4.04631      3.57712         0.000010     -0.000001     -0.000220
      3.36445      9.56082      8.72924         0.000127      0.000083     -0.000031
      0.77926      3.01755      3.62746        -0.000101     -0.000187     -0.000034
      3.11975      4.44374      8.73471        -0.000133     -0.000239     -0.000197
      1.40293      1.50143      1.37818        -0.000127     -0.000083      0.000031
      1.44283      7.01593      6.53031        -0.000010      0.000001      0.000220
      3.97715      2.59814      1.20258        -0.000014      0.000059      0.000272
      1.56166      3.91830      6.47120        -0.000020      0.000086     -0.000010
      4.18828      8.43682      1.34886        -0.000213     -0.000026     -0.000118
      4.18277      5.67783      6.45878        -0.000078     -0.000023      0.000163
      2.93740      1.28519      3.63527        -0.000016     -0.000044      0.000022
      3.11064      6.81749      8.90566         0.000379      0.000069     -0.000430
      1.05398      8.11350      3.69349        -0.000087     -0.000068     -0.000010
      1.03099      5.56274      8.92867         0.000224      0.000073      0.000090
      3.20571      7.14394      3.63622         0.000020     -0.000086      0.000010
      0.79023      8.46411      8.90484         0.000014     -0.000059     -0.000272
      3.73639      5.49950      1.17876        -0.000224     -0.000073     -0.000090
      3.71340      2.94874      6.41394         0.000087      0.000068      0.000010
      1.64763      6.61851      1.37271         0.000133      0.000239      0.000197
      3.98812      8.04469      6.47996         0.000101      0.000187      0.000034
      1.65674      4.24475      1.20177        -0.000379     -0.000069      0.000430
      1.82997      9.77706      6.47216         0.000016      0.000044     -0.000022
      2.35869      2.79789      2.43435         0.000308     -0.000205      0.000184
      4.71344      4.19272      7.63625        -0.000034      0.000352     -0.000151
      0.05394      6.86952      2.47117         0.000034     -0.000352      0.000151
      2.40869      8.26436      7.67308        -0.000308      0.000205     -0.000184
      0.01949      4.12289      0.00022        -0.000000      0.000000     -0.000000
      2.34825      0.00004     -0.00012        -0.000000      0.000000     -0.000000
      2.38369      5.53112      5.05371        -0.000000      0.000000     -0.000000
      0.01596      1.40819      5.05362        -0.000000      0.000000     -0.000000
 -----------------------------------------------------------------------------------
    total drift:                                0.000000     -0.000000     -0.000000
```

Strain 2 reversed is ε₂ = −1%.

```
point 1
DAV:  15    -0.421986209779E+03    0.12974E-05   -0.53160E-07  3648   0.679E-03
   1 F= -.42198621E+03 E0= -.42198621E+03  d E =-.265189E-35
  in kB      14.31421    50.72222     5.63509     0.08401    -1.84738    -1.94803
  largest force 367.9 meV/Å
point 2
DAV:   9    -0.422006358106E+03    0.10094E-05   -0.33204E-06  3740   0.155E-02
   1 F= -.42200636E+03 E0= -.42200636E+03  d E =-.848573E-37
  in kB      11.30330    33.70599     8.65670    -0.35780    -2.39239    -2.62084
  largest force 27.3 meV/Å
point 3
DAV:   7    -0.422006383188E+03    0.57080E-06   -0.17591E-06  3200   0.143E-02
   1 F= -.42200638E+03 E0= -.42200638E+03  d E =-.734625E-36
  in kB      11.25969    33.36788     8.81698    -0.29021    -2.45240    -2.67535
  largest force 27.5 meV/Å
point 4
DAV:   6    -0.422006540012E+03    0.84741E-06   -0.30324E-06  3168   0.152E-02
   1 F= -.42200654E+03 E0= -.42200654E+03  d E =-.440526E-34
  in kB      11.34997    33.52304     8.72574    -0.33394    -2.35785    -2.65139
  largest force 2.7 meV/Å
point 5
DAV:  14    -0.422006539889E+03   -0.60390E-09   -0.53717E-09  2608   0.338E-04
   1 F= -.42200654E+03 E0= -.42200654E+03  d E =-.167143E-31
  in kB      11.34716    33.53480     8.73678    -0.33491    -2.36433    -2.65066
  largest force 2.9 meV/Å
```

The last point's cell, positions and forces are:

```
  volume of cell :      383.66
      direct lattice vectors                 reciprocal lattice vectors
     4.696495600  0.000083300 -0.000240100     0.212924716 -0.001026612 -0.000391889
     0.038970400  8.082500100  0.000435400    -0.000003922  0.123725933 -0.033793471
     0.031912600  2.760606200 10.107231900     0.000005058 -0.000005354  0.098940504

 POSITION                                       TOTAL-FORCE (eV/Angst)
 -----------------------------------------------------------------------------------
      4.70377      4.06164      3.55804         0.001803      0.000560      0.000241
      4.72872      9.42828      8.76428         0.001522      0.000395      0.000132
      0.03866      1.41491      1.34314        -0.001522     -0.000395     -0.000132
      0.06360      6.78155      6.54939        -0.001803     -0.000560     -0.000241
      2.41838      8.11391      3.59896         0.001970      0.000628      0.000010
      2.40844      5.50851      8.84590         0.001429      0.000425      0.000695
      2.35893      5.33468      1.26153        -0.001429     -0.000425     -0.000695
      2.34900      2.72928      6.50847        -0.001970     -0.000628     -0.000010
      0.59967      5.28918      3.64884         0.000189     -0.001383      0.000317
      0.58780      2.58794      8.75598         0.000567     -0.001537     -0.000588
      3.33131      3.97602      3.57032        -0.000017      0.000582     -0.000950
      3.36736      9.38108      8.72491        -0.000455      0.000769     -0.001064
      0.78267      2.94153      3.61853        -0.001177      0.000501     -0.000375
      3.11312      4.34043      8.71896        -0.002490      0.000639     -0.001220
      1.40002      1.46211      1.38251         0.000455     -0.000769      0.001064
      1.43607      6.86717      6.53711         0.000017     -0.000582      0.000950
      3.97608      2.55777      1.18560         0.000507     -0.000685     -0.000058
      1.54903      3.84722      6.46290        -0.000287     -0.001466     -0.001081
      4.17958      8.25525      1.35145        -0.000567      0.001537      0.000588
      4.16771      5.55401      6.45858        -0.000189      0.001383     -0.000317
      2.95113      1.27888      3.62795        -0.001066     -0.001449      0.000100
      3.10413      6.69419      8.90614        -0.000794     -0.001031      0.000576
      1.06372      7.95588      3.69933        -0.000341     -0.000679     -0.000040
      1.02292      5.44396      8.92967        -0.000382      0.000111     -0.000509
      3.21835      6.99597      3.64453         0.000287      0.001466      0.001081
      0.79130      8.28542      8.92183        -0.000507      0.000685      0.000058
      3.74446      5.39923      1.17776         0.000382     -0.000111      0.000509
      3.70366      2.88731      6.40810         0.000341      0.000679      0.000040
      1.65426      6.50276      1.38847         0.002490     -0.000639      0.001220
      3.98471      7.90166      6.48890         0.001177     -0.000501      0.000375
      1.66325      4.14900      1.20128         0.000794      0.001031     -0.000576
      1.81625      9.56431      6.47947         0.001066      0.001449     -0.000100
      2.36159      2.74331      2.43274         0.000907     -0.000150      0.000151
      4.71239      4.10800      7.63780         0.000945     -0.000262      0.000638
      0.05499      6.73519      2.46963        -0.000945      0.000262     -0.000638
      2.40579      8.09988      7.67469        -0.000907      0.000150     -0.000151
      0.01949      4.04125      0.00022         0.000000      0.000000     -0.000000
      2.34825      0.00004     -0.00012         0.000000      0.000000     -0.000000
      2.38369      5.42159      5.05371         0.000000      0.000000     -0.000000
      0.01596      1.38030      5.05362         0.000000      0.000000     -0.000000
 -----------------------------------------------------------------------------------
    total drift:                               -0.000000      0.000000      0.000000
```

Strain 3 is ε₃ = 1%.

```
point 1
DAV:  16    -0.422026839700E+03    0.15539E-05   -0.33702E-07  3632   0.333E-03
   1 F= -.42202684E+03 E0= -.42202684E+03  d E =-.137870E-37
  in kB     -12.47012   -12.60658   -28.07345     0.00261     0.05313     0.13091
  largest force 85.9 meV/Å
point 2
DAV:   9    -0.422028590023E+03    0.26411E-06   -0.15031E-06  3280   0.133E-02
   1 F= -.42202859E+03 E0= -.42202859E+03  d E =-.174914E-14
  in kB     -15.04451   -15.41152   -26.42637     0.28921     0.06669     0.09465
  largest force 10.5 meV/Å
point 3
DAV:   6    -0.422028609363E+03    0.12793E-05   -0.36935E-06  3400   0.165E-02
   1 F= -.42202861E+03 E0= -.42202861E+03  d E =-.513657E-21
  in kB     -15.10997   -15.55648   -26.45435     0.26332     0.08235     0.14829
  largest force 9.3 meV/Å
point 4
DAV:   5    -0.422028624583E+03    0.34105E-06   -0.46766E-06  3396   0.139E-02
   1 F= -.42202862E+03 E0= -.42202862E+03  d E =-.126206E-36
  in kB     -15.05096   -15.43245   -26.49137     0.25641     0.05020     0.11892
  largest force 2.2 meV/Å
point 5
DAV:  14    -0.422028623681E+03    0.67521E-08   -0.21421E-09  2616   0.248E-04
   1 F= -.42202862E+03 E0= -.42202862E+03  d E =-.403159E-34
  in kB     -15.03793   -15.43150   -26.47733     0.26167     0.06455     0.12864
  largest force 0.9 meV/Å
```

The last point's cell, positions and forces are:

```
  volume of cell :      391.41
      direct lattice vectors                 reciprocal lattice vectors
     4.696495600  0.000084100 -0.000242500     0.212924716 -0.001016346 -0.000388009
     0.038970400  8.164141500  0.000439800    -0.000003921  0.122488674 -0.033458883
     0.031912600  2.788491100 10.208304200     0.000005058 -0.000005301  0.097960896

 POSITION                                       TOTAL-FORCE (eV/Angst)
 -----------------------------------------------------------------------------------
      4.70180      4.10312      3.59175        -0.000151      0.000184      0.000174
      4.72900      9.52379      8.84872        -0.000353      0.000207      0.000163
      0.03838      1.42893      1.35978         0.000353     -0.000207     -0.000163
      0.06558      6.84959      6.61675         0.000151     -0.000184     -0.000174
      2.41625      8.19436      3.63156         0.000119      0.000068     -0.000040
      2.41396      5.56540      8.93768        -0.000163      0.000083     -0.000164
      2.35342      5.38732      1.27082         0.000163     -0.000083      0.000164
      2.35113      2.75836      6.57694        -0.000119     -0.000068      0.000040
      0.59489      5.33768      3.68108        -0.000004     -0.000276      0.000257
      0.58520      2.60855      8.84331        -0.000042     -0.000309     -0.000075
      3.32638      4.01393      3.60514         0.000355     -0.000173      0.000391
      3.36397      9.47393      8.81055        -0.000092      0.000188     -0.000191
      0.77948      2.97759      3.65682        -0.000001      0.000344      0.000525
      3.11654      4.38987      8.81365        -0.000544      0.000301     -0.000004
      1.40341      1.47878      1.39796         0.000092     -0.000188      0.000191
      1.44100      6.93879      6.60336        -0.000355      0.000173     -0.000391
      3.97687      2.57730      1.20654         0.000252      0.000223      0.000307
      1.55667      3.88563      6.53562         0.000126     -0.000346     -0.000445
      4.18217      8.34417      1.36519         0.000042      0.000309      0.000075
      4.17248      5.61504      6.52742         0.000004      0.000276     -0.000257
      2.94789      1.28210      3.66506        -0.000150     -0.000051      0.000468
      3.10812      6.75670      8.99414        -0.000374     -0.000135      0.000156
      1.05787      8.03787      3.73088         0.000304     -0.000067      0.000465
      1.02704      5.50301      9.02243        -0.000554      0.000236     -0.000703
      3.21070      7.06709      3.67289        -0.000126      0.000346      0.000445
      0.79051      8.37542      9.00196        -0.000252     -0.000223     -0.000307
      3.74034      5.44971      1.18607         0.000554     -0.000236      0.000703
      3.70950      2.91485      6.47763        -0.000304      0.000067     -0.000465
      1.65083      6.56285      1.39485         0.000544     -0.000301      0.000004
      3.98790      7.97513      6.55168         0.000001     -0.000344     -0.000525
      1.65926      4.19602      1.21436         0.000374      0.000135     -0.000156
      1.81949      9.67062      6.54344         0.000150      0.000051     -0.000468
      2.35936      2.76998      2.45798         0.000447      0.000123     -0.000512
      4.71107      4.14844      7.71402        -0.000754     -0.000310      0.000179
      0.05631      6.80428      2.49448         0.000754      0.000310     -0.000179
      2.40801      8.18274      7.75052        -0.000447     -0.000123      0.000512
      0.01949      4.08207      0.00022         0.000000      0.000000      0.000000
      2.34825      0.00004     -0.00012         0.000000      0.000000      0.000000
      2.38369      5.47636      5.10425         0.000000      0.000000      0.000000
      0.01596      1.39425      5.10415         0.000000      0.000000      0.000000
 -----------------------------------------------------------------------------------
    total drift:                                0.000000     -0.000000     -0.000000
```

Strain 3 reversed is ε₃ = −1%.

```
point 1
DAV:  15    -0.422020944537E+03   -0.42794E-06   -0.39885E-07  3648   0.465E-03
   1 F= -.42202094E+03 E0= -.42202094E+03  d E =-.497528E-46
  in kB       5.54830     5.66572    21.66714    -0.04570    -0.07308    -0.09109
  largest force 89.0 meV/Å
point 2
DAV:   9    -0.422023045277E+03   -0.61832E-06   -0.17663E-06  3232   0.138E-02
   1 F= -.42202305E+03 E0= -.42202305E+03  d E =-.708976E-36
  in kB       8.27248     8.64908    19.93391    -0.31686    -0.05673    -0.02054
  largest force 13.8 meV/Å
point 3
DAV:   6    -0.422023071250E+03    0.11723E-05   -0.29289E-06  3288   0.158E-02
   1 F= -.42202307E+03 E0= -.42202307E+03  d E =-.107993E-17
  in kB       8.35948     8.80738    19.87865    -0.27637    -0.10617    -0.08197
  largest force 10.5 meV/Å
point 4
DAV:   5    -0.422023090752E+03    0.59546E-07   -0.46163E-06  3408   0.135E-02
   1 F= -.42202309E+03 E0= -.42202309E+03  d E =-.228864E-18
  in kB       8.27953     8.64781    19.93649    -0.26948    -0.06390    -0.05740
  largest force 2.1 meV/Å
point 5
DAV:  14    -0.422023090120E+03   -0.43510E-07   -0.15763E-09  2632   0.271E-04
   1 F= -.42202309E+03 E0= -.42202309E+03  d E =-.381262E-19
  in kB       8.27856     8.65929    19.93574    -0.27575    -0.07785    -0.06624
  largest force 0.8 meV/Å
```

The last point's cell, positions and forces are:

```
  volume of cell :      383.66
      direct lattice vectors                 reciprocal lattice vectors
     4.696495600  0.000084100 -0.000237700     0.212924716 -0.001016346 -0.000395847
     0.038970400  8.164141500  0.000431000    -0.000003921  0.122488674 -0.034134819
     0.031912600  2.788491100 10.006159600     0.000005058 -0.000005300  0.099939903

 POSITION                                       TOTAL-FORCE (eV/Angst)
 -----------------------------------------------------------------------------------
      4.70204      4.10257      3.52829         0.000249     -0.000157     -0.000077
      4.72940      9.52128      8.67799         0.000172     -0.000237     -0.000097
      0.03797      1.43144      1.32837        -0.000172      0.000237      0.000097
      0.06534      6.85014      6.47806        -0.000249      0.000157      0.000077
      2.41481      8.19476      3.56680        -0.000041      0.000022      0.000016
      2.41227      5.56604      8.76002         0.000160     -0.000032      0.000230
      2.35511      5.38667      1.24633        -0.000160      0.000032     -0.000230
      2.35257      2.75796      6.43955         0.000041     -0.000022     -0.000016
      0.58919      5.33668      3.61596        -0.000044      0.000428      0.000112
      0.58121      2.60486      8.67090         0.000079      0.000161     -0.000100
      3.32955      4.00841      3.54253        -0.000223      0.000282     -0.000659
      3.36735      9.46788      8.64373        -0.000145      0.000064     -0.000291
      0.78248      2.98209      3.58995         0.000053     -0.000333     -0.000567
      3.11557      4.39444      8.64039         0.000619     -0.000229      0.000311
      1.40003      1.48484      1.36262         0.000145     -0.000064      0.000291
      1.43783      6.94431      6.46382         0.000223     -0.000282      0.000659
      3.97717      2.57899      1.18129        -0.000402     -0.000210     -0.000675
      1.55416      3.87912      6.39802        -0.000000      0.000375      0.000646
      4.18616      8.34786      1.33546        -0.000079     -0.000161      0.000100
      4.17819      5.61604      6.39039         0.000044     -0.000428     -0.000112
      2.94022      1.28287      3.59786         0.000312      0.000068     -0.000463
      3.10590      6.75532      8.81674         0.000245      0.000188     -0.000013
      1.05965      8.03212      3.66158        -0.000296      0.000158     -0.000531
      1.02620      5.50375      8.83596         0.000189      0.000001      0.000227
      3.21322      7.07360      3.60833         0.000000     -0.000375     -0.000646
      0.79021      8.37373      8.82507         0.000402      0.000210      0.000675
      3.74117      5.44897      1.17040        -0.000189     -0.000001     -0.000227
      3.70773      2.92060      6.34478         0.000296     -0.000158      0.000531
      1.65180      6.55828      1.36596        -0.000619      0.000229     -0.000311
      3.98490      7.97062      6.41640        -0.000053      0.000333      0.000567
      1.66148      4.19740      1.18962        -0.000245     -0.000188      0.000013
      1.82715      9.66985      6.40849        -0.000312     -0.000068      0.000463
      2.36108      2.77114      2.40945        -0.000138     -0.000144      0.000579
      4.71446      4.15148      7.56036         0.000580     -0.000264      0.000101
      0.05292      6.80124      2.44599        -0.000580      0.000264     -0.000101
      2.40630      8.18158      7.59691         0.000138      0.000144     -0.000579
      0.01949      4.08207      0.00022        -0.000000     -0.000000     -0.000000
      2.34825      0.00004     -0.00012        -0.000000     -0.000000     -0.000000
      2.38369      5.47636      5.00318        -0.000000     -0.000000     -0.000000
      0.01596      1.39425      5.00308        -0.000000     -0.000000     -0.000000
 -----------------------------------------------------------------------------------
    total drift:                                0.000000      0.000000      0.000000
```

Strain 4 is ε₄ = 1.5%.

```
point 1
DAV:  19    -0.422029085664E+03   -0.14547E-05   -0.17601E-07  3528   0.274E-03
   1 F= -.42202909E+03 E0= -.42202909E+03  d E =-.484486E-13
  in kB      -6.57200    -0.87785    -3.21050     2.78837   -13.71391    -0.07559
  largest force 111.0 meV/Å
point 2
DAV:   9    -0.422033408266E+03    0.10224E-05   -0.19950E-06  3140   0.136E-02
   1 F= -.42203341E+03 E0= -.42203341E+03  d E =-.127622E-42
  in kB      -6.96134    -0.34532    -3.37079     3.55570   -10.95479    -0.04752
  largest force 21.5 meV/Å
point 3
DAV:   6    -0.422033494524E+03    0.13572E-05   -0.19865E-05  5636   0.231E-02
   1 F= -.42203349E+03 E0= -.42203349E+03  d E =-.616657E-14
  in kB      -6.93333    -0.27288    -3.32356     3.67245   -11.12897    -0.14520
  largest force 13.5 meV/Å
point 4
DAV:   5    -0.422033556181E+03    0.12863E-06   -0.10820E-05  4432   0.196E-02
   1 F= -.42203356E+03 E0= -.42203356E+03  d E =-.313224E-45
  in kB      -6.89345    -0.37710    -3.36434     3.61680   -11.25748    -0.14941
  largest force 7.2 meV/Å
point 5
DAV:  14    -0.422033404297E+03    0.43390E-07   -0.31928E-08  2584   0.775E-04
   1 F= -.42203340E+03 E0= -.42203340E+03  d E =-.422937E-45
  in kB      -6.81957    -0.48841    -3.42216     3.48556   -11.29329    -0.10231
  largest force 32.4 meV/Å
point 6
DAV:  14    -0.422033568778E+03   -0.11205E-08   -0.29648E-08  2520   0.969E-04
   1 F= -.42203357E+03 E0= -.42203357E+03  d E =-.111412E-35
  in kB      -6.87300    -0.37129    -3.35983     3.58541   -11.22283    -0.13141
  largest force 3.0 meV/Å
point 7
DAV:  14    -0.422033568728E+03   -0.26557E-08   -0.97752E-10  2472   0.176E-04
   1 F= -.42203357E+03 E0= -.42203357E+03  d E =-.177351E-38
  in kB      -6.87512    -0.37241    -3.36169     3.58471   -11.22349    -0.13234
  largest force 3.4 meV/Å
```

The last point's cell, positions and forces are:

```
  volume of cell :      387.51
      direct lattice vectors                 reciprocal lattice vectors
     4.696495600  0.000082300 -0.000239500     0.212924716 -0.001013464 -0.000384288
     0.038970400  8.164144800  0.061666500    -0.000003921  0.122749029 -0.034714088
     0.031912600  2.864295300 10.128145600     0.000005059 -0.000747397  0.098946110

 POSITION                                       TOTAL-FORCE (eV/Angst)
 -----------------------------------------------------------------------------------
      4.69617      4.12631      3.59007        -0.000553      0.000283     -0.000105
      4.72203      9.58546      8.83670        -0.000978      0.000059     -0.000046
      0.04534      1.44306      1.35287         0.000978     -0.000059      0.000046
      0.07121      6.90222      6.59950         0.000553     -0.000283      0.000105
      2.41157      8.21982      3.66107        -0.000401      0.000039      0.000006
      2.41316      5.63112      8.88926        -0.000558     -0.000019      0.000307
      2.35422      5.39741      1.30031         0.000558      0.000019     -0.000307
      2.35581      2.80870      6.52850         0.000401     -0.000039     -0.000006
      0.58712      5.35898      3.69499        -0.000301     -0.000850      0.000222
      0.58105      2.66708      8.78061        -0.000060     -0.000154      0.000573
      3.32242      4.03360      3.60533        -0.000406     -0.000078     -0.000015
      3.35846      9.53813      8.79712        -0.000836      0.000151     -0.000251
      0.77745      3.00356      3.63672         0.000307      0.000430     -0.000723
      3.12012      4.46022      8.75499        -0.000141      0.001290     -0.000224
      1.40892      1.49039      1.39245         0.000836     -0.000151      0.000251
      1.44496      6.99492      6.58425         0.000406      0.000078      0.000015
      3.98333      2.59247      1.21351         0.000176      0.000826      0.000379
      1.55836      3.93255      6.50256         0.000140     -0.000083      0.001101
      4.18633      8.36144      1.40896         0.000060      0.000154     -0.000573
      4.18026      5.66954      6.49458         0.000301      0.000850     -0.000222
      2.94303      1.30588      3.64373         0.000228     -0.000161      0.000258
      3.10601      6.82157      8.95833         0.001706     -0.000964     -0.002733
      1.05539      8.05812      3.76243        -0.000453     -0.000015      0.000315
      1.02864      5.56544      8.97192        -0.000190     -0.000276      0.000530
      3.20902      7.09597      3.68701        -0.000140      0.000083     -0.001101
      0.78405      8.43605      8.97606        -0.000176     -0.000826     -0.000379
      3.73874      5.46308      1.21765         0.000190      0.000276     -0.000530
      3.71199      2.97040      6.42714         0.000453      0.000015     -0.000315
      1.64726      6.56830      1.43458         0.000141     -0.001290      0.000224
      3.98993      8.02496      6.55285        -0.000307     -0.000430      0.000723
      1.66137      4.20696      1.23124        -0.001706      0.000964      0.002733
      1.82435      9.72264      6.54584        -0.000228      0.000161     -0.000258
      2.36052      2.78854      2.45316        -0.000039     -0.000016     -0.000322
      4.71351      4.20525      7.66607        -0.000375      0.000476     -0.000051
      0.05387      6.82328      2.52350         0.000375     -0.000476      0.000051
      2.40686      8.23999      7.73641         0.000039      0.000016      0.000322
      0.01949      4.08207      0.03083         0.000000     -0.000000     -0.000000
      2.34825      0.00004     -0.00012         0.000000     -0.000000     -0.000000
      2.38369      5.51426      5.09479         0.000000     -0.000000     -0.000000
      0.01596      1.43215      5.06407         0.000000     -0.000000     -0.000000
 -----------------------------------------------------------------------------------
    total drift:                                0.000000     -0.000000     -0.000000
```

Strain 4 reversed is ε₄ = −1.5%.

```
point 1
DAV:  16    -0.422029053959E+03   -0.15371E-05   -0.27841E-07  3624   0.305E-03
   1 F= -.42202905E+03 E0= -.42202905E+03  d E =-.484735E-23
  in kB      -0.61990    -6.05543    -3.42523    -2.83670    13.60267    -0.05322
  largest force 110.3 meV/Å
point 2
DAV:   9    -0.422033311772E+03    0.12576E-05   -0.21132E-06  3172   0.138E-02
   1 F= -.42203331E+03 E0= -.42203331E+03  d E =-.228753E-26
  in kB      -0.24479    -6.79817    -3.52098    -3.63891    11.02902     0.10512
  largest force 13.2 meV/Å
point 3
DAV:   7    -0.422033385241E+03    0.61266E-06   -0.29560E-06  3312   0.113E-02
   1 F= -.42203339E+03 E0= -.42203339E+03  d E =-.224061E-23
  in kB      -0.27571    -6.72643    -3.56526    -3.68469    11.20628     0.08787
  largest force 10.0 meV/Å
point 4
DAV:   5    -0.422033404358E+03    0.21077E-06   -0.74033E-06  3908   0.168E-02
   1 F= -.42203340E+03 E0= -.42203340E+03  d E =-.161824E-38
  in kB      -0.30559    -6.67990    -3.55481    -3.64986    11.24603     0.09819
  largest force 1.4 meV/Å
point 5
DAV:  14    -0.422033403916E+03   -0.12733E-08   -0.23631E-09  2548   0.238E-04
   1 F= -.42203340E+03 E0= -.42203340E+03  d E =-.374113E-26
  in kB      -0.29812    -6.67932    -3.54913    -3.64846    11.25031     0.09957
  largest force 1.9 meV/Å
```

The last point's cell, positions and forces are:

```
  volume of cell :      387.51
      direct lattice vectors                 reciprocal lattice vectors
     4.696495600  0.000085900 -0.000240700     0.212924716 -0.001019342 -0.000399534
     0.038970400  8.164138200 -0.060795700    -0.000003921  0.122242099 -0.032876656
     0.031912600  2.712686900 10.086318200     0.000005058  0.000736795  0.098946030

 POSITION                                       TOTAL-FORCE (eV/Angst)
 -----------------------------------------------------------------------------------
      4.70763      4.07957      3.52989         0.000439      0.000197      0.000172
      4.73633      9.46023      8.68979         0.000690      0.000318     -0.000200
      0.03105      1.41668      1.33550        -0.000690     -0.000318      0.000200
      0.05974      6.79734      6.49539        -0.000439     -0.000197     -0.000172
      2.41913      8.16918      3.53692         0.000434      0.000130      0.000037
      2.41316      5.50036      8.80848         0.000725      0.000151      0.000226
      2.35422      5.37655      1.21681        -0.000725     -0.000151     -0.000226
      2.34825      2.70773      6.48836        -0.000434     -0.000130     -0.000037
      0.59660      5.31547      3.60270         0.000535      0.000435     -0.000738
      0.58509      2.54688      8.73416         0.000314      0.000231     -0.000302
      3.33351      3.98865      3.54206         0.000558      0.000142     -0.000131
      3.37287      9.40389      8.65681         0.000554     -0.000135     -0.000160
      0.78464      2.95667      3.60978        -0.000002     -0.000465      0.000613
      3.11219      4.32445      8.69906         0.000149     -0.000433      0.000744
      1.39450      1.47302      1.36847        -0.000554      0.000135      0.000160
      1.43387      6.88826      6.48322        -0.000558     -0.000142      0.000131
      3.97045      2.56294      1.17504        -0.000231     -0.000612     -0.001153
      1.55286      3.83212      6.43191        -0.000433      0.000295     -0.000289
      4.18228      8.33003      1.29112        -0.000314     -0.000231      0.000302
      4.17078      5.56144      6.42258        -0.000535     -0.000435      0.000738
      2.94486      1.25886      3.61966        -0.000206      0.000231     -0.000050
      3.10771      6.69056      8.85341        -0.000885      0.000311      0.001639
      1.06182      8.01153      3.62985         0.000107      0.000224     -0.000659
      1.02452      5.44114      8.88599         0.000315      0.000507     -0.001175
      3.21452      7.04479      3.59337         0.000433     -0.000295      0.000289
      0.79693      8.31397      8.85025         0.000231      0.000612      0.001153
      3.74286      5.43577      1.13930        -0.000315     -0.000507      0.001175
      3.70556      2.86538      6.39543        -0.000107     -0.000224      0.000659
      1.65519      6.55247      1.32622        -0.000149      0.000433     -0.000744
      3.98274      7.92024      6.41550         0.000002      0.000465     -0.000613
      1.65967      4.18635      1.17187         0.000885     -0.000311     -0.001639
      1.82252      9.61805      6.40562         0.000206     -0.000231      0.000050
      2.36009      2.75226      2.41450         0.000194      0.000476      0.000071
      4.71249      4.09529      7.60853        -0.000004      0.000011     -0.000347
      0.05489      6.78162      2.41675         0.000004     -0.000011      0.000347
      2.40729      8.12465      7.61078        -0.000194     -0.000476     -0.000071
      0.01949      4.08207     -0.03040         0.000000     -0.000000     -0.000000
      2.34825      0.00004     -0.00012         0.000000     -0.000000     -0.000000
      2.38369      5.43846      5.01264         0.000000     -0.000000     -0.000000
      0.01596      1.35634      5.04316         0.000000     -0.000000     -0.000000
 -----------------------------------------------------------------------------------
    total drift:                                0.000000     -0.000000     -0.000000
```

Strain 5 is ε₅ = 1.5%.

```
point 1
DAV:  19    -0.422029994729E+03   -0.15877E-05   -0.20421E-07  3536   0.264E-03
   1 F= -.42202999E+03 E0= -.42202999E+03  d E =-.109544E-13
  in kB      -6.28062    -0.67132    -3.14193    -3.09801     0.02511   -13.36157
  largest force 121.5 meV/Å
point 2
DAV:   9    -0.422033730708E+03    0.99965E-06   -0.23742E-06  3208   0.134E-02
   1 F= -.42203373E+03 E0= -.42203373E+03  d E =-.283979E-14
  in kB      -6.83882     0.25638    -3.31381    -3.15915    -0.11345   -11.00370
  largest force 18.4 meV/Å
point 3
DAV:   6    -0.422033855821E+03    0.15348E-05   -0.14614E-05  4828   0.242E-02
   1 F= -.42203386E+03 E0= -.42203386E+03  d E =-.219032E-30
  in kB      -6.85297     0.35100    -3.27650    -3.03434    -0.13528   -11.21052
  largest force 2.4 meV/Å
point 4
DAV:   5    -0.422033855410E+03    0.49182E-07   -0.24236E-07  2776   0.288E-03
   1 F= -.42203386E+03 E0= -.42203386E+03  d E =-.180405E-11
  in kB      -6.84210     0.35050    -3.26759    -3.04170    -0.13856   -11.22589
  largest force 5.0 meV/Å
```

The last point's cell, positions and forces are:

```
  volume of cell :      387.51
      direct lattice vectors                 reciprocal lattice vectors
     4.696493800  0.000084100  0.034983600     0.212939633 -0.001016347 -0.001988935
     0.038973700  8.164141500  0.000727700     0.000249544  0.122488674 -0.033795343
     0.107716800  2.788491100 10.107471200    -0.000737037 -0.000005301  0.098946032

 POSITION                                       TOTAL-FORCE (eV/Angst)
 -----------------------------------------------------------------------------------
      4.72673      4.10731      3.59669         0.000153     -0.001985     -0.000421
      4.79462      9.52532      8.79845         0.000089     -0.001198     -0.000007
      0.04856      1.42739      1.34473        -0.000089      0.001198      0.000007
      0.11645      6.84541      6.54649        -0.000153      0.001985      0.000421
      2.43985      8.19859      3.61544        -0.000103     -0.001294     -0.000323
      2.47609      5.57244      8.86799        -0.000537     -0.002309      0.000212
      2.36709      5.38028      1.27520         0.000537      0.002309     -0.000212
      2.40333      2.75413      6.52775         0.000103      0.001294      0.000323
      0.61545      5.34161      3.65925        -0.001606      0.002463      0.003982
      0.64759      2.61018      8.76749        -0.000659      0.000517     -0.000603
      3.35285      4.01187      3.59499        -0.000034      0.001197      0.001784
      3.43154      9.46972      8.74595        -0.001018      0.003227     -0.000496
      0.80537      2.98452      3.63302         0.001378      0.000406      0.000011
      3.17640      4.39633      8.75233         0.001104      0.001178      0.000422
      1.41164      1.48300      1.39723         0.001018     -0.003227      0.000496
      1.49034      6.94084      6.54820         0.000034     -0.001197     -0.001784
      3.98708      2.57520      1.22400        -0.001848     -0.000908     -0.001909
      1.61036      3.88073      6.48158        -0.000330      0.000180      0.001443
      4.19560      8.34254      1.37570         0.000659     -0.000517      0.000603
      4.22774      5.61110      6.48393         0.001606     -0.002463     -0.003982
      2.96946      1.28514      3.65828        -0.000018     -0.000163     -0.000327
      3.17222      6.75913      8.92582        -0.001385      0.001094      0.002156
      1.08193      8.03779      3.69611         0.000044      0.001792     -0.000061
      1.08900      5.50945      8.93966         0.000772      0.001431     -0.002663
      3.23282      7.07198      3.66160         0.000330     -0.000180     -0.001443
      0.85611      8.37752      8.91918         0.001848      0.000908      0.001909
      3.75418      5.44327      1.20352        -0.000772     -0.001431      0.002663
      3.76125      2.91492      6.44707        -0.000044     -0.001792      0.000061
      1.66678      6.55639      1.39085        -0.001104     -0.001178     -0.000422
      4.03782      7.96819      6.51016        -0.001378     -0.000406     -0.000011
      1.67096      4.19359      1.21736         0.001385     -0.001094     -0.002156
      1.87373      9.66758      6.48490         0.000018      0.000163      0.000327
      2.37947      2.77073      2.45123        -0.000048      0.000434      0.000456
      4.76743      4.14898      7.67148        -0.001896     -0.000512      0.000655
      0.07576      6.80374      2.47170         0.001896      0.000512     -0.000655
      2.46372      8.18199      7.69195         0.000048     -0.000434     -0.000456
      0.01949      4.08207      0.00036        -0.000000      0.000000     -0.000000
      2.34825      0.00004      0.01749        -0.000000      0.000000     -0.000000
      2.42159      5.47636      5.07159        -0.000000      0.000000     -0.000000
      0.05386      1.39425      5.05374        -0.000000      0.000000     -0.000000
 -----------------------------------------------------------------------------------
    total drift:                               -0.000000     -0.000000      0.000000
```

Strain 5 reversed is ε₅ = −1.5%.

```
point 1
DAV:  15    -0.422029719982E+03    0.12944E-05   -0.35764E-07  3648   0.430E-03
   1 F= -.42202972E+03 E0= -.42202972E+03  d E =-.612084E-21
  in kB      -0.65309    -6.55618    -3.50286     3.05865     0.04841    13.58021
  largest force 122.3 meV/Å
point 2
DAV:   9    -0.422033582035E+03    0.10331E-05   -0.25177E-06  3356   0.161E-02
   1 F= -.42203358E+03 E0= -.42203358E+03  d E =-.548522E-24
  in kB      -0.15602    -7.44150    -3.48430     3.12909     0.02916    11.08012
  largest force 16.4 meV/Å
point 3
DAV:   7    -0.422033706174E+03    0.89161E-06   -0.25737E-06  3032   0.143E-02
   1 F= -.42203371E+03 E0= -.42203371E+03  d E =-.148021E-26
  in kB      -0.01972    -7.48398    -3.60244     3.00536     0.09803    11.33150
  largest force 8.4 meV/Å
point 4
DAV:   5    -0.422033715748E+03   -0.16873E-07   -0.41651E-06  3336   0.130E-02
   1 F= -.42203372E+03 E0= -.42203372E+03  d E =-.427183E-32
  in kB      -0.03821    -7.44603    -3.57049     3.01340     0.07867    11.39133
  largest force 1.6 meV/Å
point 5
DAV:  14    -0.422033715216E+03   -0.67193E-08   -0.24888E-09  2604   0.249E-04
   1 F= -.42203372E+03 E0= -.42203372E+03  d E =-.847817E-23
  in kB      -0.03199    -7.44884    -3.56773     3.01069     0.08543    11.38530
  largest force 2.6 meV/Å
```

The last point's cell, positions and forces are:

```
  volume of cell :      387.51
      direct lattice vectors                 reciprocal lattice vectors
     4.696497400  0.000084100 -0.035463800     0.212933754 -0.001016345  0.001205113
     0.038967100  8.164141500  0.000143100    -0.000257386  0.122488674 -0.033795402
    -0.043891600  2.788491100 10.106992600     0.000747154 -0.000005300  0.098946107

 POSITION                                       TOTAL-FORCE (eV/Angst)
 -----------------------------------------------------------------------------------
      4.67693      4.09850      3.52292         0.000358     -0.000798      0.000300
      4.66378      9.51936      8.72841         0.000271     -0.000666      0.000006
      0.02779      1.43336      1.34326        -0.000271      0.000666     -0.000006
      0.01464      6.85421      6.54875        -0.000358      0.000798     -0.000300
      2.39110      8.19060      3.58287         0.000249     -0.000626     -0.000030
      2.35043      5.55867      8.82928         0.000436     -0.000912     -0.000119
      2.34114      5.39405      1.24239        -0.000436      0.000912      0.000119
      2.30047      2.76212      6.48880        -0.000249      0.000626      0.000030
      0.56843      5.33274      3.63700         0.000331     -0.000559     -0.000985
      0.51866      2.60277      8.74623         0.000491     -0.000569     -0.001318
      3.30310      4.01062      3.55234        -0.000005      0.000106      0.000361
      3.29999      9.47157      8.70878        -0.000171      0.000161      0.000887
      0.75632      2.97526      3.61419         0.000258     -0.000818     -0.000057
      3.05605      4.38762      8.70186         0.000212     -0.000828     -0.000370
      1.39159      1.48114      1.36289         0.000171     -0.000161     -0.000887
      1.38847      6.94210      6.51934         0.000005     -0.000106     -0.000361
      3.96698      2.58148      1.16342        -0.000132      0.000697      0.000617
      1.50051      3.88382      6.45158        -0.000710      0.000294     -0.000415
      4.17292      8.34995      1.32544        -0.000491      0.000569      0.001318
      4.12314      5.61998      6.43467        -0.000331      0.000559      0.000985
      2.91805      1.27999      3.60437        -0.000097     -0.000235     -0.000503
      3.04202      6.75266      8.88386        -0.001550     -0.000443      0.001971
      1.03569      8.03189      3.69654         0.000191     -0.000292      0.000312
      0.96479      5.49661      8.91864         0.000146     -0.000273      0.000283
      3.19106      7.06889      3.62009         0.000710     -0.000294      0.000415
      0.72459      8.37124      8.90825         0.000132     -0.000697     -0.000617
      3.72678      5.45611      1.15303        -0.000146      0.000273     -0.000283
      3.65588      2.92083      6.37513        -0.000191      0.000292     -0.000312
      1.63552      6.56509      1.36981        -0.000212      0.000828      0.000370
      3.93525      7.97746      6.45748        -0.000258      0.000818      0.000057
      1.64955      4.20005      1.18781         0.001550      0.000443     -0.001971
      1.77353      9.67273      6.46730         0.000097      0.000235      0.000503
      2.34055      2.77062      2.41628        -0.000094      0.000110      0.000295
      4.65802      4.15039      7.60234         0.000133      0.000175      0.000088
      0.03355      6.80233      2.46933        -0.000133     -0.000175     -0.000088
      2.35102      8.18210      7.65539         0.000094     -0.000110     -0.000295
      0.01948      4.08207      0.00007         0.000000      0.000000      0.000000
      2.34825      0.00004     -0.01773         0.000000      0.000000      0.000000
      2.34579      5.47636      5.03584         0.000000      0.000000      0.000000
     -0.02195      1.39425      5.05350         0.000000      0.000000      0.000000
 -----------------------------------------------------------------------------------
    total drift:                                0.000000     -0.000000      0.000000
```

Strain 6 is ε₆ = 1.5%.

```
point 1
DAV:  16    -0.422005861179E+03   -0.10412E-05   -0.34776E-07  3648   0.308E-03
   1 F= -.42200586E+03 E0= -.42200586E+03  d E =-.322725E-26
  in kB      -3.19114    -3.43452    -3.62073   -26.61642     2.84104    -3.08081
  largest force 305.4 meV/Å
point 2
DAV:   9    -0.422024688177E+03    0.12553E-05   -0.37387E-06  3776   0.144E-02
   1 F= -.42202469E+03 E0= -.42202469E+03  d E =-.387873E-13
  in kB      -3.03083    -2.83629    -3.18655   -16.33115     3.70278    -3.18513
  largest force 23.6 meV/Å
point 3
DAV:   6    -0.422024869720E+03    0.12820E-05   -0.10193E-05  4592   0.190E-02
   1 F= -.42202487E+03 E0= -.42202487E+03  d E =-.428185E-18
  in kB      -2.96235    -2.94904    -3.17989   -15.98068     3.80835    -3.04775
  largest force 11.4 meV/Å
point 4
DAV:   5    -0.422024891714E+03   -0.62129E-06   -0.11541E-05  4408   0.184E-02
   1 F= -.42202489E+03 E0= -.42202489E+03  d E =-.134133E-40
  in kB      -2.94069    -2.94032    -3.11909   -16.01961     3.76523    -3.01681
  largest force 3.9 meV/Å
point 5
DAV:  14    -0.422024899853E+03   -0.12555E-07   -0.70486E-09  2716   0.431E-04
   1 F= -.42202490E+03 E0= -.42202490E+03  d E =-.466693E-19
  in kB      -2.93072    -2.95257    -3.12257   -16.06036     3.76120    -3.03715
  largest force 4.1 meV/Å
point 6
DAV:  14    -0.422024899285E+03    0.36380E-11   -0.72309E-09  2520   0.391E-04
   1 F= -.42202490E+03 E0= -.42202490E+03  d E =-.848639E-30
  in kB      -2.90759    -2.93558    -3.12411   -16.06755     3.76885    -3.03416
  largest force 2.6 meV/Å
point 7
DAV:  14    -0.422024899289E+03    0.17535E-08   -0.26865E-10  2472   0.123E-04
   1 F= -.42202490E+03 E0= -.42202490E+03  d E =-.226891E-27
  in kB      -2.90861    -2.93660    -3.12508   -16.06757     3.76886    -3.03417
  largest force 2.6 meV/Å
```

The last point's cell, positions and forces are:

```
  volume of cell :      387.51
      direct lattice vectors                 reciprocal lattice vectors
     4.696496200  0.035307800 -0.000240100     0.212944318 -0.002613429 -0.000391889
     0.100201500  8.164433800  0.000435400    -0.000922638  0.122495593 -0.033793471
     0.052826300  2.788730400 10.107231900     0.000005098 -0.000005339  0.098940504

 POSITION                                       TOTAL-FORCE (eV/Angst)
 -----------------------------------------------------------------------------------
      4.73532      4.13411      3.55983        -0.000422      0.002573     -0.000122
      4.79961      9.56200      8.75854        -0.000770      0.002135     -0.000583
      0.04991      1.42647      1.34889         0.000770     -0.002135      0.000583
      0.11420      6.85436      6.54760         0.000422     -0.002573      0.000122
      2.48237      8.20697      3.59983        -0.001144      0.002311     -0.000440
      2.45251      5.59238      8.85428         0.000031      0.002465      0.000859
      2.39702      5.39609      1.25315        -0.000031     -0.002465     -0.000859
      2.36715      2.78150      6.50760         0.001144     -0.002311      0.000440
      0.63314      5.33085      3.64617        -0.000497     -0.000318      0.001089
      0.59724      2.60983      8.75793         0.000422     -0.000825      0.000000
      3.36188      4.03463      3.57330        -0.000175      0.000190      0.001003
      3.43635      9.50447      8.71643        -0.000038     -0.000379      0.001000
      0.81263      2.97610      3.62777         0.000815     -0.001326     -0.001111
      3.15143      4.41685      8.73222         0.000390     -0.001715     -0.001030
      1.41318      1.48400      1.39099         0.000038      0.000379     -0.001000
      1.48764      6.95385      6.53412         0.000175     -0.000190     -0.001003
      3.99255      2.60930      1.19958        -0.000655      0.000662      0.000042
      1.57528      3.90734      6.47363        -0.001289      0.000934     -0.000656
      4.25229      8.37864      1.34950        -0.000422      0.000825     -0.000000
      4.21639      5.65763      6.46126         0.000497      0.000318     -0.001089
      2.95429      1.29264      3.63436        -0.000194     -0.001015      0.000763
      3.15222      6.78063      8.90224         0.001037     -0.000605     -0.001493
      1.12614      8.03715      3.70166         0.000345     -0.000062     -0.000256
      1.06718      5.52054      8.94270         0.000056      0.001284      0.000509
      3.27425      7.08113      3.63380         0.001289     -0.000934      0.000656
      0.85698      8.37917      8.90784         0.000655     -0.000662     -0.000042
      3.78234      5.46793      1.16473        -0.000056     -0.001284     -0.000509
      3.72338      2.95132      6.40577        -0.000345      0.000062      0.000256
      1.69809      6.57163      1.37520        -0.000390      0.001715      0.001030
      4.03689      8.01238      6.47966        -0.000815      0.001326      0.001111
      1.69730      4.20784      1.20519        -0.001037      0.000605      0.001493
      1.89523      9.69583      6.47307         0.000194      0.001015     -0.000763
      2.38375      2.78395      2.43480        -0.001103     -0.000071     -0.000477
      4.73260      4.18471      7.63493        -0.000893      0.000046      0.000288
      0.11693      6.80376      2.47250         0.000893     -0.000046     -0.000288
      2.46577      8.20452      7.67263         0.001103      0.000071      0.000477
      0.05010      4.08222      0.00022        -0.000000     -0.000000     -0.000000
      2.34825      0.01765     -0.00012        -0.000000     -0.000000     -0.000000
      2.42476      5.49424      5.05371        -0.000000     -0.000000     -0.000000
      0.02641      1.39437      5.05362        -0.000000     -0.000000     -0.000000
 -----------------------------------------------------------------------------------
    total drift:                                0.000000     -0.000000     -0.000000
```

Strain 6 reversed is ε₆ = −1.5%.

```
point 1
DAV:  15    -0.422006117848E+03   -0.10888E-05   -0.47968E-07  3648   0.532E-03
   1 F= -.42200612E+03 E0= -.42200612E+03  d E =-.578267E-20
  in kB      -3.05760    -3.25041    -3.68726    26.44231    -2.78752     3.07370
  largest force 295.5 meV/Å
point 2
DAV:   9    -0.422024919858E+03    0.12947E-05   -0.63448E-06  4176   0.184E-02
   1 F= -.42202492E+03 E0= -.42202492E+03  d E =-.842012E-21
  in kB      -3.50479    -4.00898    -4.12915    15.97230    -3.47937     3.15627
  largest force 28.2 meV/Å
point 3
DAV:   7    -0.422025084834E+03    0.95406E-06   -0.33003E-06  3368   0.188E-02
   1 F= -.42202508E+03 E0= -.42202508E+03  d E =-.212689E-26
  in kB      -3.38718    -4.09192    -3.93735    15.84802    -3.57115     3.00295
  largest force 17.7 meV/Å
point 4
DAV:   5    -0.422025152999E+03   -0.21799E-06   -0.19309E-05  4960   0.252E-02
   1 F= -.42202515E+03 E0= -.42202515E+03  d E =-.163917E-16
  in kB      -3.35403    -4.17966    -3.94032    15.98194    -3.49612     3.00517
  largest force 5.3 meV/Å
point 5
DAV:  14    -0.422025126032E+03    0.31141E-08   -0.18742E-08  2736   0.764E-04
   1 F= -.42202513E+03 E0= -.42202513E+03  d E =-.453065E-15
  in kB      -3.39882    -4.11963    -3.96569    16.00627    -3.45226     3.06106
  largest force 14.4 meV/Å
point 6
DAV:  14    -0.422025165622E+03   -0.47658E-09   -0.84861E-09  2520   0.358E-04
   1 F= -.42202517E+03 E0= -.42202517E+03  d E =-.175670E-11
  in kB      -3.38438    -4.12129    -3.94594    15.98535    -3.49157     3.03215
  largest force 3.6 meV/Å
point 7
DAV:  14    -0.422025169095E+03   -0.20736E-09   -0.44644E-09  2496   0.422E-04
   1 F= -.42202517E+03 E0= -.42202517E+03  d E =-.678229E-43
  in kB      -3.38880    -4.12613    -3.94293    15.96243    -3.50483     3.02543
  largest force 0.3 meV/Å
point 8
DAV:  14    -0.422025169101E+03    0.48713E-08   -0.26227E-10  2448   0.130E-04
   1 F= -.42202517E+03 E0= -.42202517E+03  d E =-.219484E-33
  in kB      -3.38774    -4.12520    -3.94186    15.96245    -3.50472     3.02551
  largest force 0.3 meV/Å
```

The last point's cell, positions and forces are:

```
  volume of cell :      387.51
      direct lattice vectors                 reciprocal lattice vectors
     4.696495000 -0.035139600 -0.000240100     0.212929069  0.000580623 -0.000391889
    -0.022260700  8.163849200  0.000435400     0.000914795  0.122495535 -0.033793472
     0.010998900  2.788251800 10.107231900     0.000005019 -0.000005263  0.098940504

 POSITION                                       TOTAL-FORCE (eV/Angst)
 -----------------------------------------------------------------------------------
      4.66944      4.07174      3.56027         0.000033     -0.000290      0.000023
      4.65843      9.48347      8.76813         0.000046     -0.000235      0.000024
      0.02680      1.43349      1.33929        -0.000046      0.000235     -0.000024
      0.01579      6.84522      6.54715        -0.000033      0.000290     -0.000023
      2.35084      8.18230      3.59884         0.000074     -0.000226     -0.000010
      2.37272      5.53927      8.84337        -0.000012     -0.000238      0.000007
      2.31251      5.37769      1.26405         0.000012      0.000238     -0.000007
      2.33439      2.73466      6.50859        -0.000074      0.000226      0.000010
      0.55264      5.34338      3.65096         0.000175      0.000103     -0.000088
      0.56850      2.60406      8.75598         0.000011      0.000112      0.000038
      3.29501      3.98830      3.57427         0.000046     -0.000076     -0.000026
      3.29454      9.43772      8.73717         0.000012     -0.000030     -0.000050
      0.75016      2.98373      3.61964        -0.000031      0.000192      0.000060
      3.07932      4.36745      8.72166        -0.000088      0.000192      0.000037
      1.39070      1.47924      1.37026        -0.000012      0.000030      0.000050
      1.39023      6.92866      6.53315        -0.000046      0.000076      0.000026
      3.96158      2.54616      1.18801         0.000086     -0.000056      0.000092
      1.53364      3.85696      6.45951         0.000165     -0.000107      0.000054
      4.11673      8.31290      1.35145        -0.000011     -0.000112     -0.000038
      4.13259      5.57358      6.45646        -0.000175     -0.000103      0.000088
      2.93547      1.27257      3.62831         0.000128      0.000096      0.000026
      3.06126      6.73125      8.90870         0.000089      0.000057     -0.000124
      0.99336      8.03289      3.69188        -0.000020     -0.000045     -0.000011
      0.98551      5.48635      8.91569        -0.000013     -0.000154     -0.000003
      3.15159      7.06000      3.64792        -0.000165      0.000107     -0.000054
      0.72365      8.37080      8.91941        -0.000086      0.000056     -0.000092
      3.69972      5.43061      1.19174         0.000013      0.000154      0.000003
      3.69187      2.88407      6.41555         0.000020      0.000045      0.000011
      1.60591      6.54951      1.38576         0.000088     -0.000192     -0.000037
      3.93507      7.93323      6.48778         0.000031     -0.000192     -0.000060
      1.62398      4.18571      1.19873        -0.000089     -0.000057      0.000124
      1.74976      9.64439      6.47912        -0.000128     -0.000096     -0.000026
      2.33723      2.75720      2.43267         0.000269     -0.000139      0.000018
      4.68871      4.11369      7.63754        -0.000188     -0.000209     -0.000120
     -0.00348      6.80327      2.46988         0.000188      0.000209      0.000120
      2.34800      8.15976      7.67476        -0.000269      0.000139     -0.000018
     -0.01113      4.08192      0.00022        -0.000000      0.000000      0.000000
      2.34825     -0.01757     -0.00012         0.000000      0.000000      0.000000
      2.34262      5.45848      5.05371         0.000000      0.000000      0.000000
      0.00550      1.39413      5.05362        -0.000000      0.000000      0.000000
 -----------------------------------------------------------------------------------
    total drift:                                0.000000     -0.000000     -0.000000
```

### From the stresses to their changes

With a finite basis, VASP's normal stresses carry an offset, which its energies don't, and which falls as one over the volume. It can be read from any strain that changes the volume, provided that both its cells settled and stayed in the same state. Between the two signs, Simpson's rule gives the work per volume as (σ₊ + 4σ₀ + σ₋)·ε/3, and the excess of that over the rise in energy per volume, divided by the change in relative volume, is the offset.

| strain | work (MPa) | rise in energy (MPa) | change in relative volume | offset (GPa) |
| --- | --- | --- | --- | --- |
| 1 | 6.80 | -3.21 | 0.020 | 0.501 |
| 2 | 6.84 | -2.71 | 0.020 | 0.477 |
| 3 | 7.24 | -2.29 | 0.020 | 0.476 |

Their median, 0.477 GPa, times the unstrained volume over the cell's own, is taken off every normal stress from here on. The values span 0.025 GPa. That leaves the unstrained cell with a stress of -0.098 -0.098 -0.098 0.001 -0.002 0.002 GPa.

Strain 1. Less the offset, the relaxed stress is 3.471 1.345 1.022 0.201 0.212 -0.019 GPa, and the opposite strain's -3.901 -1.630 -1.316 -0.238 -0.243 0.004. Half their difference is 3.686 1.487 1.169 0.219 0.228 -0.012 GPa. From the first points, with the atoms clamped, it is 5.303 1.776 0.907 0.200 0.189 0.005 GPa. The atoms relaxed away from where the strain put them. Taking half the difference between the two signs, the root mean square and the largest shift of each element are, in mÅ: B 4.6 and 6.1; O 8.1 and 16.4; Ga 5.3 and 8.1; Y 0.0 and 0.0.

Strain 2. Less the offset, the relaxed stress is 1.353 3.414 1.061 -0.186 -0.255 -0.043 GPa, and the opposite strain's -1.617 -3.835 -1.356 0.236 0.265 0.033. Half their difference is 1.485 3.625 1.208 -0.211 -0.260 -0.038 GPa. From the first points, with the atoms clamped, it is 1.773 5.282 0.916 -0.172 -0.195 0.006 GPa. The atoms relaxed away from where the strain put them. Taking half the difference between the two signs, the root mean square and the largest shift of each element are, in mÅ: B 3.7 and 6.0; O 8.7 and 12.4; Ga 1.3 and 1.7; Y 0.0 and 0.0.

Strain 3. Less the offset, the relaxed stress is 1.031 1.071 2.175 -0.006 -0.013 -0.026 GPa, and the opposite strain's -1.310 -1.348 -2.476 0.008 0.007 0.028. Half their difference is 1.171 1.209 2.325 -0.007 -0.010 -0.027 GPa. From the first points, with the atoms clamped, it is 0.906 0.918 2.492 -0.006 -0.011 -0.002 GPa. The atoms relaxed away from where the strain put them. Taking half the difference between the two signs, the root mean square and the largest shift of each element are, in mÅ: B 3.0 and 3.9; O 4.0 and 5.5; Ga 1.6 and 2.3; Y 0.0 and 0.0.

Strain 4. Less the offset, the relaxed stress is 0.210 -0.440 -0.141 1.122 0.013 -0.358 GPa, and the opposite strain's -0.447 0.191 -0.122 -1.125 -0.010 0.365. Half their difference is 0.329 -0.315 -0.009 1.124 0.012 -0.362 GPa. From the first points, with the atoms clamped, it is 0.298 -0.259 -0.011 1.366 0.001 -0.281 GPa. The atoms relaxed away from where the strain put them. Taking half the difference between the two signs, the root mean square and the largest shift of each element are, in mÅ: B 5.7 and 8.1; O 7.3 and 10.3; Ga 2.3 and 3.3; Y 0.0 and 0.0.

Strain 5. Less the offset, the relaxed stress is 0.207 -0.512 -0.150 0.014 1.123 0.304 GPa, and the opposite strain's -0.474 0.268 -0.120 -0.009 -1.139 -0.301. Half their difference is 0.341 -0.390 -0.015 0.011 1.131 0.303 GPa. From the first points, with the atoms clamped, it is 0.281 -0.294 -0.018 0.001 1.347 0.308 GPa. The atoms relaxed away from where the strain put them. Taking half the difference between the two signs, the root mean square and the largest shift of each element are, in mÅ: B 5.5 and 7.8; O 6.9 and 9.8; Ga 1.9 and 2.8; Y 0.0 and 0.0.

Strain 6. Less the offset, the relaxed stress is -0.186 -0.183 -0.165 -0.377 0.303 1.607 GPa, and the opposite strain's -0.138 -0.065 -0.083 0.350 -0.303 -1.596. Half their difference is -0.024 -0.059 -0.041 -0.364 0.303 1.602 GPa. From the first points, with the atoms clamped, it is 0.007 0.009 -0.003 -0.281 0.308 2.653 GPa. The atoms relaxed away from where the strain put them. Taking half the difference between the two signs, the root mean square and the largest shift of each element are, in mÅ: B 7.4 and 10.2; O 11.1 and 17.4; Ga 6.7 and 9.3; Y 0.0 and 0.0.

### Checks

The energies give a second estimate of each strain's stiffness, ε·Cε/|ε|², which owes nothing to the stresses. It can be much noisier, since the number of plane waves changes in steps with the cell, and so is only a check against gross errors. The sag is the work done on a cell, by the trapezoid rule, less its rise in energy, as a mean over the two signs. It is near zero if the response is linear, and large if the atoms or electrons fell into another state.

| strain | stiffness from the stresses (GPa) | from the energies (GPa) | mean sag (meV/atom) | largest shift of an atom (mÅ) | largest stress that the fit misses (GPa) |
| --- | --- | --- | --- | --- | --- |
| 1 | 368.6 | 369.7 | -0.004 | 17.0 | 0.003 |
| 2 | 362.5 | 365.4 | -0.009 | 12.7 | 0.001 |
| 3 | 232.5 | 232.8 | -0.001 | 5.6 | 0.001 |
| 4 | 74.9 | 75.4 | -0.003 | 10.3 | 0.001 |
| 5 | 75.4 | 74.3 | 0.007 | 10.2 | 0.000 |
| 6 | 106.8 | 106.5 | 0.002 | 17.6 | 0.002 |

To test the k-mesh, strain 1's relaxed cells were calculated again on a 5×3×3 mesh, without relaxing further. Less the offset, the stress came out, in GPa, as:

```
strain 1          3.4683 1.3481 1.0207 0.2002 0.2117 -0.0190
strain 1 reversed -3.9057 -1.6283 -1.3192 -0.2382 -0.2434 0.0044
```

Divided by the strain's smallest component, 1%, the change in half their difference moves a constant by at most 0.13 GPa.

To test the strain's size, strain 6 was repeated at half of it.

For ε₆ = 0.75%, the points were:

```
point 1
DAV:  16    -0.422041781528E+03   -0.90412E-06   -0.42320E-07  3648   0.300E-03
   1 F= -.42204178E+03 E0= -.42204178E+03  d E =-.148252E-21
  in kB      -3.68698    -3.75900    -3.76973   -13.30143     1.40903    -1.52156
  largest force 150.7 meV/Å
point 2
DAV:   9    -0.422046445641E+03    0.69705E-06   -0.15555E-06  3176   0.108E-02
   1 F= -.42204645E+03 E0= -.42204645E+03  d E =-.278236E-23
  in kB      -3.52670    -3.42005    -3.52166    -8.15136     1.82517    -1.56844
  largest force 11.1 meV/Å
point 3
DAV:   5    -0.422046481577E+03   -0.12245E-06   -0.16128E-05  4976   0.234E-02
   1 F= -.42204648E+03 E0= -.42204648E+03  d E =-.202512E-23
  in kB      -3.53319    -3.47067    -3.56126    -8.01296     1.86815    -1.48074
  largest force 3.8 meV/Å
point 4
DAV:   5    -0.422046478556E+03    0.41000E-07   -0.22713E-06  2892   0.970E-03
   1 F= -.42204648E+03 E0= -.42204648E+03  d E =-.170822E-37
  in kB      -3.53269    -3.45280    -3.54949    -8.05790     1.83958    -1.48774
  largest force 2.1 meV/Å
point 5
DAV:  14    -0.422046478214E+03   -0.75306E-09   -0.43686E-09  2620   0.378E-04
   1 F= -.42204648E+03 E0= -.42204648E+03  d E =-.225420E-11
  in kB      -3.53273    -3.45488    -3.54936    -8.05794     1.84283    -1.48891
  largest force 2.0 meV/Å
```

For ε₆ = −0.75%, the points were:

```
point 1
DAV:  15    -0.422042213621E+03   -0.60421E-06   -0.48956E-07  3648   0.564E-03
   1 F= -.42204221E+03 E0= -.42204221E+03  d E =-.444269E-26
  in kB      -3.61980    -3.66431    -3.80139    13.22677    -1.40772     1.55205
  largest force 148.6 meV/Å
point 2
DAV:   9    -0.422046920191E+03    0.57856E-06   -0.16973E-06  3256   0.108E-02
   1 F= -.42204692E+03 E0= -.42204692E+03  d E =-.114798E-36
  in kB      -3.77743    -3.99615    -3.99536     8.01606    -1.76879     1.59975
  largest force 15.3 meV/Å
point 3
DAV:   6    -0.422046937799E+03    0.13935E-05   -0.11529E-05  4608   0.216E-02
   1 F= -.42204694E+03 E0= -.42204694E+03  d E =-.463927E-39
  in kB      -3.75398    -4.00006    -3.91746     7.91960    -1.82325     1.52753
  largest force 11.4 meV/Å
point 4
DAV:   5    -0.422046970196E+03    0.38405E-06   -0.68465E-06  3848   0.166E-02
   1 F= -.42204697E+03 E0= -.42204697E+03  d E =-.113220E-27
  in kB      -3.72810    -4.04571    -3.92786     8.00208    -1.77445     1.52426
  largest force 3.1 meV/Å
point 5
DAV:  14    -0.422046964215E+03    0.52536E-07   -0.31562E-08  2712   0.611E-04
   1 F= -.42204696E+03 E0= -.42204696E+03  d E =-.166971E-31
  in kB      -3.75128    -4.03430    -3.94343     8.00190    -1.76621     1.53722
  largest force 9.2 meV/Å
point 6
DAV:  14    -0.422046974861E+03   -0.54570E-09   -0.59560E-09  2520   0.323E-04
   1 F= -.42204697E+03 E0= -.42204697E+03  d E =-.100682E-10
  in kB      -3.74083    -4.02342    -3.92809     7.98917    -1.78555     1.53042
  largest force 1.0 meV/Å
point 7
DAV:  14    -0.422046974866E+03   -0.14079E-08   -0.16077E-10  2496   0.104E-04
   1 F= -.42204697E+03 E0= -.42204697E+03  d E =-.167632E-33
  in kB      -3.74024    -4.02254    -3.92754     7.98907    -1.78561     1.53034
  largest force 1.0 meV/Å
```

Less the offset, the relaxed stress is -0.124 -0.132 -0.122 -0.184 0.149 0.806 GPa, and the opposite strain's -0.103 -0.075 -0.084 0.179 -0.153 -0.799. Half their difference is -0.010 -0.028 -0.019 -0.181 0.151 0.802 GPa. Doubled, that is -0.021 -0.057 -0.038 -0.363 0.302 1.605 GPa, against the whole strain's -0.024 -0.059 -0.041 -0.364 0.303 1.602. The difference has a part of 0.0030 GPa that is common to the three normal stresses, and at most 0.0032 GPa besides. The first is read as noise in the pressure, which any strain would have, and over a normal strain of 1% it is 0.30 GPa in a constant. The second holds noise as well as any curvature, and over the whole strain's smallest component, 1.5%, it is 0.21 GPa.

### The tensor

A least-squares fit of a tensor with the crystal's symmetry to all these stresses has 15 to spare. It leaves at most 0.29 GPa unexplained in a constant, and a standard deviation of 0.11 GPa. With the atoms relaxed it is, in GPa:

```
   368.6    148.6    117.0     21.9     22.7     -1.5
   148.6    362.5    120.9    -21.0    -26.0     -3.9
   117.0    120.9    232.5     -0.7     -1.0     -2.7
    21.9    -21.0     -0.7     74.9      0.8    -24.2
    22.7    -26.0     -1.0      0.8     75.4     20.2
    -1.5     -3.9     -2.7    -24.2     20.2    106.8
```

With the atoms clamped it is:

```
   530.3    177.5     90.6     19.9     18.8      0.5
   177.5    528.2     91.7    -17.2    -19.6      0.6
    90.6     91.7    249.2     -0.7     -1.2     -0.2
    19.9    -17.2     -0.7     91.1      0.1    -18.8
    18.8    -19.6     -1.2      0.1     89.8     20.5
     0.5      0.6     -0.2    -18.8     20.5    176.9
```

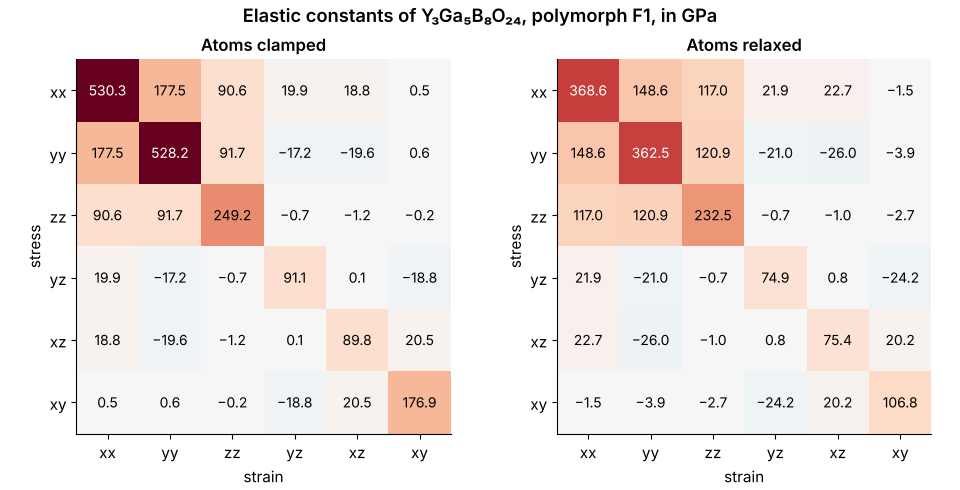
The elastic constants of polymorph F1 in GPa, with the atoms carried along by the strain (left) and after they relax (right). The atoms' own relaxation lowers the six diagonal constants by 7 to 40%.

The error bar of a constant is taken as the root of the summed squares of the fit's scatter, the change with the mesh and the change with the size of the strain, which is √(0.11² + 0.13² + 0.21²) = 0.27 GPa. A constant with an index of 1, 2 or 3 also has the noise in the pressure, which makes √(0.27² + 0.30²) = 0.40 GPa. It covers those alone, as far as the runs here test them. It leaves out the cutoff, the Fourier grids, the limit on forces, the stress left in the unstrained cell, the functional's error and the effect of temperature.

A crystal is mechanically stable if every strain costs energy, which needs all six eigenvalues to be positive in Kelvin's form, where each shear's row and column is multiplied by √2. They are 109.2, 112.7, 154.0, 251.6, 257.4 and 592.8 GPa. It is mechanically stable, since the tensor's least eigenvalue is 109.2 GPa, for a strain in the proportions ε₁ = −0.17, ε₂ = 0.17, ε₄ = 1, ε₅ = −0.14, ε₆ = 0.53. This tests uniform strains only. The atoms relax within each strained cell's own size and symmetry, so an unstable vibration need not show.

### A polycrystal's moduli

The compliance is the tensor's inverse. In 1/TPa it is:

```
    3.85    -1.37    -1.23    -1.53    -1.61    -0.07
   -1.37     3.99    -1.37     1.53     1.73     0.11
   -1.23    -1.37     5.64     0.06    -0.05     0.10
   -1.53     1.53     0.06    15.37    -0.11     3.54
   -1.61     1.73    -0.05    -0.11    15.11    -2.84
   -0.07     0.11     0.10     3.54    -2.84    10.71
```

Voigt's bound gives every grain the same strain. With A = C₁₁ + C₂₂ + C₃₃ = 963.6, B = C₁₂ + C₁₃ + C₂₃ = 386.5 and D = C₄₄ + C₅₅ + C₆₆ = 257.1 GPa, the bulk modulus is (A + 2B)/9 = 192.9 GPa and the shear modulus (A − B + 3D)/15 = 89.9 GPa. Reuss's bound gives every grain the same stress. The same sums of the compliance are A′ = 13.48, B′ = -3.98 and D′ = 41.19 per TPa, so the bulk modulus is 1/(A′ + 2B′) = 181.2 GPa and the shear modulus 15/(4A′ − 4B′ + 3D′) = 77.6 GPa.

Hill's means of the two bounds are K = 187.1 GPa and G = 83.7 GPa. Young's modulus is then 9KG/(3K + G) = 218.6 GPa, and Poisson's ratio (3K − 2G)/(6K + 2G) = 0.305. The universal index of anisotropy comes from the ratios of the bounds, as 5 × 89.884/77.559 + 192.942/181.182 − 6 = 0.86, where an isotropic solid has 0.

Pugh's ratio K/G is 2.23. The larger it is, the more easily the crystal shears for its resistance to compression.

### How it depends on direction

Written with four indices, C_ijkl is the entry of Voigt's matrix, and S_ijkl is that of the compliance above, halved for each of its two pairs of indices that is a shear. Along a unit vector n, Young's modulus is 1/(S_ijkl n_i n_j n_k n_l), and the linear compressibility, by which a pressure shortens that direction, is S_ijkk n_i n_j. The shear modulus and Poisson's ratio also depend on a second direction at right angles, so the table has their ranges. The squares of the three sound speeds are the eigenvalues of C_ijkl n_j n_l over the density. The directions are those of the conventional cell.

| direction | Young's modulus (GPa) | linear compressibility (1/TPa) | shear modulus (GPa) | Poisson's ratio | sound speeds (km/s) |
| --- | --- | --- | --- | --- | --- |
| [1 0 0] | 259.9 | 1.24 | 60.6 to 107.3 | 0.14 to 0.54 | 3.71, 5.00, 8.92 |
| [0 1 0] | 250.4 | 1.25 | 58.0 to 113.2 | 0.13 to 0.56 | 3.61, 5.07, 8.84 |
| [0 0 1] | 172.4 | 2.92 | 60.1 to 79.5 | 0.16 to 0.34 | 3.71, 4.46, 7.13 |
| [1 1 0] | 247.6 | 1.31 | 60.2 to 110.5 | 0.16 to 0.52 | 3.69, 5.06, 8.79 |
| [1 −1 0] | 255.0 | 1.19 | 58.8 to 108.8 | 0.16 to 0.54 | 3.66, 5.02, 8.92 |
| [1 0 1] | 181.1 | 2.67 | 56.5 to 92.0 | 0.11 to 0.41 | 3.53, 4.53, 7.53 |
| [1 0 −1] | 180.6 | 2.61 | 57.7 to 91.4 | 0.09 to 0.44 | 3.57, 4.49, 7.60 |
| [0 1 1] | 157.2 | 2.10 | 79.9 to 105.6 | 0.28 to 0.39 | 4.30, 4.82, 7.68 |
| [0 1 −1] | 182.8 | 2.61 | 57.3 to 90.9 | 0.09 to 0.43 | 3.55, 4.49, 7.58 |
| [1 1 1] | 149.2 | 2.06 | 85.3 to 119.3 | 0.33 to 0.36 | 4.40, 5.13, 7.48 |
| [1 1 −1] | 181.2 | 2.42 | 62.5 to 92.7 | 0.13 to 0.43 | 3.80, 4.47, 7.74 |
| [1 −1 1] | 155.9 | 2.41 | 70.8 to 106.9 | 0.25 to 0.37 | 4.07, 5.01, 7.25 |
| [1 −1 −1] | 207.6 | 1.98 | 66.4 to 80.1 | 0.16 to 0.43 | 3.97, 4.11, 8.38 |

Over all directions, given as Cartesian unit vectors, Young's modulus runs from 147.3 GPa along (0.22, 0.72, 0.66) to 319.1 GPa along (0.93, 0.22, 0.30), and the linear compressibility runs from 1.17 per TPa along (0.72, -0.69, 0.00) to 3.03 per TPa along (0.02, 0.02, 1.00). The shear modulus runs from 54.6 to 128.5 GPa, and Poisson's ratio from 0.04 to 0.64.

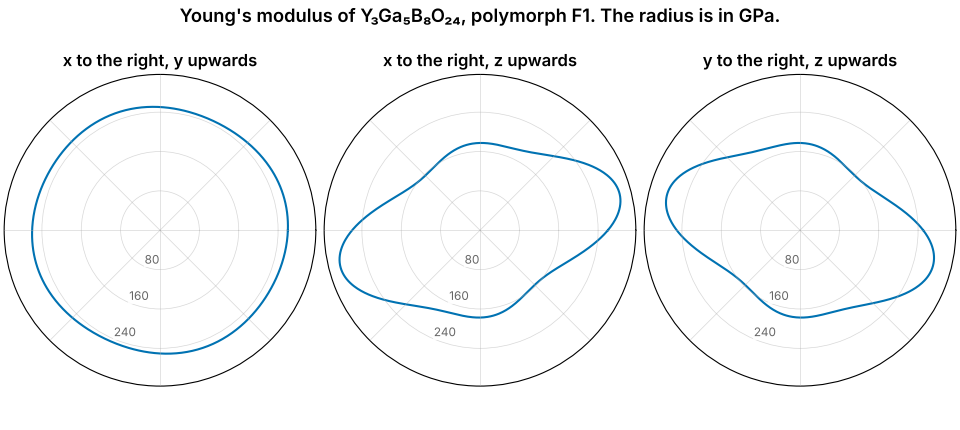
Young's modulus of polymorph F1 along each direction in the three Cartesian planes. An isotropic solid would give three equal circles. Over all directions, in these planes or not, it runs from 147.3 to 319.1 GPa.

### Sound and the Debye temperature

With the standard atomic masses, the cell's 1085.79 u in 387.53 Å³ make a density ρ of 4.652 g/cm³. In a polycrystal the longitudinal speed is √((K + 4G/3)/ρ) = 8.013 km/s and the transverse √(G/ρ) = 4.242 km/s. With these as v_l and v_t, Debye's mean speed is v = [(2/v_t³ + 1/v_l³)/3]^(−1/3) = 4.741 km/s. Averaging the single crystal's own 1/v³ over directions gives 4.666 km/s instead. With 40 atoms in the cell, Debye's wave number is k_D = (6π² N/V)^(1/3) = 1.8284 per Å, and the Debye temperature is ħ k_D v/k_B = 662 K. It governs the lattice's heat capacity at low temperatures, and ignores the optical branches.

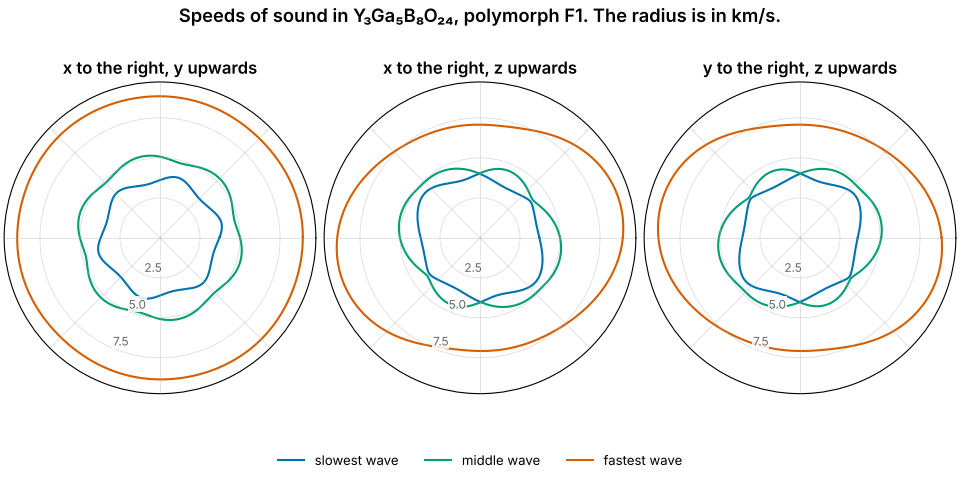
The phase speeds of the three sound waves of polymorph F1 along each direction in the three Cartesian planes. In these planes the slowest falls to 3.43 km/s, and the fastest reaches 9.01 km/s.

For error bars, the working above was repeated on 1,000 tensors. In each, every independent constant was shifted by a Gaussian draw with a standard deviation of 0.27 GPa. The noise in the pressure, 0.30 GPa, was drawn once for all the constants whose indices are both at most 3, and separately for each that has one such index. Half the range that holds the middle 68% of the results gives K = 187.1 ± 0.3 GPa, G = 83.7 ± 0.1 GPa, a Young's modulus of 218.6 ± 0.3 GPa, a Poisson's ratio of 0.3053 ± 0.0004, a longitudinal speed of 8.013 ± 0.005 km/s, a transverse speed of 4.242 ± 0.003 km/s and a Debye temperature of 662 ± 1 K. These leave out the uncertainty of Hill's mean itself, which the bounds put within ±5.9 GPa for K and ±6.2 GPa for G.

### Films

A film that is held to a substrate has an equal strain e in its plane and no stress on its faces. Its energy per volume is M e², where M is the plane's biaxial modulus, and its strain along the normal is proportional to e. The tensor gives these for the low-index planes:

| plane | biaxial modulus (GPa) | normal strain over e | energy at a misfit of 2% (meV/atom) |
| --- | --- | --- | --- |
| (1 0 0) | 309.7 | -0.76 | 7.5 |
| (0 1 0) | 339.2 | -0.68 | 8.2 |
| (0 0 1) | 392.4 | -1.02 | 9.5 |
| (1 1 0) | 295.7 | -0.85 | 7.2 |
| (1 0 1) | 357.3 | -0.67 | 8.6 |
| (1 0 −1) | 256.4 | -1.04 | 6.2 |
| (1 −1 0) | 284.7 | -0.85 | 6.9 |
| (0 1 1) | 257.4 | -1.07 | 6.2 |
| (0 1 −1) | 356.6 | -0.86 | 8.6 |
| (1 1 1) | 347.3 | -0.68 | 8.4 |
| (1 1 −1) | 261.3 | -1.05 | 6.3 |
| (1 −1 1) | 253.9 | -1.06 | 6.1 |
| (1 −1 −1) | 333.3 | -0.68 | 8.1 |

### How far to trust it

These are the constants of a perfect crystal at 0 K without vibrations. Warming usually softens a crystal, and pores soften a polycrystal much more. No error bar here covers the functional's own error.

## Ideal strength of Y3Ga5B8O24, polymorph F1

The ideal strength is the highest stress that a perfect crystal bears before it gives way. A real one fails at its flaws far sooner, but the ideal strength sets the limit, and shows which bonds go first and whether shear or tension is the easier way to fail.

The values are for this polymorph's structure F1-1.

The settings and the unstrained structure are those of the elastic constants: VASP with plane waves up to 600 eV and r²SCAN+rVV10, in a cell of 40 atoms with a 4×2×2 k-mesh. There is no spin polarisation or spin–orbit coupling. A load is applied in steps, each to the last one's relaxed cell. One strain is imposed, and the other five and the atoms relax until those stresses match the unstrained cell's, to forces under 10 meV/Å, or 20 after eight points. A relaxation starts from a guess in the open learned potential PET-OMat, where that stays near the start. That guess could break a bond too soon, so where the stress falls by over 3% straight after its highest, the step is done again without it. A load ends once its stress has fallen by about 2% from its highest, or after twelve steps, or at a step that doesn't settle. So only the first peak is found, which may be a slip or a change of structure rather than a fracture. The first pull is across the most widely spaced planes. The shear slides the most widely spaced planes along their shortest repeat, in one sense only. The cell keeps whatever symmetry the load leaves it, so a weaker way of failing that breaks that symmetry, or needs a larger cell, would be missed. The numbers of k-points and of points in the Fourier grids stay as they were, so along a stretch the k-mesh gets finer and the grids coarser.

For each point the listings have VASP's last cycle, its energy in eV and its stress, and then the largest force. The stress is in kbar, in the order xx, yy, zz, xy, yz, zx, and is positive in compression. In the tables it is multiplied by −0.1 and resolved on the load. It is the true stress, and the strain is the engineering one. Normal stresses first have the finite basis's offset taken off, which is 0.477 GPa, with tension positive, times the unstrained volume over the cell's own. The unstrained cell keeps a stress of -0.098 -0.098 -0.098 0.001 -0.002 0.002 GPa, with tension positive and in the order xx, yy, zz, yz, xz, xy. Indices are the conventional cell's, and Cartesian directions refer to the frame that has x along a and y in the plane of a and b. The unstrained cell's last point was:

```
DAV:  14    -0.422054008860E+03    0.11220E-07   -0.65327E-10  2496   0.126E-04
   1 F= -.42205401E+03 E0= -.42205401E+03  d E =-.569004E-44
  in kB      -3.79136    -3.79603    -3.79279    -0.02229    -0.00702     0.02247
```

Gaps are followed on the k-mesh alone, whose points are in the calculated cell's reciprocal vectors, so the true one may be smaller.

The levels, in eV, are:

```
on the mesh  k = 0.5000 0.5000 0.0000  highest filled 3.5322  lowest empty 9.6324
on the mesh  k = 0.0000 0.0000 0.0000  highest filled 3.4783  lowest empty 8.5723
```

The gap is 8.5723 − 3.5322 = 5.0401 eV.

### The pull across (0 0 1)

In Cartesian axes the pull is along (0.00, 0.00, 1.00). Each step adds a strain of 4% to the last cell.

Step 1:

```
point 1
DAV:  13    -0.421721175523E+03   -0.73111E-06   -0.95784E-07  3648   0.743E-03
   1 F= -.42172118E+03 E0= -.42172118E+03  d E =-.453638E-28
  in kB      -1.92641    -2.04451   -72.88220     0.11523    -0.01056     0.02408
  largest force 52.2 meV/Å
point 2
DAV:   9    -0.421724185710E+03    0.69271E-06   -0.31406E-06  3584   0.147E-02
   1 F= -.42172419E+03 E0= -.42172419E+03  d E =-.862329E-11
  in kB      -3.88911    -3.84016   -73.17499    -0.03203    -0.08548     0.13388
  largest force 18.6 meV/Å
point 3
DAV:   7    -0.421724338121E+03    0.14122E-05   -0.22498E-06  2952   0.181E-02
   1 F= -.42172434E+03 E0= -.42172434E+03  d E =-.131212E-14
  in kB      -3.72329    -3.74310   -73.03762    -0.01801     0.05739     0.00124
  largest force 4.9 meV/Å
```

The last point's cell, positions and forces are:

```
  volume of cell :      395.97
      direct lattice vectors                 reciprocal lattice vectors
     4.657230755  0.002836019 -0.000608049     0.214720529 -0.001152662 -0.000360075
     0.043428285  8.088703399  0.003893655    -0.000079543  0.123645302 -0.032545986
     0.032483999  2.767178517 10.512695575     0.000012449 -0.000045862  0.095135115

 POSITION                                       TOTAL-FORCE (eV/Angst)
 -----------------------------------------------------------------------------------
      4.66425      4.06756      3.68652        -0.000079      0.000152      0.000984
      4.69591      9.44988      9.10634         0.000262     -0.000242      0.000951
      0.03724      1.40884      1.40964        -0.000262      0.000242     -0.000951
      0.06889      6.79116      6.82947         0.000079     -0.000152     -0.000984
      2.40475      8.12136      3.73447         0.000178     -0.000602      0.001086
      2.39424      5.51840      9.20471        -0.000543     -0.000071     -0.000114
      2.33890      5.34032      1.31127         0.000543      0.000071      0.000114
      2.32839      2.73735      6.78151        -0.000178      0.000602     -0.001086
      0.60923      5.29252      3.78357        -0.000047      0.000926      0.001679
      0.59328      2.60359      9.09718         0.000255      0.000242      0.000238
      3.28900      3.99346      3.69514        -0.000875     -0.000257      0.000260
      3.33133      9.40839      9.05994        -0.000800      0.000505     -0.000398
      0.77045      2.93298      3.75333        -0.000137      0.000256     -0.000702
      3.08964      4.34038      9.06384         0.001035     -0.001034      0.001365
      1.40182      1.45033      1.45604         0.000800     -0.000505      0.000398
      1.44415      6.86525      6.82084         0.000875      0.000257     -0.000260
      3.93882      2.55680      1.23908        -0.000037      0.001474      0.000985
      1.54385      3.87006      6.73751        -0.000844     -0.000220     -0.000983
      4.13987      8.25513      1.41880        -0.000255     -0.000242     -0.000238
      4.12392      5.56620      6.73241         0.000047     -0.000926     -0.001679
      2.94135      1.27864      3.76466        -0.000679      0.000768      0.001418
      3.09041      6.70723      9.26418        -0.000474      0.000941     -0.000269
      1.04644      7.97349      3.84520        -0.000666     -0.001322      0.002262
      1.01101      5.45469      9.30914        -0.000682      0.000523      0.000641
      3.18929      6.98866      3.77847         0.000844      0.000220      0.000983
      0.79432      8.30192      9.27690         0.000037     -0.001474     -0.000985
      3.72213      5.40402      1.20684         0.000682     -0.000523     -0.000641
      3.68670      2.88523      6.67078         0.000666      0.001322     -0.002262
      1.64351      6.51833      1.45214        -0.001035      0.001034     -0.001365
      3.96270      7.92573      6.76265         0.000137     -0.000256      0.000702
      1.64273      4.15149      1.25180         0.000474     -0.000941      0.000269
      1.79180      9.58008      6.75132         0.000679     -0.000768     -0.001418
      2.34003      2.74414      2.52873         0.000316     -0.000006      0.000320
      4.66546      4.11256      7.93837        -0.003913      0.000072      0.002973
      0.06768      6.74616      2.57762         0.003913     -0.000072     -0.002973
      2.39311      8.11458      7.98725        -0.000316      0.000006     -0.000320
      0.02171      4.04435      0.00195         0.000000     -0.000000     -0.000000
      2.32862      0.00142     -0.00030        -0.000000     -0.000000      0.000000
      2.36657      5.42936      5.25799         0.000000     -0.000000     -0.000000
      0.01624      1.38359      5.25635         0.000000     -0.000000      0.000000
 -----------------------------------------------------------------------------------
    total drift:                                0.000000     -0.000000      0.000000
```

The levels, in eV, are:

```
on the mesh  k = 0.5000 0.5000 0.0000  highest filled 3.3780  lowest empty 9.2581
on the mesh  k = 0.0000 0.0000 0.0000  highest filled 3.3199  lowest empty 8.1612
```

The gap is 8.1612 − 3.3780 = 4.7832 eV.

Step 2:

```
point 1
DAV:  19    -0.420698917838E+03    0.18745E-05   -0.24393E-07  3360   0.274E-03
   1 F= -.42069892E+03 E0= -.42069892E+03  d E =-.194340E-34
  in kB      -0.92587    -0.91681  -140.97926    -0.03355    -0.01694     0.33050
  largest force 55.7 meV/Å
point 2
DAV:  10    -0.420701500963E+03   -0.72089E-06   -0.61180E-06  3880   0.117E-02
   1 F= -.42070150E+03 E0= -.42070150E+03  d E =-.280155E-35
  in kB      -4.11197    -3.83994  -142.29876    -0.12802     0.02676    -0.38618
  largest force 23.9 meV/Å
point 3
DAV:   8    -0.420702303693E+03    0.16000E-05   -0.16462E-05  5032   0.182E-02
   1 F= -.42070230E+03 E0= -.42070230E+03  d E =-.121667E-19
  in kB      -3.83405    -3.89069  -142.06980     0.05214    -0.04673     0.11366
  largest force 18.0 meV/Å
point 4
DAV:   7    -0.420702373762E+03    0.16859E-05   -0.25467E-06  2980   0.190E-02
   1 F= -.42070237E+03 E0= -.42070237E+03  d E =-.925221E-38
  in kB      -3.39820    -3.47182  -141.81784    -0.02306     0.05827    -0.07211
  largest force 4.3 meV/Å
```

The last point's cell, positions and forces are:

```
  volume of cell :      405.08
      direct lattice vectors                 reciprocal lattice vectors
     4.618462278  0.010485562  0.002636036     0.216526020 -0.001520882 -0.000496348
     0.056403557  8.023463437  0.020340516    -0.000265146  0.124716290 -0.031544610
     0.044509654  2.766851762 10.938784230    -0.000051686 -0.000231542  0.091476614

 POSITION                                       TOTAL-FORCE (eV/Angst)
 -----------------------------------------------------------------------------------
      4.63289      4.04812      3.83176        -0.000059     -0.000098      0.000309
      4.68030      9.41067      9.47825         0.000487      0.000315     -0.002197
      0.03908      1.39014      1.48351        -0.000487     -0.000315      0.002197
      0.08649      6.75269      7.13000         0.000059      0.000098     -0.000309
      2.40807      8.06778      3.89802        -0.000546      0.000184     -0.000906
      2.39132      5.49926      9.59208        -0.000190      0.000560     -0.000927
      2.32806      5.30154      1.36968         0.000190     -0.000560      0.000927
      2.31131      2.73302      7.06374         0.000546     -0.000184      0.000906
      0.63130      5.25995      3.93936        -0.000223      0.000080      0.000478
      0.61355      2.61907      9.45195         0.000205     -0.000465     -0.000716
      3.25720      3.98936      3.82770        -0.000522      0.000070      0.000465
      3.31496      9.38125      9.41448        -0.000177      0.000296      0.001576
      0.76761      2.89843      3.89933        -0.000666     -0.000336     -0.004107
      3.07724      4.31558      9.42042         0.000821     -0.000940      0.000601
      1.40442      1.41955      1.54728         0.000177     -0.000296     -0.001576
      1.46218      6.81144      7.13406         0.000522     -0.000070     -0.000465
      3.90474      2.54279      1.29848         0.000675     -0.000100      0.001125
      1.54064      3.87533      7.02748        -0.000890     -0.000324     -0.001130
      4.10582      8.18174      1.50981        -0.000205      0.000465      0.000716
      4.08808      5.54086      7.02240         0.000223     -0.000080     -0.000478
      2.94174      1.28384      3.91405         0.000032     -0.001196     -0.001128
      3.09265      6.68536      9.64241         0.000756      0.000048     -0.000499
      1.04852      7.92603      4.02567        -0.001774      0.001002     -0.003786
      1.01605      5.43128      9.74247         0.000264      0.003438     -0.001391
      3.17874      6.92548      3.93428         0.000890      0.000324      0.001130
      0.81464      8.25801      9.66328        -0.000675      0.000100     -0.001125
      3.70333      5.36952      1.21929        -0.000264     -0.003438      0.001391
      3.67085      2.87477      6.93609         0.001774     -0.001002      0.003786
      1.64214      6.48522      1.54134        -0.000821      0.000940     -0.000601
      3.95177      7.90237      7.06243         0.000666      0.000336      0.004107
      1.62673      4.11544      1.31935        -0.000756     -0.000048      0.000499
      1.77764      9.51696      7.04771        -0.000032      0.001196      0.001128
      2.32340      2.72797      2.63188        -0.000181      0.000453      0.000151
      4.62088      4.08946      8.25026        -0.000798     -0.000199     -0.001371
      0.09849      6.71135      2.71150         0.000798      0.000199      0.001371
      2.39597      8.07283      8.32988         0.000181     -0.000453     -0.000151
      0.02820      4.01173      0.01017        -0.000000     -0.000000      0.000000
      2.30923      0.00524      0.00132        -0.000000     -0.000000      0.000000
      2.35969      5.40040      5.48088        -0.000000     -0.000000      0.000000
      0.02225      1.38343      5.46939        -0.000000     -0.000000      0.000000
 -----------------------------------------------------------------------------------
    total drift:                                0.000000      0.000000      0.000000
```

The levels, in eV, are:

```
on the mesh  k = 0.5000 0.0000 0.0000  highest filled 3.2526  lowest empty 8.8418
on the mesh  k = 0.0000 0.0000 0.0000  highest filled 3.1843  lowest empty 7.6960
```

The gap is 7.6960 − 3.2526 = 4.4434 eV.

Step 3:

```
point 1
DAV:  16    -0.419095864406E+03    0.18186E-05   -0.48642E-07  3528   0.275E-03
   1 F= -.41909586E+03 E0= -.41909586E+03  d E =-.108444E-37
  in kB      -0.05176    -1.26123  -170.98452     0.15798    -0.20759     1.11388
  largest force 132.7 meV/Å
point 2
DAV:  11    -0.419110378000E+03    0.16729E-06   -0.42053E-06  3800   0.191E-02
   1 F= -.41911038E+03 E0= -.41911038E+03  d E =-.374611E-14
  in kB      -4.94566    -3.57307  -178.21987    -0.08505     0.17421     0.02007
  largest force 49.7 meV/Å
point 3
DAV:   9    -0.419112216844E+03   -0.23407E-06   -0.14242E-06  2812   0.116E-02
   1 F= -.41911222E+03 E0= -.41911222E+03  d E =-.349454E-22
  in kB      -3.44041    -3.53741  -176.92298     0.03755     0.21886    -0.00385
  largest force 12.3 meV/Å
point 4
DAV:   6    -0.419112256484E+03   -0.14533E-05   -0.31393E-06  2968   0.114E-02
   1 F= -.41911226E+03 E0= -.41911226E+03  d E =-.104820E-40
  in kB      -3.47667    -3.48214  -176.99408    -0.04050     0.32055    -0.05829
  largest force 5.0 meV/Å
```

The last point's cell, positions and forces are:

```
  volume of cell :      415.88
      direct lattice vectors                 reciprocal lattice vectors
     4.567865336  0.059920122  0.042503958     0.218992273 -0.003837187 -0.002288886
     0.142349177  8.014825714  0.183051561    -0.001341206  0.125542775 -0.032846166
     0.171918857  2.992693938 11.431487178    -0.000792769 -0.001996040  0.088012156

 POSITION                                       TOTAL-FORCE (eV/Angst)
 -----------------------------------------------------------------------------------
      4.66574      4.19638      4.10910         0.001183      0.000592      0.000427
      4.80445      9.64489     10.03386         0.000576      0.000173      0.000233
      0.07768      1.42255      1.62318        -0.000576     -0.000173     -0.000233
      0.21639      6.87106      7.54794        -0.001183     -0.000592     -0.000427
      2.55599      8.19531      4.27215         0.000003      0.000359      0.001006
      2.54591      5.72729     10.15686         0.001072      0.000309     -0.000241
      2.33622      5.34015      1.50018        -0.001072     -0.000309      0.000241
      2.32614      2.87213      7.38489        -0.000003     -0.000359     -0.001006
      0.73198      5.35245      4.25545         0.000415     -0.000581     -0.000234
      0.71442      2.81692      9.85304         0.000813      0.000409      0.000106
      3.29688      4.14595      4.04687        -0.000921     -0.000673      0.000849
      3.44509      9.64163      9.89068        -0.001935     -0.000219      0.001395
      0.84223      2.98751      4.14400        -0.000978     -0.000334     -0.000354
      3.18215      4.52301      9.86059        -0.000306     -0.000462      0.000348
      1.43705      1.42581      1.76636         0.001935      0.000219     -0.001395
      1.58525      6.92149      7.61017         0.000921      0.000673     -0.000849
      3.89310      2.62521      1.48390        -0.000076      0.000082      0.000661
      1.58635      4.02595      7.40136        -0.001159      0.000920      0.000463
      4.16771      8.25052      1.80400        -0.000813     -0.000409     -0.000106
      4.15015      5.71499      7.40159        -0.000415      0.000581      0.000234
      2.99971      1.41005      4.14490        -0.000736      0.000232      0.001403
      3.27708      6.88975     10.08618        -0.000463     -0.000111      0.002778
      1.19644      8.02520      4.44413        -0.001057      0.000534     -0.001104
      1.24743      5.63680     10.57246        -0.001552      0.000329     -0.000962
      3.29578      7.04149      4.25569         0.001159     -0.000920     -0.000463
      0.98903      8.44223     10.17314         0.000076     -0.000082     -0.000661
      3.63470      5.43064      1.08458         0.001552     -0.000329      0.000962
      3.68569      3.04224      7.21291         0.001057     -0.000534      0.001104
      1.69998      6.54443      1.79646         0.000306      0.000462     -0.000348
      4.03991      8.07993      7.51305         0.000978      0.000334      0.000354
      1.60506      4.17769      1.57086         0.000463      0.000111     -0.002778
      1.88242      9.65739      7.51214         0.000736     -0.000232     -0.001403
      2.34642      2.82450      2.81184         0.000510      0.001073      0.000163
      4.56121      4.17518      8.56654        -0.004702     -0.001457     -0.000485
      0.32093      6.89226      3.09051         0.004702      0.001457      0.000485
      2.53571      8.24294      8.84521        -0.000510     -0.001073     -0.000163
      0.07117      4.00741      0.09153         0.000000     -0.000000      0.000000
      2.28393      0.02996      0.02125         0.000000     -0.000000      0.000000
      2.44107      5.53372      5.82852         0.000000     -0.000000      0.000000
      0.08596      1.49635      5.71574         0.000000     -0.000000      0.000000
 -----------------------------------------------------------------------------------
    total drift:                                0.000000     -0.000000     -0.000000
```

The levels, in eV, are:

```
on the mesh  k = 0.2500 0.0000 0.5000  highest filled 3.1773  lowest empty 8.1244
on the mesh  k = 0.0000 0.0000 0.0000  highest filled 3.1471  lowest empty 7.2967
```

The gap is 7.2967 − 3.1773 = 4.1194 eV.

Step 4:

```
point 1
DAV:  20    -0.417118496717E+03    0.18140E-05   -0.83305E-08  3224   0.161E-03
   1 F= -.41711850E+03 E0= -.41711850E+03  d E =-.143753E-11
  in kB      -0.51051    -1.99657  -195.58196    -0.40883    -0.44448     0.48213
  largest force 108.1 meV/Å
point 2
DAV:  15    -0.417155746793E+03    0.18762E-05   -0.10000E-06  3120   0.799E-03
   1 F= -.41715575E+03 E0= -.41715575E+03  d E =-.114287E-37
  in kB      -8.40861    -5.99034  -213.12244     0.07419    -0.74366     0.30208
  largest force 207.9 meV/Å
point 3
DAV:   9    -0.417163913484E+03    0.33867E-06   -0.14815E-05  5392   0.252E-02
   1 F= -.41716391E+03 E0= -.41716391E+03  d E =-.553094E-16
  in kB      -3.14188    -3.69912  -211.54536    -0.13989     0.79593    -0.14222
  largest force 40.6 meV/Å
point 4
DAV:   8    -0.417164860419E+03   -0.14599E-06   -0.70999E-06  4040   0.172E-02
   1 F= -.41716486E+03 E0= -.41716486E+03  d E =-.479741E-13
  in kB      -3.33481    -3.24396  -213.02131    -0.09087     1.38650    -0.16587
  largest force 11.9 meV/Å
point 5
DAV:   7    -0.417165001222E+03    0.14031E-06   -0.20786E-06  2742   0.177E-02
   1 F= -.41716500E+03 E0= -.41716500E+03  d E =-.551338E-12
  in kB      -3.84665    -3.90711  -213.31130    -0.01874     1.43946    -0.26185
  largest force 8.6 meV/Å
```

The last point's cell, positions and forces are:

```
  volume of cell :      424.50
      direct lattice vectors                 reciprocal lattice vectors
     4.513807038  0.073139363  0.066840711     0.221662580 -0.004473274 -0.003215712
     0.165275649  7.969345683  0.306732205    -0.001559910  0.126798919 -0.033405694
     0.236526282  3.145499596 11.928415100    -0.001201971 -0.003235494  0.084710461

 POSITION                                       TOTAL-FORCE (eV/Angst)
 -----------------------------------------------------------------------------------
      4.65605      4.26737      4.36187         0.000891      0.000836      0.001482
      4.81739      9.72519     10.56023        -0.002187      0.001002      0.000838
      0.09821      1.46280      1.74176         0.002187     -0.001002     -0.000838
      0.25956      6.92062      7.94012        -0.000891     -0.000836     -0.001482
      2.59616      8.23592      4.59645         0.003276     -0.003276      0.000186
      2.61473      5.82559     10.66615         0.001556     -0.000508     -0.000775
      2.30088      5.36240      1.63584        -0.001556      0.000508      0.000775
      2.31945      2.95206      7.70554        -0.003276      0.003276     -0.000186
      0.77860      5.40160      4.55217        -0.001550     -0.000767     -0.001162
      0.75631      2.93149     10.28000        -0.004171     -0.003681      0.000206
      3.29748      4.23084      4.22163        -0.000460      0.000643      0.002046
      3.47591      9.73835     10.31145         0.005459      0.001310      0.000143
      0.88017      3.04110      4.39168        -0.000245      0.001835     -0.001665
      3.19511      4.61598     10.27901        -0.000137      0.001471      0.001052
      1.43970      1.44964      1.99054        -0.005459     -0.001310     -0.000143
      1.61813      6.95714      8.08035         0.000460     -0.000643     -0.002046
      3.86038      2.68015      1.59547         0.000343     -0.002040      0.002080
      1.59928      4.11154      7.77474         0.004068     -0.007457      0.001191
      4.15930      8.25650      2.02199         0.004171      0.003681     -0.000206
      4.13701      5.78639      7.74982         0.001550      0.000767      0.001162
      3.02323      1.48858      4.35400         0.001236     -0.001596     -0.001598
      3.34882      6.97386     10.52593        -0.001362     -0.000118     -0.000529
      1.24214      8.04713      4.81410        -0.000343     -0.000761     -0.002242
      1.39542      5.71937     11.27910        -0.002886      0.001436     -0.000153
      3.31633      7.07644      4.52725        -0.004068      0.007457     -0.001191
      1.05523      8.50783     10.70652        -0.000343      0.002040     -0.002080
      3.52019      5.46862      1.02289         0.002886     -0.001436      0.000153
      3.67347      3.14086      7.48789         0.000343      0.000761      0.002242
      1.72050      6.57200      2.02298         0.000137     -0.001471     -0.001052
      4.03544      8.14689      7.91031         0.000245     -0.001835      0.001665
      1.56679      4.21412      1.77606         0.001362      0.000118      0.000529
      1.89238      9.69941      7.94799        -0.001236      0.001596      0.001598
      2.34078      2.88053      2.99740         0.000112     -0.000049      0.000922
      4.50307      4.22245      8.92422        -0.001867      0.000807     -0.001135
      0.41253      6.96554      3.37777         0.001867     -0.000807      0.001135
      2.57483      8.30745      9.30458        -0.000112      0.000049     -0.000922
      0.08264      3.98467      0.15337        -0.000000      0.000000      0.000000
      2.25690      0.03657      0.03342        -0.000000      0.000000      0.000000
      2.45780      5.59399      6.15099        -0.000000      0.000000      0.000000
      0.11826      1.57275      5.96421        -0.000000      0.000000      0.000000
 -----------------------------------------------------------------------------------
    total drift:                                0.000000     -0.000000     -0.000000
```

The levels, in eV, are:

```
on the mesh  k = 0.2500 0.0000 0.5000  highest filled 3.1316  lowest empty 7.6534
on the mesh  k = 0.0000 0.0000 0.0000  highest filled 3.1147  lowest empty 6.8373
```

The gap is 6.8373 − 3.1316 = 3.7057 eV.

Step 5:

```
point 1
DAV:  18    -0.414567617481E+03   -0.93827E-06   -0.33910E-07  3072   0.307E-03
   1 F= -.41456762E+03 E0= -.41456762E+03  d E =-.144229E-18
  in kB     -28.15228   -25.95886  -282.36101     0.40364     6.75160     5.18356
  largest force 276.1 meV/Å
point 2
DAV:  14    -0.414790739169E+03    0.83017E-06   -0.49522E-07  3576   0.475E-03
   1 F= -.41479074E+03 E0= -.41479074E+03  d E =-.155505E-45
  in kB     -13.34285    -6.54997  -255.01051    -1.00670     4.89064     0.37868
  largest force 214.2 meV/Å
point 3
DAV:  14    -0.414899233768E+03    0.66810E-06   -0.56769E-07  3264   0.470E-03
   1 F= -.41489923E+03 E0= -.41489923E+03  d E =-.128504E-22
  in kB     -13.64251    -2.90419  -234.61258    -0.11469     1.82196    -2.29924
  largest force 403.8 meV/Å
point 4
DAV:  14    -0.414998284816E+03    0.12156E-05   -0.37117E-07  3100   0.349E-03
   1 F= -.41499828E+03 E0= -.41499828E+03  d E =-.775661E-15
  in kB      -7.22559     0.60687  -214.67872     0.92261    -0.60673    -2.49533
  largest force 240.3 meV/Å
point 5
DAV:  12    -0.415100735217E+03    0.12888E-05   -0.61374E-06  4048   0.101E-02
   1 F= -.41510074E+03 E0= -.41510074E+03  d E =-.856023E-26
  in kB      -8.71096    -3.42417  -198.41180    -0.00037    -1.63956    -1.22543
  largest force 373.8 meV/Å
point 6
DAV:  14    -0.415215053793E+03    0.61677E-06   -0.72361E-07  3072   0.873E-03
   1 F= -.41521505E+03 E0= -.41521505E+03  d E =-.945913E-21
  in kB     -10.48401    -6.47149  -179.91203    -1.94674     2.72525    -1.78888
  largest force 530.9 meV/Å
point 7
DAV:  15    -0.415354863673E+03   -0.99917E-07   -0.99115E-07  3076   0.332E-03
   1 F= -.41535486E+03 E0= -.41535486E+03  d E =-.518853E-43
  in kB     -12.78783   -12.25937  -156.19915    -3.14931     1.46671     7.96605
  largest force 643.9 meV/Å
point 8
DAV:  14    -0.415543944305E+03    0.19364E-05   -0.44615E-07  3272   0.657E-03
   1 F= -.41554394E+03 E0= -.41554394E+03  d E =-.407626E-20
  in kB     -10.37239   -14.93195  -131.14347    -2.14178    -1.45352    16.34278
  largest force 1057.4 meV/Å
point 9
DAV:  13    -0.415759972476E+03    0.14913E-05   -0.80541E-07  3320   0.754E-03
   1 F= -.41575997E+03 E0= -.41575997E+03  d E =-.133269E-42
  in kB     -20.84070     1.47096  -107.97580     0.15633    -8.60538    12.39254
  largest force 1299.1 meV/Å
point 10
DAV:  15    -0.415815108386E+03    0.62424E-06   -0.12615E-06  3264   0.627E-03
   1 F= -.41581511E+03 E0= -.41581511E+03  d E =-.576324E-15
  in kB      19.63198    32.80478   -82.74484     1.03307    -3.22365     6.53981
  largest force 2049.2 meV/Å
point 11
DAV:  13    -0.416048162655E+03   -0.23685E-06   -0.15074E-06  3152   0.771E-03
   1 F= -.41604816E+03 E0= -.41604816E+03  d E =-.259887E-13
  in kB      -6.18013    -4.46691   -86.99410     0.61049     1.45629    -9.78824
  largest force 1117.2 meV/Å
point 12
DAV:  14    -0.415878898325E+03    0.11787E-05   -0.53492E-07  3120   0.373E-03
   1 F= -.41587890E+03 E0= -.41587890E+03  d E =-.693885E-27
  in kB     -16.40862    -8.95229   -92.31647    -2.82572    -4.85171    16.22478
  largest force 2361.6 meV/Å
point 13
DAV:  13    -0.416155661490E+03   -0.12221E-06   -0.15201E-06  3176   0.884E-03
   1 F= -.41615566E+03 E0= -.41615566E+03  d E =-.177364E-35
  in kB      -7.47464    -9.65151   -89.46051     2.94602    -6.77760    -5.15167
  largest force 716.0 meV/Å
point 14
DAV:  12    -0.416178803004E+03    0.44078E-07   -0.26572E-06  3424   0.517E-03
   1 F= -.41617880E+03 E0= -.41617880E+03  d E =-.683803E-32
  in kB      -4.35789     1.30147   -84.66776    -2.45971    -2.19962     8.31635
  largest force 592.2 meV/Å
point 15
DAV:  11    -0.416182604318E+03   -0.16951E-05   -0.22314E-06  3240   0.151E-02
   1 F= -.41618260E+03 E0= -.41618260E+03  d E =-.514335E-37
  in kB      -4.57007    -6.86898   -80.76141     1.06535    -4.70154    -0.93004
  largest force 823.9 meV/Å
point 16
DAV:  10    -0.416194372218E+03   -0.10685E-05   -0.13479E-05  5120   0.175E-02
   1 F= -.41619437E+03 E0= -.41619437E+03  d E =-.762115E-35
  in kB      -6.93370    -1.53597   -88.12281     2.44503     2.18710    -1.10901
  largest force 380.0 meV/Å
point 17
DAV:  12    -0.416089713447E+03    0.19663E-06   -0.63643E-06  4488   0.836E-03
   1 F= -.41608971E+03 E0= -.41608971E+03  d E =-.134692E-16
  in kB       1.45456    -0.84433   -70.40014    -4.55075   -11.32345    -6.00972
  largest force 1277.1 meV/Å
point 18
DAV:  12    -0.416229855255E+03    0.10011E-05   -0.47857E-06  3696   0.812E-03
   1 F= -.41622986E+03 E0= -.41622986E+03  d E =-.396331E-29
  in kB      -5.63434    -1.38145   -89.36677     0.69894     0.67672     3.90138
  largest force 374.7 meV/Å
```

The last point's cell, positions and forces are:

```
  volume of cell :      411.22
      direct lattice vectors                 reciprocal lattice vectors
     4.201424507  0.030481801  0.104772695     0.238138712 -0.001546317 -0.004530645
     0.070165182  8.047251487  0.941465998     0.000114871  0.129201553 -0.042195309
     0.267545505  4.131865226 12.652452459    -0.001980532 -0.009601052  0.082213321

 POSITION                                       TOTAL-FORCE (eV/Angst)
 -----------------------------------------------------------------------------------
      0.12614      4.59480      4.59511         0.105094      0.034285      0.124001
      0.31101     10.60947     11.62490        -0.015578     -0.083535     -0.039948
      4.22813      1.60013      2.07379         0.015578      0.083535      0.039948
      4.41300      7.61480      9.10358        -0.105094     -0.034285     -0.124001
      2.38636      8.60496      5.65925        -0.165659      0.078795      0.281014
      2.49523      6.73352     11.70063        -0.078092     -0.182884     -0.057376
      2.04390      5.47608      1.99806         0.078092      0.182884      0.057376
      2.15278      3.60464      8.03944         0.165659     -0.078795     -0.281014
      0.59219      5.79168      5.20764        -0.070067     -0.098881     -0.165003
      0.68318      3.79137     11.18377         0.171352      0.191669      0.154665
      3.18078      4.65765      4.00580        -0.072748      0.060691     -0.099817
      3.40786     10.72700     10.96190        -0.150905     -0.053944     -0.045863
      0.88160      3.47610      4.78966         0.009418      0.044582      0.059636
      3.02306      5.58594     11.09144        -0.082117      0.009419      0.014982
      1.13128      1.48260      2.73679         0.150905      0.053944      0.045863
      1.35836      7.55195      9.69289         0.072748     -0.060691      0.099817
      3.46979      2.72207      1.83475        -0.054543      0.128087     -0.082166
      1.59750      4.70123      8.65209         0.082219      0.097156      0.022386
      3.85595      8.41822      2.51492        -0.171352     -0.191669     -0.154665
      3.94694      6.41792      8.49105         0.070067      0.098881      0.165003
      2.88169      1.79592      4.67639         0.104585     -0.034320      0.105041
      3.20444      7.89424     11.66648         0.176576      0.244065      0.222841
      1.39525      8.26686      6.56870         0.233859      0.080496     -0.148749
      1.40151      6.50803     12.48595         0.131982      0.026183     -0.075223
      2.94163      7.50837      5.04660        -0.082219     -0.097156     -0.022386
      1.06935      9.48753     11.86394         0.054543     -0.128087      0.082166
      3.13762      5.70156      1.21274        -0.131982     -0.026183      0.075223
      3.14388      3.94273      7.12999        -0.233859     -0.080496      0.148749
      1.51608      6.62366      2.60725         0.082117     -0.009419     -0.014982
      3.65754      8.73350      8.90903        -0.009418     -0.044582     -0.059636
      1.33470      4.31536      2.03221        -0.176576     -0.244065     -0.222841
      1.65745     10.41368      9.02230        -0.104585      0.034320     -0.105041
      2.16498      3.07670      3.33909         0.011480      0.048515     -0.003325
      4.35482      5.08339      9.87871        -0.047038      0.223602      0.043095
      0.18432      7.12621      3.81998         0.047038     -0.223602     -0.043095
      2.37415      9.13290     10.35960        -0.011480     -0.048515      0.003325
      0.03508      4.02363      0.47073         0.000000     -0.000000      0.000000
      2.10071      0.01524      0.05239         0.000000     -0.000000      0.000000
      2.26957      6.10480      6.84935         0.000000     -0.000000      0.000000
      0.13377      2.06593      6.32623         0.000000     -0.000000      0.000000
 -----------------------------------------------------------------------------------
    total drift:                                0.000000     -0.000000     -0.000000
```

The levels, in eV, are:

```
on the mesh  k = 0.2500 0.0000 0.5000  highest filled 3.2730  lowest empty 7.8428
on the mesh  k = 0.0000 0.0000 0.0000  highest filled 3.2687  lowest empty 7.1724
```

The gap is 7.1724 − 3.2730 = 3.8994 eV.

The table follows the longest of each kind of bond that the unstrained crystal has, which are the contacts within 1.2 times an atom's nearest distance and under 1 Å longer than the sum of the covalent radii, or else under 1.1 times that sum, counting only a cation's distances to anions. Together, the steps are:

| strain (%) | stress (GPa) | energy (meV/atom) | volume (Å³/atom) | space group | gap on the mesh (eV) | longest B–O (Å) | longest Ga–O (Å) | longest Y–O (Å) |
| --- | --- | --- | --- | --- | --- | --- | --- | --- |
| 0.00 | -0.098 | 0.00 | 9.688 | P-1 | 5.040 | 1.390 | 2.126 | 2.287 |
| 4.00 | 6.837 | 8.24 | 9.899 | P-1 | 4.783 | 1.389 | 2.166 | 2.314 |
| 8.16 | 13.725 | 33.79 | 10.127 | P-1 | 4.443 | 1.385 | 2.256 | 2.352 |
| 12.48 | 17.255 | 73.54 | 10.397 | P-1 | 4.119 | 1.394 | 2.843 | 2.415 |
| 16.98 | 20.896 | 122.23 | 10.613 | P-1 | 3.706 | 1.396 | 3.210 | 2.549 |
| 22.00 | 8.487 | 145.60 | 10.281 | P-1 | 3.899 | 1.423 | 3.321 | 3.318 |

At step 5 the atoms were still moving when the relaxation stopped, with a force of 375 meV/Å, so that row is no relaxed state. In the relaxed steps the other five stresses stay within 0.144 GPa of the unstrained cell's. The first step's rise in stress over its strain is 173.4 GPa, where the elastic tensor, calculated separately, gives 177.4 for a very small one. The work of a step is the mean of stress times volume at its two ends, times its logarithmic strain, summed over the components. Up to step 4 that comes to 120.8 meV per atom, against a rise in energy of 122.2.

The stress was at its highest in the last relaxed step, and the next step did not settle, so that stress, 20.90 GPa at a strain of 17.0%, is only a lower bound on this path's strength.

### The shear on (0 0 −1) along [1 0 0]

In Cartesian axes the plane's normal is (0.00, 0.00, -1.00), and the side that it faces slides along (1.00, 0.00, 0.00). Each step adds a strain of 5.3% to the last cell.

Step 1:

```
point 1
DAV:  16    -0.421822337775E+03   -0.65830E-06   -0.55631E-07  3552   0.448E-03
   1 F= -.42182234E+03 E0= -.42182234E+03  d E =-.461731E-42
  in kB      -3.66774    -3.43129    -3.51524    -0.19506     0.56546    33.86489
  largest force 47.7 meV/Å
point 2
DAV:   9    -0.421825046024E+03    0.18451E-05   -0.31945E-06  3404   0.186E-02
   1 F= -.42182505E+03 E0= -.42182505E+03  d E =-.664959E-12
  in kB      -3.66624    -3.89648    -3.67116     0.06037    -0.02874    35.44777
  largest force 11.6 meV/Å
point 3
DAV:   6    -0.421825124244E+03    0.10750E-05   -0.27250E-06  2984   0.157E-02
   1 F= -.42182512E+03 E0= -.42182512E+03  d E =-.371407E-23
  in kB      -3.79370    -3.76827    -3.83286    -0.06615    -0.04654    35.19655
  largest force 2.7 meV/Å
```

The last point's cell, positions and forces are:

```
  volume of cell :      387.96
      direct lattice vectors                 reciprocal lattice vectors
     4.721875722  0.023331888 -0.000238920     0.211791095 -0.002083592  0.010943366
     0.079662401  8.113616506  0.003077752    -0.000610807  0.123268407 -0.033767270
    -0.496047214  2.771922571 10.127957311     0.000005182 -0.000037509  0.098747113

 POSITION                                       TOTAL-FORCE (eV/Angst)
 -----------------------------------------------------------------------------------
      4.56581      4.08091      3.55900        -0.000026      0.000530      0.000069
      4.33072      9.47612      8.78442        -0.000410      0.000321     -0.000420
     -0.02523      1.43275      1.34638         0.000410     -0.000321      0.000420
     -0.26032      6.82796      6.57180         0.000026     -0.000530     -0.000069
      2.29268      8.13769      3.61648        -0.000179      0.000503      0.000272
      1.98980      5.52056      8.86308        -0.000162      0.000123      0.000177
      2.31569      5.38832      1.26772         0.000162     -0.000123     -0.000177
      2.01281      2.77118      6.51431         0.000179     -0.000503     -0.000272
      0.44479      5.28569      3.62691         0.001192     -0.001329     -0.001408
      0.13431      2.57867      8.74853         0.000408     -0.000054     -0.000660
      3.19125      4.00032      3.59230         0.000665     -0.000282      0.000974
      2.96648      9.43936      8.76481         0.000561      0.000240      0.000723
      0.62137      2.93625      3.62059         0.001592     -0.001136     -0.001871
      2.70807      4.35865      8.73734         0.000525      0.000130      0.000041
      1.33901      1.46951      1.36598        -0.000561     -0.000240     -0.000723
      1.11424      6.90855      6.53849        -0.000665      0.000282     -0.000974
      3.94532      2.60171      1.18930        -0.000536     -0.000029     -0.000513
      1.20076      3.88160      6.46659        -0.001609      0.001053      0.001049
      4.17118      8.33020      1.38226        -0.000408      0.000054      0.000660
      3.86070      5.62318      6.50389        -0.001192      0.001329      0.001408
      2.78010      1.27800      3.61909         0.000727     -0.000700     -0.000179
      2.67914      6.72121      8.92639        -0.000631     -0.000514     -0.001034
      0.93805      7.97406      3.74333         0.000903     -0.000862      0.000935
      0.60429      5.44965      8.94787         0.000092     -0.000748      0.001006
      3.10473      7.02727      3.66421         0.001609     -0.001053     -0.001049
      0.36017      8.30716      8.94149         0.000536      0.000029      0.000513
      3.70120      5.45922      1.18293        -0.000092      0.000748     -0.001006
      3.36744      2.93481      6.38746        -0.000903      0.000862     -0.000935
      1.59742      6.55022      1.39345        -0.000525     -0.000130     -0.000041
      3.68412      7.97262      6.51021        -0.001592      0.001136      0.001871
      1.62635      4.18766      1.20440         0.000631      0.000514      0.001034
      1.52539      9.63087      6.51171        -0.000727      0.000700      0.000179
      2.24938      2.76348      2.44156         0.000123      0.000195      0.000332
      4.34958      4.14639      7.65335         0.001359     -0.000561     -0.000366
     -0.04409      6.76248      2.47745        -0.001359      0.000561      0.000366
      2.05611      8.14539      7.68923        -0.000123     -0.000195     -0.000332
      0.03983      4.05681      0.00154         0.000000     -0.000000     -0.000000
      2.36094      0.01167     -0.00012         0.000000     -0.000000     -0.000000
      2.15275      5.45444      5.06540         0.000000     -0.000000     -0.000000
     -0.24802      1.38596      5.06398         0.000000     -0.000000     -0.000000
 -----------------------------------------------------------------------------------
    total drift:                                0.000000     -0.000000     -0.000000
```

The levels, in eV, are:

```
on the mesh  k = 0.5000 0.5000 0.0000  highest filled 3.5334  lowest empty 9.6632
on the mesh  k = 0.0000 0.0000 0.0000  highest filled 3.4622  lowest empty 8.5271
```

The gap is 8.5271 − 3.5334 = 4.9937 eV.

Step 2:

```
point 1
DAV:  16    -0.421158387859E+03   -0.17395E-05   -0.71681E-07  3464   0.402E-03
   1 F= -.42115839E+03 E0= -.42115839E+03  d E =-.316046E-25
  in kB      -3.29920    -3.48804    -3.75168    -0.85108     0.57611    65.81213
  largest force 62.3 meV/Å
point 2
DAV:   9    -0.421162805131E+03   -0.29172E-06   -0.92666E-06  4416   0.210E-02
   1 F= -.42116281E+03 E0= -.42116281E+03  d E =-.544790E-38
  in kB      -3.64669    -3.67265    -3.43911    -0.07776    -0.01392    66.03522
  largest force 14.3 meV/Å
point 3
DAV:   6    -0.421162911494E+03    0.14400E-05   -0.49442E-06  3632   0.145E-02
   1 F= -.42116291E+03 E0= -.42116291E+03  d E =-.454496E-45
  in kB      -3.92867    -3.94584    -3.98047    -0.02405    -0.06293    65.76563
  largest force 4.2 meV/Å
```

The last point's cell, positions and forces are:

```
  volume of cell :      389.54
      direct lattice vectors                 reciprocal lattice vectors
     4.748922054  0.042814342 -0.000226169     0.210602206 -0.003000401  0.022117246
     0.113908184  8.055915173  0.008213478    -0.001121184  0.124182591 -0.033689527
    -1.030523232  2.754153703 10.186351157     0.000005580 -0.000100198  0.098198236

 POSITION                                       TOTAL-FORCE (eV/Angst)
 -----------------------------------------------------------------------------------
      4.41906      4.05018      3.56803        -0.000683      0.000884      0.000871
      3.92414      9.40864      8.84659        -0.000609      0.000484     -0.000756
     -0.09184      1.44424      1.34775         0.000609     -0.000484      0.000756
     -0.58675      6.80270      6.62630         0.000683     -0.000884     -0.000871
      2.15880      8.06836      3.65307        -0.000228      0.000371      0.000012
      1.57352      5.45996      8.90456         0.000571      0.000282      0.000314
      2.25879      5.39293      1.28978        -0.000571     -0.000282     -0.000314
      1.67350      2.78453      6.54127         0.000228     -0.000371     -0.000012
      0.29030      5.22453      3.61218        -0.000452     -0.000126      0.000272
     -0.30868      2.53335      8.75857         0.000394     -0.000380      0.000447
      3.04539      3.97974      3.62482        -0.000547      0.000770     -0.000408
      2.55809      9.39579      8.83916         0.000541     -0.000634      0.000352
      0.44690      2.88439      3.63373         0.000529     -0.001058      0.000198
      2.30982      4.31084      8.77941         0.001062     -0.001161     -0.000605
      1.27422      1.45709      1.35518        -0.000541      0.000634     -0.000352
      0.78692      6.87314      6.56952         0.000547     -0.000770      0.000408
      3.92212      2.63303      1.16831         0.002670      0.000885     -0.003130
      0.84282      3.87804      6.48177        -0.000029      0.000010     -0.000426
      4.14098      8.31953      1.43577        -0.000394      0.000380     -0.000447
      3.54200      5.62835      6.58216         0.000452      0.000126     -0.000272
      2.60610      1.26972      3.62293        -0.000193      0.000054      0.000180
      2.25159      6.67534      8.96792        -0.000872     -0.000951     -0.000809
      0.80754      7.89576      3.81321        -0.000581      0.000337      0.000170
      0.19271      5.37204      8.99798        -0.000174     -0.000631     -0.001179
      2.98948      6.97484      3.71257         0.000029     -0.000010      0.000426
     -0.08982      8.21986      9.02603        -0.002670     -0.000885      0.003130
      3.63960      5.48084      1.19636         0.000174      0.000631      0.001179
      3.02477      2.95712      6.38113         0.000581     -0.000337     -0.000170
      1.52248      6.54204      1.41492        -0.001062      0.001161      0.000605
      3.38540      7.96849      6.56061        -0.000529      0.001058     -0.000198
      1.58072      4.17754      1.22642         0.000872      0.000951      0.000809
      1.22621      9.58316      6.57141         0.000193     -0.000054     -0.000180
      2.10452      2.75549      2.47403         0.001306     -0.000957     -0.001703
      3.98861      4.13267      7.69770         0.000805      0.000332      0.000426
     -0.15630      6.72021      2.49664        -0.000805     -0.000332     -0.000426
      1.72778      8.09739      7.72031        -0.001306      0.000957      0.001703
      0.05695      4.02796      0.00411        -0.000000     -0.000000      0.000000
      2.37446      0.02141     -0.00011        -0.000000     -0.000000      0.000000
      1.91615      5.42644      5.09717        -0.000000     -0.000000      0.000000
     -0.51526      1.37708      5.09318        -0.000000     -0.000000      0.000000
 -----------------------------------------------------------------------------------
    total drift:                                0.000000      0.000000     -0.000000
```

The levels, in eV, are:

```
on the mesh  k = 0.5000 0.5000 0.5000  highest filled 3.5105  lowest empty 9.5776
on the mesh  k = 0.0000 0.0000 0.0000  highest filled 3.4300  lowest empty 8.4357
```

The gap is 8.4357 − 3.5105 = 4.9252 eV.

Step 3:

```
point 1
DAV:  16    -0.420200320864E+03    0.15363E-05   -0.54875E-07  3520   0.590E-03
   1 F= -.42020032E+03 E0= -.42020032E+03  d E =-.140502E-45
  in kB      -0.86943    -2.83771    -4.07554    -0.46891     1.19871    78.90181
  largest force 111.9 meV/Å
point 2
DAV:  10    -0.420207581851E+03   -0.65340E-06   -0.29646E-06  3456   0.118E-02
   1 F= -.42020758E+03 E0= -.42020758E+03  d E =-.506981E-12
  in kB      -3.42318    -3.28945    -3.67597     0.00959     0.11621    76.82523
  largest force 13.4 meV/Å
point 3
DAV:   7    -0.420207888810E+03    0.93708E-06   -0.12351E-05  4688   0.298E-02
   1 F= -.42020789E+03 E0= -.42020789E+03  d E =-.163199E-29
  in kB      -3.98340    -3.87585    -4.07496     0.01906    -0.07257    76.54197
  largest force 5.9 meV/Å
```

The last point's cell, positions and forces are:

```
  volume of cell :      395.00
      direct lattice vectors                 reciprocal lattice vectors
     4.814082396  0.046762904 -0.000197632     0.207756876 -0.003254786  0.032979426
     0.122824734  7.968731903  0.012699935    -0.001221060  0.125562600 -0.033442806
    -1.592705060  2.728563943 10.302675356     0.000005491 -0.000154841  0.097104024

 POSITION                                       TOTAL-FORCE (eV/Angst)
 -----------------------------------------------------------------------------------
      4.23641      4.01722      3.59956         0.000142      0.000227      0.000609
      3.48749      9.27668      8.99758        -0.001068      0.002399      0.000199
     -0.14329      1.46738      1.31759         0.001068     -0.002399     -0.000199
     -0.89221      6.72684      6.71562        -0.000142     -0.000227     -0.000609
      1.98831      7.98474      3.73419         0.000934      0.000522      0.000457
      1.17919      5.34667      8.95591         0.000233     -0.000350      0.000410
      2.16501      5.39739      1.35927        -0.000233      0.000350     -0.000410
      1.35589      2.75931      6.58099        -0.000934     -0.000522     -0.000457
      0.08312      5.16124      3.63701        -0.004362     -0.000289      0.004017
     -0.75286      2.43585      8.80501        -0.001339     -0.000336      0.002439
      2.86641      3.95923      3.68100        -0.000979     -0.001500     -0.000252
      2.11734      9.31078      8.94638        -0.000679     -0.000672     -0.000177
      0.18412      2.82937      3.65285        -0.000945      0.001556      0.002431
      1.94354      4.21407      8.84062         0.000490      0.000883     -0.000128
      1.22686      1.43327      1.36880         0.000679      0.000672      0.000177
      0.47780      6.78483      6.63418         0.000979      0.001500      0.000252
      3.99100      2.66315      1.04778        -0.001471      0.001073      0.000014
      0.48973      3.81818      6.49373         0.000674     -0.000581     -0.001667
      4.09707      8.30821      1.51016         0.001339      0.000336     -0.002439
      3.26108      5.58281      6.67817         0.004362      0.000289     -0.004017
      2.39876      1.28725      3.69150        -0.000899     -0.000531      0.001607
      1.82521      6.58742      9.00964        -0.001305     -0.000187     -0.000282
      0.63822      7.79260      3.91213        -0.000521      0.000713     -0.000018
     -0.19147      5.21211      9.07021         0.000357     -0.000977     -0.001035
      2.85448      6.92588      3.82144        -0.000674      0.000581      0.001667
     -0.64680      8.08091      9.26740         0.001471     -0.001073     -0.000014
      3.53567      5.53195      1.24497        -0.000357      0.000977      0.001035
      2.70598      2.95146      6.40305         0.000521     -0.000713      0.000018
      1.40066      6.52999      1.47456        -0.000490     -0.000883      0.000128
      3.16008      7.91469      6.66233         0.000945     -0.001556     -0.002431
      1.51899      4.15664      1.30554         0.001305      0.000187      0.000282
      0.94544      9.45681      6.62368         0.000899      0.000531     -0.001607
      1.84031      2.75266      2.58968         0.005080      0.000500      0.001278
     -1.16427      4.01353      7.78029         0.002220      0.001633     -0.002310
      4.50847      6.73052      2.53489        -0.002220     -0.001633      0.002310
      1.50390      7.99140      7.72550        -0.005080     -0.000500     -0.001278
      0.06141      3.98437      0.00635         0.000000     -0.000000      0.000000
      2.40704      0.02338     -0.00010         0.000000     -0.000000      0.000000
      1.67210      5.37203      5.15759        -0.000000     -0.000000      0.000000
     -0.79635      1.36428      5.15134        -0.000000     -0.000000      0.000000
 -----------------------------------------------------------------------------------
    total drift:                               -0.000000     -0.000000     -0.000000
```

The levels, in eV, are:

```
on the mesh  k = 0.0000 0.0000 0.5000  highest filled 3.4940  lowest empty 8.5338
on the mesh  k = 0.0000 0.0000 0.0000  highest filled 3.4921  lowest empty 8.3440
```

The gap is 8.3440 − 3.4940 = 4.8500 eV.

Step 4:

```
point 1
DAV:  14    -0.419124659350E+03   -0.43587E-06   -0.85659E-07  3608   0.590E-03
   1 F= -.41912466E+03 E0= -.41912466E+03  d E =-.362522E-42
  in kB      -2.32379    -2.74260    -2.48345    -1.16069     0.44425    86.87436
  largest force 71.2 meV/Å
point 2
DAV:  11    -0.419130568795E+03    0.79982E-06   -0.83661E-06  4664   0.230E-02
   1 F= -.41913057E+03 E0= -.41913057E+03  d E =-.127134E-17
  in kB      -3.62464    -4.14078    -3.65677     0.09012     0.01512    85.73853
  largest force 30.8 meV/Å
point 3
DAV:   7    -0.419131329026E+03    0.78257E-06   -0.19184E-05  5912   0.405E-02
   1 F= -.41913133E+03 E0= -.41913133E+03  d E =-.169519E-26
  in kB      -4.11134    -3.91211    -4.01332     0.07102    -0.07538    85.47793
  largest force 19.0 meV/Å
point 4
DAV:   7    -0.419131173728E+03    0.17477E-05   -0.47554E-06  3848   0.216E-02
   1 F= -.41913117E+03 E0= -.41913117E+03  d E =-.231232E-11
  in kB      -3.22517    -3.24697    -3.19706    -0.03406    -0.09191    85.55952
  largest force 4.6 meV/Å
```

The last point's cell, positions and forces are:

```
  volume of cell :      400.31
      direct lattice vectors                 reciprocal lattice vectors
     4.860063461  0.054240236 -0.000098572     0.205800869 -0.003705520  0.043581206
     0.136472354  7.911568088  0.028231145    -0.001412921  0.126540682 -0.033381455
    -2.158115962  2.725458892 10.422873288     0.000005773 -0.000342780  0.096033662

 POSITION                                       TOTAL-FORCE (eV/Angst)
 -----------------------------------------------------------------------------------
      4.04254      4.00072      3.64334        -0.000570      0.000818     -0.000289
      3.06577      9.19573      9.13005        -0.000375     -0.000787     -0.000386
     -0.22735      1.49554      1.32096         0.000375      0.000787      0.000386
     -1.20412      6.69055      6.80767         0.000570     -0.000818      0.000289
      1.79039      7.93179      3.83208         0.000088     -0.000176     -0.000437
      0.81937      5.25307      9.02261         0.000103      0.000549      0.000370
      2.01905      5.43820      1.42840        -0.000103     -0.000549     -0.000370
      1.04803      2.75947      6.61892        -0.000088      0.000176      0.000437
     -0.13162      5.12186      3.66441         0.000502     -0.000818     -0.001222
     -1.17672      2.34888      8.83776         0.001556     -0.001726     -0.001708
      2.67579      3.95016      3.75574        -0.000781     -0.001147      0.000604
      1.69579      9.24944      9.07537         0.000245      0.001688      0.000973
     -0.06805      2.79280      3.67492         0.003428      0.000818      0.002216
      1.61658      4.14587      8.92851         0.003018     -0.000632      0.002403
      1.14263      1.44182      1.37564        -0.000245     -0.001688     -0.000973
      0.16263      6.74110      6.69527         0.000781      0.001147     -0.000604
      3.98375      2.69972      0.98701         0.001348      0.001883      0.002740
      0.15996      3.79359      6.51489         0.001382      0.002852      0.002087
      4.01514      8.34239      1.61324        -0.001556      0.001726      0.001708
      2.97004      5.56940      6.78659        -0.000502      0.000818      0.001222
      2.16252      1.29986      3.76871         0.001289      0.000393      0.000344
      1.41815      6.52465      9.05675         0.002583      0.000245     -0.002330
      0.44136      7.72009      4.01654        -0.000793      0.000227      0.000041
     -0.53759      5.05564      9.16303        -0.001106     -0.000263      0.002738
      2.67846      6.89768      3.93611        -0.001382     -0.002852     -0.002087
     -1.14533      7.99155      9.46400        -0.001348     -0.001883     -0.002740
      3.37601      5.63562      1.28798         0.001106      0.000263     -0.002738
      2.39706      2.97118      6.43447         0.000793     -0.000227     -0.000041
      1.22184      6.54540      1.52250        -0.003018      0.000632     -0.002403
      2.90647      7.89847      6.77609        -0.003428     -0.000818     -0.002216
      1.42027      4.16662      1.39426        -0.002583     -0.000245      0.002330
      0.67590      9.39140      6.68230        -0.001289     -0.000393     -0.000344
      1.61379      2.75517      2.67816         0.004467      0.000893      0.000037
     -1.54827      3.96283      7.86026        -0.000954      0.003349     -0.001245
      4.38669      6.72844      2.59074         0.000954     -0.003349      0.001245
      1.22463      7.93610      7.77285        -0.004467     -0.000893     -0.000037
      0.06824      3.95578      0.01412         0.000000      0.000000     -0.000000
      2.43003      0.02712     -0.00005         0.000000      0.000000     -0.000000
      1.41921      5.34563      5.22550         0.000000      0.000000     -0.000000
     -1.07906      1.36273      5.21144         0.000000      0.000000     -0.000000
 -----------------------------------------------------------------------------------
    total drift:                               -0.000000      0.000000      0.000000
```

The levels, in eV, are:

```
on the mesh  k = 0.0000 0.0000 0.5000  highest filled 3.4640  lowest empty 8.4127
on the mesh  k = 0.0000 0.0000 0.0000  highest filled 3.4603  lowest empty 8.1674
```

The gap is 8.1674 − 3.4640 = 4.7034 eV.

Step 5:

```
point 1
DAV:  20    -0.417926037233E+03    0.49844E-07   -0.25468E-07  3504   0.261E-03
   1 F= -.41792604E+03 E0= -.41792604E+03  d E =-.449124E-11
  in kB      -1.73967    -1.11191    -2.96775    -0.22707     0.18485    91.71889
  largest force 56.8 meV/Å
point 2
DAV:  10    -0.417930965909E+03   -0.10266E-05   -0.72445E-06  4096   0.114E-02
   1 F= -.41793097E+03 E0= -.41793097E+03  d E =-.139034E-44
  in kB      -3.33079    -3.93806    -3.66566    -0.06183    -0.32987    93.65914
  largest force 18.9 meV/Å
point 3
DAV:   9    -0.417931867580E+03    0.67018E-06   -0.45073E-06  3644   0.198E-02
   1 F= -.41793187E+03 E0= -.41793187E+03  d E =-.135325E-12
  in kB      -3.48228    -3.80794    -3.95909    -0.01540    -0.38731    93.32512
  largest force 20.1 meV/Å
point 4
DAV:   9    -0.417932307836E+03    0.26805E-06   -0.77547E-07  2820   0.783E-03
   1 F= -.41793231E+03 E0= -.41793231E+03  d E =-.172761E-36
  in kB      -3.56594    -3.74705    -3.85496    -0.03222    -0.12867    93.13434
  largest force 11.6 meV/Å
point 5
DAV:   9    -0.417932671266E+03   -0.14561E-06   -0.12544E-06  2888   0.757E-03
   1 F= -.41793267E+03 E0= -.41793267E+03  d E =-.834522E-32
  in kB      -3.54609    -3.64602    -3.54710    -0.03643    -0.01160    93.21081
  largest force 12.1 meV/Å
point 6
DAV:   9    -0.417933138332E+03   -0.17459E-07   -0.13328E-06  2920   0.116E-02
   1 F= -.41793314E+03 E0= -.41793314E+03  d E =-.221553E-16
  in kB      -3.73429    -3.60192    -3.50760    -0.07013     0.03106    93.14720
  largest force 15.8 meV/Å
point 7
DAV:  10    -0.417933383490E+03   -0.27755E-06   -0.45748E-06  3704   0.103E-02
   1 F= -.41793338E+03 E0= -.41793338E+03  d E =-.200638E-36
  in kB      -3.69698    -3.66900    -3.43931    -0.14620     0.01923    92.94869
  largest force 35.3 meV/Å
point 8
DAV:   9    -0.417933460263E+03    0.76056E-06   -0.42993E-06  3400   0.185E-02
   1 F= -.41793346E+03 E0= -.41793346E+03  d E =-.529018E-38
  in kB      -3.68957    -3.58396    -3.61882    -0.12234    -0.04899    93.13764
  largest force 5.1 meV/Å
point 9
DAV:   8    -0.417933587418E+03    0.14840E-05   -0.64385E-06  3800   0.134E-02
   1 F= -.41793359E+03 E0= -.41793359E+03  d E =-.176865E-38
  in kB      -3.45303    -3.60607    -3.61407    -0.14453    -0.09198    93.08550
  largest force 18.4 meV/Å
```

The last point's cell, positions and forces are:

```
  volume of cell :      406.31
      direct lattice vectors                 reciprocal lattice vectors
     4.899670655  0.056546608 -0.000016336     0.204140940 -0.003934660  0.053888181
     0.140430687  7.866666833  0.042402759    -0.001469546  0.127324134 -0.033256704
    -2.734623822  2.726274833 10.558449663     0.000006218 -0.000511340  0.094844517

 POSITION                                       TOTAL-FORCE (eV/Angst)
 -----------------------------------------------------------------------------------
      3.85502      3.98080      3.69410        -0.001025      0.000373      0.000254
      2.62376      9.12189      9.27297         0.000528     -0.000027      0.001661
     -0.31828      1.52759      1.32786        -0.000528      0.000027     -0.001661
     -1.54954      6.66869      6.90674         0.001025     -0.000373     -0.000254
      1.57097      7.88232      3.93728         0.000445     -0.001282     -0.000015
      0.43422      5.17316      9.10892         0.001043     -0.002219     -0.001872
      1.87126      5.47632      1.49192        -0.001043      0.002219      0.001872
      0.73451      2.76716      6.66355        -0.000445      0.001282      0.000015
     -0.34756      5.09387      3.68424        -0.000104     -0.000559     -0.000201
     -1.48548     10.14224      8.94898         0.000598      0.000788     -0.001640
      2.49186      3.92684      3.85096         0.000010     -0.000886     -0.000254
      1.25317      9.17722      9.22468         0.000945      0.000439      0.000045
     -0.29940      2.76546      3.70372        -0.001101      0.000255      0.000021
      1.26224      4.09261      9.04022        -0.000053      0.000773     -0.000878
      1.05231      1.47227      1.37616        -0.000945     -0.000439     -0.000045
     -0.18639      6.72265      6.74988        -0.000010      0.000886      0.000254
      3.94888      2.73096      0.94360        -0.001776      0.001305      0.001762
     -0.15683      3.78616      6.52429        -0.003799      0.001290      0.001030
      3.79096      0.50725      1.65186        -0.000598     -0.000788      0.001640
      2.65304      5.55562      6.91660         0.000104      0.000559      0.000201
      1.92956      1.29647      3.83493        -0.000207      0.001682      0.000382
      0.99071      6.46616      9.11812        -0.000517      0.001325     -0.000929
      0.21634      7.66822      4.10522        -0.001776      0.000043      0.001204
     -0.90988      4.91791      9.27137         0.000055     -0.000897      0.000104
      2.46231      6.86332      4.07654         0.003799     -0.001290     -0.001030
     -1.64341      7.91853      9.65723         0.001776     -0.001305     -0.001762
      3.21535      5.73158      1.32947        -0.000055      0.000897     -0.000104
      2.08914      2.98127      6.49562         0.001776     -0.000043     -0.001204
      1.04324      6.55688      1.56061         0.000053     -0.000773      0.000878
      2.60488      7.88403      6.89711         0.001101     -0.000255     -0.000021
      1.31477      4.18333      1.48272         0.000517     -0.001325      0.000929
      0.37591      9.35302      6.76591         0.000207     -0.001682     -0.000382
      1.41178      2.75798      2.75759         0.001274     -0.000705      0.000914
     -1.97525      3.92607      7.97158         0.002943     -0.009127      0.015707
      4.28072      6.72342      2.62926        -0.002943      0.009127     -0.015707
      0.89370      7.89150      7.84324        -0.001274      0.000705     -0.000914
      0.07022      3.93333      0.02120         0.000000     -0.000000      0.000000
      2.44984      0.02827     -0.00001         0.000000     -0.000000      0.000000
      1.15274      5.32474      5.30042         0.000000     -0.000000      0.000000
     -1.36731      1.36314      5.27922         0.000000     -0.000000      0.000000
 -----------------------------------------------------------------------------------
    total drift:                               -0.000000     -0.000000      0.000000
```

The levels, in eV, are:

```
on the mesh  k = 0.5000 0.0000 0.5000  highest filled 3.3762  lowest empty 9.1127
on the mesh  k = 0.0000 0.0000 0.0000  highest filled 3.3449  lowest empty 7.9226
```

The gap is 7.9226 − 3.3762 = 4.5464 eV.

Step 6:

```
point 1
DAV:  15    -0.416347758811E+03    0.17589E-05   -0.51961E-07  3648   0.406E-03
   1 F= -.41634776E+03 E0= -.41634776E+03  d E =-.949619E-39
  in kB       1.49882    -0.18326    33.06905     4.00503     3.97355   141.39698
  largest force 682.3 meV/Å
point 2
DAV:  14    -0.416640776912E+03   -0.18702E-05   -0.25772E-06  3688   0.776E-03
   1 F= -.41664078E+03 E0= -.41664078E+03  d E =-.110437E-34
  in kB       4.65324    -6.27253     7.58608     0.90454    -0.74167    95.82022
  largest force 355.0 meV/Å
point 3
DAV:  11    -0.416704454267E+03   -0.16908E-06   -0.31859E-06  3748   0.124E-02
   1 F= -.41670445E+03 E0= -.41670445E+03  d E =-.236841E-14
  in kB      -6.97666    -5.45181    -3.83534     0.32731    -0.49132    91.66541
  largest force 284.6 meV/Å
point 4
DAV:  13    -0.416786278295E+03    0.17619E-05   -0.11456E-06  3208   0.953E-03
   1 F= -.41678628E+03 E0= -.41678628E+03  d E =-.370038E-19
  in kB     -15.54921    -4.52997    -6.12595     0.32436    -1.23459    85.68603
  largest force 500.9 meV/Å
point 5
DAV:  12    -0.416887159253E+03    0.79794E-06   -0.47652E-06  3720   0.111E-02
   1 F= -.41688716E+03 E0= -.41688716E+03  d E =-.392257E-13
  in kB     -21.83478    -5.91789    -6.69021    -1.18664    -2.04042    82.37843
  largest force 500.3 meV/Å
point 6
DAV:  12    -0.417005335138E+03   -0.37507E-06   -0.61867E-06  3920   0.151E-02
   1 F= -.41700534E+03 E0= -.41700534E+03  d E =-.206311E-17
  in kB     -13.47068    -6.34349    -1.38079    -3.85068    -5.48672    86.70868
  largest force 947.5 meV/Å
point 7
DAV:  11    -0.417171567661E+03    0.16591E-05   -0.10801E-05  4912   0.313E-02
   1 F= -.41717157E+03 E0= -.41717157E+03  d E =-.642006E-19
  in kB     -23.16376   -14.01810    -1.36781     0.74366    -2.48161    82.65991
  largest force 879.5 meV/Å
point 8
DAV:  13    -0.416785634918E+03    0.65949E-06   -0.32373E-06  3376   0.134E-02
   1 F= -.41678563E+03 E0= -.41678563E+03  d E =-.427352E-29
  in kB      29.65828     8.52584     9.46919     5.11718     3.15773    78.44858
  largest force 1888.5 meV/Å
point 9
DAV:  11    -0.417270021251E+03    0.13175E-05   -0.17871E-05  5816   0.398E-02
   1 F= -.41727002E+03 E0= -.41727002E+03  d E =-.661740E-22
  in kB     -13.85869    -6.30307    -1.68264    -0.72806    -2.61081    82.86412
  largest force 181.7 meV/Å
point 10
DAV:  11    -0.417365799300E+03    0.60991E-06   -0.17551E-06  2824   0.163E-02
   1 F= -.41736580E+03 E0= -.41736580E+03  d E =-.603039E-31
  in kB     -10.71937    -7.97462    -2.54547     0.49314    -2.90539    80.95997
  largest force 251.4 meV/Å
point 11
DAV:  11    -0.417486013976E+03    0.85258E-06   -0.64458E-06  3936   0.236E-02
   1 F= -.41748601E+03 E0= -.41748601E+03  d E =-.678608E-35
  in kB      -8.42610    -8.57316    -2.25141     0.81005    -2.95673    80.18082
  largest force 233.7 meV/Å
point 12
DAV:  12    -0.417669968499E+03    0.48421E-07   -0.28927E-06  3080   0.151E-02
   1 F= -.41766997E+03 E0= -.41766997E+03  d E =-.283045E-23
  in kB      -4.64638    -7.22912    -1.93422    -0.36047    -3.05627    78.17700
  largest force 259.8 meV/Å
point 13
DAV:  12    -0.417762620529E+03   -0.18185E-05   -0.41769E-06  3288   0.142E-02
   1 F= -.41776262E+03 E0= -.41776262E+03  d E =-.107004E-38
  in kB      -6.00391    -9.16883    -4.52129     0.93447     0.61564    74.98629
  largest force 632.4 meV/Å
point 14
DAV:  12    -0.417655357831E+03   -0.18405E-05   -0.14876E-06  2880   0.112E-02
   1 F= -.41765536E+03 E0= -.41765536E+03  d E =-.423647E-11
  in kB     -12.10846    -0.62204   -10.39811    -7.10698    -3.38335    66.84400
  largest force 681.6 meV/Å
point 15
DAV:  12    -0.417787611604E+03    0.12814E-05   -0.34738E-06  3128   0.119E-02
   1 F= -.41778761E+03 E0= -.41778761E+03  d E =-.343012E-43
  in kB       7.25705     3.45088     1.45007    -1.79779    -0.53714    79.03584
  largest force 167.7 meV/Å
point 16
DAV:  13    -0.417773686430E+03   -0.10136E-05   -0.12063E-06  2776   0.843E-03
   1 F= -.41777369E+03 E0= -.41777369E+03  d E =-.316900E-11
  in kB     -14.82999    -9.30317    -8.95906    -0.54696    -3.62384    77.08029
  largest force 389.8 meV/Å
point 17
DAV:  12    -0.417801461971E+03    0.10855E-05   -0.25065E-06  2984   0.115E-02
   1 F= -.41780146E+03 E0= -.41780146E+03  d E =-.260766E-41
  in kB      -3.75355    -5.08923    -2.51010    -1.29053    -0.44693    78.05755
  largest force 146.1 meV/Å
point 18
DAV:  11    -0.417805056800E+03   -0.19974E-05   -0.64020E-07  2780   0.750E-03
   1 F= -.41780506E+03 E0= -.41780506E+03  d E =-.226552E-40
  in kB      -5.98204    -4.04322    -5.79075    -2.34545    -0.69240    77.30703
  largest force 138.9 meV/Å
```

The last point's cell, positions and forces are:

```
  volume of cell :      416.78
      direct lattice vectors                 reciprocal lattice vectors
     4.837076162 -0.004613951 -0.001893589     0.206760986  0.000656690  0.061051610
     0.040058765  7.706693399 -0.218560913     0.000112330  0.128981491 -0.027336521
    -3.289435610  2.358557135 11.114827440     0.000037434  0.002536392  0.089442766

 POSITION                                       TOTAL-FORCE (eV/Angst)
 -----------------------------------------------------------------------------------
      3.51727      3.80625      3.59116        -0.004373      0.055308      0.014805
      1.69251      8.84889      9.78131        -0.078007      0.041861     -0.050715
     -0.10481      1.21175      1.11306         0.078007     -0.041861      0.050715
     -1.92957      6.25439      7.30321         0.004373     -0.055308     -0.014805
      1.04150      7.79429      4.19413        -0.108610      0.004642     -0.086400
     -0.52673      4.99516      9.45418         0.007029      0.035358      0.016988
      2.11443      5.06547      1.44019        -0.007029     -0.035358     -0.016988
      0.54619      2.26634      6.70024         0.108610     -0.004642      0.086400
     -0.56510      4.95902      3.69865         0.018030      0.019021     -0.019498
     -2.54753      2.34875      9.74865         0.015646      0.020837      0.025707
      2.16513      3.86736      3.89816        -0.013068     -0.007908     -0.009589
      0.36867      8.74717      9.43371         0.027778     -0.021297     -0.019660
     -0.73616      2.63459      3.26787        -0.000935     -0.036691     -0.021761
      0.03178      3.81841      9.03390         0.026537     -0.011400     -0.011335
      1.21903      1.31346      1.46066        -0.027778      0.021297      0.019660
     -0.57743      6.19328      6.99621         0.013068      0.007908      0.009589
      4.05115      2.16807      0.45518        -0.055147      0.021131     -0.051159
     -0.25339      3.09245      5.97446         0.009706      0.012480      0.013582
      4.13523      7.71189      1.14573        -0.015646     -0.020837     -0.025707
      2.15280      5.10162      7.19572        -0.018030     -0.019021      0.019498
      1.51955      1.33702      4.15306         0.019450     -0.019839      0.012993
      0.26984      6.14073      9.55457        -0.009081     -0.017023     -0.030552
     -0.26432      7.50674      3.87247         0.125295     -0.013721      0.010425
     -1.88690      4.99325      9.73548         0.004362      0.006376     -0.013371
      1.84109      6.96819      4.91991        -0.009706     -0.012480     -0.013582
     -2.46345      7.89257     10.43919         0.055147     -0.021131      0.051159
      3.47460      5.06738      1.15889        -0.004362     -0.006376      0.013371
      1.85202      2.55390      7.02190        -0.125295      0.013721     -0.010425
      1.55592      6.24223      1.86048        -0.026537      0.011400      0.011335
      2.32386      7.42604      7.62650         0.000935      0.036691      0.021761
      1.31786      3.91991      1.33980         0.009081      0.017023      0.030552
      0.06815      8.72362      6.74131        -0.019450      0.019839     -0.012993
      1.11646      2.64448      2.83812         0.047815     -0.021889     -0.031390
      1.88059      3.77351      8.56938         0.030594      0.003226     -0.047337
     -0.29289      6.28713      2.32500        -0.030594     -0.003226      0.047337
      0.47124      7.41616      8.05625        -0.047815      0.021889      0.031390
      0.02003      3.85335     -0.10928         0.000000     -0.000000     -0.000000
      2.41854     -0.00231     -0.00095         0.000000     -0.000000     -0.000000
      0.79385      5.03032      5.44719         0.000000     -0.000000     -0.000000
     -1.64472      1.17928      5.55741         0.000000     -0.000000     -0.000000
 -----------------------------------------------------------------------------------
    total drift:                                0.000000     -0.000000      0.000000
```

The levels, in eV, are:

```
on the mesh  k = 0.5000 0.0000 0.5000  highest filled 2.9229  lowest empty 8.6596
on the mesh  k = 0.0000 0.0000 0.0000  highest filled 2.8863  lowest empty 7.5888
```

The gap is 7.5888 − 2.9229 = 4.6659 eV.

The table follows the longest of each kind of bond that the unstrained crystal has, which are the contacts within 1.2 times an atom's nearest distance and under 1 Å longer than the sum of the covalent radii, or else under 1.1 times that sum, counting only a cation's distances to anions. Together, the steps are:

| strain (%) | stress (GPa) | energy (meV/atom) | volume (Å³/atom) | space group | gap on the mesh (eV) | longest B–O (Å) | longest Ga–O (Å) | longest Y–O (Å) |
| --- | --- | --- | --- | --- | --- | --- | --- | --- |
| 0.00 | 0.002 | 0.00 | 9.688 | P-1 | 5.040 | 1.390 | 2.126 | 2.287 |
| 5.36 | 3.520 | 5.72 | 9.699 | P-1 | 4.994 | 1.390 | 2.114 | 2.316 |
| 10.77 | 6.577 | 22.28 | 9.738 | P-1 | 4.925 | 1.393 | 2.241 | 2.353 |
| 16.36 | 7.654 | 46.15 | 9.875 | P-1 | 4.850 | 1.400 | 2.648 | 2.379 |
| 22.00 | 8.556 | 73.07 | 10.008 | P-1 | 4.703 | 1.406 | 2.912 | 2.446 |
| 27.72 | 9.309 | 103.01 | 10.158 | P-1 | 4.546 | 1.408 | 3.119 | 2.547 |
| 32.87 | 7.731 | 106.22 | 10.420 | P-1 | 4.666 | 1.399 | 3.811 | 2.861 |

At step 6 the atoms were still moving when the relaxation stopped, with a force of 139 meV/Å, so that row is no relaxed state. In the relaxed steps the other five stresses stay within 0.045 GPa of the unstrained cell's. The first step's rise in stress over its strain is 65.6 GPa, where the elastic tensor, calculated separately, gives 66.2 for a very small one. The work of a step is the mean of stress times volume at its two ends, times its logarithmic strain, summed over the components. Up to step 5 that comes to 101.8 meV per atom, against a rise in energy of 103.0.

The stress was at its highest in the last relaxed step, and the next step did not settle, so that stress, 9.31 GPa at a strain of 27.7%, is only a lower bound on this path's strength.

### All the loads

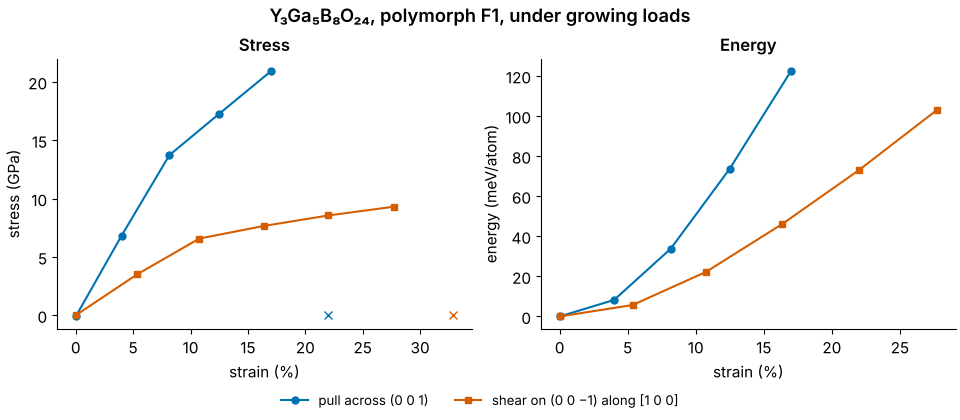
The stress (left) and the energy (right) of polymorph F1 along each load, with the other strains and the atoms relaxed at every step. A curve that ends without a peak gives only a lower bound on its strength. A cross at zero stress marks the strain of a further step, which isn't drawn since its atoms didn't settle.

In the pull across (0 0 1), the atoms were still moving when the last step stopped, with a force of 375 meV/Å. By then the volume had changed by -3.1% in that step and one Y–O contact had come from 3.19 Å at rest to a bond's 2.35, so the structure may have been changing into another. In the shear on (0 0 −1) along [1 0 0], the atoms were still moving when the last step stopped, with a force of 139 meV/Å. By then one Y–O contact had come from 3.25 Å at rest to a bond's 2.40, so the structure may have been changing into another. These strengths are for a perfect crystal at 0 K, with its symmetry kept, and along these loads alone. The weakest direction may be another, and vibrations and flaws would lower them all. Their ranges come from the steps' size alone, and leave out the k-mesh and the functional's error.

## Vibrations at the zone centre, in DFT: polymorph F1 of Y3Ga5B8O24

The state of this polymorph that was run is F1-1.

### The relaxed cell

Frequencies are curvatures of the energy at its minimum, and a low one moves a lot with a small error in the structure. So the cell and the atoms were relaxed again with the settings that give the forces: r²SCAN+rVV10 in our DFT code, with projector-augmented waves up to 500 eV and a mesh of 5×3×3 k-points through Γ. All the runs here are without spin polarisation or spin–orbit coupling. Our DFT code's steps follow, between which the energy can also shift slightly as the basis follows the cell. The aim was forces under 0.004 eV/Å and stresses under 0.01 GPa.

| Step | Energy above the lowest (meV/atom) | Largest force component (eV/Å) | Pressure (GPa) |
| --- | --- | --- | --- |
| 1 | 0.085 | 0.0788 | -0.293 |
| 2 | 0.007 | 0.0221 | -0.153 |
| 3 | 0.001 | 0.0079 | 0.073 |
| 4 | 0.000 | 0.0037 | 0.002 |

The volume went from 9.689 to 9.667 Å³ per atom. The total energy at rest is -1136.4393 eV per atom, which compares only with runs of the same build and settings. The space group is P-1 and the point group -1. The gap on this mesh is 5.14 eV. The primitive cell that it returned, averaged over that symmetry, has these vectors, as rows in Å. They fix the Cartesian axes x, y and z of every tensor below:

```
 4.6933   0.0008   0.0001
 0.0401   8.1593   0.0017
 0.0329   2.7884  10.0984
```

| Atom | Fractional coordinates in the primitive cell |
| --- | --- |
| B1 | 0.99534 0.38230 0.35204 |
| B2 | 0.99390 0.87023 0.86702 |
| B3 | 0.00610 0.12977 0.13298 |
| B4 | 0.00466 0.61770 0.64796 |
| B5 | 0.50497 0.88214 0.35596 |
| B6 | 0.50446 0.38280 0.87552 |
| B7 | 0.49554 0.61720 0.12448 |
| B8 | 0.49503 0.11786 0.64404 |
| O1 | 0.11900 0.53068 0.36083 |
| O2 | 0.11771 0.02369 0.86633 |
| O3 | 0.70259 0.37049 0.35330 |
| O4 | 0.70322 0.86505 0.86328 |
| O5 | 0.16215 0.24252 0.35831 |
| O6 | 0.65574 0.24310 0.86325 |
| O7 | 0.29678 0.13495 0.13672 |
| O8 | 0.29741 0.62951 0.64670 |
| O9 | 0.84335 0.27557 0.11803 |
| O10 | 0.32390 0.25699 0.64001 |
| O11 | 0.88229 0.97631 0.13367 |
| O12 | 0.88100 0.46932 0.63917 |
| O13 | 0.62414 0.03471 0.35911 |
| O14 | 0.65145 0.52678 0.88112 |
| O15 | 0.21585 0.85902 0.36566 |
| O16 | 0.20905 0.37241 0.88361 |
| O17 | 0.67610 0.74301 0.35999 |
| O18 | 0.15665 0.72443 0.88197 |
| O19 | 0.79095 0.62759 0.11639 |
| O20 | 0.78415 0.14098 0.63434 |
| O21 | 0.34426 0.75690 0.13675 |
| O22 | 0.83785 0.75748 0.64169 |
| O23 | 0.34855 0.47322 0.11888 |
| O24 | 0.37586 0.96529 0.64089 |
| Ga1 | 0.49838 0.25723 0.24065 |
| Ga2 | 0.99550 0.25014 0.75554 |
| Ga3 | 0.00450 0.74986 0.24446 |
| Ga4 | 0.50162 0.74277 0.75935 |
| Ga5 | 0.00000 0.50000 0.00000 |
| Y1 | 0.50000 0.00000 0.00000 |
| Y2 | 0.50000 0.50000 0.50000 |
| Y3 | 0.00000 0.00000 0.50000 |

### Displaced cells and force constants

Each atom that symmetry doesn't relate to an earlier one was moved by 0.015 Å, in as many directions as its site's symmetry needs, and in both senses unless symmetry turns one into the other. That takes 120 cells, where there would be 240 without symmetry. Our DFT code returned these energies in eV (at zero smearing) and forces along x, y and z in eV/Å, with the shifts in Å:

```
at rest; energy -45457.572804
B1 0.00170 -0.00137 0.00098
B2 -0.00023 0.00364 -0.00098
B3 0.00023 -0.00364 0.00098
B4 -0.00170 0.00137 -0.00098
B5 -0.00051 0.00156 0.00073
B6 0.00366 -0.00017 -0.00041
B7 -0.00366 0.00017 0.00041
B8 0.00051 -0.00156 -0.00073
O1 -0.00029 0.00027 -0.00013
O2 -0.00024 -0.00059 0.00028
O3 -0.00054 0.00003 -0.00053
O4 -0.00015 -0.00021 0.00062
O5 -0.00067 0.00085 -0.00033
O6 -0.00164 0.00124 0.00057
O7 0.00015 0.00021 -0.00062
O8 0.00054 -0.00003 0.00053
O9 -0.00072 0.00210 -0.00015
O10 -0.00049 0.00112 0.00016
O11 0.00024 0.00059 -0.00028
O12 0.00029 -0.00027 0.00013
O13 0.00032 0.00054 -0.00025
O14 -0.00059 -0.00052 0.00023
O15 0.00009 -0.00043 -0.00032
O16 -0.00152 0.00003 0.00023
O17 0.00049 -0.00112 -0.00016
O18 0.00072 -0.00210 0.00015
O19 0.00152 -0.00003 -0.00023
O20 -0.00009 0.00043 0.00032
O21 0.00164 -0.00124 -0.00057
O22 0.00067 -0.00085 0.00033
O23 0.00059 0.00052 -0.00023
O24 -0.00032 -0.00054 0.00025
Ga1 -0.00032 -0.00064 0.00049
Ga2 -0.00008 -0.00170 -0.00081
Ga3 0.00008 0.00170 0.00081
Ga4 0.00032 0.00064 -0.00049
Ga5 0.00000 0.00000 0.00000
Y1 0.00000 0.00000 0.00000
Y2 0.00000 0.00000 0.00000
Y3 0.00000 0.00000 0.00000

B1 moved by 0.01500 0.00000 0.00000; energy -45457.567388
B1 -0.71732 0.01225 -0.01565
B2 -0.00024 0.00336 -0.00071
B3 -0.00780 0.00142 -0.00588
B4 0.00012 -0.00051 0.00119
B5 0.01067 0.00381 0.00080
B6 0.00353 -0.00007 -0.00040
B7 0.00862 -0.00464 0.00718
B8 0.00776 0.00047 -0.00249
O1 0.12799 0.12316 0.01266
O2 0.00034 -0.00067 0.00085
O3 0.32063 0.01992 0.00364
O4 -0.00072 -0.00007 0.00033
O5 0.17106 -0.14981 0.00120
O6 -0.00211 0.00084 0.00056
O7 0.00073 0.00332 0.00658
O8 -0.00243 0.00398 0.00321
O9 0.00859 -0.00675 -0.00695
O10 -0.00428 -0.00017 -0.00269
O11 0.00125 -0.00146 0.00092
O12 0.00302 0.00249 -0.00118
O13 -0.00364 -0.01378 0.00222
O14 -0.00101 -0.00017 -0.00040
O15 -0.00547 -0.00426 -0.00107
O16 -0.00088 -0.00042 -0.00031
O17 0.00550 -0.00107 -0.00147
O18 0.00097 -0.00134 -0.00055
O19 0.00344 0.00648 -0.00492
O20 0.00104 -0.00427 0.00663
O21 -0.00380 -0.00108 0.00515
O22 0.00139 0.00369 -0.00349
O23 -0.01142 0.00033 -0.00143
O24 -0.00286 -0.00098 -0.00224
Ga1 0.07335 0.02528 0.01458
Ga2 -0.00180 -0.00233 -0.00112
Ga3 -0.01397 0.01041 -0.01439
Ga4 -0.00053 -0.00028 0.00097
Ga5 -0.00276 -0.00078 0.00260
Y1 0.00149 0.00042 -0.00201
Y2 0.04931 -0.02248 -0.01514
Y3 -0.01775 -0.00422 0.01323

B1 moved by -0.01500 0.00000 0.00000; energy -45457.567132
B1 0.76156 -0.00496 0.01600
B2 -0.00023 0.00393 -0.00125
B3 0.00831 -0.00873 0.00789
B4 -0.00354 0.00321 -0.00318
B5 -0.01187 -0.00072 0.00065
B6 0.00380 -0.00028 -0.00044
B7 -0.01594 0.00514 -0.00645
B8 -0.00677 -0.00361 0.00104
O1 -0.12829 -0.11667 -0.01220
O2 -0.00083 -0.00052 -0.00030
O3 -0.36742 -0.02341 -0.00438
O4 0.00043 -0.00035 0.00091
O5 -0.16739 0.13917 -0.00100
O6 -0.00118 0.00165 0.00058
O7 -0.00042 -0.00292 -0.00789
O8 0.00355 -0.00408 -0.00217
O9 -0.01015 0.01103 0.00673
O10 0.00332 0.00243 0.00302
O11 -0.00077 0.00266 -0.00147
O12 -0.00245 -0.00301 0.00149
O13 0.00446 0.01504 -0.00273
O14 -0.00017 -0.00087 0.00089
O15 0.00574 0.00352 0.00043
O16 -0.00216 0.00050 0.00080
O17 -0.00447 -0.00126 0.00114
O18 0.00048 -0.00288 0.00087
O19 -0.00048 -0.00663 0.00451
O20 -0.00126 0.00517 -0.00604
O21 0.00716 -0.00143 -0.00637
O22 -0.00005 -0.00538 0.00416
O23 0.01261 0.00069 0.00100
O24 0.00223 -0.00010 0.00276
Ga1 -0.07451 -0.02745 -0.01434
Ga2 0.00164 -0.00105 -0.00054
Ga3 0.01430 -0.00714 0.01608
Ga4 0.00117 0.00156 -0.00197
Ga5 0.00273 0.00078 -0.00259
Y1 -0.00150 -0.00042 0.00202
Y2 -0.04954 0.02299 0.01563
Y3 0.01788 0.00438 -0.01333

B1 moved by 0.00007 0.01500 0.00000; energy -45457.566883
B1 -0.01413 -0.79009 -0.00814
B2 -0.00042 0.00651 -0.00297
B3 0.00632 0.01160 0.00961
B4 -0.00354 0.01375 0.00339
B5 0.00101 0.03164 -0.00016
B6 0.00313 -0.00280 0.00174
B7 -0.00835 -0.01242 -0.00542
B8 0.00326 -0.00513 -0.00559
O1 0.12369 0.35174 0.00979
O2 -0.00027 -0.00210 0.00156
O3 0.02891 0.09957 0.01320
O4 0.00050 -0.00193 0.00255
O5 -0.13378 0.28309 -0.01120
O6 -0.00155 0.00233 -0.00063
O7 -0.00025 -0.01131 -0.01329
O8 -0.00075 -0.00501 -0.00378
O9 -0.00378 0.00205 -0.01009
O10 -0.00125 0.01223 0.00293
O11 -0.00214 -0.01049 0.00147
O12 -0.00341 -0.00194 -0.01526
O13 -0.00126 -0.02248 0.00072
O14 -0.00037 0.00120 -0.00072
O15 -0.00124 -0.02253 -0.00469
O16 -0.00141 0.00137 -0.00222
O17 0.01049 -0.02478 -0.00008
O18 0.00064 -0.00332 0.00178
O19 0.00975 0.00599 0.01043
O20 -0.00332 0.00440 0.00693
O21 -0.00490 -0.00650 0.01296
O22 0.00036 -0.01178 0.00464
O23 0.00228 0.01860 -0.00514
O24 0.00198 -0.00331 0.00649
Ga1 -0.02474 -0.00114 0.03375
Ga2 0.00054 -0.01036 0.00047
Ga3 -0.00819 0.06260 -0.03253
Ga4 0.00115 0.00655 -0.00162
Ga5 0.00136 -0.01130 0.00080
Y1 -0.00007 0.01045 -0.00095
Y2 0.01571 -0.01486 0.03370
Y3 0.00804 0.04988 -0.03446

B1 moved by -0.00007 -0.01500 0.00000; energy -45457.566979
B1 -0.02429 0.77662 0.00561
B2 -0.00004 0.00077 0.00101
B3 -0.00586 -0.01891 -0.00774
B4 0.00017 -0.01102 -0.00533
B5 -0.00205 -0.02844 0.00162
B6 0.00418 0.00245 -0.00257
B7 0.00100 0.01259 0.00630
B8 -0.00221 0.00207 0.00408
O1 -0.10594 -0.31749 -0.00727
O2 -0.00020 0.00090 -0.00098
O3 -0.02703 -0.09878 -0.01405
O4 -0.00081 0.00151 -0.00130
O5 0.15226 -0.30529 0.01231
O6 -0.00173 0.00015 0.00178
O7 0.00053 0.01172 0.01206
O8 0.00181 0.00497 0.00487
O9 0.00240 0.00208 0.00983
O10 0.00026 -0.01000 -0.00256
O11 0.00263 0.01166 -0.00199
O12 0.00401 0.00145 0.01545
O13 0.00207 0.02343 -0.00122
O14 -0.00079 -0.00224 0.00119
O15 0.00143 0.02179 0.00405
O16 -0.00163 -0.00131 0.00269
O17 -0.00934 0.02241 -0.00027
O18 0.00080 -0.00088 -0.00148
O19 -0.00663 -0.00597 -0.01086
O20 0.00316 -0.00358 -0.00624
O21 0.00815 0.00405 -0.01408
O22 0.00099 0.01011 -0.00403
O23 -0.00116 -0.01751 0.00458
O24 -0.00264 0.00218 -0.00599
Ga1 0.02431 0.00012 -0.03299
Ga2 -0.00068 0.00692 -0.00215
Ga3 0.00843 -0.05837 0.03363
Ga4 -0.00053 -0.00526 0.00065
Ga5 -0.00131 0.01131 -0.00073
Y1 0.00007 -0.01045 0.00089
Y2 -0.01574 0.01443 -0.03366
Y3 -0.00801 -0.05019 0.03487

B1 moved by 0.00005 0.00399 0.01446; energy -45457.570643
B1 -0.01494 -0.21774 -0.23950
B2 -0.00015 0.00234 0.00013
B3 -0.00363 0.00830 0.00270
B4 -0.00006 0.00893 0.00116
B5 0.00041 0.00949 -0.00035
B6 0.00339 0.00123 0.00223
B7 0.00021 -0.01164 -0.00110
B8 -0.00139 -0.00698 -0.00144
O1 0.04795 0.10056 0.08087
O2 -0.00050 0.00034 -0.00169
O3 0.00890 0.03765 0.08329
O4 -0.00002 -0.00001 -0.00138
O5 -0.03954 0.06436 0.07500
O6 -0.00086 0.00036 -0.00290
O7 0.00191 -0.00288 -0.00030
O8 -0.00145 -0.00216 -0.00132
O9 -0.00222 -0.00432 -0.00402
O10 -0.00215 0.00519 -0.00211
O11 -0.00034 -0.00438 0.00109
O12 -0.00120 -0.00472 -0.00657
O13 -0.00069 -0.00491 0.00088
O14 -0.00122 -0.00062 -0.00340
O15 -0.00104 -0.00655 -0.00109
O16 -0.00132 -0.00134 -0.00342
O17 0.00313 -0.00826 0.00179
O18 0.00113 -0.00089 -0.00197
O19 0.00082 0.00683 0.00163
O20 0.00166 0.00374 -0.00083
O21 -0.00465 0.00166 0.00761
O22 0.00097 -0.00520 0.00108
O23 0.00631 0.00518 -0.00079
O24 0.00143 0.00199 0.00127
Ga1 -0.00015 0.00921 -0.00281
Ga2 0.00015 -0.00273 0.00958
Ga3 -0.00779 0.00894 -0.01827
Ga4 0.00050 0.00109 0.00384
Ga5 -0.00025 -0.00245 0.01663
Y1 0.00089 0.00217 0.00352
Y2 0.00290 0.00965 0.01013
Y3 0.00289 -0.00142 -0.00918

B1 moved by -0.00005 -0.00399 -0.01446; energy -45457.570630
B1 0.01557 0.21175 0.24135
B2 -0.00031 0.00496 -0.00211
B3 0.00429 -0.01594 -0.00065
B4 -0.00329 -0.00605 -0.00315
B5 -0.00145 -0.00632 0.00185
B6 0.00393 -0.00159 -0.00309
B7 -0.00765 0.01226 0.00210
B8 0.00237 0.00375 -0.00011
O1 -0.04776 -0.09864 -0.08299
O2 0.00001 -0.00153 0.00226
O3 -0.00705 -0.03716 -0.08407
O4 -0.00027 -0.00041 0.00267
O5 0.03721 -0.06137 -0.07431
O6 -0.00243 0.00215 0.00407
O7 -0.00169 0.00336 -0.00104
O8 0.00248 0.00211 0.00248
O9 0.00083 0.00886 0.00377
O10 0.00108 -0.00290 0.00252
O11 0.00082 0.00570 -0.00175
O12 0.00181 0.00406 0.00687
O13 0.00141 0.00583 -0.00146
O14 0.00007 -0.00044 0.00395
O15 0.00123 0.00577 0.00043
O16 -0.00173 0.00143 0.00394
O17 -0.00216 0.00606 -0.00215
O18 0.00030 -0.00335 0.00233
O19 0.00234 -0.00712 -0.00215
O20 -0.00180 -0.00277 0.00158
O21 0.00807 -0.00427 -0.00892
O22 0.00034 0.00339 -0.00031
O23 -0.00538 -0.00422 0.00028
O24 -0.00200 -0.00302 -0.00065
Ga1 -0.00064 -0.01054 0.00474
Ga2 -0.00030 -0.00072 -0.01121
Ga3 0.00805 -0.00563 0.02045
Ga4 0.00013 0.00022 -0.00497
Ga5 0.00027 0.00253 -0.01701
Y1 -0.00092 -0.00221 -0.00351
Y2 -0.00296 -0.00963 -0.01072
Y3 -0.00283 0.00161 0.00870

B2 moved by 0.01500 0.00000 0.00000; energy -45457.567246
B1 0.00170 -0.00155 0.00111
B2 -0.73366 0.01176 -0.02616
B3 0.00093 -0.00498 0.00428
B4 -0.00973 0.00749 -0.00672
B5 -0.00063 0.00191 0.00085
B6 0.01736 0.00132 -0.00007
B7 0.00558 0.00450 -0.00294
B8 0.01106 -0.00885 0.00629
O1 0.00016 0.00002 0.00028
O2 0.12149 0.10735 0.00272
O3 -0.00140 0.00007 -0.00090
O4 0.35061 0.01896 0.01650
O5 -0.00032 0.00190 -0.00103
O6 0.00203 0.00215 -0.00086
O7 -0.00321 0.00540 0.00238
O8 0.00191 0.00183 0.00713
O9 -0.00086 0.00337 -0.00125
O10 -0.00575 0.00193 0.00671
O11 0.00369 0.00326 -0.00180
O12 0.00129 -0.00317 0.00155
O13 -0.00008 0.00077 -0.00087
O14 0.00038 -0.01222 0.00469
O15 0.00048 -0.00101 -0.00068
O16 -0.00684 0.00213 0.00041
O17 0.00014 -0.00174 -0.00044
O18 0.15682 -0.13110 0.00942
O19 0.00531 -0.00651 0.00418
O20 0.00290 0.00696 -0.00331
O21 -0.00282 -0.00366 -0.00239
O22 0.01054 -0.01075 -0.00778
O23 -0.00461 0.00175 -0.00701
O24 -0.01299 0.00251 -0.00544
Ga1 -0.00025 -0.00328 0.00225
Ga2 -0.01436 0.00753 -0.01765
Ga3 -0.00174 0.00192 0.00066
Ga4 0.07245 0.03050 0.01342
Ga5 -0.02074 -0.01140 0.01681
Y1 0.05450 -0.02636 -0.01611
Y2 0.00147 0.00090 -0.00142
Y3 -0.00284 -0.00159 0.00317

B2 moved by -0.01500 0.00000 0.00000; energy -45457.567028
B1 0.00171 -0.00118 0.00084
B2 0.77816 0.00253 0.02435
B3 -0.00048 -0.00236 -0.00238
B4 0.00637 -0.00478 0.00482
B5 -0.00039 0.00121 0.00060
B6 -0.01023 -0.00172 -0.00075
B7 -0.01297 -0.00421 0.00379
B8 -0.01006 0.00592 -0.00782
O1 -0.00075 0.00052 -0.00054
O2 -0.12160 -0.10280 -0.00193
O3 0.00032 0.00000 -0.00015
O4 -0.39965 -0.02178 -0.01690
O5 -0.00102 -0.00021 0.00038
O6 -0.00526 0.00029 0.00200
O7 0.00355 -0.00502 -0.00363
O8 -0.00082 -0.00190 -0.00614
O9 -0.00060 0.00086 0.00094
O10 0.00484 0.00029 -0.00649
O11 -0.00324 -0.00206 0.00130
O12 -0.00071 0.00264 -0.00130
O13 0.00072 0.00032 0.00039
O14 -0.00139 0.01141 -0.00423
O15 -0.00030 0.00014 0.00004
O16 0.00389 -0.00201 0.00006
O17 0.00085 -0.00051 0.00011
O18 -0.15160 0.11665 -0.00768
O19 -0.00230 0.00650 -0.00475
O20 -0.00316 -0.00617 0.00402
O21 0.00612 0.00120 0.00124
O22 -0.00933 0.00915 0.00853
O23 0.00583 -0.00071 0.00661
O24 0.01241 -0.00364 0.00598
Ga1 -0.00038 0.00199 -0.00129
Ga2 0.01440 -0.01103 0.01613
Ga3 0.00189 0.00153 0.00091
Ga4 -0.07235 -0.03012 -0.01514
Ga5 0.02091 0.01139 -0.01679
Y1 -0.05473 0.02697 0.01658
Y2 -0.00148 -0.00090 0.00143
Y3 0.00283 0.00159 -0.00315

B2 moved by 0.00007 0.01500 0.00000; energy -45457.567447
B1 0.00142 0.00151 -0.00117
B2 -0.01874 -0.71982 0.02239
B3 -0.00106 0.00974 0.00539
B4 0.00332 0.01661 0.00730
B5 -0.00072 -0.00157 0.00248
B6 0.00385 0.02965 0.00048
B7 0.00003 -0.00506 -0.00738
B8 -0.00233 -0.01271 -0.00773
O1 -0.00004 -0.00088 0.00175
O2 0.10802 0.31839 -0.01231
O3 0.00033 -0.00182 0.00207
O4 0.02152 0.09629 0.01323
O5 -0.00026 -0.00084 0.00110
O6 0.00746 -0.02289 0.00039
O7 -0.00169 -0.00590 -0.00502
O8 -0.00023 -0.01041 -0.01238
O9 0.00099 -0.00653 0.00111
O10 -0.00553 -0.00507 0.01347
O11 -0.00313 -0.00120 -0.01610
O12 -0.00191 -0.01150 0.00171
O13 0.00065 0.00142 -0.00163
O14 -0.00397 -0.02158 0.00116
O15 -0.00072 0.00164 -0.00173
O16 -0.00104 -0.02220 -0.00501
O17 0.00016 0.00062 -0.00115
O18 -0.10344 0.25281 -0.03159
O19 -0.00566 0.00372 0.00993
O20 0.00885 0.00480 0.01176
O21 -0.00006 0.01283 0.00247
O22 -0.00276 -0.00117 -0.00988
O23 0.00389 -0.00628 0.00945
O24 0.00048 0.01795 -0.00102
Ga1 -0.00046 0.00829 -0.00130
Ga2 -0.00884 0.05703 -0.03017
Ga3 0.00039 -0.00968 0.00052
Ga4 -0.02271 -0.00458 0.03321
Ga5 0.00808 0.05228 -0.02959
Y1 0.01561 -0.01234 0.03561
Y2 0.00006 0.01008 -0.00135
Y3 0.00016 -0.01161 -0.00046

B2 moved by -0.00007 -0.01500 0.00000; energy -45457.567388
B1 0.00199 -0.00424 0.00313
B2 -0.02070 0.71710 -0.02790
B3 0.00156 -0.01699 -0.00341
B4 -0.00674 -0.01392 -0.00934
B5 -0.00031 0.00471 -0.00103
B6 0.00346 -0.02997 -0.00129
B7 -0.00737 0.00547 0.00814
B8 0.00332 0.00943 0.00633
O1 -0.00054 0.00141 -0.00198
O2 -0.09156 -0.28720 0.01241
O3 -0.00142 0.00189 -0.00312
O4 -0.01808 -0.09613 -0.01161
O5 -0.00108 0.00254 -0.00176
O6 -0.01062 0.02530 0.00074
O7 0.00196 0.00634 0.00381
O8 0.00129 0.01034 0.01346
O9 -0.00244 0.01074 -0.00144
O10 0.00454 0.00736 -0.01318
O11 0.00362 0.00241 0.01545
O12 0.00250 0.01096 -0.00143
O13 -0.00002 -0.00034 0.00111
O14 0.00297 0.02048 -0.00066
O15 0.00090 -0.00251 0.00109
O16 -0.00198 0.02233 0.00548
O17 0.00083 -0.00286 0.00083
O18 0.12241 -0.27981 0.03561
O19 0.00877 -0.00385 -0.01039
O20 -0.00892 -0.00384 -0.01105
O21 0.00334 -0.01534 -0.00358
O22 0.00417 -0.00061 0.01059
O23 -0.00271 0.00727 -0.00988
O24 -0.00119 -0.01895 0.00141
Ga1 -0.00019 -0.00956 0.00229
Ga2 0.00880 -0.05974 0.02814
Ga3 -0.00021 0.01306 0.00104
Ga4 0.02353 0.00619 -0.03442
Ga5 -0.00802 -0.05286 0.03014
Y1 -0.01565 0.01188 -0.03558
Y2 -0.00007 -0.01009 0.00131
Y3 -0.00014 0.01163 0.00055

B2 moved by 0.00005 0.00399 0.01446; energy -45457.570798
B1 0.00189 -0.00252 0.00205
B2 -0.02661 -0.16416 -0.23218
B3 0.00315 0.00423 0.00238
B4 -0.00689 0.01364 0.00064
B5 -0.00070 0.00258 0.00299
B6 0.00390 0.00574 -0.00095
B7 -0.00685 -0.00624 -0.00083
B8 0.00424 -0.01251 -0.00178
O1 -0.00069 0.00120 -0.00233
O2 0.03408 0.07000 0.07251
O3 -0.00020 0.00011 -0.00242
O4 0.01555 0.03632 0.07887
O5 -0.00013 0.00229 -0.00251
O6 -0.00011 -0.00453 0.00270
O7 -0.00268 -0.00172 -0.00170
O8 0.00258 -0.00297 0.00089
O9 -0.00011 -0.00051 -0.00016
O10 -0.00564 0.00306 0.00724
O11 -0.00091 -0.00481 -0.00564
O12 -0.00007 -0.00568 0.00113
O13 -0.00059 0.00016 -0.00395
O14 -0.00207 -0.00449 0.00209
O15 0.00018 -0.00200 -0.00397
O16 -0.00159 -0.00449 -0.00064
O17 0.00109 -0.00150 -0.00377
O18 -0.02716 0.03732 0.07291
O19 0.00270 0.00383 0.00066
O20 0.00126 0.00677 0.00257
O21 -0.00040 0.00292 -0.00248
O22 -0.00054 -0.00821 -0.00424
O23 0.00382 0.00171 0.00353
O24 0.00439 0.00454 0.00147
Ga1 -0.00067 0.00051 0.00420
Ga2 -0.00733 0.00589 -0.01592
Ga3 0.00030 0.00039 0.01326
Ga4 0.00470 0.01118 -0.00520
Ga5 0.00566 0.00134 -0.00962
Y1 0.00228 0.01151 0.00478
Y2 0.00106 0.00220 0.00469
Y3 -0.00088 -0.00312 0.01875

B2 moved by -0.00005 -0.00399 -0.01446; energy -45457.570800
B1 0.00151 -0.00021 -0.00011
B2 0.02422 0.16916 0.23024
B3 -0.00258 -0.01133 -0.00048
B4 0.00374 -0.01130 -0.00252
B5 -0.00033 0.00055 -0.00156
B6 0.00339 -0.00607 0.00016
B7 -0.00059 0.00645 0.00153
B8 -0.00329 0.00965 0.00051
O1 0.00010 -0.00065 0.00209
O2 -0.03458 -0.07123 -0.07332
O3 -0.00087 -0.00003 0.00139
O4 -0.01271 -0.03630 -0.07713
O5 -0.00123 -0.00063 0.00191
O6 -0.00317 0.00707 -0.00159
O7 0.00290 0.00216 0.00057
O8 -0.00159 0.00296 0.00007
O9 -0.00134 0.00465 -0.00006
O10 0.00477 -0.00089 -0.00709
O11 0.00142 0.00582 0.00515
O12 0.00063 0.00533 -0.00098
O13 0.00125 0.00090 0.00350
O14 0.00095 0.00330 -0.00165
O15 -0.00001 0.00114 0.00336
O16 -0.00143 0.00456 0.00110
O17 -0.00010 -0.00073 0.00347
O18 0.02729 -0.03979 -0.07197
O19 0.00042 -0.00377 -0.00103
O20 -0.00142 -0.00608 -0.00205
O21 0.00359 -0.00535 0.00143
O22 0.00195 0.00687 0.00498
O23 -0.00254 -0.00064 -0.00383
O24 -0.00522 -0.00574 -0.00105
Ga1 0.00002 -0.00176 -0.00335
Ga2 0.00730 -0.00945 0.01485
Ga3 -0.00012 0.00297 -0.01156
Ga4 -0.00428 -0.00988 0.00519
Ga5 -0.00552 -0.00117 0.00911
Y1 -0.00237 -0.01150 -0.00548
Y2 -0.00110 -0.00228 -0.00467
Y3 0.00092 0.00325 -0.01910

B5 moved by 0.01500 0.00000 0.00000; energy -45457.567344
B1 0.01289 0.00011 0.00149
B2 -0.00035 0.00344 -0.00112
B3 0.01079 -0.00643 0.00560
B4 0.00554 0.00405 -0.00370
B5 -0.72091 -0.00500 0.01495
B6 0.00340 -0.00024 -0.00057
B7 -0.01052 0.00548 -0.00348
B8 0.00158 -0.00414 0.00138
O1 -0.00682 -0.01310 0.00021
O2 -0.00044 -0.00005 0.00015
O3 -0.00589 -0.00389 -0.00154
O4 0.00028 -0.00045 0.00070
O5 0.00324 0.00170 -0.00186
O6 -0.00147 0.00183 0.00034
O7 0.00318 0.00618 -0.00336
O8 0.00159 -0.00434 0.00734
O9 -0.00428 0.00164 0.00422
O10 0.00009 0.00568 -0.00324
O11 -0.01167 0.00083 -0.00184
O12 -0.00222 -0.00089 -0.00224
O13 0.12211 0.11054 0.00476
O14 0.00023 -0.00066 0.00147
O15 0.33804 0.03390 -0.01447
O16 -0.00213 -0.00001 0.00047
O17 0.16489 -0.13644 -0.00522
O18 0.00010 -0.00228 0.00049
O19 0.00298 0.00160 0.00453
O20 -0.00328 0.00490 0.00262
O21 0.01149 -0.01041 -0.00761
O22 -0.00383 -0.00210 -0.00147
O23 0.00124 -0.00148 0.00059
O24 0.00248 0.00319 0.00011
Ga1 -0.01445 0.00809 -0.01480
Ga2 -0.00076 -0.00245 -0.00011
Ga3 0.07321 0.02528 0.01598
Ga4 -0.00135 0.00006 -0.00228
Ga5 0.00151 0.00071 -0.00219
Y1 -0.00359 -0.00108 0.00164
Y2 -0.01996 -0.00085 0.01277
Y3 0.05306 -0.02291 -0.01067

B5 moved by -0.01500 0.00000 0.00000; energy -45457.567155
B1 -0.00964 -0.00285 0.00046
B2 -0.00011 0.00384 -0.00084
B3 -0.01033 -0.00067 -0.00373
B4 -0.00899 -0.00135 0.00174
B5 0.76078 0.02135 -0.01795
B6 0.00392 -0.00010 -0.00026
B7 0.00323 -0.00517 0.00435
B8 -0.00056 0.00099 -0.00288
O1 0.00646 0.01375 -0.00042
O2 -0.00004 -0.00113 0.00043
O3 0.00488 0.00406 0.00049
O4 -0.00058 0.00004 0.00054
O5 -0.00452 -0.00009 0.00121
O6 -0.00182 0.00065 0.00081
O7 -0.00298 -0.00583 0.00218
O8 -0.00053 0.00431 -0.00633
O9 0.00288 0.00255 -0.00459
O10 -0.00107 -0.00344 0.00358
O11 0.01222 0.00034 0.00136
O12 0.00282 0.00036 0.00252
O13 -0.12136 -0.10434 -0.00491
O14 -0.00141 -0.00038 -0.00100
O15 -0.38408 -0.04096 0.01756
O16 -0.00090 0.00007 0.00000
O17 -0.15842 0.12218 0.00534
O18 0.00135 -0.00193 -0.00018
O19 0.00006 -0.00168 -0.00505
O20 0.00314 -0.00407 -0.00198
O21 -0.00831 0.00801 0.00657
O22 0.00518 0.00042 0.00213
O23 -0.00008 0.00252 -0.00106
O24 -0.00314 -0.00427 0.00044
Ga1 0.01400 -0.00947 0.01585
Ga2 0.00060 -0.00096 -0.00153
Ga3 -0.07355 -0.02281 -0.01504
Ga4 0.00199 0.00125 0.00128
Ga5 -0.00152 -0.00071 0.00220
Y1 0.00358 0.00107 -0.00160
Y2 0.02011 0.00097 -0.01287
Y3 -0.05326 0.02347 0.01119

B5 moved by 0.00007 0.01500 0.00000; energy -45457.567208
B1 0.00402 0.02872 0.00089
B2 0.00012 0.00050 0.00094
B3 -0.00712 -0.01475 -0.00740
B4 0.00038 -0.00220 -0.00559
B5 -0.03680 -0.74997 0.00359
B6 0.00444 0.00233 -0.00246
B7 -0.00092 0.01487 0.00581
B8 -0.00204 0.01031 0.00403
O1 -0.00027 -0.02346 0.00173
O2 -0.00015 0.00042 -0.00103
O3 -0.00235 -0.02213 -0.00543
O4 -0.00139 0.00150 -0.00099
O5 0.00726 -0.02227 0.00025
O6 -0.00155 0.00045 0.00138
O7 0.01289 0.00602 0.01294
O8 -0.00174 0.00341 0.00682
O9 -0.00396 -0.00396 0.01074
O10 -0.00072 -0.00942 0.00397
O11 0.00250 0.02395 -0.00508
O12 0.00281 -0.00286 0.00644
O13 0.11178 0.34206 -0.00388
O14 -0.00071 -0.00259 0.00122
O15 0.04565 0.10144 0.00991
O16 -0.00218 -0.00139 0.00320
O17 -0.12102 0.25313 -0.00658
O18 0.00082 -0.00051 -0.00192
O19 0.00181 -0.00981 -0.00963
O20 -0.00154 -0.00492 -0.00430
O21 -0.00103 -0.00353 -0.01100
O22 0.00049 0.00958 0.00279
O23 -0.00126 -0.00989 0.00180
O24 -0.00364 -0.00144 -0.01447
Ga1 -0.01007 0.05686 -0.03226
Ga2 0.00066 0.00433 -0.00190
Ga3 -0.02372 0.00381 0.03309
Ga4 0.00075 -0.00762 0.00051
Ga5 -0.00095 0.01007 -0.00064
Y1 0.00080 -0.01277 0.00123
Y2 0.00896 0.04912 -0.03301
Y3 0.01899 -0.01741 0.03426

B5 moved by -0.00007 -0.01500 0.00000; energy -45457.567228
B1 -0.00061 -0.03136 0.00107
B2 -0.00059 0.00679 -0.00290
B3 0.00754 0.00734 0.00941
B4 -0.00377 0.00499 0.00358
B5 -0.00346 0.73997 -0.00393
B6 0.00289 -0.00267 0.00162
B7 -0.00639 -0.01456 -0.00504
B8 0.00309 -0.01343 -0.00547
O1 -0.00013 0.02383 -0.00196
O2 -0.00033 -0.00161 0.00157
O3 0.00126 0.02231 0.00439
O4 0.00108 -0.00192 0.00223
O5 -0.00844 0.02385 -0.00091
O6 -0.00173 0.00204 -0.00024
O7 -0.01245 -0.00550 -0.01409
O8 0.00285 -0.00353 -0.00572
O9 0.00250 0.00820 -0.01105
O10 -0.00025 0.01169 -0.00368
O11 -0.00207 -0.02270 0.00447
O12 -0.00225 0.00228 -0.00618
O13 -0.09379 -0.30707 0.00421
O14 -0.00046 0.00155 -0.00073
O15 -0.04284 -0.10117 -0.01055
O16 -0.00085 0.00145 -0.00272
O17 0.14049 -0.27738 0.00727
O18 0.00063 -0.00370 0.00225
O19 0.00121 0.00972 0.00916
O20 0.00133 0.00582 0.00496
O21 0.00440 0.00098 0.00991
O22 0.00084 -0.01129 -0.00209
O23 0.00244 0.01091 -0.00224
O24 0.00302 0.00041 0.01491
Ga1 0.00948 -0.05739 0.03273
Ga2 -0.00083 -0.00773 0.00028
Ga3 0.02408 -0.00020 -0.03163
Ga4 -0.00010 0.00887 -0.00155
Ga5 0.00095 -0.01007 0.00059
Y1 -0.00078 0.01278 -0.00113
Y2 -0.00894 -0.04943 0.03341
Y3 -0.01897 0.01693 -0.03421

B5 moved by 0.00005 0.00399 0.01446; energy -45457.570667
B1 0.00240 0.00579 0.00012
B2 -0.00002 0.00449 0.00132
B3 0.00501 -0.01329 -0.00046
B4 -0.00285 -0.00430 -0.00162
B5 0.00800 -0.19385 -0.24322
B6 0.00369 -0.00118 0.00070
B7 -0.00839 0.01059 0.00247
B8 0.00192 0.00624 0.00126
O1 -0.00117 -0.00385 0.00050
O2 -0.00127 -0.00108 -0.00331
O3 -0.00157 -0.00608 -0.00150
O4 -0.00035 -0.00187 -0.00306
O5 0.00063 -0.00551 0.00227
O6 -0.00093 0.00265 -0.00176
O7 0.00157 0.00777 0.00294
O8 0.00163 0.00289 -0.00034
O9 -0.00532 0.00388 0.00477
O10 -0.00018 -0.00325 0.00093
O11 0.00489 0.00544 0.00075
O12 0.00191 0.00209 0.00126
O13 0.03862 0.08391 0.07863
O14 -0.00085 0.00009 -0.00162
O15 -0.00447 0.03406 0.08389
O16 -0.00179 0.00032 -0.00136
O17 -0.03915 0.06018 0.07794
O18 0.00112 -0.00236 -0.00317
O19 0.00350 -0.00280 -0.00104
O20 -0.00190 -0.00212 -0.00139
O21 0.00074 -0.00792 -0.00328
O22 -0.00116 0.00355 -0.00211
O23 0.00025 -0.00380 0.00048
O24 -0.00143 -0.00498 -0.00629
Ga1 -0.00905 0.00613 -0.01788
Ga2 0.00001 -0.00097 0.00332
Ga3 -0.00184 0.01012 -0.00494
Ga4 0.00046 -0.00075 0.00964
Ga5 0.00052 0.00192 0.00344
Y1 -0.00084 -0.00208 0.02074
Y2 0.00344 -0.00111 -0.00941
Y3 0.00421 0.01103 0.01042

B5 moved by -0.00005 -0.00399 -0.01446; energy -45457.570635
B1 0.00099 -0.00848 0.00189
B2 -0.00045 0.00279 -0.00331
B3 -0.00472 0.00623 0.00257
B4 -0.00058 0.00691 -0.00042
B5 -0.01198 0.19512 0.24498
B6 0.00363 0.00085 -0.00155
B7 0.00131 -0.01058 -0.00160
B8 -0.00082 -0.00920 -0.00275
O1 0.00069 0.00420 -0.00083
O2 0.00081 -0.00013 0.00394
O3 0.00049 0.00625 0.00042
O4 0.00004 0.00147 0.00434
O5 -0.00195 0.00725 -0.00297
O6 -0.00237 -0.00020 0.00297
O7 -0.00118 -0.00759 -0.00424
O8 -0.00052 -0.00286 0.00152
O9 0.00400 0.00025 -0.00520
O10 -0.00083 0.00539 -0.00048
O11 -0.00459 -0.00431 -0.00137
O12 -0.00126 -0.00258 -0.00089
O13 -0.03771 -0.08238 -0.08076
O14 -0.00031 -0.00113 0.00211
O15 0.00779 -0.03443 -0.08474
O16 -0.00123 -0.00026 0.00187
O17 0.03948 -0.06164 -0.07696
O18 0.00032 -0.00182 0.00352
O19 -0.00055 0.00279 0.00052
O20 0.00165 0.00300 0.00213
O21 0.00257 0.00577 0.00218
O22 0.00241 -0.00519 0.00284
O23 0.00090 0.00498 -0.00103
O24 0.00084 0.00377 0.00684
Ga1 0.00856 -0.00749 0.01944
Ga2 -0.00017 -0.00241 -0.00509
Ga3 0.00182 -0.00678 0.00748
Ga4 0.00018 0.00198 -0.01063
Ga5 -0.00054 -0.00196 -0.00345
Y1 0.00088 0.00216 -0.02120
Y2 -0.00337 0.00133 0.00893
Y3 -0.00421 -0.01103 -0.01101

B6 moved by 0.01500 0.00000 0.00000; energy -45457.567777
B1 0.00157 -0.00189 0.00084
B2 0.01348 0.00379 -0.00080
B3 0.00950 -0.00003 -0.00329
B4 0.01056 -0.00330 0.00433
B5 -0.00077 0.00234 0.00054
B6 -0.66786 -0.00494 0.02306
B7 -0.00868 -0.00659 0.00456
B8 -0.00632 0.00120 -0.00647
O1 -0.00062 0.00111 -0.00049
O2 -0.00441 -0.01034 0.00052
O3 0.00029 0.00022 0.00010
O4 -0.00612 -0.00600 -0.00026
O5 -0.00146 0.00060 0.00054
O6 0.14260 -0.12251 -0.02290
O7 0.00084 -0.00508 0.00642
O8 0.00303 0.00572 -0.00444
O9 -0.01128 0.00126 0.00093
O10 0.00711 -0.00575 -0.00387
O11 -0.00263 -0.00080 -0.00251
O12 -0.01043 0.00033 -0.00170
O13 0.00095 -0.00024 0.00114
O14 0.14252 0.12417 0.01529
O15 -0.00044 -0.00053 -0.00024
O16 0.28885 0.00677 -0.01478
O17 0.00093 -0.00113 -0.00076
O18 0.00216 0.00643 -0.00274
O19 0.00193 -0.00122 -0.00504
O20 0.00052 0.00250 0.00614
O21 0.00287 0.00441 -0.00381
O22 -0.00429 -0.00130 0.00676
O23 0.00946 0.00911 0.00580
O24 0.00096 -0.00171 0.00127
Ga1 -0.00271 -0.00038 -0.00273
Ga2 0.06322 0.02006 0.01453
Ga3 0.00069 0.00185 0.00255
Ga4 -0.01989 0.00972 -0.01603
Ga5 0.06361 -0.02624 -0.01405
Y1 -0.01848 -0.00179 0.01332
Y2 -0.00264 -0.00039 0.00089
Y3 0.00139 0.00056 -0.00265

B6 moved by -0.01500 0.00000 0.00000; energy -45457.567480
B1 0.00184 -0.00084 0.00111
B2 -0.01412 0.00353 -0.00117
B3 -0.00905 -0.00734 0.00528
B4 -0.01400 0.00617 -0.00636
B5 -0.00026 0.00078 0.00091
B6 0.71264 0.00730 -0.02617
B7 0.00141 0.00697 -0.00379
B8 0.00743 -0.00434 0.00507
O1 0.00003 -0.00058 0.00026
O2 0.00408 0.00920 0.00006
O3 -0.00138 -0.00016 -0.00116
O4 0.00589 0.00562 0.00149
O5 0.00012 0.00110 -0.00120
O6 -0.14290 0.11555 0.02303
O7 -0.00060 0.00556 -0.00772
O8 -0.00201 -0.00585 0.00559
O9 0.00984 0.00294 -0.00121
O10 -0.00818 0.00806 0.00425
O11 0.00313 0.00201 0.00197
O12 0.01108 -0.00086 0.00198
O13 -0.00032 0.00132 -0.00165
O14 -0.14123 -0.11658 -0.01440
O15 0.00062 -0.00035 -0.00040
O16 -0.33411 -0.00863 0.01815
O17 0.00005 -0.00112 0.00044
O18 -0.00057 -0.01079 0.00303
O19 0.00111 0.00119 0.00466
O20 -0.00070 -0.00168 -0.00561
O21 0.00041 -0.00692 0.00269
O22 0.00567 -0.00041 -0.00617
O23 -0.00839 -0.00814 -0.00635
O24 -0.00161 0.00063 -0.00077
Ga1 0.00207 -0.00091 0.00368
Ga2 -0.06392 -0.02432 -0.01679
Ga3 -0.00054 0.00155 -0.00096
Ga4 0.02068 -0.00854 0.01507
Ga5 -0.06414 0.02704 0.01483
Y1 0.01864 0.00202 -0.01349
Y2 0.00264 0.00039 -0.00087
Y3 -0.00141 -0.00055 0.00266

B6 moved by 0.00007 0.01500 0.00000; energy -45457.567176
B1 0.00180 -0.00400 0.00316
B2 0.00138 0.03347 -0.00309
B3 0.00463 -0.00885 -0.00421
B4 -0.00654 -0.01121 -0.00985
B5 -0.00059 0.00407 -0.00102
B6 -0.02609 -0.75051 -0.03101
B7 -0.01047 0.01166 0.00890
B8 0.00580 0.01313 0.00612
O1 -0.00071 0.00109 -0.00211
O2 -0.00062 -0.02439 0.00234
O3 -0.00125 0.00162 -0.00241
O4 -0.00168 -0.02141 -0.00366
O5 -0.00104 0.00230 -0.00156
O6 -0.11712 0.27873 0.02444
O7 -0.00404 0.00449 0.00570
O8 0.00992 0.00522 0.01137
O9 -0.00267 0.01683 -0.00057
O10 -0.00435 0.00021 -0.00907
O11 0.00268 -0.00215 0.00610
O12 0.00414 0.02061 -0.00514
O13 0.00034 -0.00050 0.00072
O14 0.12364 0.30825 0.00449
O15 0.00057 -0.00223 0.00130
O16 0.01331 0.10404 0.01920
O17 0.00119 -0.00243 0.00009
O18 0.00339 -0.02289 0.00220
O19 0.00216 -0.00996 -0.01236
O20 -0.00117 -0.01008 -0.01200
O21 0.00220 -0.01371 0.00365
O22 -0.00354 -0.00525 0.01253
O23 0.00483 0.00209 -0.00897
O24 -0.00218 -0.01133 0.00220
Ga1 -0.00053 -0.00958 0.00175
Ga2 -0.03085 -0.00524 0.02689
Ga3 0.00219 0.00958 0.00185
Ga4 -0.00960 0.05822 -0.03532
Ga5 0.03093 -0.01287 0.02983
Y1 0.00946 0.05407 -0.03484
Y2 0.00075 -0.01058 0.00248
Y3 -0.00028 0.00949 -0.00013

B6 moved by -0.00007 -0.01500 0.00000; energy -45457.567186
B1 0.00159 0.00126 -0.00121
B2 -0.00178 -0.02614 0.00112
B3 -0.00417 0.00168 0.00611
B4 0.00311 0.01380 0.00797
B5 -0.00043 -0.00094 0.00247
B6 -0.00740 0.74925 0.03218
B7 0.00314 -0.01133 -0.00802
B8 -0.00477 -0.01627 -0.00763
O1 0.00012 -0.00056 0.00184
O2 0.00028 0.02305 -0.00175
O3 0.00017 -0.00154 0.00137
O4 0.00134 0.02101 0.00490
O5 -0.00029 -0.00060 0.00093
O6 0.13262 -0.30274 -0.02665
O7 0.00439 -0.00415 -0.00692
O8 -0.00874 -0.00519 -0.01027
O9 0.00113 -0.01267 0.00035
O10 0.00343 0.00199 0.00944
O11 -0.00223 0.00328 -0.00666
O12 -0.00362 -0.02112 0.00533
O13 0.00030 0.00156 -0.00120
O14 -0.10631 -0.28238 -0.00237
O15 -0.00039 0.00136 -0.00195
O16 -0.01373 -0.10365 -0.01895
O17 -0.00020 0.00018 -0.00042
O18 -0.00175 0.01873 -0.00195
O19 0.00087 0.00992 0.01189
O20 0.00097 0.01092 0.01262
O21 0.00112 0.01127 -0.00484
O22 0.00484 0.00358 -0.01185
O23 -0.00359 -0.00096 0.00846
O24 0.00155 0.01023 -0.00167
Ga1 -0.00007 0.00827 -0.00087
Ga2 0.03094 0.00198 -0.02866
Ga3 -0.00204 -0.00616 -0.00021
Ga4 0.01019 -0.05614 0.03371
Ga5 -0.03067 0.01260 -0.02957
Y1 -0.00945 -0.05451 0.03525
Y2 -0.00074 0.01058 -0.00242
Y3 0.00027 -0.00948 0.00008

B6 moved by 0.00005 0.00399 0.01446; energy -45457.570548
B1 0.00175 0.00001 0.00366
B2 0.00055 0.01244 -0.00232
B3 -0.00184 -0.01262 0.00043
B4 0.00352 -0.00758 -0.00331
B5 -0.00068 0.00026 0.00193
B6 0.02137 -0.22936 -0.24820
B7 -0.00138 0.01151 0.00391
B8 -0.00181 0.00751 0.00173
O1 -0.00151 -0.00070 -0.00392
O2 0.00020 -0.00736 0.00208
O3 -0.00077 -0.00168 -0.00462
O4 -0.00122 -0.00721 0.00038
O5 0.00000 0.00080 -0.00437
O6 -0.05549 0.09480 0.08515
O7 0.00107 0.00519 -0.00085
O8 -0.00041 0.00622 0.00199
O9 -0.00520 0.00748 -0.00039
O10 -0.00175 -0.00352 -0.00317
O11 0.00298 0.00442 0.00156
O12 0.00439 0.00430 -0.00053
O13 -0.00023 0.00173 -0.00277
O14 0.05105 0.08319 0.07834
O15 0.00051 -0.00036 -0.00263
O16 -0.00887 0.04275 0.08629
O17 0.00120 0.00010 -0.00255
O18 0.00191 -0.00849 0.00274
O19 0.00021 -0.00343 -0.00184
O20 0.00107 -0.00292 -0.00145
O21 0.00191 -0.00855 0.00125
O22 -0.00418 0.00174 0.00637
O23 0.00156 -0.00489 -0.00500
O24 -0.00084 -0.00431 0.00075
Ga1 0.00008 -0.00283 0.01556
Ga2 -0.00960 0.00426 -0.00134
Ga3 0.00033 0.00318 0.00508
Ga4 -0.00801 0.00395 -0.01867
Ga5 0.00342 0.00773 0.00164
Y1 0.00469 0.00190 -0.01694
Y2 -0.00060 -0.00102 0.01831
Y3 0.00061 0.00138 0.00573

B6 moved by -0.00005 -0.00399 -0.01446; energy -45457.570557
B1 0.00165 -0.00274 -0.00168
B2 -0.00100 -0.00513 0.00038
B3 0.00227 0.00510 0.00141
B4 -0.00710 0.01045 0.00152
B5 -0.00034 0.00286 -0.00048
B6 -0.01847 0.23032 0.24782
B7 -0.00579 -0.01086 -0.00312
B8 0.00296 -0.01082 -0.00311
O1 0.00093 0.00120 0.00368
O2 -0.00057 0.00601 -0.00156
O3 -0.00033 0.00175 0.00355
O4 0.00091 0.00690 0.00086
O5 -0.00133 0.00092 0.00369
O6 0.05345 -0.09428 -0.08226
O7 -0.00074 -0.00462 -0.00027
O8 0.00162 -0.00648 -0.00099
O9 0.00356 -0.00318 0.00015
O10 0.00078 0.00595 0.00343
O11 -0.00242 -0.00315 -0.00201
O12 -0.00393 -0.00483 0.00065
O13 0.00085 -0.00063 0.00225
O14 -0.05182 -0.08358 -0.07966
O15 -0.00032 -0.00051 0.00200
O16 0.00841 -0.04267 -0.08613
O17 -0.00022 -0.00236 0.00224
O18 -0.00041 0.00440 -0.00244
O19 0.00276 0.00331 0.00145
O20 -0.00131 0.00382 0.00201
O21 0.00136 0.00588 -0.00227
O22 0.00565 -0.00350 -0.00589
O23 -0.00035 0.00568 0.00450
O24 0.00018 0.00330 -0.00034
Ga1 -0.00071 0.00146 -0.01436
Ga2 0.00936 -0.00772 0.00051
Ga3 -0.00018 0.00028 -0.00353
Ga4 0.00880 -0.00282 0.01827
Ga5 -0.00354 -0.00769 -0.00245
Y1 -0.00463 -0.00166 0.01638
Y2 0.00063 0.00105 -0.01854
Y3 -0.00063 -0.00141 -0.00565

O1 moved by 0.01500 0.00000 0.00000; energy -45457.570748
B1 0.12977 0.10921 0.01861
B2 0.00023 0.00389 -0.00147
B3 0.00123 -0.00585 0.00121
B4 0.00107 -0.00240 -0.00152
B5 -0.00710 0.00149 -0.00020
B6 0.00333 -0.00059 -0.00158
B7 -0.01441 0.00409 0.00371
B8 -0.00202 0.00102 0.00022
O1 -0.27399 -0.14720 -0.06952
O2 -0.00035 -0.00103 0.00099
O3 0.08668 0.05982 0.00708
O4 -0.00025 -0.00020 0.00167
O5 -0.01452 -0.01213 -0.00466
O6 -0.00174 0.00127 0.00161
O7 -0.00021 0.00146 0.00017
O8 0.00026 0.00365 0.00380
O9 -0.00262 0.00396 0.00268
O10 -0.00044 -0.00373 0.00259
O11 0.00038 0.00143 0.00007
O12 0.00952 0.00002 0.00418
O13 0.00162 0.00573 -0.00174
O14 0.00042 -0.00002 0.00213
O15 0.00426 0.01045 -0.00068
O16 -0.00147 0.00036 0.00201
O17 0.02551 -0.01740 -0.00386
O18 0.00000 -0.00228 0.00149
O19 0.00985 -0.00004 0.01023
O20 0.00049 -0.00037 -0.00157
O21 0.00649 0.00102 -0.01118
O22 -0.00022 0.00139 -0.00005
O23 0.00414 -0.00250 -0.00271
O24 -0.00035 -0.00088 -0.00032
Ga1 -0.00798 -0.00696 -0.00906
Ga2 0.00082 0.00065 -0.00386
Ga3 0.02119 -0.00889 0.01730
Ga4 -0.00051 -0.00128 -0.00340
Ga5 0.00205 -0.00124 -0.00505
Y1 -0.00087 -0.00076 -0.00173
Y2 0.01757 0.00859 0.03829
Y3 0.00216 -0.00378 0.00412

O1 moved by -0.01500 0.00000 0.00000; energy -45457.570764
B1 -0.12653 -0.11866 -0.01699
B2 -0.00069 0.00340 -0.00051
B3 -0.00078 -0.00143 0.00072
B4 -0.00441 0.00505 -0.00043
B5 0.00618 0.00157 0.00166
B6 0.00398 0.00024 0.00072
B7 0.00710 -0.00378 -0.00282
B8 0.00302 -0.00406 -0.00168
O1 0.27208 0.15437 0.06796
O2 -0.00013 -0.00018 -0.00040
O3 -0.08906 -0.06187 -0.00838
O4 -0.00006 -0.00022 -0.00040
O5 0.01307 0.01470 0.00383
O6 -0.00156 0.00120 -0.00043
O7 0.00051 -0.00102 -0.00137
O8 0.00078 -0.00361 -0.00265
O9 0.00120 0.00024 -0.00300
O10 -0.00059 0.00585 -0.00219
O11 0.00012 -0.00025 -0.00062
O12 -0.00865 -0.00054 -0.00377
O13 -0.00102 -0.00466 0.00123
O14 -0.00157 -0.00101 -0.00161
O15 -0.00422 -0.01125 -0.00004
O16 -0.00156 -0.00028 -0.00149
O17 -0.02460 0.01573 0.00338
O18 0.00144 -0.00192 -0.00114
O19 -0.00679 0.00000 -0.01074
O20 -0.00064 0.00120 0.00221
O21 -0.00333 -0.00349 0.01003
O22 0.00154 -0.00301 0.00068
O23 -0.00305 0.00356 0.00224
O24 -0.00030 -0.00022 0.00081
Ga1 0.00753 0.00569 0.01007
Ga2 -0.00096 -0.00401 0.00215
Ga3 -0.02056 0.01283 -0.01596
Ga4 0.00112 0.00251 0.00233
Ga5 -0.00206 0.00119 0.00493
Y1 0.00088 0.00080 0.00163
Y2 -0.01520 -0.00836 -0.03605
Y3 -0.00223 0.00370 -0.00394

O1 moved by 0.00007 0.01500 0.00000; energy -45457.568549
B1 0.11329 0.31672 0.01063
B2 -0.00048 0.00251 0.00029
B3 -0.00263 -0.01485 -0.00157
B4 0.00108 -0.00023 -0.00509
B5 -0.01406 -0.02197 0.00312
B6 0.00451 0.00064 -0.00162
B7 -0.00314 0.02107 -0.00063
B8 -0.00011 -0.00416 0.00239
O1 -0.14185 -0.56192 0.03038
O2 -0.00052 0.00064 -0.00165
O3 0.05745 0.01823 0.00429
O4 -0.00004 0.00024 -0.00066
O5 -0.00718 0.12188 -0.00130
O6 -0.00159 0.00168 -0.00005
O7 0.00013 0.00787 0.00465
O8 0.00131 0.00039 0.00348
O9 -0.00172 0.00556 0.00536
O10 -0.00134 -0.00101 -0.00342
O11 0.00103 0.00812 -0.00351
O12 0.00055 -0.00216 0.00524
O13 0.00611 0.02236 -0.00194
O14 -0.00103 -0.00172 0.00118
O15 0.00813 0.04521 0.00541
O16 -0.00182 -0.00031 0.00154
O17 -0.01913 0.02245 0.00317
O18 0.00075 -0.00248 -0.00039
O19 -0.00144 -0.00959 -0.00567
O20 0.00013 0.00111 -0.00291
O21 0.01594 -0.00101 -0.02327
O22 0.00105 0.00329 -0.00018
O23 -0.00221 -0.00904 0.01134
O24 -0.00049 0.00298 -0.00175
Ga1 0.00983 -0.01800 -0.02339
Ga2 -0.00133 0.00134 0.00178
Ga3 -0.01248 0.05108 -0.02630
Ga4 0.00008 -0.00178 -0.00070
Ga5 -0.00291 0.00522 -0.00326
Y1 -0.00053 -0.00737 0.00496
Y2 -0.00038 0.02629 0.00148
Y3 -0.00292 -0.02928 0.00860

O1 moved by -0.00007 -0.01500 0.00000; energy -45457.568386
B1 -0.12833 -0.35249 -0.01137
B2 0.00001 0.00479 -0.00226
B3 0.00316 0.00760 0.00364
B4 -0.00444 0.00323 0.00309
B5 0.01285 0.02519 -0.00163
B6 0.00282 -0.00100 0.00082
B7 -0.00421 -0.02069 0.00140
B8 0.00117 0.00095 -0.00389
O1 0.16276 0.59332 -0.02288
O2 0.00003 -0.00183 0.00220
O3 -0.05921 -0.01773 -0.00530
O4 -0.00026 -0.00067 0.00191
O5 0.00608 -0.12408 0.00063
O6 -0.00169 0.00083 0.00116
O7 0.00019 -0.00750 -0.00602
O8 -0.00023 -0.00053 -0.00240
O9 0.00025 -0.00130 -0.00573
O10 0.00033 0.00338 0.00373
O11 -0.00055 -0.00702 0.00295
O12 -0.00010 0.00151 -0.00533
O13 -0.00540 -0.02127 0.00142
O14 -0.00014 0.00068 -0.00072
O15 -0.00767 -0.04506 -0.00595
O16 -0.00122 0.00039 -0.00110
O17 0.01974 -0.02462 -0.00338
O18 0.00069 -0.00175 0.00071
O19 0.00461 0.00949 0.00530
O20 -0.00034 -0.00015 0.00362
O21 -0.01250 -0.00162 0.02196
O22 0.00029 -0.00515 0.00092
O23 0.00337 0.01021 -0.01176
O24 -0.00011 -0.00405 0.00233
Ga1 -0.01065 0.01656 0.02454
Ga2 0.00117 -0.00488 -0.00333
Ga3 0.01062 -0.04302 0.02342
Ga4 0.00056 0.00313 -0.00031
Ga5 0.00290 -0.00528 0.00326
Y1 0.00052 0.00742 -0.00491
Y2 -0.00013 -0.02637 -0.00182
Y3 0.00305 0.02940 -0.00893

O1 moved by 0.00005 0.00399 0.01446; energy -45457.571544
B1 0.04562 0.09560 0.08469
B2 0.00010 0.00513 -0.00334
B3 0.00083 -0.00513 0.00090
B4 -0.00224 -0.01398 -0.00470
B5 -0.00379 -0.00293 0.00151
B6 0.00352 -0.00185 -0.00402
B7 -0.00528 0.00069 0.00089
B8 -0.00198 0.00390 -0.00048
O1 -0.10822 -0.12820 -0.13902
O2 0.00023 -0.00256 0.00332
O3 0.02112 0.00383 -0.02896
O4 -0.00067 0.00023 0.00459
O5 -0.00154 0.02791 -0.02682
O6 -0.00343 -0.00039 0.00553
O7 -0.00010 0.00192 -0.00045
O8 0.00244 0.00636 0.00640
O9 -0.00095 0.00461 0.00047
O10 0.00082 -0.00692 0.00456
O11 0.00076 0.00000 -0.00122
O12 0.00419 0.00435 0.02507
O13 0.00095 0.00561 -0.00200
O14 0.00044 0.00117 0.00653
O15 0.00223 0.01067 -0.00656
O16 -0.00046 0.00188 0.00564
O17 0.00082 0.00501 -0.01277
O18 -0.00017 -0.00246 0.00546
O19 0.01235 0.00079 0.01247
O20 0.00087 -0.00249 -0.00086
O21 -0.00658 -0.01321 0.01255
O22 -0.00084 0.00656 0.00004
O23 -0.00374 0.00832 0.01227
O24 -0.00099 -0.00181 0.00036
Ga1 0.00383 -0.01043 0.00264
Ga2 -0.00054 0.00610 -0.01262
Ga3 0.00902 -0.00613 0.03946
Ga4 -0.00020 -0.00375 -0.01011
Ga5 -0.00120 -0.00594 -0.01424
Y1 0.00102 0.00575 -0.00858
Y2 0.03212 0.00826 0.03350
Y3 -0.00035 -0.00646 0.00787

O1 moved by -0.00005 -0.00399 -0.01446; energy -45457.571562
B1 -0.04291 -0.09886 -0.08052
B2 -0.00056 0.00214 0.00139
B3 -0.00038 -0.00216 0.00102
B4 -0.00115 0.01654 0.00275
B5 0.00279 0.00606 -0.00009
B6 0.00380 0.00152 0.00318
B7 -0.00198 -0.00037 -0.00019
B8 0.00296 -0.00694 -0.00095
O1 0.10617 0.12745 0.13571
O2 -0.00070 0.00136 -0.00275
O3 -0.02184 -0.00336 0.02826
O4 0.00036 -0.00064 -0.00335
O5 0.00033 -0.02577 0.02639
O6 0.00014 0.00285 -0.00435
O7 0.00040 -0.00149 -0.00073
O8 -0.00134 -0.00634 -0.00529
O9 -0.00051 -0.00042 -0.00070
O10 -0.00177 0.00905 -0.00418
O11 -0.00025 0.00119 0.00071
O12 -0.00367 -0.00482 -0.02435
O13 -0.00034 -0.00449 0.00148
O14 -0.00160 -0.00221 -0.00604
O15 -0.00205 -0.01155 0.00582
O16 -0.00257 -0.00181 -0.00513
O17 0.00031 -0.00737 0.01233
O18 0.00161 -0.00173 -0.00513
O19 -0.00960 -0.00083 -0.01321
O20 -0.00103 0.00330 0.00146
O21 0.00999 0.01092 -0.01383
O22 0.00218 -0.00816 0.00055
O23 0.00512 -0.00748 -0.01301
O24 0.00033 0.00071 0.00010
Ga1 -0.00447 0.00908 -0.00195
Ga2 0.00038 -0.00941 0.01092
Ga3 -0.00920 0.01071 -0.03815
Ga4 0.00082 0.00497 0.00912
Ga5 0.00121 0.00597 0.01419
Y1 -0.00102 -0.00577 0.00850
Y2 -0.03030 -0.00826 -0.03237
Y3 0.00033 0.00640 -0.00761

O2 moved by 0.01500 0.00000 0.00000; energy -45457.570667
B1 0.00229 -0.00140 0.00071
B2 0.12123 0.09941 0.00702
B3 0.00373 -0.00707 0.00070
B4 -0.00070 -0.00102 -0.00094
B5 -0.00071 0.00165 -0.00039
B6 -0.00053 -0.00065 0.00012
B7 -0.00656 0.00269 0.00254
B8 -0.01143 0.00077 0.00364
O1 -0.00040 -0.00002 0.00045
O2 -0.28494 -0.14534 -0.06259
O3 -0.00068 0.00015 0.00040
O4 0.09507 0.06252 0.00594
O5 -0.00134 0.00088 0.00075
O6 0.01900 -0.00915 -0.00327
O7 -0.00033 0.00428 0.00264
O8 0.00004 0.00111 0.00142
O9 -0.00168 0.00435 -0.00078
O10 0.00434 0.00298 -0.01015
O11 0.01098 0.00030 0.00209
O12 0.00043 0.00052 0.00043
O13 0.00116 0.00069 0.00113
O14 -0.00043 0.00507 -0.00201
O15 0.00005 -0.00001 0.00150
O16 0.00172 0.00616 -0.00006
O17 0.00053 -0.00134 0.00079
O18 -0.01166 -0.01034 -0.00160
O19 0.00221 -0.00046 -0.00272
O20 0.00986 0.00041 0.01293
O21 0.00188 -0.00661 0.00168
O22 -0.00116 0.00090 0.00345
O23 0.00064 0.00072 -0.00102
O24 0.00500 -0.00559 -0.00511
Ga1 -0.00124 -0.00305 -0.00186
Ga2 0.02076 -0.00911 0.01196
Ga3 0.00111 0.00420 -0.00152
Ga4 -0.00718 -0.00617 -0.01038
Ga5 0.00181 -0.00372 0.00295
Y1 0.02602 0.01281 0.04628
Y2 -0.00099 -0.00053 -0.00182
Y3 0.00210 -0.00100 -0.00533

O2 moved by -0.01500 0.00000 0.00000; energy -45457.570683
B1 0.00112 -0.00133 0.00123
B2 -0.12188 -0.09851 -0.00883
B3 -0.00320 -0.00028 0.00127
B4 -0.00272 0.00376 -0.00104
B5 -0.00032 0.00147 0.00181
B6 0.00796 0.00022 -0.00095
B7 -0.00079 -0.00225 -0.00172
B8 0.01246 -0.00392 -0.00498
O1 -0.00018 0.00053 -0.00067
O2 0.28266 0.15060 0.06098
O3 -0.00041 -0.00008 -0.00144
O4 -0.09683 -0.06515 -0.00490
O5 -0.00001 0.00082 -0.00136
O6 -0.02223 0.01210 0.00424
O7 0.00058 -0.00373 -0.00378
O8 0.00104 -0.00115 -0.00033
O9 0.00021 -0.00008 0.00046
O10 -0.00543 -0.00073 0.01045
O11 -0.01016 0.00090 -0.00249
O12 0.00017 -0.00106 -0.00018
O13 -0.00051 0.00039 -0.00159
O14 -0.00074 -0.00611 0.00248
O15 0.00014 -0.00085 -0.00210
O16 -0.00486 -0.00601 0.00050
O17 0.00045 -0.00093 -0.00108
O18 0.01304 0.00686 0.00172
O19 0.00087 0.00036 0.00223
O20 -0.01002 0.00049 -0.01236
O21 0.00137 0.00398 -0.00274
O22 0.00253 -0.00260 -0.00281
O23 0.00050 0.00032 0.00051
O24 -0.00573 0.00450 0.00556
Ga1 0.00059 0.00170 0.00276
Ga2 -0.02054 0.00634 -0.01388
Ga3 -0.00093 -0.00074 0.00306
Ga4 0.00798 0.00746 0.00945
Ga5 -0.00191 0.00360 -0.00278
Y1 -0.02315 -0.01241 -0.04364
Y2 0.00100 0.00057 0.00174
Y3 -0.00210 0.00095 0.00519

O2 moved by 0.00007 0.01500 0.00000; energy -45457.569060
B1 0.00163 -0.00286 0.00235
B2 0.09705 0.29059 -0.01116
B3 0.00295 -0.00533 -0.00409
B4 -0.00373 -0.00970 -0.00311
B5 0.00003 0.00256 -0.00004
B6 -0.00621 -0.02381 -0.00077
B7 -0.00507 -0.00259 0.00507
B8 0.00068 0.02182 -0.00213
O1 -0.00072 0.00150 -0.00250
O2 -0.13967 -0.49312 0.04428
O3 -0.00061 0.00071 -0.00226
O4 0.06547 0.01889 0.00305
O5 -0.00093 0.00102 -0.00114
O6 -0.01729 0.02360 0.00432
O7 0.00147 0.00107 0.00249
O8 0.00088 0.00702 0.00548
O9 -0.00181 0.00483 0.00160
O10 0.01327 0.00200 -0.02376
O11 -0.00009 -0.00231 0.00629
O12 0.00113 0.00726 -0.00258
O13 0.00040 -0.00028 0.00160
O14 0.00543 0.01916 -0.00085
O15 0.00027 -0.00133 0.00002
O16 0.00124 0.03582 0.00824
O17 0.00073 -0.00101 -0.00093
O18 -0.00348 0.10788 -0.01157
O19 0.00373 0.00037 -0.00576
O20 -0.00645 -0.00999 -0.00732
O21 0.00146 -0.00441 -0.00428
O22 -0.00088 0.00347 0.00607
O23 -0.00017 0.00655 -0.00385
O24 -0.00472 -0.01248 0.01484
Ga1 -0.00004 -0.00467 0.00043
Ga2 -0.00785 0.03248 -0.01330
Ga3 -0.00115 0.00619 0.00486
Ga4 0.00816 -0.01694 -0.02357
Ga5 -0.00406 -0.03008 0.00973
Y1 0.00118 0.02754 0.00275
Y2 -0.00081 -0.00761 0.00513
Y3 -0.00144 0.00620 -0.00364

O2 moved by -0.00007 -0.01500 0.00000; energy -45457.568930
B1 0.00177 0.00014 -0.00041
B2 -0.11478 -0.31497 0.00957
B3 -0.00241 -0.00165 0.00595
B4 0.00038 0.01244 0.00123
B5 -0.00105 0.00054 0.00152
B6 0.01336 0.02353 -0.00003
B7 -0.00224 0.00281 -0.00431
B8 0.00032 -0.02485 0.00058
O1 0.00013 -0.00096 0.00224
O2 0.15940 0.52150 -0.04013
O3 -0.00046 -0.00065 0.00122
O4 -0.06642 -0.01882 -0.00173
O5 -0.00041 0.00066 0.00050
O6 0.01374 -0.02108 -0.00309
O7 -0.00117 -0.00073 -0.00368
O8 0.00021 -0.00711 -0.00454
O9 0.00037 -0.00074 -0.00184
O10 -0.01406 0.00010 0.02382
O11 0.00041 0.00334 -0.00723
O12 -0.00055 -0.00787 0.00284
O13 0.00024 0.00135 -0.00210
O14 -0.00661 -0.02020 0.00130
O15 -0.00011 0.00048 -0.00069
O16 -0.00411 -0.03522 -0.00767
O17 0.00026 -0.00120 0.00058
O18 0.00508 -0.11534 0.01220
O19 -0.00073 -0.00036 0.00537
O20 0.00641 0.01079 0.00807
O21 0.00178 0.00208 0.00313
O22 0.00219 -0.00511 -0.00547
O23 0.00142 -0.00551 0.00351
O24 0.00404 0.01156 -0.01423
Ga1 -0.00060 0.00347 0.00050
Ga2 0.00591 -0.03145 0.00807
Ga3 0.00132 -0.00293 -0.00319
Ga4 -0.00769 0.01804 0.02276
Ga5 0.00423 0.03021 -0.01002
Y1 -0.00181 -0.02765 -0.00317
Y2 0.00080 0.00764 -0.00508
Y3 0.00143 -0.00624 0.00363

O2 moved by 0.00005 0.00399 0.01446; energy -45457.571590
B1 0.00224 -0.00055 -0.00097
B2 0.03043 0.07276 0.07330
B3 -0.00054 -0.01942 -0.00154
B4 -0.00110 0.00007 -0.00061
B5 -0.00051 0.00059 -0.00277
B6 0.00128 -0.00451 0.00077
B7 -0.00623 0.00566 0.00178
B8 -0.00097 0.00006 0.00119
O1 0.00026 -0.00126 0.00279
O2 -0.10138 -0.09603 -0.14166
O3 -0.00110 0.00060 0.00319
O4 0.02380 0.00185 -0.02860
O5 -0.00161 0.00078 0.00443
O6 -0.00121 0.00723 -0.01023
O7 0.00248 0.00681 0.00481
O8 0.00025 0.00160 0.00052
O9 -0.00247 0.00836 -0.00050
O10 -0.00676 -0.01065 0.01230
O11 0.00233 0.00639 0.02647
O12 0.00086 -0.00137 -0.00068
O13 0.00155 0.00188 0.00678
O14 0.00016 0.00393 -0.00189
O15 0.00066 0.00138 0.00521
O16 -0.00016 0.00804 -0.00326
O17 -0.00098 -0.00309 0.00468
O18 0.00152 0.01495 -0.02291
O19 0.00304 -0.00218 -0.00255
O20 0.01170 -0.00024 0.01385
O21 0.00319 -0.00955 0.00342
O22 0.00004 0.00132 0.00030
O23 -0.00031 0.00023 -0.00136
O24 -0.00750 0.00919 0.01636
Ga1 -0.00082 -0.00577 -0.00812
Ga2 0.00590 -0.00287 0.03208
Ga3 -0.00041 0.01024 -0.01034
Ga4 0.00329 -0.00948 0.00376
Ga5 -0.00176 -0.00737 0.00695
Y1 0.04080 0.01048 0.03838
Y2 0.00095 0.00584 -0.00893
Y3 -0.00093 -0.00591 -0.01639

O2 moved by -0.00005 -0.00399 -0.01446; energy -45457.571602
B1 0.00117 -0.00219 0.00292
B2 -0.03070 -0.06463 -0.07363
B3 0.00101 0.01197 0.00352
B4 -0.00231 0.00265 -0.00137
B5 -0.00052 0.00255 0.00420
B6 0.00606 0.00415 -0.00159
B7 -0.00114 -0.00523 -0.00091
B8 0.00207 -0.00318 -0.00277
O1 -0.00085 0.00179 -0.00304
O2 0.09818 0.09234 0.13982
O3 0.00001 -0.00052 -0.00424
O4 -0.02364 -0.00185 0.03017
O5 0.00026 0.00093 -0.00507
O6 -0.00197 -0.00481 0.01126
O7 -0.00215 -0.00631 -0.00599
O8 0.00083 -0.00165 0.00059
O9 0.00101 -0.00407 0.00014
O10 0.00586 0.01308 -0.01211
O11 -0.00198 -0.00511 -0.02647
O12 -0.00026 0.00084 0.00097
O13 -0.00091 -0.00079 -0.00726
O14 -0.00133 -0.00490 0.00234
O15 -0.00047 -0.00225 -0.00582
O16 -0.00285 -0.00790 0.00368
O17 0.00197 0.00082 -0.00498
O18 -0.00001 -0.01870 0.02325
O19 0.00003 0.00207 0.00201
O20 -0.01220 0.00119 -0.01348
O21 0.00014 0.00694 -0.00451
O22 0.00128 -0.00303 0.00043
O23 0.00146 0.00080 0.00083
O24 0.00720 -0.01053 -0.01622
Ga1 0.00018 0.00441 0.00909
Ga2 -0.00624 0.00024 -0.03379
Ga3 0.00056 -0.00673 0.01190
Ga4 -0.00266 0.01066 -0.00501
Ga5 0.00171 0.00725 -0.00672
Y1 -0.03877 -0.01040 -0.03736
Y2 -0.00095 -0.00586 0.00887
Y3 0.00093 0.00592 0.01634

O3 moved by 0.01500 0.00000 0.00000; energy -45457.568281
B1 0.36812 0.02685 0.00088
B2 -0.00109 0.00452 -0.00087
B3 0.00166 -0.00447 0.00340
B4 -0.00471 0.00008 -0.00267
B5 -0.00596 -0.00026 0.00017
B6 0.00450 -0.00089 -0.00045
B7 -0.00124 0.00951 -0.00321
B8 0.00149 -0.00385 0.00101
O1 0.08834 0.05914 0.00594
O2 -0.00038 -0.00066 -0.00028
O3 -0.61057 -0.05181 -0.01372
O4 0.00031 -0.00061 0.00027
O5 0.12868 -0.04135 -0.00884
O6 -0.00187 0.00186 0.00022
O7 0.00007 -0.00153 -0.00465
O8 0.00600 -0.00386 -0.00343
O9 -0.00428 0.00281 -0.00109
O10 0.00118 0.00303 -0.00109
O11 -0.00026 0.00096 -0.00068
O12 0.00005 0.00050 0.00191
O13 0.00319 0.00875 -0.00182
O14 -0.00106 -0.00050 0.00040
O15 0.00186 0.00219 0.00030
O16 -0.00170 0.00095 0.00087
O17 -0.00182 -0.00095 0.00159
O18 0.00123 -0.00360 0.00086
O19 -0.00271 -0.00094 -0.00282
O20 -0.00295 0.00115 0.00076
O21 0.00411 -0.00242 -0.00456
O22 0.00110 -0.00231 0.00168
O23 0.01206 -0.00386 0.01294
O24 0.00009 -0.00070 0.00126
Ga1 0.01155 0.01570 0.03081
Ga2 -0.00112 -0.00186 -0.00140
Ga3 0.00576 -0.00958 0.01047
Ga4 0.00138 0.00193 -0.00049
Ga5 -0.00390 -0.00024 -0.00005
Y1 -0.00011 -0.00033 0.00190
Y2 -0.00058 -0.01030 -0.01760
Y3 0.00359 0.00696 -0.00791

O3 moved by -0.01500 0.00000 0.00000; energy -45457.568530
B1 -0.31995 -0.02591 0.00110
B2 0.00063 0.00276 -0.00108
B3 -0.00108 -0.00294 -0.00135
B4 0.00127 0.00262 0.00069
B5 0.00481 0.00330 0.00128
B6 0.00282 0.00054 -0.00038
B7 -0.00627 -0.00913 0.00406
B8 -0.00063 0.00074 -0.00248
O1 -0.08740 -0.05667 -0.00608
O2 -0.00012 -0.00053 0.00083
O3 0.56297 0.04962 0.01415
O4 -0.00061 0.00020 0.00097
O5 -0.12857 0.04132 0.00821
O6 -0.00141 0.00062 0.00093
O7 0.00021 0.00193 0.00334
O8 -0.00491 0.00372 0.00443
O9 0.00261 0.00158 0.00099
O10 -0.00217 -0.00081 0.00151
O11 0.00074 0.00028 0.00011
O12 0.00056 -0.00104 -0.00159
O13 -0.00233 -0.00743 0.00132
O14 -0.00010 -0.00054 0.00008
O15 -0.00163 -0.00298 -0.00094
O16 -0.00135 -0.00088 -0.00038
O17 0.00281 -0.00127 -0.00194
O18 0.00021 -0.00061 -0.00056
O19 0.00571 0.00073 0.00252
O20 0.00277 -0.00020 -0.00030
O21 -0.00077 -0.00003 0.00332
O22 0.00024 0.00061 -0.00100
O23 -0.01095 0.00495 -0.01371
O24 -0.00069 -0.00038 -0.00073
Ga1 -0.01350 -0.01919 -0.03174
Ga2 0.00101 -0.00150 -0.00024
Ga3 -0.00541 0.01281 -0.00865
Ga4 -0.00074 -0.00065 -0.00051
Ga5 0.00397 0.00028 0.00001
Y1 0.00008 0.00031 -0.00188
Y2 0.00053 0.01073 0.01786
Y3 -0.00339 -0.00696 0.00782

O3 moved by 0.00007 0.01500 0.00000; energy -45457.571080
B1 0.02366 0.09759 0.01232
B2 -0.00020 0.00179 -0.00039
B3 0.00210 -0.01405 0.00077
B4 0.00233 -0.00366 -0.00183
B5 -0.00445 -0.02065 0.00049
B6 0.00385 0.00140 -0.00264
B7 0.00212 0.00542 0.00553
B8 -0.00383 0.00192 0.00131
O1 0.06137 0.01819 -0.00152
O2 -0.00013 0.00008 0.00068
O3 -0.05114 -0.22930 -0.07917
O4 -0.00058 0.00114 0.00031
O5 -0.04233 -0.00036 -0.00115
O6 -0.00165 0.00045 0.00247
O7 -0.00106 0.00367 0.00222
O8 -0.00324 0.00938 0.00931
O9 -0.00911 0.00903 0.01564
O10 -0.00055 -0.00577 0.00247
O11 0.00137 0.00766 -0.00056
O12 0.00393 0.00017 0.00660
O13 0.00896 0.04552 -0.00443
O14 -0.00024 -0.00194 0.00219
O15 0.00261 0.00874 0.00008
O16 -0.00217 -0.00040 0.00322
O17 -0.00238 0.02316 -0.00236
O18 0.00057 -0.00138 0.00073
O19 0.00166 0.00108 -0.01193
O20 0.00080 -0.00215 -0.00624
O21 0.00221 -0.00012 -0.00381
O22 -0.00068 0.00463 -0.00115
O23 0.00097 -0.00780 0.00291
O24 -0.00098 0.00018 -0.00278
Ga1 0.02178 0.04479 0.02342
Ga2 0.00090 0.00289 -0.00445
Ga3 -0.00071 -0.01431 0.01069
Ga4 -0.00120 -0.00339 -0.00305
Ga5 -0.00063 0.00767 -0.00383
Y1 -0.00020 -0.00521 -0.00259
Y2 -0.01908 0.02934 0.01477
Y3 0.00533 -0.01541 0.01575

O3 moved by -0.00007 -0.01500 0.00000; energy -45457.571070
B1 -0.02284 -0.10082 -0.01047
B2 -0.00026 0.00550 -0.00157
B3 -0.00165 0.00673 0.00118
B4 -0.00570 0.00638 -0.00013
B5 0.00355 0.02376 0.00101
B6 0.00347 -0.00175 0.00180
B7 -0.00947 -0.00502 -0.00472
B8 0.00480 -0.00504 -0.00278
O1 -0.06114 -0.01775 0.00113
O2 -0.00036 -0.00128 -0.00011
O3 0.05583 0.23123 0.07993
O4 0.00027 -0.00156 0.00095
O5 0.04088 0.00244 0.00064
O6 -0.00164 0.00203 -0.00132
O7 0.00138 -0.00318 -0.00340
O8 0.00430 -0.00934 -0.00817
O9 0.00776 -0.00480 -0.01613
O10 -0.00045 0.00797 -0.00211
O11 -0.00088 -0.00646 -0.00002
O12 -0.00332 -0.00072 -0.00633
O13 -0.00857 -0.04541 0.00397
O14 -0.00093 0.00091 -0.00170
O15 -0.00249 -0.00964 -0.00075
O16 -0.00086 0.00047 -0.00273
O17 0.00336 -0.02518 0.00201
O18 0.00087 -0.00283 -0.00040
O19 0.00143 -0.00119 0.01140
O20 -0.00095 0.00307 0.00687
O21 0.00108 -0.00241 0.00267
O22 0.00201 -0.00631 0.00181
O23 0.00019 0.00886 -0.00338
O24 0.00035 -0.00125 0.00330
Ga1 -0.02498 -0.04810 -0.02560
Ga2 -0.00105 -0.00628 0.00281
Ga3 0.00080 0.01788 -0.00903
Ga4 0.00183 0.00465 0.00202
Ga5 0.00062 -0.00769 0.00375
Y1 0.00021 0.00522 0.00257
Y2 0.01802 -0.02843 -0.01318
Y3 -0.00547 0.01535 -0.01577

O3 moved by 0.00005 0.00399 0.01446; energy -45457.571315
B1 0.01066 0.03803 0.08406
B2 -0.00058 0.00565 -0.00342
B3 0.00708 -0.01884 0.00470
B4 0.00198 -0.00420 -0.00195
B5 -0.00259 -0.00914 0.00101
B6 0.00432 -0.00158 -0.00460
B7 -0.00695 0.01202 0.00036
B8 0.00596 0.00542 -0.00278
O1 0.02326 0.00952 -0.03069
O2 0.00068 -0.00210 0.00457
O3 -0.02430 -0.13681 -0.16720
O4 -0.00037 -0.00030 0.00512
O5 -0.00714 0.00018 -0.03249
O6 -0.00301 0.00225 0.00623
O7 -0.00398 0.00369 -0.00103
O8 -0.00428 0.01099 0.01313
O9 -0.01464 0.02105 0.02099
O10 -0.00318 -0.00352 0.00564
O11 0.00139 0.00728 -0.00169
O12 0.00439 0.00271 0.00694
O13 0.00221 0.01838 -0.00955
O14 0.00081 -0.00080 0.00599
O15 0.00149 0.00287 -0.00339
O16 -0.00255 0.00204 0.00692
O17 0.00148 0.01003 -0.00719
O18 -0.00010 -0.00399 0.00569
O19 -0.00018 -0.01218 0.01040
O20 0.00034 -0.00740 0.01219
O21 0.00410 -0.00578 -0.00407
O22 -0.00123 0.00354 0.00036
O23 0.01227 -0.00663 0.01389
O24 -0.00243 -0.00367 -0.00051
Ga1 0.01792 0.03509 0.05090
Ga2 -0.00080 -0.00230 -0.01484
Ga3 0.00265 -0.00116 0.01588
Ga4 -0.00128 -0.00125 -0.01036
Ga5 -0.00079 0.00284 -0.01636
Y1 -0.00086 -0.00186 -0.00863
Y2 -0.01942 0.02757 0.03312
Y3 -0.00234 0.00237 0.01267

O3 moved by -0.00005 -0.00399 -0.01446; energy -45457.571317
B1 -0.01072 -0.04107 -0.08211
B2 0.00013 0.00163 0.00145
B3 -0.00672 0.01165 -0.00287
B4 -0.00533 0.00684 0.00002
B5 0.00151 0.01215 0.00045
B6 0.00300 0.00123 0.00375
B7 -0.00038 -0.01171 0.00040
B8 -0.00492 -0.00845 0.00136
O1 -0.02456 -0.00944 0.02979
O2 -0.00115 0.00091 -0.00399
O3 0.03318 0.13915 0.16810
O4 0.00005 -0.00011 -0.00386
O5 0.00512 0.00185 0.03210
O6 -0.00028 0.00022 -0.00507
O7 0.00438 -0.00320 -0.00006
O8 0.00529 -0.01087 -0.01188
O9 0.01350 -0.01728 -0.02184
O10 0.00216 0.00568 -0.00527
O11 -0.00089 -0.00613 0.00119
O12 -0.00375 -0.00317 -0.00663
O13 -0.00154 -0.01712 0.00912
O14 -0.00197 -0.00023 -0.00550
O15 -0.00129 -0.00373 0.00272
O16 -0.00047 -0.00198 -0.00643
O17 -0.00044 -0.01225 0.00676
O18 0.00154 -0.00020 -0.00536
O19 0.00326 0.01235 -0.01101
O20 -0.00048 0.00807 -0.01138
O21 -0.00084 0.00329 0.00299
O22 0.00255 -0.00514 0.00024
O23 -0.01136 0.00774 -0.01458
O24 0.00176 0.00257 0.00096
Ga1 -0.02208 -0.04069 -0.05329
Ga2 0.00064 -0.00107 0.01316
Ga3 -0.00251 0.00473 -0.01444
Ga4 0.00189 0.00247 0.00935
Ga5 0.00079 -0.00288 0.01632
Y1 0.00088 0.00188 0.00853
Y2 0.01772 -0.02516 -0.03091
Y3 0.00233 -0.00255 -0.01230

O4 moved by 0.01500 0.00000 0.00000; energy -45457.568008
B1 0.00113 -0.00071 0.00093
B2 0.39882 0.02289 0.00850
B3 -0.00316 -0.00547 -0.00143
B4 -0.00106 0.00090 0.00104
B5 -0.00009 0.00033 0.00086
B6 -0.00242 -0.00169 -0.00109
B7 -0.00304 -0.00403 0.00249
B8 0.00350 0.01112 -0.00280
O1 -0.00039 0.00037 -0.00069
O2 0.09659 0.06598 0.00655
O3 -0.00007 -0.00039 -0.00063
O4 -0.64788 -0.04347 -0.03339
O5 -0.00041 -0.00022 -0.00023
O6 -0.00328 0.00119 0.00263
O7 0.00742 -0.00498 -0.00537
O8 0.00046 -0.00125 -0.00350
O9 -0.00015 0.00123 0.00064
O10 0.00203 -0.00104 -0.00448
O11 -0.00020 0.00192 0.00179
O12 -0.00008 -0.00026 -0.00013
O13 0.00049 0.00084 0.00084
O14 0.00043 0.00732 -0.00180
O15 0.00021 0.00011 -0.00037
O16 0.00002 0.00106 0.00087
O17 0.00026 -0.00041 -0.00055
O18 0.11560 -0.04479 -0.00336
O19 -0.00244 0.00029 0.00038
O20 -0.00496 -0.00114 -0.00212
O21 0.00391 0.00144 -0.00261
O22 -0.00322 -0.00094 -0.00174
O23 0.00183 -0.00019 0.00236
O24 0.01287 -0.00991 0.02270
Ga1 0.00041 0.00163 0.00024
Ga2 0.00613 -0.01360 0.00923
Ga3 -0.00116 0.00143 -0.00001
Ga4 0.01792 0.02537 0.03381
Ga5 0.00613 0.00729 -0.00672
Y1 0.00047 -0.01792 -0.02478
Y2 -0.00001 -0.00028 0.00184
Y3 -0.00260 -0.00003 0.00012

O4 moved by -0.01500 0.00000 0.00000; energy -45457.568261
B1 0.00228 -0.00202 0.00103
B2 -0.35148 -0.01317 -0.00854
B3 0.00359 -0.00186 0.00334
B4 -0.00221 0.00169 -0.00291
B5 -0.00094 0.00280 0.00059
B6 0.00959 0.00127 0.00026
B7 -0.00447 0.00440 -0.00171
B8 -0.00267 -0.01419 0.00135
O1 -0.00021 0.00015 0.00044
O2 -0.09530 -0.06500 -0.00588
O3 -0.00100 0.00046 -0.00042
O4 0.59793 0.04174 0.03412
O5 -0.00093 0.00190 -0.00041
O6 0.00003 0.00134 -0.00152
O7 -0.00712 0.00531 0.00406
O8 0.00060 0.00118 0.00450
O9 -0.00130 0.00299 -0.00094
O10 -0.00296 0.00332 0.00470
O11 0.00071 -0.00073 -0.00228
O12 0.00065 -0.00021 0.00037
O13 0.00015 0.00024 -0.00134
O14 -0.00142 -0.00811 0.00224
O15 -0.00003 -0.00097 -0.00025
O16 -0.00301 -0.00097 -0.00040
O17 0.00073 -0.00184 0.00024
O18 -0.11287 0.03889 0.00390
O19 0.00544 -0.00022 -0.00107
O20 0.00475 0.00186 0.00294
O21 -0.00064 -0.00394 0.00160
O22 0.00431 -0.00053 0.00264
O23 -0.00061 0.00120 -0.00276
O24 -0.01350 0.00889 -0.02259
Ga1 -0.00104 -0.00291 0.00071
Ga2 -0.00609 0.01002 -0.01064
Ga3 0.00138 0.00202 0.00160
Ga4 -0.01859 -0.02665 -0.03674
Ga5 -0.00594 -0.00721 0.00661
Y1 -0.00043 0.01851 0.02518
Y2 -0.00002 0.00026 -0.00184
Y3 0.00266 0.00007 -0.00017

O4 moved by 0.00007 0.01500 0.00000; energy -45457.570855
B1 0.00184 -0.00308 0.00165
B2 0.02031 0.09969 0.01000
B3 0.00545 -0.00980 0.00063
B4 0.00142 -0.01018 -0.00103
B5 -0.00076 0.00327 -0.00149
B6 -0.00210 -0.02139 -0.00185
B7 -0.00901 0.00451 0.00432
B8 0.00652 0.00427 0.00562
O1 -0.00028 0.00072 0.00020
O2 0.06445 0.01820 -0.00322
O3 -0.00095 0.00139 -0.00099
O4 -0.04212 -0.25904 -0.08797
O5 -0.00151 0.00157 0.00104
O6 -0.00388 0.02496 -0.00148
O7 -0.00498 0.01241 0.00945
O8 -0.00117 0.00342 0.00317
O9 -0.00282 0.00810 -0.00224
O10 -0.00014 0.00186 -0.00295
O11 0.00426 0.00147 0.00629
O12 0.00153 0.00742 -0.00024
O13 0.00086 -0.00024 0.00213
O14 0.00649 0.04273 -0.00671
O15 0.00023 -0.00101 0.00215
O16 -0.00057 0.00826 0.00079
O17 0.00069 -0.00224 0.00196
O18 -0.04247 0.00052 -0.00446
O19 0.00237 -0.00119 -0.01028
O20 -0.00067 0.00247 -0.01119
O21 0.00176 -0.00964 0.00184
O22 -0.00948 0.00920 0.01958
O23 0.00057 0.00205 -0.00340
O24 0.00028 -0.01174 0.00302
Ga1 -0.00205 -0.00589 -0.00203
Ga2 -0.00100 -0.01812 0.00853
Ga3 0.00129 0.00746 -0.00250
Ga4 0.02986 0.05794 0.02949
Ga5 0.00454 -0.01184 0.01309
Y1 -0.02848 0.03916 0.02691
Y2 -0.00022 -0.00496 -0.00298
Y3 -0.00007 0.00731 -0.00484

O4 moved by -0.00007 -0.01500 0.00000; energy -45457.570849
B1 0.00157 0.00034 0.00030
B2 -0.02398 -0.09272 -0.01224
B3 -0.00495 0.00251 0.00132
B4 -0.00484 0.01288 -0.00093
B5 -0.00027 -0.00014 0.00292
B6 0.00957 0.02099 0.00107
B7 0.00161 -0.00414 -0.00351
B8 -0.00552 -0.00732 -0.00709
O1 -0.00030 -0.00019 -0.00045
O2 -0.06413 -0.01954 0.00355
O3 -0.00014 -0.00131 -0.00006
O4 0.04904 0.26098 0.09121
O5 0.00016 0.00013 -0.00167
O6 0.00058 -0.02228 0.00258
O7 0.00524 -0.01185 -0.01058
O8 0.00229 -0.00343 -0.00205
O9 0.00137 -0.00387 0.00195
O10 -0.00085 0.00035 0.00329
O11 -0.00374 -0.00031 -0.00682
O12 -0.00094 -0.00794 0.00047
O13 -0.00021 0.00132 -0.00260
O14 -0.00783 -0.04477 0.00733
O15 -0.00004 0.00015 -0.00277
O16 -0.00252 -0.00819 -0.00033
O17 0.00029 -0.00002 -0.00228
O18 0.04392 -0.00441 0.00499
O19 0.00073 0.00119 0.00981
O20 0.00053 -0.00161 0.01173
O21 0.00151 0.00707 -0.00294
O22 0.01095 -0.01091 -0.01918
O23 0.00060 -0.00098 0.00292
O24 -0.00089 0.01068 -0.00250
Ga1 0.00140 0.00456 0.00296
Ga2 0.00076 0.01486 -0.01011
Ga3 -0.00111 -0.00401 0.00411
Ga4 -0.03249 -0.05943 -0.03419
Ga5 -0.00463 0.01167 -0.01307
Y1 0.02698 -0.03794 -0.02486
Y2 0.00023 0.00498 0.00295
Y3 0.00006 -0.00733 0.00475

O4 moved by 0.00005 0.00399 0.01446; energy -45457.571152
B1 0.00146 0.00003 -0.00138
B2 0.02056 0.04101 0.07652
B3 0.00454 -0.00961 0.00094
B4 0.00605 -0.01391 0.00268
B5 -0.00050 0.00047 -0.00314
B6 0.00122 -0.00999 0.00010
B7 0.00173 0.00741 -0.00049
B8 -0.00057 0.01303 0.00091
O1 0.00071 -0.00086 0.00428
O2 0.02187 0.00656 -0.03095
O3 -0.00099 0.00009 0.00393
O4 -0.04040 -0.15449 -0.18579
O5 -0.00199 -0.00075 0.00498
O6 0.00004 0.01204 -0.00673
O7 -0.00578 0.01321 0.01269
O8 -0.00373 0.00363 0.00006
O9 -0.00283 0.00603 -0.00121
O10 0.00164 -0.00402 -0.00300
O11 0.00443 0.00383 0.00608
O12 0.00137 0.00689 -0.00123
O13 0.00241 0.00055 0.00627
O14 0.00065 0.01545 -0.00978
O15 -0.00032 0.00172 0.00579
O16 -0.00116 0.00293 -0.00251
O17 -0.00048 -0.00087 0.00542
O18 -0.00349 -0.00356 -0.02892
O19 0.00363 -0.01168 0.01225
O20 -0.00315 -0.01018 0.00775
O21 -0.00137 -0.00651 0.00532
O22 -0.01488 0.02134 0.02473
O23 -0.00105 -0.00169 -0.00197
O24 0.01577 -0.01273 0.02220
Ga1 -0.00205 -0.00303 -0.00863
Ga2 0.00191 -0.00483 0.01405
Ga3 -0.00009 0.00188 -0.01272
Ga4 0.02569 0.04760 0.05411
Ga5 -0.00096 0.00052 0.01286
Y1 -0.02909 0.04094 0.04265
Y2 -0.00096 -0.00171 -0.00978
Y3 0.00016 0.00326 -0.01837

O4 moved by -0.00005 -0.00399 -0.01446; energy -45457.571122
B1 0.00195 -0.00277 0.00333
B2 -0.02473 -0.03402 -0.07877
B3 -0.00401 0.00222 0.00106
B4 -0.00957 0.01674 -0.00476
B5 -0.00053 0.00266 0.00457
B6 0.00604 0.00953 -0.00091
B7 -0.00907 -0.00697 0.00138
B8 0.00157 -0.01618 -0.00246
O1 -0.00129 0.00138 -0.00451
O2 -0.02315 -0.00829 0.03089
O3 -0.00011 -0.00002 -0.00497
O4 0.05111 0.15642 0.18923
O5 0.00065 0.00247 -0.00562
O6 -0.00327 -0.00951 0.00777
O7 0.00601 -0.01257 -0.01372
O8 0.00491 -0.00364 0.00113
O9 0.00136 -0.00175 0.00085
O10 -0.00265 0.00627 0.00339
O11 -0.00388 -0.00256 -0.00657
O12 -0.00077 -0.00748 0.00153
O13 -0.00177 0.00054 -0.00676
O14 -0.00176 -0.01629 0.01030
O15 0.00051 -0.00259 -0.00641
O16 -0.00188 -0.00282 0.00296
O17 0.00146 -0.00140 -0.00573
O18 0.00430 -0.00031 0.02935
O19 -0.00051 0.01134 -0.01254
O20 0.00298 0.01125 -0.00718
O21 0.00462 0.00391 -0.00640
O22 0.01657 -0.02360 -0.02474
O23 0.00219 0.00274 0.00142
O24 -0.01680 0.01182 -0.02209
Ga1 0.00139 0.00167 0.00959
Ga2 -0.00210 0.00158 -0.01583
Ga3 0.00026 0.00159 0.01429
Ga4 -0.02879 -0.05107 -0.05811
Ga5 0.00093 -0.00071 -0.01255
Y1 0.02701 -0.03803 -0.04043
Y2 0.00098 0.00173 0.00971
Y3 -0.00016 -0.00331 0.01831

O5 moved by 0.01500 0.00000 0.00000; energy -45457.570234
B1 0.16844 -0.13866 -0.00019
B2 0.00013 0.00405 -0.00052
B3 0.01016 -0.00719 0.00057
B4 -0.00096 0.00103 -0.00057
B5 0.00343 0.00948 -0.00010
B6 0.00286 -0.00054 0.00038
B7 -0.00864 -0.00401 -0.00349
B8 -0.00398 -0.00173 -0.00256
O1 -0.01394 -0.00676 0.00082
O2 -0.00090 -0.00085 -0.00062
O3 0.12735 -0.04111 0.00433
O4 0.00011 -0.00105 -0.00052
O5 -0.34189 0.19236 0.05496
O6 -0.00093 0.00167 -0.00014
O7 -0.00369 -0.01001 -0.01413
O8 0.00096 -0.00137 -0.00105
O9 0.00090 0.00619 0.00711
O10 -0.00031 0.00270 0.00378
O11 -0.00160 -0.00093 -0.00050
O12 -0.00058 0.00013 -0.00154
O13 0.02467 -0.01341 0.00366
O14 -0.00023 -0.00029 -0.00076
O15 -0.00148 -0.00295 0.00175
O16 -0.00171 0.00029 -0.00088
O17 0.00052 -0.00723 0.00081
O18 0.00058 -0.00197 -0.00081
O19 0.00267 -0.00001 0.00178
O20 0.00247 0.00045 -0.00281
O21 0.00095 -0.00064 0.00123
O22 0.00387 0.00112 -0.00289
O23 0.00367 0.01072 -0.00925
O24 -0.00026 -0.00135 0.00144
Ga1 0.02195 -0.01289 -0.03180
Ga2 0.00161 -0.00202 0.00200
Ga3 -0.00066 0.00742 -0.00254
Ga4 -0.00051 0.00199 0.00176
Ga5 0.00290 0.00040 0.00082
Y1 -0.00147 0.00236 0.00354
Y2 -0.00488 -0.00041 0.00491
Y3 0.00840 0.01501 -0.01799

O5 moved by -0.01500 0.00000 0.00000; energy -45457.570248
B1 -0.17004 0.14855 0.00127
B2 -0.00058 0.00323 -0.00143
B3 -0.00970 -0.00016 0.00127
B4 -0.00240 0.00167 -0.00139
B5 -0.00433 -0.00618 0.00157
B6 0.00445 0.00020 -0.00121
B7 0.00133 0.00432 0.00437
B8 0.00503 -0.00143 0.00103
O1 0.01365 0.00633 -0.00095
O2 0.00042 -0.00034 0.00118
O3 -0.12990 0.04340 -0.00544
O4 -0.00041 0.00062 0.00176
O5 0.34172 -0.20281 -0.05049
O6 -0.00235 0.00082 0.00128
O7 0.00383 0.01037 0.01283
O8 0.00010 0.00132 0.00213
O9 -0.00234 -0.00199 -0.00743
O10 -0.00077 -0.00045 -0.00347
O11 0.00209 0.00212 -0.00006
O12 0.00118 -0.00064 0.00180
O13 -0.02363 0.01372 -0.00407
O14 -0.00094 -0.00075 0.00123
O15 0.00156 0.00201 -0.00242
O16 -0.00133 -0.00023 0.00134
O17 0.00050 0.00490 -0.00115
O18 0.00086 -0.00224 0.00111
O19 0.00039 -0.00004 -0.00227
O20 -0.00263 0.00041 0.00348
O21 0.00231 -0.00185 -0.00234
O22 -0.00252 -0.00270 0.00344
O23 -0.00263 -0.00963 0.00864
O24 -0.00038 0.00025 -0.00089
Ga1 -0.01817 0.01089 0.02885
Ga2 -0.00177 -0.00139 -0.00361
Ga3 0.00075 -0.00392 0.00407
Ga4 0.00111 -0.00069 -0.00273
Ga5 -0.00289 -0.00038 -0.00082
Y1 0.00147 -0.00236 -0.00354
Y2 0.00501 0.00023 -0.00503
Y3 -0.00805 -0.01521 0.01808

O5 moved by 0.00007 0.01500 0.00000; energy -45457.569049
B1 -0.15235 0.30450 -0.01533
B2 0.00081 0.00195 0.00099
B3 -0.00970 -0.00398 -0.00671
B4 0.00283 -0.00958 -0.00244
B5 0.00033 -0.02149 0.00049
B6 0.00341 0.00128 -0.00089
B7 -0.00409 -0.00415 0.00435
B8 -0.00074 0.00880 0.00093
O1 -0.01412 0.12516 -0.00625
O2 -0.00021 -0.00040 0.00015
O3 -0.04150 -0.00173 -0.00101
O4 -0.00121 0.00052 -0.00124
O5 0.20661 -0.50665 0.04474
O6 -0.00134 0.00034 0.00109
O7 -0.00003 0.01027 0.01977
O8 -0.00090 0.00542 0.00354
O9 0.00295 -0.00542 0.00307
O10 0.00108 -0.00639 0.00518
O11 0.00200 0.00492 0.00076
O12 0.00249 0.00391 0.00661
O13 -0.01000 0.02107 0.00120
O14 -0.00040 -0.00066 -0.00159
O15 -0.00017 0.02218 0.00393
O16 -0.00131 -0.00137 0.00063
O17 -0.00675 0.01696 0.00066
O18 0.00050 -0.00021 -0.00282
O19 0.00044 0.00018 -0.00548
O20 0.00206 -0.00700 -0.00240
O21 0.00369 0.00586 -0.00602
O22 0.00258 0.01462 -0.00996
O23 0.00173 0.00088 -0.01095
O24 -0.00504 -0.00240 -0.00727
Ga1 0.00384 0.03685 0.00318
Ga2 0.00124 0.00208 -0.00218
Ga3 0.00508 -0.02752 0.01364
Ga4 -0.00192 -0.00334 0.00470
Ga5 0.00199 0.00482 0.00605
Y1 0.00066 -0.00622 -0.00102
Y2 -0.00929 -0.01411 -0.02571
Y3 0.01471 0.03002 -0.01638

O5 moved by -0.00007 -0.01500 0.00000; energy -45457.569144
B1 0.13547 -0.28392 0.01599
B2 -0.00129 0.00533 -0.00297
B3 0.01010 -0.00348 0.00873
B4 -0.00626 0.01236 0.00044
B5 -0.00151 0.02456 0.00101
B6 0.00392 -0.00161 0.00004
B7 -0.00315 0.00472 -0.00348
B8 0.00183 -0.01208 -0.00236
O1 0.01290 -0.12088 0.00592
O2 -0.00026 -0.00076 0.00041
O3 0.03989 0.00109 -0.00024
O4 0.00091 -0.00093 0.00250
O5 -0.18573 0.48410 -0.04599
O6 -0.00196 0.00215 0.00007
O7 0.00043 -0.00974 -0.02116
O8 0.00201 -0.00551 -0.00245
O9 -0.00435 0.00973 -0.00325
O10 -0.00211 0.00861 -0.00499
O11 -0.00149 -0.00364 -0.00137
O12 -0.00190 -0.00450 -0.00631
O13 0.01084 -0.02003 -0.00183
O14 -0.00078 -0.00041 0.00211
O15 0.00046 -0.02318 -0.00458
O16 -0.00174 0.00144 -0.00012
O17 0.00768 -0.01917 -0.00099
O18 0.00095 -0.00402 0.00317
O19 0.00255 -0.00034 0.00496
O20 -0.00227 0.00796 0.00308
O21 -0.00032 -0.00841 0.00476
O22 -0.00126 -0.01648 0.01073
O23 -0.00060 -0.00012 0.01064
O24 0.00446 0.00137 0.00785
Ga1 -0.00432 -0.03831 -0.00230
Ga2 -0.00145 -0.00548 0.00053
Ga3 -0.00482 0.03086 -0.01174
Ga4 0.00257 0.00463 -0.00578
Ga5 -0.00205 -0.00475 -0.00616
Y1 -0.00065 0.00615 0.00100
Y2 0.00920 0.01437 0.02566
Y3 -0.01592 -0.03168 0.01847

O5 moved by 0.00005 0.00399 0.01446; energy -45457.571704
B1 -0.03440 0.06422 0.07411
B2 -0.00063 0.00459 -0.00304
B3 -0.01018 -0.01352 -0.00296
B4 -0.00418 0.00266 -0.00180
B5 -0.00177 -0.00400 0.00312
B6 0.00443 -0.00101 -0.00423
B7 0.00241 0.01068 0.00428
B8 -0.00158 0.00361 -0.00339
O1 -0.00800 0.03189 -0.02828
O2 0.00078 -0.00135 0.00521
O3 -0.01913 -0.00149 -0.03281
O4 -0.00034 0.00127 0.00506
O5 0.09935 -0.08496 -0.12814
O6 -0.00252 0.00213 0.00636
O7 -0.00196 0.02125 0.02404
O8 0.00145 -0.00003 0.00175
O9 0.00762 0.00341 0.01292
O10 0.00258 0.00496 0.01478
O11 0.00370 0.00726 -0.00157
O12 0.00051 0.00034 0.00170
O13 -0.00493 0.00878 -0.01258
O14 -0.00026 -0.00164 0.00459
O15 0.00232 0.00235 -0.00575
O16 -0.00210 0.00129 0.00569
O17 -0.00025 0.00375 -0.00284
O18 0.00063 -0.00397 0.00370
O19 -0.00127 -0.00287 -0.00286
O20 -0.00238 0.00098 0.00482
O21 0.00364 -0.00407 -0.00362
O22 -0.00186 -0.00667 0.00748
O23 -0.00694 -0.01736 0.01444
O24 0.00067 -0.00464 0.00368
Ga1 -0.01663 0.00699 0.03927
Ga2 0.00231 -0.00505 -0.01358
Ga3 0.00175 -0.00552 0.01207
Ga4 0.00074 0.00308 -0.00892
Ga5 -0.00206 0.00512 -0.01101
Y1 0.00155 -0.00647 -0.01138
Y2 -0.00539 -0.01225 0.00125
Y3 -0.00766 -0.01372 0.02847

O5 moved by -0.00005 -0.00399 -0.01446; energy -45457.571682
B1 0.03927 -0.06904 -0.07313
B2 0.00017 0.00272 0.00108
B3 0.01077 0.00627 0.00489
B4 0.00077 0.00010 -0.00014
B5 0.00068 0.00710 -0.00168
B6 0.00289 0.00063 0.00342
B7 -0.00978 -0.01037 -0.00354
B8 0.00260 -0.00667 0.00198
O1 0.00742 -0.03173 0.02764
O2 -0.00127 0.00014 -0.00465
O3 0.01849 0.00105 0.03146
O4 0.00005 -0.00171 -0.00382
O5 -0.10523 0.09089 0.13145
O6 -0.00075 0.00036 -0.00523
O7 0.00240 -0.02141 -0.02596
O8 -0.00035 -0.00007 -0.00074
O9 -0.00939 0.00078 -0.01354
O10 -0.00345 -0.00260 -0.01416
O11 -0.00324 -0.00612 0.00107
O12 0.00005 -0.00085 -0.00152
O13 0.00557 -0.00759 0.01211
O14 -0.00091 0.00062 -0.00413
O15 -0.00210 -0.00327 0.00510
O16 -0.00094 -0.00120 -0.00523
O17 0.00126 -0.00604 0.00253
O18 0.00082 -0.00025 -0.00339
O19 0.00433 0.00282 0.00246
O20 0.00212 -0.00013 -0.00413
O21 -0.00037 0.00157 0.00254
O22 0.00320 0.00497 -0.00681
O23 0.00825 0.01869 -0.01517
O24 -0.00131 0.00351 -0.00318
Ga1 0.01888 -0.00863 -0.04010
Ga2 -0.00244 0.00159 0.01194
Ga3 -0.00160 0.00907 -0.01065
Ga4 -0.00010 -0.00176 0.00797
Ga5 0.00206 -0.00518 0.01100
Y1 -0.00157 0.00655 0.01138
Y2 0.00533 0.01223 -0.00092
Y3 0.00742 0.01294 -0.02820

O6 moved by 0.01500 0.00000 0.00000; energy -45457.570343
B1 0.00123 -0.00127 0.00177
B2 0.00348 0.01276 -0.00189
B3 -0.00423 -0.00535 -0.00065
B4 -0.00719 -0.00515 -0.00575
B5 -0.00034 0.00165 0.00145
B6 0.14499 -0.12051 -0.02234
B7 -0.00242 0.00068 0.00054
B8 0.01043 -0.00436 -0.00101
O1 -0.00038 0.00032 -0.00200
O2 0.02056 -0.01658 0.00497
O3 -0.00077 0.00003 -0.00194
O4 -0.00186 -0.00248 0.00294
O5 0.00004 0.00116 -0.00133
O6 -0.32691 0.16113 0.09814
O7 0.00243 0.00032 -0.00376
O8 0.00300 0.00053 0.00292
O9 0.00100 0.00576 0.00253
O10 0.00187 0.00605 0.01109
O11 0.00050 0.00042 0.00138
O12 0.00515 0.01401 -0.01252
O13 -0.00034 0.00062 -0.00169
O14 -0.01283 -0.00027 0.00249
O15 0.00046 -0.00109 -0.00164
O16 0.11219 -0.04717 -0.00826
O17 0.00051 -0.00110 -0.00110
O18 0.00061 -0.01098 0.00263
O19 0.00087 -0.00086 -0.00097
O20 -0.00384 -0.00811 -0.01201
O21 0.00540 0.00085 -0.00412
O22 -0.00002 0.00116 0.00187
O23 -0.00075 -0.00013 -0.00236
O24 -0.00206 -0.00171 -0.00002
Ga1 0.00101 -0.00056 0.00452
Ga2 0.04428 -0.01540 -0.04492
Ga3 -0.00085 0.00289 0.00339
Ga4 0.00036 0.00560 -0.00438
Ga5 -0.00439 0.00680 0.00786
Y1 0.00762 0.01828 -0.02215
Y2 0.00284 0.00038 0.00226
Y3 -0.00164 0.00168 0.00405

O6 moved by -0.01500 0.00000 0.00000; energy -45457.570404
B1 0.00217 -0.00146 0.00019
B2 -0.00381 -0.00527 -0.00006
B3 0.00471 -0.00199 0.00253
B4 0.00377 0.00784 0.00381
B5 -0.00068 0.00148 0.00001
B6 -0.14054 0.13005 0.02245
B7 -0.00488 -0.00038 0.00028
B8 -0.00937 0.00116 -0.00057
O1 -0.00020 0.00022 0.00173
O2 -0.02067 0.01465 -0.00430
O3 -0.00031 0.00004 0.00088
O4 0.00145 0.00196 -0.00172
O5 -0.00138 0.00054 0.00068
O6 0.32133 -0.16757 -0.09304
O7 -0.00212 0.00010 0.00253
O8 -0.00188 -0.00058 -0.00187
O9 -0.00259 -0.00155 -0.00284
O10 -0.00288 -0.00380 -0.01078
O11 -0.00001 0.00075 -0.00187
O12 -0.00467 -0.01439 0.01255
O13 0.00097 0.00046 0.00118
O14 0.01174 -0.00181 -0.00200
O15 -0.00028 0.00022 0.00099
O16 -0.11663 0.04944 0.00925
O17 0.00048 -0.00116 0.00077
O18 0.00086 0.00673 -0.00233
O19 0.00216 0.00078 0.00048
O20 0.00352 0.00888 0.01250
O21 -0.00209 -0.00320 0.00288
O22 0.00134 -0.00286 -0.00118
O23 0.00197 0.00121 0.00193
O24 0.00142 0.00062 0.00052
Ga1 -0.00165 -0.00073 -0.00352
Ga2 -0.03867 0.01073 0.03846
Ga3 0.00099 0.00055 -0.00176
Ga4 0.00018 -0.00420 0.00330
Ga5 0.00457 -0.00691 -0.00793
Y1 -0.00713 -0.01847 0.02216
Y2 -0.00282 -0.00037 -0.00226
Y3 0.00163 -0.00167 -0.00403

O6 moved by 0.00007 0.01500 0.00000; energy -45457.568944
B1 0.00130 -0.00026 -0.00026
B2 0.00063 -0.02044 -0.00033
B3 -0.00218 0.01036 0.00140
B4 -0.00152 -0.00382 0.00358
B5 0.00007 0.00076 0.00241
B6 -0.12446 0.30339 0.01951
B7 0.00202 -0.01231 -0.00367
B8 -0.00867 -0.00388 -0.00714
O1 -0.00025 0.00068 -0.00190
O2 -0.01067 0.02172 0.00034
O3 0.00007 -0.00076 0.00075
O4 -0.00018 0.02333 0.00527
O5 -0.00024 -0.00005 0.00085
O6 0.17195 -0.52125 -0.00690
O7 0.00284 -0.00810 -0.00371
O8 -0.00068 0.00108 -0.00451
O9 0.00118 -0.00677 0.00998
O10 0.00443 -0.00615 0.00532
O11 -0.00502 -0.00259 -0.00788
O12 0.00254 -0.00009 -0.01245
O13 0.00039 0.00021 0.00009
O14 -0.00364 0.12159 0.00351
O15 -0.00071 0.00027 -0.00196
O16 -0.04978 0.00544 0.00772
O17 0.00017 0.00021 -0.00214
O18 -0.00338 0.01631 -0.00090
O19 0.00074 0.00663 0.00477
O20 0.00095 0.00945 0.01911
O21 0.00367 0.01686 -0.01108
O22 0.00130 0.00626 -0.00462
O23 0.00137 0.00517 0.00563
O24 0.00139 0.00426 0.00110
Ga1 0.00190 0.00312 -0.00294
Ga2 -0.00027 0.03632 0.00560
Ga3 -0.00267 -0.00309 0.00497
Ga4 0.00631 -0.02757 0.01241
Ga5 -0.01055 -0.01442 -0.02318
Y1 0.01773 0.03896 -0.02322
Y2 0.00114 0.00527 0.00592
Y3 0.00078 -0.00607 -0.00146

O6 moved by -0.00007 -0.01500 0.00000; energy -45457.569038
B1 0.00212 -0.00245 0.00219
B2 -0.00127 0.02767 -0.00159
B3 0.00273 -0.01781 0.00060
B4 -0.00181 0.00680 -0.00544
B5 -0.00111 0.00235 -0.00098
B6 0.11279 -0.27805 -0.01668
B7 -0.00933 0.01272 0.00443
B8 0.00966 0.00057 0.00578
O1 -0.00033 -0.00017 0.00171
O2 0.01039 -0.02291 0.00010
O3 -0.00116 0.00082 -0.00178
O4 -0.00001 -0.02390 -0.00406
O5 -0.00111 0.00175 -0.00148
O6 -0.15415 0.49735 0.00152
O7 -0.00256 0.00863 0.00253
O8 0.00169 -0.00123 0.00550
O9 -0.00270 0.01089 -0.01046
O10 -0.00534 0.00853 -0.00487
O11 0.00556 0.00385 0.00739
O12 -0.00201 -0.00081 0.01287
O13 0.00025 0.00089 -0.00058
O14 0.00230 -0.11895 -0.00279
O15 0.00089 -0.00113 0.00134
O16 0.04599 -0.00591 -0.00739
O17 0.00080 -0.00247 0.00186
O18 0.00482 -0.02050 0.00120
O19 0.00232 -0.00669 -0.00516
O20 -0.00103 -0.00847 -0.01859
O21 -0.00041 -0.01953 0.01005
O22 0.00010 -0.00803 0.00516
O23 -0.00023 -0.00421 -0.00608
O24 -0.00200 -0.00524 -0.00065
Ga1 -0.00259 -0.00440 0.00389
Ga2 0.00016 -0.03977 -0.00721
Ga3 0.00284 0.00650 -0.00346
Ga4 -0.00554 0.02878 -0.01309
Ga5 0.01040 0.01466 0.02314
Y1 -0.01917 -0.04095 0.02572
Y2 -0.00117 -0.00519 -0.00606
Y3 -0.00078 0.00600 0.00142

O6 moved by 0.00005 0.00399 0.01446; energy -45457.571355
B1 0.00158 -0.00225 -0.00250
B2 -0.00139 -0.00291 0.00137
B3 -0.00216 0.00304 -0.00164
B4 0.00386 0.01293 0.00483
B5 -0.00058 0.00214 -0.00140
B6 -0.05015 0.10203 0.08047
B7 -0.00528 0.00096 -0.00002
B8 -0.00869 -0.01218 -0.00241
O1 0.00070 -0.00020 0.00448
O2 -0.00660 0.00893 -0.01137
O3 -0.00072 0.00165 0.00494
O4 0.00184 0.00407 -0.00484
O5 -0.00123 0.00111 0.00563
O6 0.13193 -0.13797 -0.16277
O7 -0.00120 0.00029 0.00380
O8 -0.00355 -0.00282 -0.00343
O9 0.00603 0.00769 0.01726
O10 0.01059 0.00373 0.01442
O11 0.00096 -0.00386 0.00263
O12 -0.00922 -0.02173 0.01584
O13 0.00153 0.00002 0.00475
O14 -0.00682 0.03624 -0.02365
O15 -0.00043 0.00093 0.00391
O16 -0.03037 0.00756 -0.02337
O17 -0.00038 -0.00281 0.00365
O18 0.00014 0.00384 -0.00282
O19 0.00230 0.00104 0.00077
O20 -0.00003 0.01916 0.02320
O21 -0.00118 -0.00657 0.00631
O22 0.00254 -0.00415 -0.00260
O23 0.00071 0.00135 0.00070
O24 0.00273 0.00635 -0.00135
Ga1 0.00197 -0.00372 -0.01236
Ga2 -0.02911 0.00978 0.04597
Ga3 0.00053 0.00378 -0.00730
Ga4 0.00283 -0.00704 0.01258
Ga5 -0.00417 -0.00946 0.00015
Y1 -0.00972 -0.02003 0.03086
Y2 -0.00142 0.00542 -0.01318
Y3 0.00163 -0.00634 -0.01151

O6 moved by -0.00005 -0.00399 -0.01446; energy -45457.571305
B1 0.00182 -0.00051 0.00447
B2 0.00085 0.01019 -0.00335
B3 0.00266 -0.01030 0.00367
B4 -0.00729 -0.01023 -0.00686
B5 -0.00045 0.00100 0.00286
B6 0.05656 -0.10138 -0.08299
B7 -0.00204 -0.00059 0.00086
B8 0.00982 0.00909 0.00090
O1 -0.00129 0.00075 -0.00475
O2 0.00617 -0.01007 0.01199
O3 -0.00037 -0.00157 -0.00602
O4 -0.00211 -0.00456 0.00609
O5 -0.00010 0.00060 -0.00630
O6 -0.13769 0.14121 0.16880
O7 0.00142 0.00012 -0.00499
O8 0.00466 0.00277 0.00455
O9 -0.00725 -0.00327 -0.01722
O10 -0.01200 -0.00155 -0.01446
O11 -0.00049 0.00502 -0.00320
O12 0.00999 0.02153 -0.01583
O13 -0.00090 0.00105 -0.00527
O14 0.00563 -0.03749 0.02366
O15 0.00062 -0.00182 -0.00456
O16 0.02758 -0.00784 0.02329
O17 0.00137 0.00055 -0.00399
O18 0.00131 -0.00811 0.00315
O19 0.00074 -0.00113 -0.00128
O20 -0.00009 -0.01880 -0.02318
O21 0.00446 0.00408 -0.00743
O22 -0.00121 0.00245 0.00330
O23 0.00044 -0.00030 -0.00125
O24 -0.00338 -0.00749 0.00190
Ga1 -0.00259 0.00239 0.01335
Ga2 0.03226 -0.01362 -0.04917
Ga3 -0.00037 -0.00034 0.00896
Ga4 -0.00220 0.00844 -0.01374
Ga5 0.00415 0.00956 0.00013
Y1 0.00952 0.01923 -0.03082
Y2 0.00142 -0.00548 0.01319
Y3 -0.00165 0.00642 0.01153

O9 moved by 0.01500 0.00000 0.00000; energy -45457.570408
B1 0.01106 -0.00449 0.00027
B2 -0.00036 0.00536 -0.00082
B3 0.15625 -0.12224 0.00430
B4 -0.00146 0.00129 -0.00053
B5 -0.00409 -0.00160 -0.00323
B6 -0.00690 -0.00204 -0.00434
B7 -0.00237 0.00267 0.00090
B8 -0.00011 -0.00147 -0.00034
O1 -0.00220 -0.00071 -0.00008
O2 -0.00119 -0.00168 -0.00122
O3 -0.00392 -0.00833 -0.01273
O4 0.00044 -0.00232 -0.00098
O5 0.00095 0.00449 0.00749
O6 0.00020 0.00317 0.00689
O7 0.11511 -0.04461 0.00720
O8 0.00105 -0.00019 -0.00027
O9 -0.31912 0.18285 0.01174
O10 0.00026 0.00114 -0.00056
O11 -0.01221 -0.00331 0.00162
O12 -0.00043 -0.00023 -0.00080
O13 0.00433 0.00921 -0.00533
O14 0.00295 -0.00258 0.00704
O15 0.00142 -0.00045 0.00174
O16 0.00852 0.00075 -0.01003
O17 -0.00001 -0.00081 0.00119
O18 0.00128 -0.00296 0.00051
O19 0.00276 -0.00557 -0.00056
O20 -0.00019 0.00070 -0.00043
O21 0.00152 -0.00533 -0.00004
O22 0.00053 -0.00108 0.00030
O23 0.02853 0.00030 0.00553
O24 -0.00027 -0.00068 -0.00043
Ga1 0.00129 -0.00951 -0.01443
Ga2 0.00254 -0.00084 0.00257
Ga3 0.00008 0.00654 -0.00143
Ga4 -0.00012 0.00216 -0.00006
Ga5 0.01885 -0.00060 -0.00926
Y1 -0.00546 0.00105 0.00522
Y2 -0.00141 0.00179 0.00301
Y3 0.00189 0.00014 0.00037

O9 moved by -0.01500 0.00000 0.00000; energy -45457.570439
B1 -0.00768 0.00179 0.00177
B2 -0.00011 0.00194 -0.00115
B3 -0.15219 0.10464 -0.00084
B4 -0.00195 0.00145 -0.00144
B5 0.00307 0.00482 0.00464
B6 0.01422 0.00165 0.00367
B7 -0.00511 -0.00245 -0.00008
B8 0.00114 -0.00167 -0.00112
O1 0.00162 0.00125 -0.00018
O2 0.00069 0.00049 0.00177
O3 0.00297 0.00849 0.01178
O4 -0.00072 0.00187 0.00220
O5 -0.00229 -0.00279 -0.00813
O6 -0.00339 -0.00068 -0.00580
O7 -0.11337 0.04293 -0.00814
O8 0.00004 0.00012 0.00134
O9 0.31580 -0.16861 -0.01624
O10 -0.00125 0.00111 0.00089
O11 0.01249 0.00509 -0.00237
O12 0.00102 -0.00030 0.00107
O13 -0.00365 -0.00826 0.00502
O14 -0.00402 0.00157 -0.00656
O15 -0.00127 -0.00045 -0.00238
O16 -0.01158 -0.00066 0.01038
O17 0.00103 -0.00147 -0.00155
O18 0.00017 -0.00127 -0.00020
O19 0.00042 0.00541 0.00005
O20 0.00000 0.00017 0.00108
O21 0.00178 0.00287 -0.00109
O22 0.00081 -0.00063 0.00036
O23 -0.02760 0.00144 -0.00614
O24 -0.00037 -0.00040 0.00095
Ga1 -0.00500 0.00859 0.01822
Ga2 -0.00271 -0.00260 -0.00422
Ga3 0.00016 -0.00316 0.00315
Ga4 0.00076 -0.00083 -0.00095
Ga5 -0.01880 0.00133 0.00873
Y1 0.00535 -0.00086 -0.00509
Y2 0.00142 -0.00179 -0.00303
Y3 -0.00190 -0.00015 -0.00040

O9 moved by 0.00007 0.01500 0.00000; energy -45457.569495
B1 -0.00711 -0.00129 -0.00589
B2 0.00102 -0.00499 -0.00124
B3 -0.11417 0.25167 -0.03058
B4 -0.00093 0.00015 0.00064
B5 -0.00100 -0.00463 0.00424
B6 0.00278 0.01464 0.00100
B7 0.00504 -0.02061 -0.00055
B8 0.00033 0.00002 -0.00144
O1 0.00154 0.00364 0.00155
O2 0.00196 0.00219 0.00591
O3 0.00000 0.00681 0.01741
O4 -0.00103 0.00577 0.00297
O5 0.00341 -0.00678 0.00312
O6 0.00203 -0.00755 0.00877
O7 -0.04083 0.00298 -0.00278
O8 -0.00095 0.00069 -0.00164
O9 0.16389 -0.44064 0.05628
O10 0.00009 -0.00013 0.00078
O11 -0.00821 0.11053 -0.01341
O12 0.00011 -0.00064 -0.00015
O13 0.00133 0.00235 -0.01144
O14 -0.00920 0.00262 -0.01592
O15 -0.00075 0.00126 -0.00511
O16 0.00253 -0.00732 -0.00451
O17 0.00155 0.00625 -0.00475
O18 -0.00012 0.00382 -0.00267
O19 -0.00299 0.03513 0.00637
O20 0.00043 -0.00082 0.00098
O21 -0.00720 0.01717 0.00056
O22 0.00081 0.00106 -0.00214
O23 -0.00055 0.01934 0.00036
O24 -0.00084 -0.00047 -0.00121
Ga1 0.00611 0.04144 -0.00126
Ga2 0.00183 0.00327 -0.00253
Ga3 0.00331 -0.02901 0.00828
Ga4 0.00055 -0.00686 0.00460
Ga5 0.00174 0.01698 0.00238
Y1 -0.00815 -0.01709 -0.02256
Y2 0.00052 -0.00516 -0.00083
Y3 0.00111 0.00418 0.00642

O9 moved by -0.00007 -0.01500 0.00000; energy -45457.569326
B1 0.01058 -0.00131 0.00775
B2 -0.00150 0.01228 -0.00066
B3 0.13254 -0.28108 0.03591
B4 -0.00247 0.00260 -0.00259
B5 -0.00007 0.00755 -0.00285
B6 0.00456 -0.01485 -0.00188
B7 -0.01220 0.02106 0.00136
B8 0.00069 -0.00317 -0.00001
O1 -0.00216 -0.00320 -0.00175
O2 -0.00245 -0.00334 -0.00542
O3 -0.00119 -0.00692 -0.01842
O4 0.00072 -0.00619 -0.00178
O5 -0.00480 0.00838 -0.00386
O6 -0.00530 0.01013 -0.00752
O7 0.04171 -0.00193 0.00174
O8 0.00203 -0.00078 0.00269
O9 -0.18493 0.46622 -0.05819
O10 -0.00107 0.00238 -0.00046
O11 0.00916 -0.11273 0.01327
O12 0.00047 0.00008 0.00041
O13 -0.00065 -0.00099 0.01083
O14 0.00787 -0.00369 0.01615
O15 0.00100 -0.00205 0.00454
O16 -0.00565 0.00733 0.00503
O17 -0.00065 -0.00846 0.00457
O18 0.00157 -0.00807 0.00297
O19 0.00583 -0.03459 -0.00677
O20 -0.00061 0.00171 -0.00034
O21 0.01052 -0.01969 -0.00171
O22 0.00054 -0.00275 0.00278
O23 0.00174 -0.01830 -0.00075
O24 0.00020 -0.00059 0.00168
Ga1 -0.00712 -0.04254 0.00239
Ga2 -0.00196 -0.00672 0.00091
Ga3 -0.00329 0.03255 -0.00696
Ga4 0.00008 0.00815 -0.00552
Ga5 -0.00042 -0.01439 -0.00472
Y1 0.00829 0.01692 0.02274
Y2 -0.00053 0.00524 0.00083
Y3 -0.00108 -0.00426 -0.00636

O9 moved by 0.00005 0.00399 0.01446; energy -45457.571789
B1 -0.00729 -0.01097 -0.00206
B2 -0.00095 0.00258 -0.00145
B3 -0.02488 0.03583 0.07373
B4 -0.00218 0.00260 -0.00312
B5 0.00362 0.01044 0.00378
B6 0.00442 0.00327 -0.00024
B7 -0.00414 -0.00334 0.00220
B8 0.00079 -0.00313 -0.00371
O1 0.00294 0.00654 -0.00061
O2 -0.00024 0.00179 0.00104
O3 -0.00144 0.01740 0.02170
O4 0.00037 -0.00062 0.00081
O5 0.00760 0.00186 0.01315
O6 0.00183 0.00863 0.01704
O7 -0.01435 -0.00350 -0.02902
O8 0.00083 0.00072 0.00532
O9 0.06054 -0.06523 -0.12350
O10 -0.00122 0.00216 0.00592
O11 -0.00372 0.01908 -0.02371
O12 0.00151 -0.00089 0.00549
O13 -0.00489 -0.01407 0.00913
O14 0.00407 -0.01036 0.00963
O15 -0.00314 -0.00247 -0.00229
O16 -0.01296 -0.00032 0.01060
O17 0.00198 -0.00312 -0.00206
O18 0.00083 -0.00324 -0.00037
O19 0.00106 0.00425 -0.00526
O20 -0.00055 0.00227 0.00553
O21 0.00167 0.00264 -0.00298
O22 -0.00022 -0.00322 0.00402
O23 -0.00494 0.00487 -0.01164
O24 0.00064 -0.00072 0.00366
Ga1 -0.00554 0.00526 0.02820
Ga2 0.00215 -0.00703 -0.01378
Ga3 0.00154 -0.00466 0.00860
Ga4 -0.00114 0.00649 -0.00774
Ga5 -0.00058 0.01103 0.02329
Y1 -0.00454 -0.01208 0.00517
Y2 0.00129 -0.00585 -0.01263
Y3 -0.00078 0.00513 -0.01183

O9 moved by -0.00005 -0.00399 -0.01446; energy -45457.571790
B1 0.01057 0.00817 0.00403
B2 0.00050 0.00470 -0.00052
B3 0.02358 -0.04062 -0.07134
B4 -0.00123 0.00010 0.00117
B5 -0.00460 -0.00726 -0.00224
B6 0.00287 -0.00367 -0.00069
B7 -0.00318 0.00371 -0.00138
B8 0.00024 0.00004 0.00225
O1 -0.00351 -0.00594 0.00030
O2 -0.00022 -0.00300 -0.00041
O3 0.00027 -0.01687 -0.02217
O4 -0.00069 0.00024 0.00049
O5 -0.00861 -0.00014 -0.01348
O6 -0.00531 -0.00635 -0.01635
O7 0.01418 0.00440 0.02790
O8 0.00025 -0.00076 -0.00426
O9 -0.05791 0.06522 0.12153
O10 0.00023 0.00008 -0.00559
O11 0.00414 -0.01743 0.02321
O12 -0.00092 0.00038 -0.00524
O13 0.00541 0.01490 -0.00946
O14 -0.00533 0.00949 -0.00928
O15 0.00329 0.00158 0.00156
O16 0.01021 0.00041 -0.01037
O17 -0.00097 0.00088 0.00167
O18 0.00059 -0.00096 0.00072
O19 0.00196 -0.00430 0.00476
O20 0.00038 -0.00143 -0.00488
O21 0.00160 -0.00511 0.00183
O22 0.00156 0.00154 -0.00337
O23 0.00603 -0.00394 0.01111
O24 -0.00128 -0.00038 -0.00314
Ga1 0.00293 -0.00634 -0.02577
Ga2 -0.00234 0.00367 0.01217
Ga3 -0.00136 0.00794 -0.00676
Ga4 0.00178 -0.00526 0.00673
Ga5 0.00079 -0.01045 -0.02370
Y1 0.00457 0.01206 -0.00549
Y2 -0.00127 0.00576 0.01263
Y3 0.00078 -0.00507 0.01184

O10 moved by 0.01500 0.00000 0.00000; energy -45457.570075
B1 -0.00211 -0.00207 -0.00045
B2 -0.00552 -0.00135 -0.00499
B3 -0.00012 -0.00397 0.00169
B4 0.00321 0.01116 -0.00099
B5 0.00004 0.00134 0.00113
B6 0.01130 -0.00407 -0.00063
B7 -0.00322 0.00086 0.00095
B8 0.16488 -0.13907 -0.00556
O1 -0.00022 -0.00057 0.00142
O2 0.00470 0.01299 -0.00995
O3 0.00113 -0.00003 -0.00329
O4 0.00233 0.00013 0.00274
O5 -0.00039 0.00245 0.00238
O6 0.00073 0.00612 0.01094
O7 -0.00008 0.00041 -0.00168
O8 -0.00173 -0.00287 0.00233
O9 0.00003 0.00268 -0.00106
O10 -0.36362 0.19765 0.06386
O11 0.00028 0.00083 -0.00187
O12 0.02509 -0.01940 0.00564
O13 -0.00057 0.00082 -0.00208
O14 -0.00155 -0.00080 -0.00023
O15 0.00072 -0.00213 -0.00202
O16 -0.00390 -0.00587 -0.00776
O17 0.00398 0.00077 -0.00329
O18 0.00021 -0.00100 0.00137
O19 0.00151 -0.00042 -0.00097
O20 0.13881 -0.04435 0.00038
O21 0.00166 -0.00156 -0.00139
O22 0.00066 -0.00802 0.00154
O23 -0.00026 -0.00006 -0.00164
O24 -0.01369 -0.00860 0.00195
Ga1 0.00107 -0.00103 0.00360
Ga2 0.03209 -0.01770 -0.04160
Ga3 -0.00072 0.00310 0.00321
Ga4 -0.00043 0.00603 -0.00370
Ga5 -0.00197 0.00187 0.00316
Y1 0.00255 0.00061 0.00131
Y2 0.00825 0.01447 -0.01868
Y3 -0.00511 0.00067 0.00420

O10 moved by -0.01500 0.00000 0.00000; energy -45457.570094
B1 0.00549 -0.00061 0.00247
B2 0.00507 0.00867 0.00300
B3 0.00059 -0.00331 0.00026
B4 -0.00676 -0.00862 -0.00099
B5 -0.00112 0.00181 0.00033
B6 -0.00399 0.00378 -0.00013
B7 -0.00410 -0.00052 -0.00013
B8 -0.15847 0.12360 0.00459
O1 -0.00037 0.00111 -0.00172
O2 -0.00507 -0.01430 0.01070
O3 -0.00223 0.00010 0.00223
O4 -0.00267 -0.00056 -0.00150
O5 -0.00086 -0.00074 -0.00299
O6 -0.00402 -0.00362 -0.00978
O7 0.00038 0.00001 0.00044
O8 0.00291 0.00284 -0.00126
O9 -0.00147 0.00153 0.00076
O10 0.36171 -0.18394 -0.06872
O11 0.00021 0.00036 0.00132
O12 -0.02502 0.01972 -0.00553
O13 0.00119 0.00024 0.00157
O14 0.00037 -0.00024 0.00071
O15 -0.00051 0.00124 0.00135
O16 0.00094 0.00600 0.00831
O17 -0.00300 -0.00312 0.00304
O18 0.00126 -0.00321 -0.00108
O19 0.00153 0.00035 0.00050
O20 -0.13728 0.04291 0.00006
O21 0.00163 -0.00093 0.00025
O22 0.00064 0.00641 -0.00087
O23 0.00143 0.00110 0.00117
O24 0.01274 0.00843 -0.00156
Ga1 -0.00170 -0.00025 -0.00264
Ga2 -0.03733 0.01545 0.04472
Ga3 0.00090 0.00029 -0.00160
Ga4 0.00114 -0.00484 0.00282
Ga5 0.00197 -0.00187 -0.00317
Y1 -0.00256 -0.00062 -0.00131
Y2 -0.00852 -0.01413 0.01848
Y3 0.00495 -0.00051 -0.00410

O10 moved by 0.00007 0.01500 0.00000; energy -45457.569459
B1 0.00035 0.00983 0.00208
B2 0.00052 -0.00271 0.00274
B3 -0.00039 -0.00191 0.00011
B4 -0.00150 -0.02215 -0.00191
B5 0.00406 -0.00904 -0.00082
B6 -0.00320 -0.00096 -0.00509
B7 -0.00366 -0.00112 0.00206
B8 -0.11874 0.25306 -0.01020
O1 -0.00511 -0.00193 -0.00783
O2 0.00166 0.00059 -0.01242
O3 0.00140 -0.00689 -0.00344
O4 -0.00227 0.00061 -0.00488
O5 0.00093 -0.00664 0.00574
O6 0.00326 -0.00616 0.00532
O7 0.00086 -0.00090 -0.00006
O8 0.00063 0.02421 0.00543
O9 -0.00070 0.00085 0.00126
O10 0.17832 -0.44449 0.03846
O11 0.00003 0.00070 -0.00236
O12 -0.01631 0.02330 0.00017
O13 0.00256 0.00460 0.00596
O14 0.00082 0.00306 0.00089
O15 -0.00157 0.00564 0.00283
O16 -0.00056 0.00679 0.01191
O17 0.00246 0.01365 -0.00966
O18 0.00102 0.00529 -0.00390
O19 0.00155 0.00038 -0.00246
O20 -0.04193 -0.00211 0.00243
O21 0.00167 0.00011 -0.00270
O22 -0.00538 0.01720 0.00043
O23 0.00075 0.00127 0.00001
O24 -0.01374 0.11492 -0.00772
Ga1 0.00125 0.00296 -0.00135
Ga2 0.00083 0.03571 0.00492
Ga3 -0.00200 -0.00234 0.00584
Ga4 0.00521 -0.02792 0.01121
Ga5 0.00101 -0.00599 -0.00069
Y1 0.00113 0.00511 0.00674
Y2 0.01435 0.02950 -0.01384
Y3 -0.00959 -0.01605 -0.02520

O10 moved by -0.00007 -0.01500 0.00000; energy -45457.569316
B1 0.00299 -0.01241 -0.00015
B2 -0.00107 0.00977 -0.00476
B3 0.00085 -0.00539 0.00186
B4 -0.00174 0.02494 -0.00007
B5 -0.00507 0.01211 0.00232
B6 0.01053 0.00079 0.00422
B7 -0.00365 0.00148 -0.00122
B8 0.13874 -0.27746 0.00929
O1 0.00447 0.00241 0.00750
O2 -0.00209 -0.00142 0.01283
O3 -0.00246 0.00687 0.00234
O4 0.00206 -0.00093 0.00619
O5 -0.00222 0.00836 -0.00626
O6 -0.00662 0.00852 -0.00430
O7 -0.00056 0.00133 -0.00120
O8 0.00035 -0.02409 -0.00435
O9 -0.00074 0.00335 -0.00159
O10 -0.20016 0.46871 -0.03700
O11 0.00044 0.00050 0.00176
O12 0.01657 -0.02374 0.00020
O13 -0.00192 -0.00347 -0.00651
O14 -0.00201 -0.00419 -0.00038
O15 0.00173 -0.00648 -0.00351
O16 -0.00252 -0.00679 -0.01139
O17 -0.00146 -0.01575 0.00923
O18 0.00037 -0.00944 0.00430
O19 0.00148 -0.00046 0.00198
O20 0.04226 0.00373 -0.00156
O21 0.00162 -0.00258 0.00153
O22 0.00675 -0.01892 0.00022
O23 0.00041 -0.00025 -0.00049
O24 0.01375 -0.11951 0.00838
Ga1 -0.00184 -0.00425 0.00236
Ga2 -0.00108 -0.03904 -0.00651
Ga3 0.00215 0.00574 -0.00413
Ga4 -0.00469 0.02928 -0.01248
Ga5 -0.00104 0.00606 0.00072
Y1 -0.00110 -0.00518 -0.00662
Y2 -0.01317 -0.02800 0.01198
Y3 0.00971 0.01582 0.02528

O10 moved by 0.00005 0.00399 0.01446; energy -45457.571680
B1 -0.00140 0.00422 -0.00179
B2 0.00636 0.01479 0.00366
B3 -0.00020 -0.00411 -0.00262
B4 -0.00288 -0.00477 0.00074
B5 -0.00258 0.00244 -0.00001
B6 -0.00211 -0.00933 -0.00245
B7 -0.00424 0.00006 -0.00161
B8 -0.03903 0.06286 0.07647
O1 0.00074 -0.00375 0.00315
O2 -0.00975 -0.02337 0.01559
O3 -0.00125 0.00042 0.00353
O4 -0.00516 -0.00300 -0.00325
O5 0.00318 0.00368 0.01425
O6 0.01044 0.00419 0.01510
O7 -0.00003 0.00195 0.00455
O8 0.00226 0.00431 -0.00457
O9 -0.00142 0.00237 0.00582
O10 0.11533 -0.08572 -0.13348
O11 0.00109 -0.00012 0.00421
O12 -0.00753 0.00909 -0.01331
O13 0.00074 0.00119 0.00160
O14 0.00147 0.00505 -0.00048
O15 0.00074 -0.00013 0.00075
O16 -0.00191 0.01336 0.01498
O17 -0.00203 -0.00630 0.00621
O18 0.00214 -0.00463 -0.00159
O19 0.00193 0.00065 0.00297
O20 -0.02456 0.00328 -0.03174
O21 0.00075 -0.00281 0.00322
O22 -0.00002 0.00475 -0.00255
O23 0.00210 0.00083 0.00518
O24 -0.00713 0.02952 -0.02728
Ga1 0.00205 -0.00338 -0.01209
Ga2 -0.03058 0.01003 0.04960
Ga3 0.00067 0.00403 -0.00735
Ga4 0.00215 -0.00674 0.01068
Ga5 0.00277 -0.00563 -0.00983
Y1 -0.00155 0.00500 -0.01260
Y2 -0.00618 -0.00999 0.02659
Y3 -0.00537 -0.01431 -0.00026

O10 moved by -0.00005 -0.00399 -0.01446; energy -45457.571691
B1 0.00482 -0.00702 0.00370
B2 -0.00677 -0.00749 -0.00553
B3 0.00066 -0.00313 0.00456
B4 -0.00046 0.00753 -0.00267
B5 0.00156 0.00067 0.00144
B6 0.00934 0.00896 0.00168
B7 -0.00309 0.00025 0.00244
B8 0.03891 -0.06439 -0.07694
O1 -0.00132 0.00433 -0.00341
O2 0.00908 0.02182 -0.01478
O3 0.00022 -0.00034 -0.00461
O4 0.00483 0.00256 0.00441
O5 -0.00465 -0.00209 -0.01519
O6 -0.01329 -0.00163 -0.01363
O7 0.00035 -0.00155 -0.00578
O8 -0.00121 -0.00431 0.00562
O9 -0.00004 0.00183 -0.00612
O10 -0.11164 0.08434 0.12967
O11 -0.00061 0.00129 -0.00475
O12 0.00810 -0.00971 0.01351
O13 -0.00008 -0.00013 -0.00203
O14 -0.00263 -0.00605 0.00090
O15 -0.00058 -0.00070 -0.00134
O16 -0.00114 -0.01297 -0.01416
O17 0.00301 0.00405 -0.00655
O18 -0.00068 0.00044 0.00185
O19 0.00111 -0.00070 -0.00345
O20 0.02394 -0.00189 0.03284
O21 0.00253 0.00034 -0.00436
O22 0.00133 -0.00642 0.00319
O23 -0.00092 0.00023 -0.00565
O24 0.00649 -0.03020 0.02811
Ga1 -0.00271 0.00214 0.01308
Ga2 0.02690 -0.01290 -0.04915
Ga3 -0.00051 -0.00066 0.00894
Ga4 -0.00151 0.00789 -0.01146
Ga5 -0.00273 0.00555 0.00983
Y1 0.00155 -0.00495 0.01260
Y2 0.00638 0.01067 -0.02680
Y3 0.00545 0.01433 -0.00004

O13 moved by 0.01500 0.00000 0.00000; energy -45457.570821
B1 -0.00228 -0.00307 0.00036
B2 -0.00064 0.00398 -0.00204
B3 -0.01248 -0.00273 0.00581
B4 -0.00426 0.00372 0.00016
B5 0.12127 0.10059 0.01181
B6 0.00430 -0.00015 -0.00099
B7 -0.00238 -0.00170 0.00038
B8 0.00335 -0.00494 -0.00099
O1 0.00099 0.00602 -0.00106
O2 0.00060 -0.00052 0.00155
O3 0.00214 0.00880 -0.00104
O4 0.00002 0.00033 0.00267
O5 0.02346 -0.00939 -0.00301
O6 -0.00230 0.00132 0.00183
O7 0.01336 0.00074 0.01602
O8 0.00094 -0.00072 -0.00146
O9 0.00325 0.00308 -0.00579
O10 -0.00138 0.00341 -0.00003
O11 0.00556 -0.00383 -0.00672
O12 0.00026 -0.00047 -0.00051
O13 -0.26503 -0.13768 -0.06431
O14 -0.00079 -0.00069 0.00077
O15 0.07796 0.05928 -0.00031
O16 -0.00136 -0.00013 0.00120
O17 -0.01277 -0.01438 -0.00351
O18 0.00077 -0.00263 0.00131
O19 0.00104 0.00095 0.00062
O20 -0.00068 0.00436 0.00354
O21 -0.00009 0.00046 0.00214
O22 0.00071 -0.00566 0.00270
O23 0.00087 0.00066 0.00040
O24 0.00988 -0.00032 0.00462
Ga1 0.01922 -0.00677 0.01311
Ga2 -0.00084 -0.00391 -0.00358
Ga3 -0.00780 -0.00391 -0.00927
Ga4 0.00117 0.00305 -0.00322
Ga5 -0.00080 -0.00083 -0.00155
Y1 0.00230 -0.00169 -0.00580
Y2 0.00228 -0.00462 0.00408
Y3 0.02020 0.00999 0.04011

O13 moved by -0.01500 0.00000 0.00000; energy -45457.570820
B1 0.00582 0.00023 0.00161
B2 0.00017 0.00330 0.00005
B3 0.01293 -0.00453 -0.00375
B4 0.00083 -0.00091 -0.00213
B5 -0.12221 -0.10328 -0.01033
B6 0.00303 -0.00019 0.00015
B7 -0.00495 0.00205 0.00042
B8 -0.00227 0.00175 -0.00046
O1 -0.00164 -0.00548 0.00079
O2 -0.00107 -0.00066 -0.00096
O3 -0.00338 -0.00871 -0.00008
O4 -0.00031 -0.00073 -0.00138
O5 -0.02484 0.01168 0.00222
O6 -0.00099 0.00117 -0.00066
O7 -0.01300 -0.00029 -0.01739
O8 0.00016 0.00061 0.00252
O9 -0.00473 0.00113 0.00546
O10 0.00038 -0.00108 0.00035
O11 -0.00516 0.00498 0.00612
O12 0.00032 -0.00008 0.00075
O13 0.26388 0.14443 0.06198
O14 -0.00038 -0.00036 -0.00026
O15 -0.07886 -0.06213 -0.00034
O16 -0.00168 0.00020 -0.00071
O17 0.01366 0.01293 0.00298
O18 0.00067 -0.00159 -0.00097
O19 0.00200 -0.00101 -0.00106
O20 0.00043 -0.00338 -0.00281
O21 0.00340 -0.00295 -0.00328
O22 0.00059 0.00385 -0.00197
O23 0.00031 0.00036 -0.00085
O24 -0.01023 -0.00075 -0.00396
Ga1 -0.01953 0.00613 -0.01252
Ga2 0.00066 0.00045 0.00188
Ga3 0.00814 0.00731 0.01091
Ga4 -0.00052 -0.00172 0.00216
Ga5 0.00081 0.00086 0.00148
Y1 -0.00230 0.00165 0.00566
Y2 -0.00235 0.00455 -0.00392
Y3 -0.01776 -0.00977 -0.03770

O13 moved by 0.00007 0.01500 0.00000; energy -45457.568826
B1 -0.01281 -0.02420 0.00179
B2 -0.00001 0.00450 -0.00160
B3 0.00321 0.01482 0.00120
B4 -0.00214 -0.00141 0.00236
B5 0.09905 0.30946 -0.00301
B6 0.00289 -0.00119 0.00109
B7 -0.00480 -0.01060 -0.00052
B8 0.00428 -0.00238 -0.00504
O1 0.00495 0.02207 -0.00093
O2 -0.00008 -0.00141 0.00189
O3 0.00768 0.04598 0.00534
O4 0.00014 -0.00098 0.00084
O5 -0.01424 0.02143 0.00255
O6 -0.00157 0.00090 0.00014
O7 -0.00907 -0.01098 -0.01007
O8 0.00037 0.00072 -0.00288
O9 0.00809 0.00370 -0.01576
O10 -0.00021 0.00509 -0.00023
O11 -0.00479 -0.01132 0.01328
O12 -0.00001 0.00325 -0.00212
O13 -0.13213 -0.52521 0.03023
O14 -0.00084 0.00121 -0.00178
O15 0.05942 0.02098 0.00029
O16 -0.00039 0.00032 -0.00217
O17 -0.00795 0.11420 -0.00152
O18 0.00059 -0.00203 -0.00005
O19 0.00136 0.00678 0.00312
O20 0.00089 0.00107 0.00441
O21 0.00046 0.00354 0.00528
O22 -0.00014 -0.00269 -0.00337
O23 0.00096 0.00741 -0.00360
O24 -0.00013 -0.00269 0.00446
Ga1 -0.00535 0.02997 -0.00945
Ga2 -0.00046 -0.00417 -0.00087
Ga3 0.00977 -0.01624 -0.02382
Ga4 -0.00062 0.00328 0.00271
Ga5 0.00023 -0.00749 0.00418
Y1 -0.00142 0.00584 -0.00398
Y2 -0.00302 -0.02910 0.00737
Y3 -0.00215 0.02759 0.00021

O13 moved by -0.00007 -0.01500 0.00000; energy -45457.568649
B1 0.01605 0.02158 0.00019
B2 -0.00045 0.00275 -0.00033
B3 -0.00281 -0.02205 0.00069
B4 -0.00123 0.00405 -0.00436
B5 -0.11753 -0.33965 0.00365
B6 0.00444 0.00086 -0.00192
B7 -0.00247 0.01097 0.00142
B8 -0.00321 -0.00046 0.00354
O1 -0.00545 -0.02156 0.00067
O2 -0.00039 0.00022 -0.00134
O3 -0.00852 -0.04495 -0.00634
O4 -0.00047 0.00057 0.00037
O5 0.01265 -0.01971 -0.00310
O6 -0.00172 0.00157 0.00101
O7 0.00959 0.01134 0.00900
O8 0.00069 -0.00070 0.00401
O9 -0.00942 0.00043 0.01531
O10 -0.00077 -0.00300 0.00064
O11 0.00525 0.01271 -0.01377
O12 0.00064 -0.00377 0.00244
O13 0.15295 0.55824 -0.02603
O14 -0.00034 -0.00225 0.00224
O15 -0.06009 -0.02153 -0.00086
O16 -0.00264 -0.00027 0.00265
O17 0.00925 -0.12017 0.00125
O18 0.00086 -0.00214 0.00032
O19 0.00169 -0.00690 -0.00370
O20 -0.00107 -0.00028 -0.00371
O21 0.00281 -0.00598 -0.00649
O22 0.00145 0.00112 0.00401
O23 0.00020 -0.00644 0.00314
O24 -0.00066 0.00151 -0.00432
Ga1 0.00304 -0.02750 0.00693
Ga2 0.00030 0.00083 -0.00078
Ga3 -0.00981 0.01952 0.02566
Ga4 0.00126 -0.00213 -0.00363
Ga5 -0.00024 0.00754 -0.00414
Y1 0.00141 -0.00591 0.00399
Y2 0.00315 0.02924 -0.00772
Y3 0.00161 -0.02769 -0.00059

O13 moved by 0.00005 0.00399 0.01446; energy -45457.571581
B1 0.00026 -0.00654 0.00209
B2 -0.00078 0.00257 -0.00452
B3 -0.00446 0.00011 0.00258
B4 -0.00426 0.00671 -0.00076
B5 0.03304 0.08426 0.08159
B6 0.00480 0.00047 -0.00278
B7 -0.00299 -0.00084 0.00016
B8 0.00137 -0.01606 -0.00452
O1 -0.00036 0.00449 -0.00163
O2 0.00112 0.00097 0.00725
O3 0.00010 0.00809 -0.00723
O4 0.00099 0.00186 0.00659
O5 -0.00042 0.00771 -0.01240
O6 -0.00301 0.00149 0.00539
O7 0.01930 -0.00016 0.01804
O8 0.00147 -0.00280 -0.00035
O9 -0.00335 -0.00811 0.00794
O10 -0.00218 0.00827 0.00018
O11 -0.00607 0.01128 0.01556
O12 -0.00035 -0.00130 0.00017
O13 -0.09993 -0.11732 -0.13691
O14 0.00006 -0.00236 0.00369
O15 0.01670 -0.00063 -0.03053
O16 -0.00261 -0.00002 0.00450
O17 -0.00007 0.02249 -0.02600
O18 0.00002 -0.00349 0.00391
O19 0.00114 0.00069 0.00027
O20 0.00159 0.00769 0.00694
O21 0.00106 0.00087 -0.00082
O22 0.00159 -0.00871 0.00482
O23 0.00058 -0.00118 -0.00026
O24 0.00388 0.00314 0.02357
Ga1 0.00491 0.00038 0.03261
Ga2 -0.00092 -0.00640 -0.01062
Ga3 0.00418 -0.00766 0.00528
Ga4 -0.00043 0.00834 -0.01191
Ga5 0.00137 0.00613 -0.00766
Y1 -0.00049 -0.00676 -0.01695
Y2 -0.00052 -0.00624 0.00775
Y3 0.03369 0.00861 0.03497

O13 moved by -0.00005 -0.00399 -0.01446; energy -45457.571598
B1 0.00319 0.00380 -0.00015
B2 0.00031 0.00474 0.00254
B3 0.00499 -0.00742 -0.00075
B4 0.00081 -0.00390 -0.00117
B5 -0.03418 -0.08068 -0.07821
B6 0.00253 -0.00083 0.00196
B7 -0.00434 0.00118 0.00062
B8 -0.00032 0.01278 0.00307
O1 -0.00026 -0.00391 0.00137
O2 -0.00159 -0.00215 -0.00667
O3 -0.00119 -0.00807 0.00610
O4 -0.00128 -0.00228 -0.00531
O5 -0.00081 -0.00609 0.01162
O6 -0.00028 0.00101 -0.00423
O7 -0.01944 0.00068 -0.01967
O8 -0.00036 0.00268 0.00135
O9 0.00195 0.01244 -0.00832
O10 0.00119 -0.00593 0.00009
O11 0.00687 -0.01037 -0.01648
O12 0.00091 0.00076 0.00003
O13 0.09846 0.11640 0.13394
O14 -0.00123 0.00133 -0.00320
O15 -0.01610 0.00019 0.03010
O16 -0.00043 0.00011 -0.00402
O17 0.00118 -0.02431 0.02586
O18 0.00143 -0.00075 -0.00357
O19 0.00189 -0.00075 -0.00068
O20 -0.00175 -0.00672 -0.00621
O21 0.00221 -0.00337 -0.00024
O22 -0.00023 0.00691 -0.00411
O23 0.00062 0.00223 -0.00016
O24 -0.00456 -0.00416 -0.02265
Ga1 -0.00585 -0.00068 -0.03199
Ga2 0.00074 0.00292 0.00898
Ga3 -0.00401 0.01100 -0.00396
Ga4 0.00107 -0.00697 0.01086
Ga5 -0.00137 -0.00615 0.00759
Y1 0.00049 0.00678 0.01690
Y2 0.00050 0.00617 -0.00749
Y3 -0.03175 -0.00862 -0.03374

O14 moved by 0.01500 0.00000 0.00000; energy -45457.570636
B1 0.00128 -0.00115 0.00025
B2 0.00075 0.00010 -0.00158
B3 -0.00501 -0.00029 0.00337
B4 -0.01372 0.00311 0.00473
B5 0.00031 0.00144 0.00048
B6 0.14439 0.10941 0.02089
B7 0.00530 0.00436 0.00026
B8 0.00116 -0.00341 -0.00057
O1 0.00071 -0.00018 0.00106
O2 -0.00012 0.00542 -0.00062
O3 -0.00102 0.00038 0.00083
O4 0.00067 0.00689 -0.00014
O5 -0.00031 0.00103 -0.00003
O6 -0.01390 -0.00121 -0.00511
O7 0.00139 0.00018 -0.00229
O8 0.01205 0.00031 0.01259
O9 0.00273 -0.00652 0.00716
O10 -0.00144 0.00253 0.00190
O11 0.00031 -0.00021 -0.00098
O12 0.00384 -0.00308 -0.00375
O13 0.00011 0.00029 0.00049
O14 -0.28849 -0.15423 -0.04652
O15 -0.00014 -0.00037 0.00079
O16 0.08991 0.04404 0.00060
O17 -0.00036 -0.00094 0.00137
O18 0.02885 -0.00301 -0.00534
O19 -0.00055 0.00741 0.01034
O20 -0.00040 0.00157 0.00113
O21 0.00028 -0.00042 -0.00065
O22 0.00375 0.00032 -0.00788
O23 0.00156 -0.00272 -0.01039
O24 -0.00003 -0.00017 0.00013
Ga1 0.00241 -0.00181 -0.00030
Ga2 -0.00411 -0.00713 -0.00841
Ga3 -0.00229 -0.00046 -0.00273
Ga4 0.02039 -0.00110 0.01379
Ga5 0.00760 0.00598 0.01805
Y1 0.00112 -0.00469 0.00386
Y2 0.00179 -0.00126 -0.00520
Y3 -0.00078 -0.00040 -0.00160

O14 moved by -0.01500 0.00000 0.00000; energy -45457.570653
B1 0.00212 -0.00158 0.00170
B2 -0.00103 0.00705 -0.00035
B3 0.00544 -0.00694 -0.00143
B4 0.01032 -0.00045 -0.00649
B5 -0.00133 0.00169 0.00097
B6 -0.13938 -0.11873 -0.02198
B7 -0.01255 -0.00397 0.00064
B8 -0.00016 0.00030 -0.00091
O1 -0.00129 0.00072 -0.00130
O2 -0.00042 -0.00661 0.00116
O3 -0.00007 -0.00031 -0.00187
O4 -0.00118 -0.00743 0.00132
O5 -0.00103 0.00066 -0.00061
O6 0.01067 0.00456 0.00613
O7 -0.00106 0.00022 0.00107
O8 -0.01095 -0.00034 -0.01166
O9 -0.00424 0.01059 -0.00729
O10 0.00048 -0.00030 -0.00158
O11 0.00016 0.00137 0.00042
O12 -0.00334 0.00253 0.00391
O13 0.00052 0.00078 -0.00098
O14 0.28738 0.16165 0.04478
O15 0.00031 -0.00049 -0.00142
O16 -0.09400 -0.04595 -0.00022
O17 0.00134 -0.00130 -0.00167
O18 -0.02728 -0.00045 0.00552
O19 0.00348 -0.00735 -0.01066
O20 0.00021 -0.00070 -0.00046
O21 0.00300 -0.00203 -0.00050
O22 -0.00256 -0.00199 0.00854
O23 -0.00038 0.00377 0.00993
O24 -0.00059 -0.00093 0.00038
Ga1 -0.00301 0.00051 0.00125
Ga2 0.00413 0.00381 0.00687
Ga3 0.00243 0.00386 0.00432
Ga4 -0.01969 0.00316 -0.01536
Ga5 -0.00427 -0.00569 -0.01507
Y1 -0.00119 0.00467 -0.00376
Y2 -0.00178 0.00123 0.00515
Y3 0.00078 0.00042 0.00155

O14 moved by 0.00007 0.01500 0.00000; energy -45457.568919
B1 0.00205 0.00034 0.00042
B2 -0.01211 -0.01727 0.00081
B3 0.00148 -0.01047 0.00405
B4 -0.00194 0.01944 -0.00111
B5 -0.00065 -0.00050 0.00192
B6 0.11570 0.28207 0.00372
B7 0.00497 0.00173 -0.00553
B8 -0.00146 -0.01193 -0.00236
O1 0.00021 -0.00094 0.00196
O2 0.00538 0.01907 -0.00059
O3 -0.00053 -0.00139 -0.00044
O4 0.00769 0.04403 0.00500
O5 -0.00044 0.00073 -0.00147
O6 -0.00099 0.11949 0.00545
O7 -0.00056 0.00176 -0.00331
O8 -0.00376 -0.00834 -0.00452
O9 -0.00280 0.00534 -0.01131
O10 -0.00079 0.00477 0.00490
O11 0.00045 0.00664 -0.00221
O12 -0.00272 -0.00982 0.01100
O13 0.00015 0.00227 -0.00265
O14 -0.14985 -0.51264 0.01752
O15 0.00028 0.00034 -0.00148
O16 0.04013 0.00897 0.00274
O17 -0.00009 -0.00037 -0.00005
O18 0.00026 0.01671 -0.00047
O19 0.00143 0.00691 0.01563
O20 0.00034 0.00680 0.00446
O21 0.00097 0.00339 -0.00098
O22 0.01090 -0.00044 -0.01864
O23 -0.00260 -0.00728 0.00250
O24 -0.00017 0.00635 -0.00343
Ga1 -0.00255 0.00307 0.00536
Ga2 0.01072 -0.01691 -0.02134
Ga3 -0.00184 -0.00331 -0.00134
Ga4 -0.00652 0.03133 -0.01076
Ga5 -0.00649 0.04064 -0.00130
Y1 -0.00289 -0.02920 0.00648
Y2 -0.00100 0.00489 -0.00334
Y3 -0.00034 -0.00629 0.00472

O14 moved by -0.00007 -0.01500 0.00000; energy -45457.568806
B1 0.00136 -0.00309 0.00156
B2 0.01150 0.02471 -0.00277
B3 -0.00092 0.00305 -0.00215
B4 -0.00145 -0.01668 -0.00094
B5 -0.00038 0.00363 -0.00048
B6 -0.12686 -0.30851 -0.00627
B7 -0.01237 -0.00127 0.00630
B8 0.00254 0.00886 0.00100
O1 -0.00080 0.00147 -0.00222
O2 -0.00580 -0.02030 0.00115
O3 -0.00056 0.00146 -0.00065
O4 -0.00774 -0.04345 -0.00373
O5 -0.00090 0.00098 0.00080
O6 -0.00237 -0.12101 -0.00458
O7 0.00082 -0.00127 0.00213
O8 0.00493 0.00827 0.00565
O9 0.00131 -0.00089 0.01093
O10 -0.00022 -0.00249 -0.00463
O11 0.00006 -0.00542 0.00172
O12 0.00330 0.00943 -0.01068
O13 0.00049 -0.00118 0.00213
O14 0.16915 0.53721 -0.01188
O15 -0.00008 -0.00122 0.00084
O16 -0.04407 -0.00855 -0.00213
O17 0.00108 -0.00189 -0.00028
O18 0.00113 -0.02093 0.00084
O19 0.00170 -0.00709 -0.01604
O20 -0.00051 -0.00598 -0.00393
O21 0.00233 -0.00601 -0.00010
O22 -0.00947 -0.00135 0.01915
O23 0.00388 0.00824 -0.00310
O24 -0.00048 -0.00751 0.00393
Ga1 0.00187 -0.00442 -0.00434
Ga2 -0.01107 0.01336 0.01988
Ga3 0.00203 0.00678 0.00297
Ga4 0.00545 -0.02716 0.00667
Ga5 0.00678 -0.04055 0.00135
Y1 0.00301 0.02935 -0.00680
Y2 0.00099 -0.00494 0.00337
Y3 0.00034 0.00633 -0.00467

O14 moved by 0.00005 0.00399 0.01446; energy -45457.571529
B1 0.00117 -0.00181 -0.00260
B2 0.00093 -0.00109 0.00110
B3 -0.00606 0.00394 0.00295
B4 -0.00294 0.00150 -0.00029
B5 0.00065 0.00194 -0.00107
B6 0.05032 0.08187 0.07988
B7 0.00457 -0.00786 -0.00359
B8 0.00078 -0.00240 -0.00098
O1 0.00165 0.00085 0.00647
O2 -0.00093 0.00365 -0.00179
O3 -0.00039 0.00152 0.00473
O4 -0.00005 0.00466 -0.00641
O5 -0.00156 -0.00097 0.00423
O6 0.00075 0.03638 -0.02242
O7 0.00245 -0.00246 -0.00223
O8 0.01209 0.00073 0.01243
O9 0.00534 -0.01270 0.01072
O10 -0.00103 0.00270 0.00061
O11 -0.00045 -0.00135 -0.00094
O12 -0.00279 0.00819 0.01243
O13 0.00077 -0.00094 0.00309
O14 -0.08839 -0.12688 -0.14170
O15 -0.00081 0.00024 0.00364
O16 0.01833 0.00231 -0.02418
O17 -0.00103 -0.00067 0.00523
O18 0.00634 0.00337 -0.01159
O19 0.00343 0.01593 0.01914
O20 -0.00037 0.00191 0.00122
O21 -0.00061 0.00569 -0.00129
O22 -0.00518 -0.01101 0.01289
O23 -0.01027 0.00119 0.01627
O24 0.00034 -0.00194 0.00014
Ga1 0.00101 0.00416 -0.00963
Ga2 0.00507 -0.00998 0.00198
Ga3 -0.00327 -0.00435 -0.00982
Ga4 0.00609 0.00355 0.02866
Ga5 0.00440 0.00619 0.02780
Y1 -0.00050 -0.00603 0.01046
Y2 -0.00069 -0.00503 -0.01576
Y3 0.00083 0.00500 -0.00978

O14 moved by -0.00005 -0.00399 -0.01446; energy -45457.571545
B1 0.00224 -0.00089 0.00454
B2 -0.00139 0.00839 -0.00308
B3 0.00646 -0.01118 -0.00095
B4 -0.00041 0.00124 -0.00178
B5 -0.00167 0.00116 0.00254
B6 -0.04318 -0.08191 -0.07900
B7 -0.01180 0.00818 0.00444
B8 0.00024 -0.00074 -0.00052
O1 -0.00222 -0.00032 -0.00671
O2 0.00042 -0.00481 0.00233
O3 -0.00070 -0.00147 -0.00577
O4 -0.00026 -0.00514 0.00760
O5 0.00023 0.00265 -0.00486
O6 -0.00390 -0.03366 0.02392
O7 -0.00212 0.00285 0.00094
O8 -0.01132 -0.00077 -0.01165
O9 -0.00669 0.01665 -0.01081
O10 0.00003 -0.00047 -0.00021
O11 0.00092 0.00253 0.00034
O12 0.00358 -0.00897 -0.01247
O13 -0.00013 0.00203 -0.00359
O14 0.08534 0.12405 0.13885
O15 0.00099 -0.00109 -0.00429
O16 -0.02105 -0.00186 0.02495
O17 0.00200 -0.00156 -0.00554
O18 -0.00478 -0.00767 0.01184
O19 -0.00030 -0.01558 -0.01912
O20 0.00018 -0.00103 -0.00052
O21 0.00390 -0.00812 0.00010
O22 0.00663 0.00949 -0.01241
O23 0.01104 -0.00015 -0.01632
O24 -0.00095 0.00087 0.00041
Ga1 -0.00164 -0.00539 0.01059
Ga2 -0.00524 0.00651 -0.00390
Ga3 0.00338 0.00768 0.01142
Ga4 -0.00584 -0.00137 -0.03014
Ga5 -0.00234 -0.00612 -0.02639
Y1 0.00050 0.00596 -0.01023
Y2 0.00069 0.00508 0.01574
Y3 -0.00083 -0.00504 0.00973

O15 moved by 0.01500 0.00000 0.00000; energy -45457.568220
B1 -0.00394 -0.00271 0.00018
B2 0.00015 0.00284 -0.00066
B3 0.00318 0.00524 -0.00008
B4 -0.00064 -0.00187 0.00170
B5 0.38331 0.04738 -0.02028
B6 0.00314 0.00030 -0.00011
B7 -0.00300 -0.00097 0.00197
B8 -0.00270 -0.00299 -0.00218
O1 0.00408 0.00825 -0.00007
O2 -0.00028 -0.00041 0.00081
O3 0.00122 0.00261 0.00021
O4 -0.00003 -0.00007 0.00016
O5 -0.00218 0.00057 0.00205
O6 -0.00127 0.00044 0.00025
O7 -0.00472 -0.00043 -0.00356
O8 -0.00232 0.00089 0.00061
O9 0.00064 0.00124 -0.00329
O10 0.00012 -0.00053 0.00132
O11 0.01018 -0.00585 0.01373
O12 0.00087 -0.00004 0.00105
O13 0.07934 0.06082 0.00006
O14 -0.00082 -0.00034 -0.00076
O15 -0.61949 -0.05368 0.03046
O16 -0.00114 -0.00020 -0.00041
O17 0.13938 -0.04481 -0.01406
O18 0.00064 -0.00159 -0.00047
O19 0.00168 -0.00055 -0.00251
O20 0.00654 -0.00421 -0.00393
O21 -0.00214 -0.00012 -0.00068
O22 0.00321 0.00129 -0.00255
O23 0.00028 0.00097 -0.00065
O24 -0.00086 0.00043 0.00174
Ga1 0.00594 -0.01157 0.00937
Ga2 0.00082 -0.00029 -0.00013
Ga3 0.00006 0.00427 0.01698
Ga4 -0.00089 0.00056 -0.00007
Ga5 -0.00027 -0.00056 0.00184
Y1 -0.00174 0.00055 0.00137
Y2 0.00366 0.00791 -0.00890
Y3 -0.00002 -0.01278 -0.02054

O15 moved by -0.01500 0.00000 0.00000; energy -45457.568454
B1 0.00726 -0.00010 0.00178
B2 -0.00062 0.00446 -0.00131
B3 -0.00287 -0.01250 0.00205
B4 -0.00295 0.00463 -0.00368
B5 -0.33884 -0.03790 0.01841
B6 0.00420 -0.00065 -0.00071
B7 -0.00422 0.00118 -0.00109
B8 0.00371 -0.00015 0.00069
O1 -0.00441 -0.00752 -0.00013
O2 -0.00020 -0.00079 -0.00025
O3 -0.00227 -0.00247 -0.00126
O4 -0.00027 -0.00034 0.00109
O5 0.00086 0.00117 -0.00272
O6 -0.00202 0.00204 0.00089
O7 0.00498 0.00072 0.00245
O8 0.00341 -0.00089 0.00024
O9 -0.00205 0.00300 0.00291
O10 -0.00111 0.00277 -0.00096
O11 -0.00969 0.00712 -0.01458
O12 -0.00026 -0.00050 -0.00078
O13 -0.07747 -0.05794 -0.00066
O14 -0.00037 -0.00070 0.00121
O15 0.57236 0.04735 -0.02639
O16 -0.00189 0.00027 0.00087
O17 -0.13671 0.04076 0.01353
O18 0.00083 -0.00263 0.00078
O19 0.00132 0.00048 0.00200
O20 -0.00674 0.00502 0.00453
O21 0.00521 -0.00215 -0.00022
O22 -0.00189 -0.00301 0.00332
O23 0.00089 0.00012 0.00016
O24 0.00025 -0.00154 -0.00119
Ga1 -0.00640 0.01013 -0.00821
Ga2 -0.00097 -0.00313 -0.00150
Ga3 -0.00118 -0.00252 -0.01689
Ga4 0.00158 0.00078 -0.00091
Ga5 0.00024 0.00053 -0.00182
Y1 0.00179 -0.00051 -0.00139
Y2 -0.00343 -0.00799 0.00884
Y3 -0.00007 0.01341 0.02090

O15 moved by 0.00007 0.01500 0.00000; energy -45457.571163
B1 -0.00216 -0.02353 0.00073
B2 -0.00081 0.00571 -0.00318
B3 0.00679 0.00073 0.00643
B4 -0.00645 0.00537 0.00130
B5 0.03747 0.10242 0.00815
B6 0.00357 -0.00196 0.00016
B7 -0.00157 -0.01037 -0.00019
B8 0.00500 -0.00697 -0.00192
O1 0.01041 0.04492 -0.00111
O2 0.00019 -0.00150 0.00243
O3 0.00202 0.00921 0.00034
O4 0.00039 -0.00079 0.00303
O5 -0.00316 0.02363 -0.00368
O6 -0.00230 0.00194 0.00182
O7 -0.00135 0.00224 -0.01234
O8 0.00122 -0.00262 -0.00677
O9 -0.00071 0.00373 -0.00273
O10 -0.00218 0.00719 -0.00119
O11 0.00027 -0.00984 0.00196
O12 -0.00048 0.00038 -0.00304
O13 0.06184 0.02177 -0.00679
O14 -0.00052 0.00026 0.00072
O15 -0.05076 -0.21783 -0.06543
O16 -0.00155 0.00138 -0.00038
O17 -0.04256 -0.00381 0.00339
O18 0.00099 -0.00337 0.00243
O19 0.00037 0.00403 0.00310
O20 -0.00469 0.01132 0.00913
O21 -0.00683 0.00777 0.01656
O22 0.00069 -0.00835 0.00298
O23 0.00172 0.00691 -0.00049
O24 0.00356 0.00011 0.00756
Ga1 -0.00051 -0.01686 0.01046
Ga2 -0.00152 -0.00636 -0.00359
Ga3 0.00794 0.02965 0.00665
Ga4 0.00142 0.00598 -0.00409
Ga5 0.00018 -0.00444 -0.00252
Y1 -0.00014 0.00725 -0.00418
Y2 0.00745 -0.01907 0.01729
Y3 -0.02324 0.03374 0.01701

O15 moved by -0.00007 -0.01500 0.00000; energy -45457.571169
B1 0.00567 0.02076 0.00127
B2 0.00034 0.00157 0.00121
B3 -0.00636 -0.00792 -0.00449
B4 0.00299 -0.00263 -0.00329
B5 -0.04061 -0.10025 -0.00666
B6 0.00376 0.00162 -0.00099
B7 -0.00576 0.01068 0.00101
B8 -0.00394 0.00383 0.00045
O1 -0.01133 -0.04533 0.00080
O2 -0.00066 0.00031 -0.00184
O3 -0.00316 -0.00917 -0.00143
O4 -0.00069 0.00038 -0.00176
O5 0.00182 -0.02176 0.00298
O6 -0.00099 0.00054 -0.00065
O7 0.00170 -0.00185 0.01103
O8 -0.00010 0.00260 0.00783
O9 -0.00073 0.00043 0.00242
O10 0.00119 -0.00493 0.00153
O11 0.00024 0.01101 -0.00245
O12 0.00108 -0.00090 0.00331
O13 -0.06031 -0.02073 0.00605
O14 -0.00064 -0.00130 -0.00023
O15 0.05577 0.21834 0.06564
O16 -0.00149 -0.00131 0.00087
O17 0.04331 0.00203 -0.00360
O18 0.00046 -0.00084 -0.00210
O19 0.00268 -0.00406 -0.00354
O20 0.00448 -0.01034 -0.00840
O21 0.01020 -0.01024 -0.01790
O22 0.00062 0.00660 -0.00228
O23 -0.00055 -0.00586 -0.00001
O24 -0.00417 -0.00121 -0.00702
Ga1 -0.00019 0.01573 -0.00942
Ga2 0.00135 0.00293 0.00191
Ga3 -0.00949 -0.02765 -0.00727
Ga4 -0.00077 -0.00468 0.00308
Ga5 -0.00017 0.00445 0.00250
Y1 0.00013 -0.00727 0.00406
Y2 -0.00763 0.01903 -0.01732
Y3 0.02192 -0.03262 -0.01528

O15 moved by 0.00005 0.00399 0.01446; energy -45457.571452
B1 -0.00010 -0.01152 0.00131
B2 -0.00073 0.00284 -0.00486
B3 -0.00156 0.00852 0.00167
B4 0.00315 0.00879 -0.00332
B5 -0.00666 0.03826 0.08451
B6 0.00371 0.00092 -0.00301
B7 0.00252 -0.01447 0.00175
B8 0.00393 -0.00753 -0.00156
O1 0.00231 0.01785 -0.00804
O2 0.00161 -0.00050 0.00627
O3 0.00076 0.00289 -0.00346
O4 -0.00006 0.00201 0.00671
O5 0.00070 0.01099 -0.00781
O6 -0.00309 -0.00015 0.00558
O7 -0.00269 -0.01018 0.00675
O8 0.00124 -0.00713 0.01219
O9 0.00126 -0.00211 -0.00147
O10 -0.00257 0.00584 -0.00002
O11 0.01231 -0.00961 0.01590
O12 -0.00175 -0.00324 -0.00103
O13 0.01632 0.00661 -0.03265
O14 0.00050 -0.00144 0.00465
O15 0.01685 -0.12109 -0.15302
O16 -0.00168 -0.00018 0.00439
O17 -0.01084 0.00012 -0.03187
O18 0.00006 -0.00181 0.00579
O19 -0.00194 0.00440 0.00196
O20 -0.00541 0.01186 0.01172
O21 -0.01230 0.01913 0.02192
O22 -0.00237 -0.00550 0.00626
O23 0.00166 0.00623 -0.00053
O24 0.00380 0.00359 0.00773
Ga1 0.00243 -0.00237 0.01357
Ga2 -0.00149 -0.00356 -0.01014
Ga3 0.00377 0.01745 0.03335
Ga4 -0.00034 0.00041 -0.01459
Ga5 -0.00024 -0.00171 -0.00852
Y1 0.00065 0.00293 -0.01785
Y2 -0.00291 0.00263 0.01475
Y3 -0.02082 0.02982 0.03502

O15 moved by -0.00005 -0.00399 -0.01446; energy -45457.571457
B1 0.00345 0.00869 0.00065
B2 0.00026 0.00445 0.00288
B3 0.00200 -0.01584 0.00020
B4 -0.00655 -0.00596 0.00139
B5 0.00194 -0.03567 -0.08261
B6 0.00361 -0.00127 0.00218
B7 -0.00992 0.01492 -0.00101
B8 -0.00287 0.00430 0.00013
O1 -0.00287 -0.01715 0.00786
O2 -0.00209 -0.00068 -0.00570
O3 -0.00182 -0.00282 0.00240
O4 -0.00023 -0.00243 -0.00544
O5 -0.00199 -0.00927 0.00707
O6 -0.00020 0.00265 -0.00443
O7 0.00301 0.01081 -0.00806
O8 -0.00012 0.00690 -0.01098
O9 -0.00272 0.00632 0.00121
O10 0.00157 -0.00350 0.00029
O11 -0.01211 0.01093 -0.01671
O12 0.00231 0.00269 0.00123
O13 -0.01650 -0.00604 0.03170
O14 -0.00166 0.00039 -0.00415
O15 -0.00726 0.12178 0.15349
O16 -0.00137 0.00025 -0.00390
O17 0.01120 -0.00203 0.03197
O18 0.00138 -0.00242 -0.00547
O19 0.00505 -0.00445 -0.00234
O20 0.00516 -0.01082 -0.01092
O21 0.01589 -0.02212 -0.02365
O22 0.00366 0.00373 -0.00555
O23 -0.00048 -0.00524 0.00010
O24 -0.00437 -0.00457 -0.00713
Ga1 -0.00310 0.00123 -0.01278
Ga2 0.00131 0.00010 0.00849
Ga3 -0.00620 -0.01722 -0.03464
Ga4 0.00098 0.00092 0.01353
Ga5 0.00026 0.00173 0.00845
Y1 -0.00065 -0.00298 0.01779
Y2 0.00292 -0.00282 -0.01438
Y3 0.01912 -0.02748 -0.03319

O16 moved by 0.01500 0.00000 0.00000; energy -45457.568693
B1 0.00234 -0.00125 0.00116
B2 -0.00568 0.00413 -0.00118
B3 0.00394 -0.01087 0.00413
B4 0.00018 0.00955 -0.00400
B5 -0.00112 0.00089 0.00063
B6 0.33576 0.01291 -0.01512
B7 -0.00320 0.00087 -0.00113
B8 0.00203 -0.00131 0.00133
O1 -0.00024 -0.00004 0.00105
O2 0.00315 0.00211 0.00094
O3 -0.00073 -0.00062 -0.00143
O4 0.00139 0.00078 0.00072
O5 -0.00085 0.00107 -0.00099
O6 0.11365 -0.04816 -0.01666
O7 -0.00379 0.00111 0.00120
O8 -0.00369 0.00004 -0.00120
O9 0.00930 0.00612 -0.01316
O10 -0.00300 0.00219 -0.00041
O11 0.00093 0.00281 0.00069
O12 0.00863 -0.00332 0.01220
O13 0.00047 0.00166 -0.00170
O14 0.09195 0.04194 0.00883
O15 0.00047 -0.00046 -0.00048
O16 -0.55386 -0.00512 0.03291
O17 0.00048 -0.00109 0.00026
O18 0.00196 -0.00658 0.00091
O19 0.00183 0.00097 0.00265
O20 0.00007 -0.00074 -0.00302
O21 0.00099 -0.00206 0.00047
O22 0.00183 -0.00189 -0.00233
O23 -0.00153 0.00031 0.00165
O24 -0.00080 -0.00069 -0.00009
Ga1 -0.00397 0.00034 0.00137
Ga2 -0.00828 -0.01511 -0.00107
Ga3 0.00013 0.00136 -0.00031
Ga4 0.00547 -0.00573 0.00500
Ga5 0.00216 0.00670 -0.00789
Y1 0.00332 0.00722 -0.00852
Y2 -0.00168 0.00003 0.00054
Y3 0.00001 -0.00008 0.00205

O16 moved by -0.01500 0.00000 0.00000; energy -45457.568949
B1 0.00106 -0.00147 0.00079
B2 0.00506 0.00314 -0.00077
B3 -0.00367 0.00359 -0.00220
B4 -0.00373 -0.00681 0.00210
B5 0.00011 0.00222 0.00084
B6 -0.28723 -0.01122 0.01157
B7 -0.00403 -0.00041 0.00188
B8 -0.00089 -0.00188 -0.00270
O1 -0.00034 0.00056 -0.00131
O2 -0.00344 -0.00321 -0.00036
O3 -0.00037 0.00069 0.00037
O4 -0.00164 -0.00116 0.00052
O5 -0.00047 0.00063 0.00033
O6 -0.11517 0.04874 0.01746
O7 0.00409 -0.00058 -0.00266
O8 0.00474 -0.00022 0.00242
O9 -0.01080 -0.00196 0.01316
O10 0.00184 0.00021 0.00091
O11 -0.00041 -0.00163 -0.00120
O12 -0.00801 0.00282 -0.01221
O13 0.00015 -0.00058 0.00119
O14 -0.09196 -0.04136 -0.00844
O15 -0.00028 -0.00040 -0.00017
O16 0.50884 0.00319 -0.02958
O17 0.00050 -0.00116 -0.00058
O18 -0.00038 0.00224 -0.00058
O19 0.00118 -0.00103 -0.00306
O20 -0.00029 0.00158 0.00359
O21 0.00228 -0.00049 -0.00158
O22 -0.00045 0.00023 0.00290
O23 0.00250 0.00056 -0.00230
O24 0.00015 -0.00036 0.00059
Ga1 0.00342 -0.00164 -0.00037
Ga2 0.00696 0.01079 -0.00131
Ga3 0.00001 0.00205 0.00191
Ga4 -0.00464 0.00686 -0.00584
Ga5 -0.00329 -0.00541 0.00887
Y1 -0.00309 -0.00716 0.00838
Y2 0.00173 -0.00001 -0.00053
Y3 -0.00004 0.00007 -0.00202

O16 moved by 0.00007 0.01500 0.00000; energy -45457.571367
B1 0.00125 -0.00002 -0.00083
B2 0.00188 -0.01862 0.00047
B3 -0.00625 0.00013 0.00389
B4 0.00485 0.00737 0.00459
B5 -0.00055 0.00014 0.00142
B6 0.01160 0.10348 0.01524
B7 -0.00487 -0.00976 -0.00034
B8 0.00215 -0.01133 -0.00093
O1 0.00003 -0.00008 0.00189
O2 0.00578 0.03464 -0.00129
O3 0.00038 -0.00041 0.00168
O4 0.00084 0.00800 0.00132
O5 -0.00041 -0.00055 0.00135
O6 -0.04925 0.00710 0.00699
O7 0.00040 -0.00094 -0.01217
O8 -0.00028 0.00108 -0.01256
O9 0.00001 -0.00521 0.00145
O10 -0.00639 0.00793 0.01186
O11 -0.00016 0.00099 -0.00257
O12 0.00032 -0.00982 0.00367
O13 0.00015 0.00084 -0.00041
O14 0.04506 0.00814 -0.00012
O15 -0.00014 0.00092 -0.00092
O16 -0.00616 -0.19172 -0.03791
O17 0.00011 -0.00070 0.00043
O18 -0.00481 0.03309 -0.00505
O19 0.00253 0.00364 0.00250
O20 -0.00060 0.00449 0.00380
O21 0.00082 0.00542 -0.00127
O22 0.00069 -0.00061 -0.00271
O23 0.00802 0.00749 0.01428
O24 0.00066 0.00629 -0.00090
Ga1 0.00042 0.00668 -0.00278
Ga2 -0.00503 0.00799 -0.01250
Ga3 -0.00006 -0.00226 -0.00106
Ga4 -0.00297 -0.01251 0.01076
Ga5 -0.00483 0.02657 0.00120
Y1 0.00517 -0.01945 0.01310
Y2 -0.00044 0.00596 -0.00384
Y3 0.00010 -0.00434 -0.00174

O16 moved by -0.00007 -0.01500 0.00000; energy -45457.571369
B1 0.00216 -0.00271 0.00278
B2 -0.00221 0.02592 -0.00242
B3 0.00672 -0.00744 -0.00196
B4 -0.00828 -0.00460 -0.00653
B5 -0.00047 0.00298 0.00003
B6 -0.00673 -0.10425 -0.01591
B7 -0.00246 0.01010 0.00117
B8 -0.00116 0.00821 -0.00054
O1 -0.00062 0.00062 -0.00214
O2 -0.00643 -0.03637 0.00181
O3 -0.00146 0.00048 -0.00273
O4 -0.00121 -0.00845 -0.00010
O5 -0.00093 0.00225 -0.00200
O6 0.04621 -0.00426 -0.00585
O7 -0.00006 0.00143 0.01102
O8 0.00143 -0.00119 0.01352
O9 -0.00150 0.00941 -0.00173
O10 0.00551 -0.00573 -0.01172
O11 0.00065 0.00023 0.00203
O12 0.00026 0.00929 -0.00340
O13 0.00048 0.00024 -0.00010
O14 -0.04580 -0.00935 0.00049
O15 0.00032 -0.00178 0.00027
O16 0.00720 0.19122 0.03770
O17 0.00088 -0.00155 -0.00075
O18 0.00618 -0.03666 0.00529
O19 0.00052 -0.00373 -0.00299
O20 0.00043 -0.00359 -0.00312
O21 0.00247 -0.00790 0.00015
O22 0.00065 -0.00112 0.00337
O23 -0.00673 -0.00643 -0.01454
O24 -0.00129 -0.00738 0.00138
Ga1 -0.00106 -0.00794 0.00378
Ga2 0.00416 -0.01232 0.00969
Ga3 0.00023 0.00567 0.00266
Ga4 0.00351 0.01394 -0.01171
Ga5 0.00344 -0.02507 0.00071
Y1 -0.00535 0.01946 -0.01317
Y2 0.00043 -0.00599 0.00379
Y3 -0.00009 0.00436 0.00174

O16 moved by 0.00005 0.00399 0.01446; energy -45457.571599
B1 0.00105 -0.00337 -0.00253
B2 0.00044 -0.00734 -0.00007
B3 0.00281 0.00715 -0.00008
B4 -0.00450 0.01322 -0.00046
B5 -0.00030 0.00404 -0.00149
B6 -0.01080 0.04586 0.08503
B7 -0.00870 -0.01421 0.00184
B8 0.00552 -0.01318 0.00089
O1 0.00147 0.00144 0.00544
O2 0.00112 0.01653 -0.00569
O3 0.00031 0.00278 0.00595
O4 0.00074 0.00251 -0.00208
O5 -0.00167 0.00083 0.00548
O6 -0.02282 0.01011 -0.02277
O7 0.00093 -0.00991 0.01147
O8 -0.00224 -0.01084 0.01078
O9 -0.01046 -0.00443 0.01212
O10 -0.00972 0.01404 0.01460
O11 -0.00226 -0.00467 -0.00170
O12 0.01030 -0.00811 0.01524
O13 0.00120 -0.00171 0.00461
O14 0.01179 0.00411 -0.02522
O15 -0.00059 -0.00068 0.00383
O16 0.02929 -0.08784 -0.14294
O17 -0.00031 -0.00314 0.00379
O18 -0.00102 0.01348 -0.00801
O19 0.00457 0.00357 0.00018
O20 -0.00237 0.00473 0.00255
O21 0.00072 0.00536 -0.00108
O22 0.00262 -0.00581 -0.00174
O23 0.01282 0.01779 0.01876
O24 0.00075 0.00453 -0.00046
Ga1 0.00002 0.00082 -0.01479
Ga2 -0.01170 -0.00793 0.00665
Ga3 0.00033 0.00086 -0.00613
Ga4 0.00198 0.00019 0.01303
Ga5 0.00135 0.00981 0.02555
Y1 -0.00232 -0.00074 0.01648
Y2 0.00022 0.00102 -0.01711
Y3 -0.00059 -0.00088 -0.00993

O16 moved by -0.00005 -0.00399 -0.01446; energy -45457.571599
B1 0.00235 0.00063 0.00448
B2 -0.00096 0.01462 -0.00189
B3 -0.00235 -0.01438 0.00207
B4 0.00109 -0.01056 -0.00154
B5 -0.00072 -0.00091 0.00295
B6 0.01480 -0.04637 -0.08556
B7 0.00130 0.01441 -0.00093
B8 -0.00460 0.01017 -0.00243
O1 -0.00207 -0.00089 -0.00570
O2 -0.00160 -0.01772 0.00631
O3 -0.00138 -0.00271 -0.00699
O4 -0.00103 -0.00295 0.00332
O5 0.00033 0.00085 -0.00613
O6 0.01905 -0.00739 0.02452
O7 -0.00058 0.01010 -0.01250
O8 0.00338 0.01102 -0.00990
O9 0.00878 0.00855 -0.01222
O10 0.00895 -0.01214 -0.01465
O11 0.00272 0.00583 0.00111
O12 -0.00997 0.00767 -0.01525
O13 -0.00056 0.00278 -0.00510
O14 -0.01352 -0.00541 0.02534
O15 0.00076 -0.00020 -0.00448
O16 -0.02533 0.08723 0.14232
O17 0.00130 0.00090 -0.00413
O18 0.00249 -0.01772 0.00826
O19 -0.00147 -0.00366 -0.00075
O20 0.00225 -0.00384 -0.00182
O21 0.00256 -0.00777 -0.00011
O22 -0.00130 0.00413 0.00245
O23 -0.01134 -0.01633 -0.01871
O24 -0.00138 -0.00567 0.00102
Ga1 -0.00065 -0.00206 0.01573
Ga2 0.01057 0.00293 -0.00989
Ga3 -0.00016 0.00253 0.00779
Ga4 -0.00138 0.00121 -0.01423
Ga5 -0.00306 -0.00735 -0.02351
Y1 0.00233 0.00059 -0.01625
Y2 -0.00023 -0.00106 0.01712
Y3 0.00060 0.00091 0.00989

Ga1 moved by 0.01500 0.00000 0.00000; energy -45457.571141
B1 0.07540 -0.02588 0.00825
B2 -0.00016 0.00350 -0.00130
B3 0.07286 -0.02754 0.01152
B4 -0.00255 0.00221 -0.00102
B5 -0.01466 -0.00803 -0.00571
B6 0.00125 -0.00038 0.00008
B7 -0.02402 -0.00972 -0.00550
B8 -0.00115 -0.00114 -0.00070
O1 -0.00800 0.01049 0.00135
O2 -0.00116 -0.00031 -0.00032
O3 0.01243 0.02418 0.01447
O4 0.00057 -0.00194 -0.00069
O5 0.01716 0.00521 -0.01814
O6 -0.00030 0.00349 0.00233
O7 0.01795 0.03030 0.01818
O8 0.00161 -0.00156 -0.00070
O9 0.00402 0.00848 -0.00761
O10 0.00088 0.00266 0.00219
O11 -0.00739 0.00860 0.00064
O12 -0.00052 -0.00051 -0.00033
O13 0.01961 -0.00380 0.00655
O14 0.00214 -0.00276 0.00223
O15 0.00623 -0.00062 0.00258
O16 -0.00522 0.00079 0.00037
O17 -0.00028 0.00378 0.00036
O18 0.00028 -0.00186 -0.00144
O19 0.00660 -0.00333 0.00240
O20 -0.00133 0.00154 -0.00065
O21 0.00173 0.00471 0.00041
O22 -0.00014 -0.00308 0.00138
O23 0.02062 -0.00536 0.00735
O24 0.00053 -0.00148 -0.00026
Ga1 -0.22125 -0.03741 -0.03783
Ga2 0.00136 -0.00325 -0.00169
Ga3 0.00716 -0.00104 0.00033
Ga4 0.00014 0.00279 0.00036
Ga5 0.01941 0.01464 -0.00504
Y1 -0.00958 0.00174 0.00526
Y2 -0.00916 0.00135 0.00486
Y3 0.01693 0.01053 -0.00451

Ga1 moved by -0.01500 0.00000 0.00000; energy -45457.571143
B1 -0.07246 0.02389 -0.00551
B2 -0.00029 0.00377 -0.00066
B3 -0.07195 0.01941 -0.01028
B4 -0.00085 0.00052 -0.00094
B5 0.01379 0.01136 0.00711
B6 0.00603 0.00005 -0.00088
B7 0.01654 0.00984 0.00641
B8 0.00219 -0.00201 -0.00076
O1 0.00752 -0.01006 -0.00163
O2 0.00067 -0.00087 0.00087
O3 -0.01262 -0.02245 -0.01402
O4 -0.00088 0.00152 0.00193
O5 -0.02294 -0.00275 0.02107
O6 -0.00296 -0.00099 -0.00115
O7 -0.01857 -0.03184 -0.02102
O8 -0.00052 0.00149 0.00176
O9 -0.00226 -0.00473 0.00488
O10 -0.00188 -0.00042 -0.00189
O11 0.00777 -0.00732 -0.00118
O12 0.00111 -0.00003 0.00059
O13 -0.01914 0.00472 -0.00684
O14 -0.00328 0.00169 -0.00173
O15 -0.00611 -0.00023 -0.00323
O16 0.00218 -0.00073 0.00008
O17 0.00129 -0.00613 -0.00070
O18 0.00116 -0.00233 0.00171
O19 -0.00351 0.00321 -0.00286
O20 0.00115 -0.00066 0.00131
O21 0.00155 -0.00713 -0.00154
O22 0.00148 0.00140 -0.00073
O23 -0.01948 0.00677 -0.00825
O24 -0.00117 0.00041 0.00078
Ga1 0.22201 0.03599 0.03788
Ga2 -0.00151 -0.00016 0.00006
Ga3 -0.00700 0.00446 0.00131
Ga4 0.00048 -0.00149 -0.00135
Ga5 -0.01922 -0.01438 0.00478
Y1 0.00951 -0.00170 -0.00519
Y2 0.00922 -0.00137 -0.00492
Y3 -0.01703 -0.01071 0.00474

Ga1 moved by 0.00007 0.01500 0.00000; energy -45457.570686
B1 0.02840 -0.00244 0.01147
B2 -0.00286 0.01259 -0.00227
B3 0.03092 -0.00908 0.01329
B4 -0.00263 0.00728 -0.00215
B5 0.00828 0.05835 -0.00779
B6 0.00391 -0.00911 -0.00014
B7 0.00526 0.05753 -0.01219
B8 -0.00008 -0.00979 0.00012
O1 -0.00658 -0.01685 -0.00552
O2 -0.00262 -0.00466 -0.00386
O3 0.01818 0.04764 0.02747
O4 0.00212 -0.00545 -0.00038
O5 -0.01227 0.03843 -0.00279
O6 -0.00155 0.00500 -0.00364
O7 0.02471 0.05739 0.03265
O8 0.00184 -0.00406 -0.00031
O9 -0.00986 0.04419 -0.00568
O10 -0.00087 0.00474 -0.00368
O11 -0.00670 -0.01691 -0.00580
O12 -0.00161 -0.00270 -0.00373
O13 -0.00541 0.02753 -0.00610
O14 -0.00174 0.00324 0.00416
O15 -0.01070 -0.01665 0.00230
O16 -0.00053 0.00734 -0.00031
O17 0.00592 -0.02975 0.00010
O18 0.00221 -0.00961 0.00831
O19 -0.00480 -0.01326 0.00297
O20 -0.00021 0.00576 -0.00141
O21 0.00656 -0.02939 -0.00079
O22 0.00200 -0.00486 0.00394
O23 -0.00211 0.03113 -0.00704
O24 0.00207 0.00213 0.00744
Ga1 -0.03778 -0.28131 -0.04718
Ga2 -0.00166 -0.00467 0.00436
Ga3 -0.00302 0.03921 0.00554
Ga4 0.00246 0.00451 -0.00650
Ga5 -0.01581 -0.01962 -0.01961
Y1 -0.00257 0.02775 0.02427
Y2 -0.00207 0.02442 0.02193
Y3 -0.00881 -0.01600 -0.02146

Ga1 moved by -0.00007 -0.01500 0.00000; energy -45457.570697
B1 -0.02505 -0.00069 -0.00933
B2 0.00241 -0.00529 0.00030
B3 -0.03041 0.00220 -0.01153
B4 -0.00078 -0.00456 0.00021
B5 -0.00912 -0.05570 0.00973
B6 0.00340 0.00874 -0.00063
B7 -0.01277 -0.05663 0.01245
B8 0.00112 0.00669 -0.00161
O1 0.00615 0.01756 0.00513
O2 0.00214 0.00345 0.00444
O3 -0.01686 -0.04531 -0.02557
O4 -0.00243 0.00503 0.00164
O5 0.01132 -0.03689 0.00189
O6 -0.00173 -0.00254 0.00477
O7 -0.02752 -0.06003 -0.03741
O8 -0.00075 0.00401 0.00135
O9 0.00821 -0.03996 0.00550
O10 -0.00011 -0.00249 0.00403
O11 0.00701 0.01794 0.00539
O12 0.00219 0.00219 0.00396
O13 0.00734 -0.02996 0.00863
O14 0.00056 -0.00423 -0.00370
O15 0.01094 0.01583 -0.00304
O16 -0.00248 -0.00727 0.00075
O17 -0.00495 0.02744 -0.00050
O18 -0.00078 0.00541 -0.00799
O19 0.00774 0.01316 -0.00333
O20 0.00002 -0.00491 0.00208
O21 -0.00326 0.02695 -0.00028
O22 -0.00067 0.00315 -0.00328
O23 0.00199 -0.02733 0.00396
O24 -0.00271 -0.00325 -0.00693
Ga1 0.03775 0.28160 0.04854
Ga2 0.00150 0.00127 -0.00598
Ga3 0.00317 -0.03581 -0.00391
Ga4 -0.00182 -0.00324 0.00551
Ga5 0.01577 0.01939 0.01954
Y1 0.00254 -0.02772 -0.02450
Y2 0.00211 -0.02447 -0.02176
Y3 0.00880 0.01625 0.02146

Ga1 moved by 0.00005 0.00399 0.01446; energy -45457.570592
B1 0.02287 0.03049 -0.00894
B2 0.00078 0.00426 0.00294
B3 0.02230 0.02729 -0.00987
B4 -0.00054 0.00186 0.00341
B5 -0.01297 -0.01441 -0.01162
B6 0.00064 -0.00125 0.01420
B7 -0.01630 -0.01795 -0.01208
B8 -0.00137 -0.00278 0.00940
O1 -0.01118 -0.02738 0.00716
O2 -0.00310 -0.00168 -0.00943
O3 0.03605 0.03801 0.05366
O4 0.00022 -0.00401 -0.00810
O5 -0.03437 0.01379 0.03884
O6 0.00225 -0.00105 -0.01249
O7 0.03934 0.04416 0.05489
O8 0.00090 -0.00356 -0.00886
O9 -0.01785 0.01153 0.02518
O10 0.00242 0.00029 -0.01297
O11 -0.01119 -0.02629 0.00880
O12 -0.00297 -0.00111 -0.01044
O13 0.01117 -0.00011 0.03244
O14 -0.00164 0.00513 -0.01011
O15 0.00566 0.00477 0.01092
O16 -0.00040 -0.00120 -0.01428
O17 -0.00120 0.00265 0.00784
O18 0.00155 0.00079 -0.00629
O19 0.00510 0.00725 0.01123
O20 0.00028 -0.00158 -0.01326
O21 -0.00076 0.00362 0.00914
O22 0.00318 0.00312 -0.00854
O23 0.01392 0.00023 0.02977
O24 -0.00226 0.00327 -0.01006
Ga1 -0.04682 -0.12143 -0.27270
Ga2 -0.00100 0.00373 0.02681
Ga3 -0.00032 0.01695 -0.03670
Ga4 0.00171 -0.00411 0.01988
Ga5 0.00157 -0.02462 0.02266
Y1 -0.00341 0.02963 0.02759
Y2 -0.00313 0.02781 0.03163
Y3 0.00089 -0.02607 0.02839

Ga1 moved by -0.00005 -0.00399 -0.01446; energy -45457.570585
B1 -0.01948 -0.03315 0.01086
B2 -0.00123 0.00299 -0.00488
B3 -0.02181 -0.03468 0.01191
B4 -0.00287 0.00091 -0.00538
B5 0.01198 0.01775 0.01303
B6 0.00669 0.00095 -0.01517
B7 0.00894 0.01807 0.01301
B8 0.00239 -0.00040 -0.01079
O1 0.01067 0.02785 -0.00740
O2 0.00262 0.00053 0.00996
O3 -0.03366 -0.03378 -0.05155
O4 -0.00053 0.00360 0.00932
O5 0.03023 -0.01183 -0.03786
O6 -0.00556 0.00355 0.01366
O7 -0.04266 -0.04824 -0.05897
O8 0.00019 0.00348 0.00994
O9 0.01838 -0.00752 -0.02682
O10 -0.00339 0.00196 0.01326
O11 0.01159 0.02753 -0.00936
O12 0.00356 0.00054 0.01072
O13 -0.01023 0.00046 -0.03257
O14 0.00045 -0.00622 0.01059
O15 -0.00554 -0.00566 -0.01154
O16 -0.00259 0.00123 0.01477
O17 0.00220 -0.00500 -0.00817
O18 -0.00011 -0.00497 0.00655
O19 -0.00203 -0.00730 -0.01172
O20 -0.00048 0.00248 0.01389
O21 0.00404 -0.00602 -0.01028
O22 -0.00185 -0.00483 0.00922
O23 -0.01318 0.00159 -0.03072
O24 0.00165 -0.00430 0.01057
Ga1 0.04725 0.12048 0.27313
Ga2 0.00084 -0.00714 -0.02843
Ga3 0.00048 -0.01353 0.03832
Ga4 -0.00108 0.00541 -0.02086
Ga5 -0.00150 0.02480 -0.02253
Y1 0.00336 -0.02990 -0.02760
Y2 0.00318 -0.02756 -0.03159
Y3 -0.00090 0.02590 -0.02852

Ga2 moved by 0.01500 0.00000 0.00000; energy -45457.571013
B1 -0.00003 -0.00073 0.00105
B2 -0.01452 -0.00500 -0.00613
B3 -0.00157 -0.00335 0.00110
B4 -0.01592 -0.00698 -0.00685
B5 -0.00119 0.00231 0.00062
B6 0.06701 -0.03108 -0.00150
B7 -0.00305 0.00229 0.00009
B8 0.07409 -0.02612 0.00343
O1 0.00060 -0.00100 -0.00027
O2 0.02031 -0.00761 0.00851
O3 -0.00161 0.00101 -0.00155
O4 0.00592 -0.00111 0.00293
O5 0.00103 0.00219 0.00177
O6 0.03681 0.00143 -0.02901
O7 -0.00112 0.00142 -0.00112
O8 0.00617 -0.00083 0.00341
O9 0.00189 0.00398 0.00162
O10 0.03679 0.00131 -0.03222
O11 0.00126 -0.00064 -0.00043
O12 0.02133 -0.01188 0.01267
O13 -0.00043 0.00017 -0.00101
O14 -0.00468 0.01031 0.00258
O15 0.00098 -0.00187 -0.00138
O16 -0.00882 -0.00429 -0.00985
O17 -0.00032 -0.00320 0.00102
O18 0.00069 0.00114 0.00075
O19 0.00158 -0.00019 0.00005
O20 0.00012 0.00857 0.00254
O21 0.00073 -0.00398 0.00065
O22 -0.00004 0.00415 0.00071
O23 -0.00177 -0.00140 -0.00314
O24 -0.00833 0.00933 0.00182
Ga1 0.00112 -0.00223 -0.00002
Ga2 -0.23864 0.03872 0.04693
Ga3 0.00031 0.00276 0.00114
Ga4 0.00740 -0.00248 -0.00007
Ga5 -0.01176 0.00282 0.00462
Y1 0.01930 0.01135 -0.00529
Y2 0.01803 0.00958 -0.00392
Y3 -0.00965 0.00116 0.00376

Ga2 moved by -0.01500 0.00000 0.00000; energy -45457.571010
B1 0.00342 -0.00197 0.00092
B2 0.01424 0.01248 0.00413
B3 0.00205 -0.00397 0.00083
B4 0.01234 0.00947 0.00494
B5 0.00017 0.00081 0.00084
B6 -0.06013 0.03132 0.00135
B7 -0.00428 -0.00193 0.00073
B8 -0.07268 0.02239 -0.00568
O1 -0.00118 0.00152 -0.00001
O2 -0.02100 0.00629 -0.00780
O3 0.00052 -0.00095 0.00048
O4 -0.00630 0.00072 -0.00169
O5 -0.00236 -0.00049 -0.00240
O6 -0.04612 0.00229 0.03477
O7 0.00142 -0.00100 -0.00011
O8 -0.00500 0.00074 -0.00234
O9 -0.00336 0.00022 -0.00198
O10 -0.03262 -0.00025 0.02813
O11 -0.00079 0.00184 -0.00011
O12 -0.02042 0.01136 -0.01252
O13 0.00106 0.00092 0.00050
O14 0.00357 -0.01150 -0.00212
O15 -0.00080 0.00101 0.00074
O16 0.00641 0.00482 0.01071
O17 0.00130 0.00094 -0.00135
O18 0.00077 -0.00545 -0.00044
O19 0.00146 0.00011 -0.00053
O20 -0.00112 -0.00884 -0.00295
O21 0.00257 0.00152 -0.00180
O22 0.00137 -0.00575 -0.00004
O23 0.00295 0.00244 0.00268
O24 0.00761 -0.01033 -0.00130
Ga1 -0.00175 0.00095 0.00101
Ga2 0.23956 -0.04124 -0.04807
Ga3 -0.00015 0.00065 0.00049
Ga4 -0.00677 0.00377 -0.00092
Ga5 0.01179 -0.00278 -0.00464
Y1 -0.01939 -0.01157 0.00557
Y2 -0.01794 -0.00942 0.00368
Y3 0.00960 -0.00115 -0.00371

Ga2 moved by 0.00007 0.01500 0.00000; energy -45457.571026
B1 0.00105 -0.01001 0.00234
B2 0.00908 0.06170 -0.00896
B3 0.00042 -0.01500 0.00276
B4 0.00688 0.06201 -0.01045
B5 -0.00126 0.00760 -0.00019
B6 0.02618 -0.00426 0.00680
B7 -0.00352 0.00805 -0.00025
B8 0.02493 0.00041 0.00737
O1 0.00203 0.00338 0.00705
O2 -0.00717 0.02926 -0.00849
O3 -0.00073 0.00462 -0.00245
O4 -0.01188 -0.01662 0.00184
O5 -0.00098 0.00463 -0.00482
O6 -0.01424 0.03925 0.00192
O7 -0.00015 0.00595 -0.00206
O8 -0.01066 -0.01610 0.00200
O9 0.00017 0.00711 -0.00707
O10 -0.01713 0.03870 0.00176
O11 0.00272 0.00512 0.00725
O12 -0.01131 0.04899 -0.02356
O13 -0.00187 -0.00195 -0.00439
O14 -0.00602 -0.01552 -0.00417
O15 0.00152 -0.00510 -0.00094
O16 -0.01422 0.01081 -0.00773
O17 0.00190 -0.00517 0.00338
O18 0.00557 -0.03292 0.00208
O19 0.00118 -0.00399 -0.00002
O20 0.00257 0.02831 0.00941
O21 0.00281 -0.00607 0.00289
O22 0.00634 -0.03000 0.00086
O23 -0.00158 -0.00451 -0.00509
O24 -0.00603 -0.01844 -0.00440
Ga1 -0.00185 -0.00361 0.00696
Ga2 0.03926 -0.23557 0.03511
Ga3 0.00114 0.00670 -0.00494
Ga4 -0.00241 0.03816 0.00496
Ga5 -0.00243 0.02425 0.01829
Y1 -0.00882 -0.01705 -0.02402
Y2 -0.00915 -0.01800 -0.02170
Y3 -0.00235 0.02487 0.02068

Ga2 moved by -0.00007 -0.01500 0.00000; energy -45457.571077
B1 0.00235 0.00726 -0.00036
B2 -0.00931 -0.05488 0.00746
B3 0.00004 0.00774 -0.00085
B4 -0.01050 -0.05877 0.00793
B5 0.00024 -0.00448 0.00164
B6 -0.01882 0.00349 -0.00752
B7 -0.00382 -0.00771 0.00109
B8 -0.02389 -0.00313 -0.00900
O1 -0.00263 -0.00282 -0.00731
O2 0.00813 -0.03467 0.01233
O3 -0.00035 -0.00455 0.00138
O4 0.01167 0.01625 -0.00068
O5 -0.00036 -0.00295 0.00414
O6 0.01146 -0.03697 -0.00109
O7 0.00046 -0.00554 0.00083
O8 0.01167 0.01599 -0.00086
O9 -0.00161 -0.00288 0.00678
O10 0.01568 -0.03623 -0.00116
O11 -0.00224 -0.00396 -0.00782
O12 0.01026 -0.04511 0.01978
O13 0.00250 0.00302 0.00390
O14 0.00496 0.01460 0.00453
O15 -0.00134 0.00422 0.00031
O16 0.01175 -0.00958 0.00921
O17 -0.00091 0.00294 -0.00372
O18 -0.00414 0.02866 -0.00184
O19 0.00187 0.00393 -0.00048
O20 -0.00424 -0.02903 -0.01074
O21 0.00047 0.00356 -0.00403
O22 -0.00500 0.02838 -0.00011
O23 0.00277 0.00558 0.00462
O24 0.00527 0.01718 0.00504
Ga1 0.00122 0.00233 -0.00597
Ga2 -0.03844 0.23227 -0.03482
Ga3 -0.00098 -0.00329 0.00657
Ga4 0.00303 -0.03686 -0.00595
Ga5 0.00248 -0.02424 -0.01809
Y1 0.00881 0.01732 0.02402
Y2 0.00916 0.01775 0.02171
Y3 0.00232 -0.02483 -0.02087

Ga2 moved by 0.00005 0.00399 0.01446; energy -45457.570950
B1 0.00125 -0.00238 0.01135
B2 -0.01406 -0.00876 -0.01078
B3 0.00016 -0.00695 0.01399
B4 -0.01412 -0.01451 -0.01394
B5 -0.00003 0.00210 0.00498
B6 0.02488 0.02540 -0.00689
B7 -0.00193 0.00327 0.00426
B8 0.02207 0.02998 -0.01336
O1 -0.00258 0.00354 -0.01066
O2 0.01034 -0.00270 0.03334
O3 -0.00115 -0.00225 -0.01406
O4 0.00627 0.00433 0.01341
O5 0.00195 0.00054 -0.01391
O6 -0.04670 0.01794 0.04757
O7 -0.00072 -0.00142 -0.01364
O8 0.00682 0.00517 0.01343
O9 0.00280 0.00176 -0.01454
O10 -0.04464 0.01656 0.04747
O11 -0.00130 0.00572 -0.01046
O12 0.01332 -0.01130 0.03961
O13 -0.00289 -0.00014 -0.01115
O14 -0.00941 -0.02438 0.00754
O15 0.00113 -0.00432 -0.00909
O16 -0.00437 -0.00716 0.00998
O17 0.00318 0.00260 -0.00871
O18 -0.00018 -0.00300 0.00634
O19 0.00036 -0.00288 -0.00663
O20 0.01589 0.01319 0.03374
O21 0.00443 0.00152 -0.00889
O22 -0.00102 0.00370 0.00845
O23 -0.00339 -0.00290 -0.01155
O24 -0.01157 -0.02904 0.01022
Ga1 -0.00157 0.00355 0.02846
Ga2 0.05616 -0.02981 -0.24681
Ga3 0.00068 -0.00252 0.02111
Ga4 -0.00087 0.01519 -0.03781
Ga5 -0.00627 0.02581 0.02540
Y1 0.00025 -0.02734 0.02430
Y2 0.00078 -0.02642 0.02840
Y3 -0.00396 0.02831 0.02952

Ga2 moved by -0.00005 -0.00399 -0.01446; energy -45457.570976
B1 0.00216 -0.00030 -0.00947
B2 0.01365 0.01628 0.00880
B3 0.00031 -0.00040 -0.01192
B4 0.01066 0.01698 0.01203
B5 -0.00100 0.00099 -0.00352
B6 -0.01750 -0.02582 0.00599
B7 -0.00539 -0.00290 -0.00344
B8 -0.02107 -0.03310 0.01195
O1 0.00197 -0.00306 0.01040
O2 -0.01060 0.00097 -0.03266
O3 0.00008 0.00229 0.01302
O4 -0.00664 -0.00478 -0.01216
O5 -0.00330 0.00115 0.01328
O6 0.04028 -0.01508 -0.04500
O7 0.00100 0.00187 0.01238
O8 -0.00567 -0.00520 -0.01238
O9 -0.00423 0.00243 0.01418
O10 0.04712 -0.01479 -0.04906
O11 0.00180 -0.00447 0.00990
O12 -0.01311 0.01172 -0.03967
O13 0.00353 0.00125 0.01062
O14 0.00825 0.02327 -0.00704
O15 -0.00096 0.00346 0.00842
O16 0.00232 0.00881 -0.00792
O17 -0.00219 -0.00483 0.00835
O18 0.00165 -0.00133 -0.00602
O19 0.00268 0.00279 0.00617
O20 -0.01861 -0.01539 -0.03586
O21 -0.00115 -0.00401 0.00778
O22 0.00234 -0.00527 -0.00779
O23 0.00457 0.00391 0.01113
O24 0.01091 0.02802 -0.00973
Ga1 0.00093 -0.00482 -0.02747
Ga2 -0.05497 0.02770 0.24700
Ga3 -0.00051 0.00592 -0.01949
Ga4 0.00150 -0.01389 0.03682
Ga5 0.00632 -0.02554 -0.02535
Y1 -0.00027 0.02716 -0.02449
Y2 -0.00077 0.02659 -0.02826
Y3 0.00393 -0.02856 -0.02956

Ga5 moved by 0.01500 0.00000 0.00000; energy -45457.571563
B1 -0.00107 -0.00002 0.00033
B2 -0.02096 0.01171 0.00268
B3 -0.02069 0.00461 0.00455
B4 -0.00442 0.00272 -0.00159
B5 0.00101 0.00061 0.00154
B6 0.06729 0.02995 -0.00577
B7 0.06042 0.03101 -0.00426
B8 0.00202 -0.00252 0.00008
O1 0.00177 -0.00265 -0.00060
O2 0.00161 -0.00472 -0.00038
O3 -0.00447 -0.00057 -0.00115
O4 0.00586 0.00431 -0.00164
O5 0.00224 0.00287 -0.00305
O6 -0.00607 -0.00915 -0.00085
O7 0.00621 0.00480 -0.00288
O8 -0.00339 -0.00064 -0.00013
O9 0.01803 0.00288 -0.00099
O10 -0.00246 0.00216 0.00273
O11 0.00212 -0.00359 -0.00094
O12 0.00234 -0.00317 -0.00031
O13 -0.00049 0.00077 0.00112
O14 0.00352 -0.00735 0.00423
O15 -0.00017 -0.00026 -0.00063
O16 0.00158 -0.00450 0.00332
O17 -0.00148 -0.00009 0.00241
O18 0.01962 -0.00094 -0.00108
O19 0.00388 -0.00376 0.00355
O20 -0.00034 0.00062 0.00002
O21 -0.00288 -0.01175 -0.00199
O22 0.00354 0.00115 -0.00235
O23 0.00834 -0.00596 0.00644
O24 -0.00111 -0.00030 0.00160
Ga1 0.01910 -0.01665 0.00653
Ga2 -0.01183 -0.00411 -0.00662
Ga3 -0.01172 -0.00068 -0.00503
Ga4 0.01954 -0.01513 0.00530
Ga5 -0.16546 -0.00206 -0.00653
Y1 0.00901 0.00018 0.00240
Y2 0.00116 0.00288 0.00073
Y3 -0.00122 -0.00264 -0.00080

Ga5 moved by 0.00007 0.01500 0.00000; energy -45457.571432
B1 0.00090 -0.01265 0.00148
B2 -0.01163 0.05652 -0.01437
B3 -0.01137 0.04880 -0.01197
B4 -0.00249 -0.00993 -0.00040
B5 0.00021 0.01162 -0.00002
B6 -0.02267 -0.01240 0.01108
B7 -0.02998 -0.01250 0.01200
B8 0.00122 0.00852 -0.00150
O1 -0.00150 0.00553 -0.00776
O2 -0.00390 -0.03073 0.00106
O3 -0.00080 0.00771 0.00033
O4 0.00717 -0.01198 0.00454
O5 -0.00027 0.00561 0.00368
O6 0.00527 -0.01346 -0.00524
O7 0.00739 -0.01155 0.00318
O8 0.00024 0.00765 0.00135
O9 -0.00209 0.01655 0.00764
O10 0.00138 -0.00492 -0.00397
O11 -0.00339 -0.02956 0.00044
O12 -0.00092 0.00497 -0.00751
O13 -0.00054 -0.00697 0.00819
O14 0.00538 0.04003 -0.00450
O15 -0.00046 -0.00487 -0.00089
O16 0.00518 0.02489 0.00113
O17 0.00235 -0.00713 -0.00429
O18 0.00037 0.01485 0.00595
O19 0.00693 0.02666 0.00242
O20 -0.00063 -0.00401 -0.00022
O21 0.00840 -0.01580 -0.00650
O22 0.00107 0.00397 0.00432
O23 0.00633 0.04105 -0.00511
O24 -0.00116 -0.00805 0.00871
Ga1 0.01426 -0.02017 -0.01974
Ga2 0.00269 0.02253 0.01902
Ga3 0.00278 0.02591 0.02081
Ga4 0.01495 -0.01914 -0.02075
Ga5 -0.00284 -0.18296 -0.00576
Y1 0.00254 0.04512 0.00387
Y2 0.00093 -0.00289 0.00680
Y3 -0.00130 0.00324 -0.00751

Ga5 moved by 0.00005 0.00399 0.01446; energy -45457.571304
B1 0.00398 -0.00369 0.01783
B2 0.01290 -0.01127 -0.00588
B3 0.01329 -0.01838 -0.00401
B4 0.00058 -0.00088 0.01568
B5 -0.00243 0.00368 0.00413
B6 -0.01716 0.02526 -0.00315
B7 -0.02446 0.02561 -0.00238
B8 -0.00141 0.00052 0.00269
O1 -0.00542 -0.00147 -0.01552
O2 0.00155 0.00092 0.00467
O3 -0.00063 -0.00155 -0.01563
O4 -0.00464 0.00931 0.01086
O5 0.00022 0.00804 -0.01190
O6 0.00781 -0.02500 0.00515
O7 -0.00431 0.00971 0.00965
O8 0.00041 -0.00166 -0.01458
O9 -0.00972 0.00954 0.02439
O10 0.00306 -0.00116 -0.01060
O11 0.00203 0.00202 0.00413
O12 -0.00483 -0.00198 -0.01522
O13 -0.00137 0.00255 -0.00671
O14 0.01594 0.00883 0.02575
O15 0.00170 -0.00406 -0.00828
O16 -0.00712 0.00595 0.02420
O17 0.00404 -0.00344 -0.01089
O18 -0.00802 0.00578 0.02435
O19 -0.00582 0.00830 0.02572
O20 0.00153 -0.00316 -0.00765
O21 0.01104 -0.02754 0.00403
O22 0.00158 0.00629 -0.01124
O23 0.01908 0.01001 0.02654
O24 -0.00200 0.00149 -0.00625
Ga1 -0.00109 -0.02483 0.02285
Ga2 0.00512 0.02211 0.02500
Ga3 0.00522 0.02578 0.02664
Ga4 -0.00052 -0.02339 0.02202
Ga5 -0.00727 -0.05423 -0.19256
Y1 -0.00273 0.01578 -0.04523
Y2 0.00049 0.00529 0.03573
Y3 -0.00063 -0.00508 0.02569

Y1 moved by 0.01500 0.00000 0.00000; energy -45457.571599
B1 0.00320 -0.00143 0.00193
B2 0.05413 0.01854 -0.00327
B3 0.05508 0.01218 -0.00075
B4 -0.00022 0.00129 -0.00002
B5 -0.00412 0.00236 -0.00041
B6 -0.01483 0.00920 0.00188
B7 -0.02230 0.00989 0.00264
B8 -0.00304 -0.00075 -0.00179
O1 -0.00118 -0.00026 0.00109
O2 0.02261 0.00063 0.03983
O3 -0.00064 -0.00018 -0.00138
O4 0.00036 -0.02825 -0.02110
O5 -0.00214 0.00151 0.00112
O6 0.00560 0.01980 -0.01462
O7 0.00057 -0.02718 -0.02175
O8 0.00045 -0.00023 -0.00031
O9 -0.00612 -0.00620 -0.00260
O10 0.00203 0.00221 -0.00173
O11 0.02658 0.00213 0.04185
O12 -0.00058 -0.00078 0.00132
O13 0.00264 -0.00090 -0.00040
O14 0.00057 -0.00345 0.00053
O15 -0.00169 -0.00055 0.00040
O16 0.00163 0.00525 -0.00363
O17 0.00307 0.00000 -0.00211
O18 -0.00468 -0.01019 -0.00231
O19 0.00478 0.00523 -0.00411
O20 -0.00184 0.00031 0.00103
O21 0.00915 0.01702 -0.01556
O22 -0.00079 -0.00019 0.00175
O23 0.00173 -0.00247 0.00005
O24 0.00196 -0.00195 0.00015
Ga1 -0.00991 -0.00317 -0.00235
Ga2 0.01916 -0.01043 0.00171
Ga3 0.01953 -0.00740 0.00362
Ga4 -0.00918 -0.00184 -0.00323
Ga5 0.00901 0.00250 -0.00355
Y1 -0.16066 -0.00218 0.00650
Y2 -0.00111 -0.00111 -0.00064
Y3 0.00118 0.00103 0.00018

Y1 moved by 0.00007 0.01500 0.00000; energy -45457.571113
B1 0.00214 0.00907 0.00040
B2 -0.02662 -0.00787 0.01427
B3 -0.02618 -0.01592 0.01637
B4 -0.00129 0.01182 -0.00161
B5 -0.00161 -0.01120 0.00200
B6 0.00174 0.05435 -0.01377
B7 -0.00574 0.05432 -0.01249
B8 -0.00057 -0.01433 0.00067
O1 -0.00109 -0.00715 0.00789
O2 0.01272 0.02699 0.00383
O3 -0.00086 -0.00518 -0.00107
O4 -0.01759 0.03742 0.02971
O5 0.00168 -0.00532 -0.00538
O6 0.01745 0.04243 -0.03228
O7 -0.01889 0.03960 0.03078
O8 0.00023 -0.00525 0.00005
O9 0.00009 -0.01489 -0.00812
O10 0.00014 0.00631 0.00388
O11 0.01274 0.02811 0.00296
O12 -0.00048 -0.00765 0.00817
O13 -0.00134 0.00644 -0.00889
O14 -0.00525 -0.02979 0.00215
O15 0.00063 0.00682 0.00076
O16 0.00578 -0.01949 0.00499
O17 0.00112 0.00399 0.00358
O18 0.00178 -0.01922 -0.00756
O19 0.00865 -0.01944 0.00432
O20 0.00042 0.00770 0.00136
O21 0.01938 0.03750 -0.03076
O22 0.00303 -0.00706 -0.00470
O23 -0.00409 -0.02874 0.00161
O24 -0.00198 0.00531 -0.00841
Ga1 0.00133 0.02704 0.02384
Ga2 0.01149 -0.01920 -0.02433
Ga3 0.01161 -0.01538 -0.02272
Ga4 0.00201 0.02839 0.02258
Ga5 0.00021 0.04513 0.00388
Y1 -0.00292 -0.22548 -0.00876
Y2 -0.00105 0.00349 -0.00731
Y3 0.00119 -0.00366 0.00814

Y1 moved by 0.00005 0.00399 0.01446; energy -45457.570575
B1 -0.00013 0.00056 0.00456
B2 -0.02282 0.03488 -0.00112
B3 -0.02255 0.02761 0.00064
B4 -0.00352 0.00324 0.00264
B5 0.00075 -0.00076 0.02186
B6 0.01604 -0.01967 -0.01118
B7 0.00868 -0.01905 -0.01052
B8 0.00177 -0.00378 0.02014
O1 -0.00212 0.00306 -0.00781
O2 0.04536 0.00931 0.03766
O3 0.00120 -0.00386 -0.00854
O4 -0.02800 0.03342 0.04208
O5 0.00337 -0.00182 -0.01276
O6 -0.01793 -0.01116 0.02946
O7 -0.02992 0.03714 0.04334
O8 0.00228 -0.00390 -0.00752
O9 0.00446 -0.02437 0.00914
O10 0.00096 0.00889 -0.01323
O11 0.04817 0.01063 0.03830
O12 -0.00154 0.00254 -0.00762
O13 -0.00565 -0.00173 -0.01843
O14 0.00185 -0.00186 0.00929
O15 0.00158 -0.00244 -0.01677
O16 -0.00776 0.00761 0.01433
O17 0.00191 0.00673 -0.01355
O18 0.00597 -0.02847 0.00938
O19 -0.00467 0.00745 0.01390
O20 0.00136 -0.00164 -0.01611
O21 -0.01495 -0.01445 0.02850
O22 0.00470 -0.00346 -0.01215
O23 0.00302 -0.00097 0.00886
O24 -0.00626 -0.00278 -0.01788
Ga1 0.00514 0.03039 0.02776
Ga2 -0.00223 -0.02935 0.02389
Ga3 -0.00201 -0.02615 0.02520
Ga4 0.00578 0.03131 0.02678
Ga5 0.00239 0.01574 -0.04524
Y1 0.00527 -0.06849 -0.28940
Y2 -0.00075 -0.00736 0.03061
Y3 0.00083 0.00700 0.04153

Y2 moved by 0.01500 0.00000 0.00000; energy -45457.571789
B1 0.05088 0.01369 -0.00069
B2 0.00125 0.00371 0.00012
B3 0.00170 -0.00359 0.00207
B4 0.04795 0.01726 -0.00210
B5 -0.02048 0.01048 0.00186
B6 0.00100 0.00058 -0.00127
B7 -0.00628 0.00093 -0.00040
B8 -0.01959 0.00762 0.00033
O1 0.01461 -0.00002 0.03119
O2 -0.00124 -0.00140 0.00150
O3 -0.00101 -0.01875 -0.01490
O4 -0.00014 -0.00044 -0.00033
O5 -0.00561 -0.00826 -0.00332
O6 0.00122 0.00240 -0.00125
O7 0.00016 -0.00001 -0.00156
O8 -0.00009 -0.01832 -0.01335
O9 -0.00213 0.00263 0.00102
O10 0.00794 0.01464 -0.01000
O11 -0.00075 -0.00020 0.00092
O12 0.01817 -0.00038 0.03360
O13 0.00262 -0.00254 0.00007
O14 0.00121 -0.00153 -0.00023
O15 0.00358 0.00705 -0.00544
O16 -0.00323 -0.00039 0.00060
O17 0.00884 0.01280 -0.01066
O18 -0.00070 -0.00158 0.00135
O19 -0.00018 -0.00046 0.00012
O20 0.00351 0.00799 -0.00478
O21 0.00445 -0.00012 -0.00234
O22 -0.00427 -0.01018 -0.00267
O23 0.00236 -0.00047 -0.00066
O24 0.00200 -0.00366 0.00058
Ga1 -0.00946 -0.00266 -0.00214
Ga2 0.01800 -0.01112 0.00263
Ga3 0.01798 -0.00737 0.00396
Ga4 -0.00892 -0.00141 -0.00321
Ga5 0.00116 0.00092 0.00025
Y1 -0.00111 -0.00104 -0.00049
Y2 -0.13532 -0.00856 0.00185
Y3 0.00992 0.00176 -0.00224

Y2 moved by 0.00007 0.01500 0.00000; energy -45457.571501
B1 -0.02077 -0.01546 0.01503
B2 0.00068 0.01371 -0.00141
B3 0.00112 0.00645 0.00050
B4 -0.02420 -0.01345 0.01313
B5 -0.00145 0.05102 -0.01434
B6 0.00325 -0.01074 0.00139
B7 -0.00405 -0.01041 0.00231
B8 -0.00057 0.04761 -0.01539
O1 0.00845 0.02658 0.00144
O2 -0.00080 -0.00824 0.00844
O3 -0.01051 0.02821 0.01790
O4 -0.00042 -0.00518 0.00018
O5 -0.00090 -0.01351 -0.00898
O6 -0.00126 0.00645 0.00478
O7 -0.00011 -0.00477 -0.00101
O8 -0.01057 0.02950 0.02075
O9 0.00107 -0.00312 -0.00473
O10 0.01329 0.02894 -0.01757
O11 -0.00030 -0.00703 0.00791
O12 0.00866 0.02601 0.00146
O13 -0.00425 -0.02862 0.00142
O14 -0.00182 0.00442 -0.00636
O15 0.00815 -0.01951 0.00785
O16 -0.00150 0.00600 -0.00031
O17 0.01539 0.02858 -0.01992
O18 0.00250 -0.00729 -0.00445
O19 0.00152 0.00594 -0.00082
O20 0.00780 -0.01860 0.00826
O21 0.00204 0.00403 0.00361
O22 0.00021 -0.01506 -0.00858
O23 -0.00066 0.00542 -0.00685
O24 -0.00488 -0.02970 0.00184
Ga1 0.00102 0.02383 0.02234
Ga2 0.00949 -0.01948 -0.02337
Ga3 0.00968 -0.01646 -0.02174
Ga4 0.00160 0.02503 0.02159
Ga5 0.00289 -0.00290 0.00629
Y1 -0.00112 0.00349 -0.00859
Y2 -0.00919 -0.17376 -0.00880
Y3 0.00053 0.05207 0.00483

Y2 moved by 0.00005 0.00399 0.01446; energy -45457.570845
B1 -0.01892 0.02736 0.00627
B2 -0.00136 0.00508 0.00393
B3 -0.00089 -0.00227 0.00591
B4 -0.02253 0.03007 0.00420
B5 0.01154 -0.01747 -0.00350
B6 0.00440 -0.00067 0.01794
B7 -0.00292 -0.00026 0.01857
B8 0.01256 -0.02037 -0.00512
O1 0.03677 0.00860 0.03209
O2 -0.00211 0.00229 -0.00777
O3 -0.01956 0.01989 0.03169
O4 0.00155 -0.00442 -0.00844
O5 0.00405 -0.02770 0.00523
O6 0.00062 0.00845 -0.01310
O7 0.00186 -0.00396 -0.00970
O8 -0.02027 0.02253 0.03520
O9 0.00266 -0.00007 -0.01381
O10 -0.01474 -0.00389 0.02547
O11 -0.00162 0.00351 -0.00839
O12 0.03948 0.00820 0.03366
O13 0.00296 0.00010 0.00577
O14 -0.00591 -0.00242 -0.01639
O15 -0.00635 0.01128 0.01174
O16 -0.00099 -0.00203 -0.01602
O17 -0.01342 -0.00546 0.02485
O18 0.00411 -0.00433 -0.01346
O19 0.00202 -0.00214 -0.01648
O20 -0.00650 0.01205 0.01248
O21 0.00395 0.00587 -0.01424
O22 0.00533 -0.02950 0.00591
O23 -0.00471 -0.00138 -0.01682
O24 0.00232 -0.00114 0.00632
Ga1 0.00473 0.02671 0.03208
Ga2 -0.00112 -0.02752 0.02718
Ga3 -0.00103 -0.02391 0.02904
Ga4 0.00535 0.02834 0.03118
Ga5 0.00148 0.00577 0.03559
Y1 -0.00092 -0.00613 0.03027
Y2 -0.00084 -0.05475 -0.25592
Y3 -0.00104 0.01566 -0.05341

Y3 moved by 0.01500 0.00000 0.00000; energy -45457.571708
B1 -0.01602 0.00660 0.00180
B2 -0.00309 0.00379 -0.00197
B3 -0.00259 -0.00347 0.00003
B4 -0.01961 0.00963 -0.00024
B5 0.05242 0.01985 -0.00051
B6 0.00507 -0.00045 0.00031
B7 -0.00227 -0.00011 0.00113
B8 0.05388 0.01757 -0.00142
O1 0.00189 -0.00270 0.00033
O2 0.00187 -0.00205 -0.00032
O3 0.00290 0.00537 -0.00444
O4 -0.00279 -0.00026 0.00082
O5 0.00747 0.01629 -0.01253
O6 -0.00328 0.00203 0.00206
O7 -0.00246 0.00015 -0.00044
O8 0.00408 0.00539 -0.00340
O9 0.00115 0.00317 -0.00125
O10 -0.00551 -0.00861 -0.00277
O11 0.00232 -0.00084 -0.00083
O12 0.00250 -0.00330 0.00060
O13 0.01779 -0.00151 0.03304
O14 -0.00137 -0.00086 0.00121
O15 0.00023 -0.02333 -0.01508
O16 -0.00150 0.00013 -0.00041
O17 -0.00455 -0.01065 -0.00310
O18 0.00264 -0.00100 -0.00098
O19 0.00155 0.00006 -0.00088
O20 -0.00017 -0.02180 -0.01385
O21 0.00001 -0.00046 0.00090
O22 0.00899 0.01425 -0.01161
O23 -0.00019 0.00019 0.00071
O24 0.02018 -0.00244 0.03585
Ga1 0.01657 -0.00937 0.00369
Ga2 -0.00974 -0.00399 -0.00428
Ga3 -0.00950 -0.00057 -0.00257
Ga4 0.01740 -0.00841 0.00296
Ga5 -0.00122 -0.00129 -0.00029
Y1 0.00118 0.00118 0.00053
Y2 0.00992 0.00049 -0.00124
Y3 -0.14617 0.00132 -0.00156

Y3 moved by 0.00007 0.01500 0.00000; energy -45457.571344
B1 -0.00262 0.04885 -0.01460
B2 -0.00184 -0.00796 -0.00113
B3 -0.00136 -0.01526 0.00094
B4 -0.00616 0.05132 -0.01616
B5 -0.02342 -0.01503 0.01691
B6 0.00423 0.00931 -0.00156
B7 -0.00311 0.00966 -0.00077
B8 -0.02243 -0.01888 0.01553
O1 -0.00401 -0.02907 0.00135
O2 -0.00121 0.00565 -0.00757
O3 0.00650 -0.01537 0.00635
O4 -0.00020 0.00711 0.00202
O5 0.01507 0.03272 -0.02391
O6 0.00002 -0.00478 -0.00440
O7 0.00007 0.00753 0.00075
O8 0.00745 -0.01540 0.00719
O9 -0.00057 0.00636 0.00395
O10 -0.00004 -0.01480 -0.01043
O11 -0.00073 0.00679 -0.00814
O12 -0.00343 -0.02961 0.00153
O13 0.01049 0.02813 0.00135
O14 -0.00101 -0.00684 0.00718
O15 -0.01232 0.03189 0.01924
O16 -0.00159 -0.00431 0.00048
O17 0.00117 -0.01718 -0.01050
O18 0.00088 0.00209 0.00428
O19 0.00145 -0.00439 0.00006
O20 -0.01392 0.03439 0.02179
O21 0.00332 -0.00730 -0.00551
O22 0.01524 0.02898 -0.02097
O23 0.00018 -0.00578 0.00672
O24 0.00945 0.02704 0.00158
Ga1 0.01040 -0.01705 -0.02200
Ga2 0.00100 0.02309 0.02194
Ga3 0.00121 0.02657 0.02331
Ga4 0.01101 -0.01540 -0.02300
Ga5 -0.00264 0.00324 -0.00616
Y1 0.00104 -0.00366 0.00828
Y2 0.00180 0.05206 0.00185
Y3 0.00064 -0.19471 0.00223

Y3 moved by 0.00005 0.00399 0.01446; energy -45457.570818
B1 0.01332 -0.02159 -0.00277
B2 0.00239 -0.00002 0.01816
B3 0.00284 -0.00718 0.01990
B4 0.00988 -0.01865 -0.00490
B5 -0.01701 0.03013 0.00674
B6 0.00125 0.00228 0.00499
B7 -0.00607 0.00258 0.00584
B8 -0.01609 0.02701 0.00514
O1 0.00260 0.00095 0.00564
O2 -0.00557 -0.00243 -0.01723
O3 -0.00628 0.01120 0.00953
O4 -0.00001 -0.00284 -0.01608
O5 -0.01384 -0.00722 0.02651
O6 0.00270 -0.00179 -0.01187
O7 0.00025 -0.00250 -0.01731
O8 -0.00516 0.01107 0.01067
O9 -0.00030 0.00935 -0.01260
O10 0.00361 -0.02756 0.00400
O11 -0.00507 -0.00122 -0.01773
O12 0.00319 0.00027 0.00593
O13 0.03937 0.00805 0.03368
O14 -0.00221 0.00233 -0.00889
O15 -0.02245 0.02266 0.03397
O16 0.00042 -0.00282 -0.00913
O17 0.00469 -0.02969 0.00361
O18 0.00113 0.00523 -0.01228
O19 0.00346 -0.00286 -0.00963
O20 -0.02451 0.02623 0.03660
O21 0.00598 -0.00422 -0.01305
O22 -0.01284 -0.00972 0.02752
O23 -0.00105 0.00338 -0.00941
O24 0.04099 0.00702 0.03558
Ga1 -0.00191 -0.02555 0.02880
Ga2 0.00378 0.02507 0.02922
Ga3 0.00396 0.02814 0.03081
Ga4 -0.00124 -0.02446 0.02758
Ga5 -0.00147 -0.00638 0.02605
Y1 0.00045 0.00686 0.04157
Y2 -0.00166 0.01853 -0.05421
Y3 -0.00154 -0.04965 -0.26096
```

The force constants are Φ(iα, jβ) = −ΔF(jβ)/Δu(iα), with the forces at rest taken off. In the first cell the force on B1 changes by -0.71902 eV/Å along its shift, so its spring that way is 0.71902/0.015 = 47.935 eV/Å² from this one sense. The two senses are averaged, and symmetry supplies the other atoms.

An exact Φ is symmetric, and each row sums to zero over the atoms, since moving the whole crystal costs nothing. The raw one is asymmetric by 0.0018 eV/Å² in root mean square and 0.021 at most, and its sums miss zero by up to 0.00027. Both faults were taken out. That repair, weighted by the masses and applied to a mode's eigenvector, measures the mode's noise, which is taken as no less than the root-mean-square asymmetry divided by the mode's mean mass, weighted by the squared displacements. For the lowest mode its size is 0.000141 eV/Å²/amu, which is worth 521.47 × √0.000141 = 6.2 cm⁻¹. A mode whose frequency is under its own noise can't be told from zero.

Each site's own block of Φ gives the springs that hold it when all other atoms stand still, and the frequencies at which it would rattle alone:

| Site | Atoms | Principal springs (eV/Å²) | Lone frequencies (cm⁻¹) |
| --- | --- | --- | --- |
| B1 | 2 | 16.46 49.22 52.34 | 643 1113 1147 |
| B2 | 2 | 16.28 47.93 50.54 | 640 1098 1128 |
| B5 | 2 | 16.92 48.66 50.43 | 652 1106 1126 |
| B6 | 2 | 16.35 46.09 50.14 | 641 1077 1123 |
| O1 | 2 | 6.69 17.35 42.60 | 337 543 851 |
| O2 | 2 | 6.99 17.49 38.71 | 345 545 811 |
| O3 | 2 | 6.80 18.10 39.68 | 340 555 821 |
| O4 | 2 | 7.64 20.38 42.14 | 360 589 846 |
| O5 | 2 | 6.79 16.81 42.10 | 340 534 846 |
| O6 | 2 | 7.38 18.80 40.83 | 354 565 833 |
| O9 | 2 | 7.73 14.70 38.55 | 362 500 809 |
| O10 | 2 | 6.52 17.49 40.48 | 333 545 829 |
| O13 | 2 | 6.79 16.77 40.02 | 340 534 825 |
| O14 | 2 | 8.21 15.67 40.23 | 373 516 827 |
| O15 | 2 | 6.55 16.87 40.23 | 334 535 827 |
| O16 | 2 | 7.73 14.05 35.59 | 362 489 778 |
| Ga1 | 2 | 13.26 15.20 23.06 | 227 243 300 |
| Ga2 | 2 | 10.90 18.23 20.14 | 206 267 280 |
| Ga5 | 1 | 10.94 12.07 13.42 | 207 217 229 |
| Y1 | 1 | 10.68 14.97 19.94 | 181 214 247 |
| Y2 | 1 | 8.89 11.65 17.60 | 165 189 232 |
| Y3 | 1 | 9.74 12.98 18.10 | 173 199 235 |

### The modes

Dividing Φ by the square roots of the two masses gives the dynamical matrix, whose eigenvalues are the squared frequencies. Three are the crystal's rigid translations, which leaves 117 optical modes. The matrix was first split by the point group's representations, so that each mode has a label however close two frequencies lie. By symmetry the optical modes are 54Ag, allowed in Raman spectra alone; 63Au, allowed in infrared spectra alone.

For the highest mode the eigenvalue is 6.8634 eV/Å²/amu, and 521.47 × √6.8634 = 1366.2 cm⁻¹. These are transverse frequencies, without the field of a long polar wave. The number of atoms that take part is the inverse of the sum of the squares of their shares of the kinetic energy.

| Mode | cm⁻¹ | THz | Symmetry | Allowed in | Atoms taking part | Kinetic energy and motion |
| --- | --- | --- | --- | --- | --- | --- |
| 1 | 68.4 | 2.05 | Au | infrared | 8.5 | Y 53%, Ga 26%, O 19% |
| 2 | 100.4 | 3.01 | Au | infrared | 4.1 | Y 71%, O 23% |
| 3 | 114.0 | 3.42 | Au | infrared | 5.7 | Y 71%, O 18% |
| 4 | 118.1 | 3.54 | Ag | Raman | 15.1 | Ga 47%, O 44% |
| 5 | 119.3 | 3.58 | Ag | Raman | 13.8 | Ga 50%, O 41% |
| 6 | 120.1 | 3.60 | Au | infrared | 4.2 | Y 70%, O 16% |
| 7 | 123.2 | 3.69 | Au | infrared | 8.7 | Y 48%, Ga 25%, O 24% |
| 8 | 133.2 | 3.99 | Ag | Raman | 14.5 | O 52%, Ga 42% |
| 9 | 139.5 | 4.18 | Au | infrared | 8.1 | Y 55%, Ga 24%, O 19% |
| 10 | 141.5 | 4.24 | Au | infrared | 9.8 | Y 41%, Ga 30%, O 26% |
| 11 | 148.3 | 4.44 | Au | infrared | 14.0 | Ga 36%, O 32%, Y 28% |
| 12 | 162.2 | 4.86 | Au | infrared | 7.9 | Ga 44%, O 33%, Y 17% |
| 13 | 162.6 | 4.87 | Au | infrared | 8.1 | Y 48%, Ga 32%, O 17% |
| 14 | 173.0 | 5.19 | Au | infrared | 6.8 | Ga 43%, O 32%, Y 20% |
| 15 | 178.5 | 5.35 | Ag | Raman | 6.0 | Ga 73%, O 23% |
| 16 | 190.3 | 5.71 | Au | infrared | 18.1 | O 55%, Y 24%, Ga 15% |
| 17 | 193.8 | 5.81 | Ag | Raman | 9.3 | Ga 58%, O 36% |
| 18 | 205.1 | 6.15 | Au | infrared | 11.9 | O 56%, Y 33% |
| 19 | 210.6 | 6.31 | Ag | Raman | 20.9 | O 78%; shifts BO₃ groups |
| 20 | 213.1 | 6.39 | Au | infrared | 10.2 | Y 42%, Ga 36%, O 19% |
| 21 | 216.3 | 6.49 | Ag | Raman | 14.9 | O 53%, Ga 41% |
| 22 | 220.4 | 6.61 | Au | infrared | 5.5 | Ga 48%, O 33% |
| 23 | 224.0 | 6.71 | Au | infrared | 16.2 | O 45%, Ga 36% |
| 24 | 226.4 | 6.79 | Au | infrared | 18.7 | O 54%, Ga 31% |
| 25 | 231.9 | 6.95 | Ag | Raman | 12.7 | O 49%, Ga 46% |
| 26 | 234.5 | 7.03 | Ag | Raman | 14.8 | O 56%, Ga 38% |
| 27 | 241.0 | 7.22 | Au | infrared | 14.8 | O 45%, Ga 42% |
| 28 | 241.4 | 7.24 | Ag | Raman | 24.5 | O 81%; shifts BO₃ groups |
| 29 | 249.8 | 7.49 | Au | infrared | 12.7 | Ga 45%, O 44% |
| 30 | 252.0 | 7.55 | Ag | Raman | 20.0 | O 84% |
| 31 | 262.2 | 7.86 | Au | infrared | 12.1 | O 51%, Ga 37% |
| 32 | 273.8 | 8.21 | Ag | Raman | 22.0 | O 65%, Ga 29% |
| 33 | 277.8 | 8.33 | Au | infrared | 13.9 | O 73%, Ga 18% |
| 34 | 282.0 | 8.45 | Ag | Raman | 26.5 | O 80%; shifts BO₃ groups |
| 35 | 284.8 | 8.54 | Au | infrared | 17.0 | O 46%, Ga 34%, Y 16% |
| 36 | 287.4 | 8.61 | Ag | Raman | 15.7 | O 70%, Ga 25% |
| 37 | 288.2 | 8.64 | Au | infrared | 27.3 | O 67%; shifts BO₃ groups |
| 38 | 291.4 | 8.73 | Au | infrared | 18.6 | O 71%, Ga 18% |
| 39 | 303.6 | 9.10 | Au | infrared | 23.8 | O 75% |
| 40 | 304.9 | 9.14 | Ag | Raman | 20.8 | O 82% |
| 41 | 312.7 | 9.38 | Ag | Raman | 20.0 | O 75%, Ga 16% |
| 42 | 319.0 | 9.56 | Au | infrared | 15.2 | O 81%; turns BO₃ groups |
| 43 | 324.8 | 9.74 | Ag | Raman | 17.7 | O 91%; turns BO₃ groups |
| 44 | 325.6 | 9.76 | Ag | Raman | 17.1 | O 85%; turns BO₃ groups |
| 45 | 332.2 | 9.96 | Au | infrared | 16.6 | O 49%, Ga 32%, Y 15% |
| 46 | 347.9 | 10.43 | Au | infrared | 18.1 | O 82% |
| 47 | 349.3 | 10.47 | Ag | Raman | 14.8 | O 80% |
| 48 | 353.7 | 10.60 | Au | infrared | 24.8 | O 76% |
| 49 | 355.5 | 10.66 | Au | infrared | 21.6 | O 83%; turns BO₃ groups |
| 50 | 358.9 | 10.76 | Au | infrared | 24.2 | O 81%; turns BO₃ groups |
| 51 | 359.7 | 10.78 | Ag | Raman | 13.5 | O 83%; stretches Ga–O |
| 52 | 363.3 | 10.89 | Au | infrared | 21.6 | O 82%; turns BO₃ groups |
| 53 | 377.1 | 11.30 | Au | infrared | 29.1 | O 77%; turns BO₃ groups |
| 54 | 380.6 | 11.41 | Ag | Raman | 22.0 | O 85%; turns BO₃ groups |
| 55 | 389.4 | 11.67 | Ag | Raman | 16.8 | O 88%; turns BO₃ groups |
| 56 | 394.4 | 11.82 | Ag | Raman | 22.1 | O 90%; turns BO₃ groups |
| 57 | 395.9 | 11.87 | Au | infrared | 21.7 | O 81%; turns BO₃ groups |
| 58 | 404.6 | 12.13 | Ag | Raman | 16.4 | O 86%; turns BO₃ groups |
| 59 | 408.5 | 12.25 | Au | infrared | 25.3 | O 67%, Ga 19%; stretches Ga–O |
| 60 | 413.1 | 12.38 | Ag | Raman | 18.8 | O 84%; turns BO₃ groups |
| 61 | 420.9 | 12.62 | Ag | Raman | 19.7 | O 78% |
| 62 | 430.3 | 12.90 | Au | infrared | 28.1 | O 75%; stretches Ga–O |
| 63 | 434.8 | 13.03 | Au | infrared | 22.1 | O 75% |
| 64 | 443.4 | 13.29 | Ag | Raman | 24.5 | O 77%, B 21% |
| 65 | 448.0 | 13.43 | Au | infrared | 27.9 | O 73%, B 19% |
| 66 | 452.7 | 13.57 | Ag | Raman | 17.9 | O 74%, B 19%; stretches Ga–O |
| 67 | 471.1 | 14.12 | Ag | Raman | 21.7 | O 66%, B 26% |
| 68 | 490.5 | 14.70 | Au | infrared | 28.0 | O 59%, B 30% |
| 69 | 497.7 | 14.92 | Ag | Raman | 23.2 | O 72%, B 27% |
| 70 | 615.3 | 18.45 | Ag | Raman | 8.1 | O 92%; bends BO₃ groups |
| 71 | 618.8 | 18.55 | Au | infrared | 16.0 | O 93%; bends BO₃ groups |
| 72 | 622.7 | 18.67 | Au | infrared | 18.6 | O 91%; bends BO₃ groups |
| 73 | 630.1 | 18.89 | Ag | Raman | 13.7 | O 94%; bends BO₃ groups |
| 74 | 643.4 | 19.29 | Au | infrared | 13.2 | O 92%; bends BO₃ groups |
| 75 | 648.7 | 19.45 | Au | infrared | 18.2 | O 91%; bends BO₃ groups |
| 76 | 650.1 | 19.49 | Ag | Raman | 14.7 | O 93%; bends BO₃ groups |
| 77 | 658.1 | 19.73 | Ag | Raman | 20.9 | O 92%; bends BO₃ groups |
| 78 | 658.9 | 19.75 | Au | infrared | 20.2 | O 91%; bends BO₃ groups |
| 79 | 667.2 | 20.00 | Au | infrared | 24.2 | O 91%; bends BO₃ groups |
| 80 | 667.9 | 20.02 | Ag | Raman | 20.4 | O 92%; bends BO₃ groups |
| 81 | 673.0 | 20.17 | Au | infrared | 15.9 | O 90%; bends BO₃ groups |
| 82 | 678.9 | 20.35 | Ag | Raman | 20.6 | O 91%; bends BO₃ groups |
| 83 | 679.2 | 20.36 | Au | infrared | 16.8 | O 89%; bends BO₃ groups |
| 84 | 682.2 | 20.45 | Ag | Raman | 24.3 | O 89%; bends BO₃ groups |
| 85 | 687.4 | 20.61 | Ag | Raman | 19.3 | O 93%; bends BO₃ groups |
| 86 | 716.0 | 21.46 | Au | infrared | 12.8 | B 74%, O 26%; bends BO₃ groups |
| 87 | 728.5 | 21.84 | Ag | Raman | 9.2 | B 66%, O 33%; bends BO₃ groups |
| 88 | 730.8 | 21.91 | Au | infrared | 9.4 | B 68%, O 32%; bends BO₃ groups |
| 89 | 737.6 | 22.11 | Ag | Raman | 9.4 | B 67%, O 32%; bends BO₃ groups |
| 90 | 739.8 | 22.18 | Au | infrared | 9.1 | B 69%, O 31%; bends BO₃ groups |
| 91 | 751.4 | 22.53 | Ag | Raman | 19.1 | B 56%, O 44%; bends BO₃ groups |
| 92 | 772.4 | 23.16 | Au | infrared | 21.3 | B 56%, O 42%; bends BO₃ groups |
| 93 | 790.5 | 23.70 | Ag | Raman | 19.3 | B 56%, O 41%; bends BO₃ groups |
| 94 | 930.5 | 27.90 | Ag | Raman | 6.3 | O 99%; stretches B–O symmetrically |
| 95 | 932.2 | 27.95 | Au | infrared | 6.3 | O 99%; stretches B–O symmetrically |
| 96 | 945.4 | 28.34 | Ag | Raman | 6.4 | O 99%; stretches B–O symmetrically |
| 97 | 946.4 | 28.37 | Au | infrared | 6.5 | O 99%; stretches B–O symmetrically |
| 98 | 954.0 | 28.60 | Ag | Raman | 6.4 | O 99%; stretches B–O symmetrically |
| 99 | 954.1 | 28.60 | Au | infrared | 6.7 | O 99%; stretches B–O symmetrically |
| 100 | 963.3 | 28.88 | Au | infrared | 6.6 | O 99%; stretches B–O symmetrically |
| 101 | 963.5 | 28.89 | Ag | Raman | 6.3 | O 99%; stretches B–O symmetrically |
| 102 | 1210.7 | 36.30 | Ag | Raman | 3.7 | B 75%, O 25%; stretches B–O out of phase |
| 103 | 1217.3 | 36.49 | Au | infrared | 4.1 | B 74%, O 26%; stretches B–O out of phase |
| 104 | 1221.5 | 36.62 | Au | infrared | 6.0 | B 75%, O 25%; stretches B–O out of phase |
| 105 | 1231.0 | 36.90 | Ag | Raman | 6.3 | B 76%, O 24%; stretches B–O out of phase |
| 106 | 1241.1 | 37.21 | Au | infrared | 5.3 | B 74%, O 26%; stretches B–O out of phase |
| 107 | 1247.8 | 37.41 | Au | infrared | 6.7 | B 75%, O 25%; stretches B–O out of phase |
| 108 | 1253.7 | 37.58 | Ag | Raman | 7.0 | B 74%, O 26%; stretches B–O out of phase |
| 109 | 1260.5 | 37.79 | Ag | Raman | 6.7 | B 75%, O 25%; stretches B–O out of phase |
| 110 | 1266.6 | 37.97 | Au | infrared | 10.8 | B 74%, O 25%; stretches B–O out of phase |
| 111 | 1274.0 | 38.19 | Ag | Raman | 9.4 | B 74%, O 26%; stretches B–O out of phase |
| 112 | 1278.0 | 38.31 | Au | infrared | 9.5 | B 73%, O 26%; stretches B–O out of phase |
| 113 | 1284.0 | 38.49 | Ag | Raman | 8.9 | B 74%, O 26%; stretches B–O out of phase |
| 114 | 1295.7 | 38.84 | Au | infrared | 10.8 | B 75%, O 25%; stretches B–O out of phase |
| 115 | 1324.5 | 39.71 | Ag | Raman | 11.0 | B 72%, O 27%; stretches B–O out of phase |
| 116 | 1349.2 | 40.45 | Au | infrared | 12.0 | B 71%, O 28%; stretches B–O out of phase |
| 117 | 1366.2 | 40.96 | Ag | Raman | 10.0 | B 72%, O 28%; stretches B–O out of phase |

The eigenvectors of the lowest and highest modes follow, weighted by mass and of unit length, with one partner of any degenerate set:

| Atom | 68 cm⁻¹ (Au) | 100 cm⁻¹ (Au) | 114 cm⁻¹ (Au) | 1349 cm⁻¹ (Au) | 1366 cm⁻¹ (Ag) |
| --- | --- | --- | --- | --- | --- |
| B1 | -0.050 -0.022 0.034 | 0.081 0.018 0.043 | -0.024 0.040 0.000 | -0.054 -0.389 -0.003 | 0.002 -0.432 -0.019 |
| B2 | -0.018 -0.003 0.033 | -0.059 -0.006 -0.008 | -0.018 -0.056 -0.013 | 0.108 0.180 -0.003 | -0.064 -0.162 -0.013 |
| B3 | -0.018 -0.003 0.033 | -0.059 -0.006 -0.008 | -0.018 -0.056 -0.013 | 0.108 0.180 -0.003 | 0.064 0.162 0.013 |
| B4 | -0.050 -0.022 0.034 | 0.081 0.018 0.043 | -0.024 0.040 0.000 | -0.054 -0.389 -0.003 | -0.002 0.432 0.019 |
| B5 | 0.058 -0.009 -0.025 | -0.004 -0.010 -0.044 | 0.025 0.054 -0.003 | 0.115 0.285 -0.011 | 0.048 0.303 0.009 |
| B6 | 0.042 -0.006 -0.020 | 0.016 0.014 0.019 | -0.006 -0.083 0.001 | -0.069 -0.243 -0.008 | 0.008 0.212 0.030 |
| B7 | 0.042 -0.006 -0.020 | 0.016 0.014 0.019 | -0.006 -0.083 0.001 | -0.069 -0.243 -0.008 | -0.008 -0.212 -0.030 |
| B8 | 0.058 -0.009 -0.025 | -0.004 -0.010 -0.044 | 0.025 0.054 -0.003 | 0.115 0.285 -0.011 | -0.048 -0.303 -0.009 |
| O1 | 0.011 -0.052 -0.068 | 0.059 0.040 0.076 | -0.035 0.048 0.071 | 0.061 0.187 -0.010 | 0.065 0.180 0.013 |
| O2 | 0.019 -0.024 -0.026 | -0.022 -0.035 -0.151 | -0.008 -0.077 -0.087 | -0.033 -0.105 0.014 | 0.028 0.083 0.000 |
| O3 | -0.066 0.043 0.077 | 0.099 -0.019 0.004 | -0.028 0.045 -0.006 | 0.041 0.046 0.008 | 0.022 0.052 0.022 |
| O4 | -0.025 0.022 0.096 | -0.075 0.045 0.067 | -0.020 -0.068 0.039 | -0.057 -0.037 -0.015 | 0.038 0.034 0.024 |
| O5 | -0.093 -0.049 0.032 | 0.106 0.031 0.089 | -0.027 0.047 -0.064 | -0.071 0.113 0.006 | -0.087 0.157 0.002 |
| O6 | 0.076 0.009 -0.056 | 0.022 0.017 -0.006 | -0.011 -0.103 0.039 | -0.039 0.063 0.021 | 0.043 -0.075 -0.023 |
| O7 | -0.025 0.022 0.096 | -0.075 0.045 0.067 | -0.020 -0.068 0.039 | -0.057 -0.037 -0.015 | -0.038 -0.034 -0.024 |
| O8 | -0.066 0.043 0.077 | 0.099 -0.019 0.004 | -0.028 0.045 -0.006 | 0.041 0.046 0.008 | -0.022 -0.052 -0.022 |
| O9 | -0.034 -0.018 0.014 | -0.058 0.002 0.011 | -0.021 -0.066 -0.003 | 0.011 -0.031 -0.004 | 0.018 -0.042 -0.007 |
| O10 | 0.116 0.023 -0.027 | -0.005 -0.013 0.009 | 0.017 0.054 -0.073 | 0.043 -0.065 -0.006 | -0.055 0.102 0.005 |
| O11 | 0.019 -0.024 -0.026 | -0.022 -0.035 -0.151 | -0.008 -0.077 -0.087 | -0.033 -0.105 0.014 | -0.028 -0.083 0.000 |
| O12 | 0.011 -0.052 -0.068 | 0.059 0.040 0.076 | -0.035 0.048 0.071 | 0.061 0.187 -0.010 | -0.065 -0.180 -0.013 |
| O13 | 0.009 0.011 0.015 | 0.048 -0.031 -0.090 | 0.039 0.055 0.049 | -0.044 -0.149 0.014 | -0.044 -0.134 -0.006 |
| O14 | 0.029 0.000 0.002 | 0.000 0.025 0.043 | -0.020 -0.089 -0.023 | 0.048 0.121 -0.007 | -0.033 -0.086 -0.004 |
| O15 | 0.084 -0.113 0.000 | -0.011 0.046 -0.097 | 0.031 0.044 0.008 | -0.070 -0.047 -0.004 | -0.042 -0.051 -0.018 |
| O16 | 0.055 -0.053 0.021 | 0.023 -0.021 0.066 | -0.015 -0.097 -0.007 | 0.033 0.031 0.002 | -0.009 -0.032 -0.023 |
| O17 | 0.116 0.023 -0.027 | -0.005 -0.013 0.009 | 0.017 0.054 -0.073 | 0.043 -0.065 -0.006 | 0.055 -0.102 -0.005 |
| O18 | -0.034 -0.018 0.014 | -0.058 0.002 0.011 | -0.021 -0.066 -0.003 | 0.011 -0.031 -0.004 | -0.018 0.042 0.007 |
| O19 | 0.055 -0.053 0.021 | 0.023 -0.021 0.066 | -0.015 -0.097 -0.007 | 0.033 0.031 0.002 | 0.009 0.032 0.023 |
| O20 | 0.084 -0.113 0.000 | -0.011 0.046 -0.097 | 0.031 0.044 0.008 | -0.070 -0.047 -0.004 | 0.042 0.051 0.018 |
| O21 | 0.076 0.009 -0.056 | 0.022 0.017 -0.006 | -0.011 -0.103 0.039 | -0.039 0.063 0.021 | -0.043 0.075 0.023 |
| O22 | -0.093 -0.049 0.032 | 0.106 0.031 0.089 | -0.027 0.047 -0.064 | -0.071 0.113 0.006 | 0.087 -0.157 -0.002 |
| O23 | 0.029 0.000 0.002 | 0.000 0.025 0.043 | -0.020 -0.089 -0.023 | 0.048 0.121 -0.007 | 0.033 0.086 0.004 |
| O24 | 0.009 0.011 0.015 | 0.048 -0.031 -0.090 | 0.039 0.055 0.049 | -0.044 -0.149 0.014 | 0.044 0.134 0.006 |
| Ga1 | -0.087 0.092 0.177 | 0.038 0.045 0.043 | -0.003 -0.047 0.008 | -0.003 -0.001 0.003 | -0.004 -0.005 0.004 |
| Ga2 | 0.086 -0.153 -0.204 | -0.034 -0.044 -0.066 | 0.035 0.021 0.012 | -0.001 0.003 -0.003 | 0.001 -0.006 0.005 |
| Ga3 | 0.086 -0.153 -0.204 | -0.034 -0.044 -0.066 | 0.035 0.021 0.012 | -0.001 0.003 -0.003 | -0.001 0.006 -0.005 |
| Ga4 | -0.087 0.092 0.177 | 0.038 0.045 0.043 | -0.003 -0.047 0.008 | -0.003 -0.001 0.003 | 0.004 0.005 -0.004 |
| Ga5 | 0.070 -0.112 0.024 | 0.020 0.019 0.075 | -0.110 -0.230 0.009 | 0.011 -0.022 0.010 | 0.000 0.000 0.000 |
| Y1 | -0.101 0.352 -0.015 | -0.578 0.277 -0.050 | -0.379 -0.315 0.007 | -0.006 0.023 -0.009 | 0.000 0.000 0.000 |
| Y2 | -0.271 0.411 -0.051 | 0.442 -0.247 0.098 | 0.154 0.409 -0.067 | 0.006 -0.023 0.016 | 0.000 0.000 0.000 |
| Y3 | 0.136 -0.359 0.008 | -0.069 -0.133 -0.100 | 0.365 0.364 0.075 | -0.007 0.027 -0.016 | 0.000 0.000 0.000 |

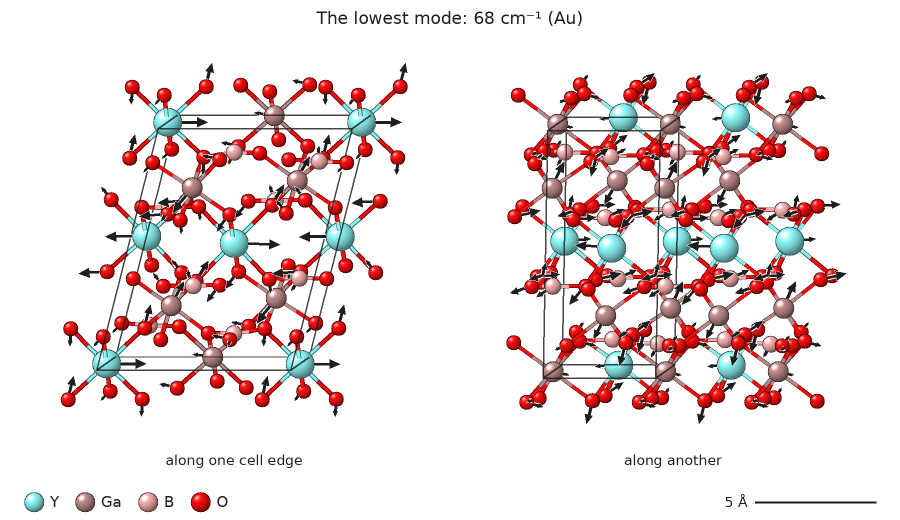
The lowest mode of polymorph F1 of Y3Ga5B8O24, at 68 cm⁻¹ (Au). Its kinetic energy and motion: Y 53%, Ga 26%, O 19%. The arrows give the atoms' displacements, much enlarged and seen along two edges of the cell. Those under 15% of the largest are left out.

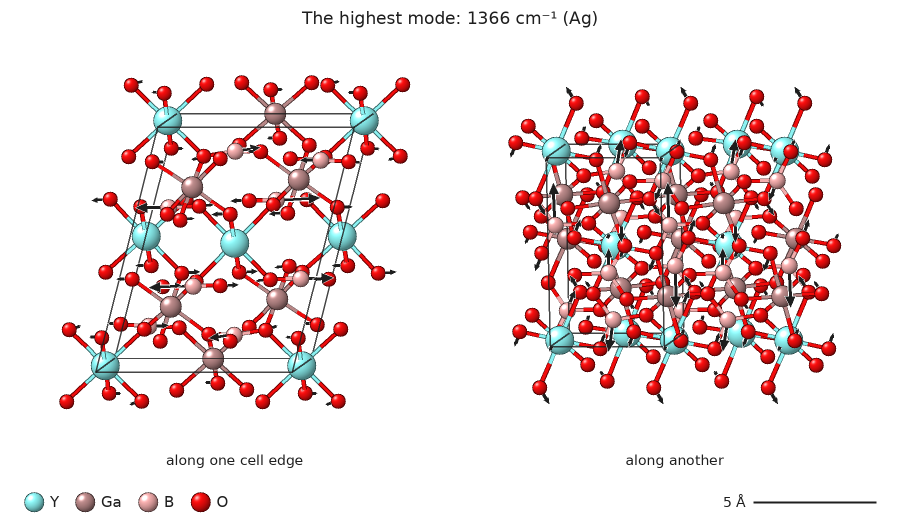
The highest mode of polymorph F1 of Y3Ga5B8O24, at 1366 cm⁻¹ (Ag). Its kinetic energy and motion: B 72%, O 28%; stretches B–O out of phase. The arrows give the atoms' displacements, much enlarged and seen along two edges of the cell. Those under 15% of the largest are left out.

### Convergence and error bars

To test the settings, a mode was frozen in, by 0.03 Å for the atom that moves most, in both senses. The table has its normal coordinate Q in Å √amu, and the returned forces projected on it, in eV/(Å √amu). The frequency is 521.47 times the root of (F₋ − F₊)/2Q.

| Mode | k-mesh | Cutoff (eV) | Q | F₊ | F₋ | cm⁻¹ |
| --- | --- | --- | --- | --- | --- | --- |
| 190 cm⁻¹ (Au) | 5×3×3 | 500 | 0.45080 | -0.060089 | 0.060089 | 190.39 |
| 190 cm⁻¹ (Au) | 7×5×4 | 500 | 0.45080 | -0.060089 | 0.060089 | 190.39 |
| 190 cm⁻¹ (Au) | 5×3×3 | 650 | 0.45080 | -0.060125 | 0.060125 | 190.44 |
| 1366 cm⁻¹ (Ag) | 5×3×3 | 500 | 0.22806 | -1.574302 | 1.566756 | 1368.45 |
| 1366 cm⁻¹ (Ag) | 7×5×4 | 500 | 0.22806 | -1.574301 | 1.566754 | 1368.44 |
| 1366 cm⁻¹ (Ag) | 5×3×3 | 650 | 0.22806 | -1.574609 | 1.567097 | 1368.59 |

So the mode at 190 cm⁻¹ (Au) moves by 0.00 for the finer mesh, 0.06 for the higher cutoff, 0.08 for freezing the mode in place of single atoms and 0.24 for the noise in the force constants, which add in quadrature to ±0.3 cm⁻¹.

So the mode at 1366 cm⁻¹ (Ag) moves by 0.00 for the finer mesh, 0.14 for the higher cutoff, 2.29 for freezing the mode in place of single atoms and 0.15 for the noise in the force constants, which add in quadrature to ±2.4 cm⁻¹.

The error bars are numerical, and rounded up. They leave out the functional's own error, which is usually the larger, and all effects of temperature.

### Against the learned potential

The search for structures calculated the same modes in its learned interatomic potential, which is neither PET-MAD nor PET-OMat, and returned the frequencies in the last column.

| Place | DFT (cm⁻¹) | Potential (cm⁻¹) |
| --- | --- | --- |
| 1 | 68 | 77 |
| 2 | 100 | 107 |
| 3 | 114 | 119 |
| 4 | 118 | 120 |
| 5 | 119 | 121 |
| 6 | 120 | 126 |
| 7 | 123 | 130 |
| 8 | 133 | 138 |
| 9 | 140 | 144 |
| 10 | 142 | 149 |
| 11 | 148 | 155 |
| 12 | 162 | 166 |
| 13 | 163 | 167 |
| 14 | 173 | 177 |
| 15 | 178 | 181 |
| 16 | 190 | 196 |
| 17 | 194 | 196 |
| 18 | 205 | 210 |
| 19 | 211 | 214 |
| 20 | 213 | 218 |
| 21 | 216 | 219 |
| 22 | 220 | 223 |
| 23 | 224 | 227 |
| 24 | 226 | 230 |
| 25 | 232 | 234 |
| 26 | 235 | 238 |
| 27 | 241 | 244 |
| 28 | 241 | 244 |
| 29 | 250 | 253 |
| 30 | 252 | 256 |
| 31 | 262 | 266 |
| 32 | 274 | 278 |
| 33 | 278 | 282 |
| 34 | 282 | 287 |
| 35 | 285 | 290 |
| 36 | 287 | 291 |
| 37 | 288 | 293 |
| 38 | 291 | 297 |
| 39 | 304 | 309 |
| 40 | 305 | 309 |
| 41 | 313 | 318 |
| 42 | 319 | 326 |
| 43 | 325 | 329 |
| 44 | 326 | 332 |
| 45 | 332 | 338 |
| 46 | 348 | 354 |
| 47 | 349 | 354 |
| 48 | 354 | 361 |
| 49 | 356 | 364 |
| 50 | 359 | 367 |
| 51 | 360 | 367 |
| 52 | 363 | 372 |
| 53 | 377 | 386 |
| 54 | 381 | 387 |
| 55 | 389 | 395 |
| 56 | 394 | 401 |
| 57 | 396 | 406 |
| 58 | 405 | 412 |
| 59 | 409 | 417 |
| 60 | 413 | 419 |
| 61 | 421 | 428 |
| 62 | 430 | 440 |
| 63 | 435 | 444 |
| 64 | 443 | 450 |
| 65 | 448 | 457 |
| 66 | 453 | 461 |
| 67 | 471 | 478 |
| 68 | 490 | 500 |
| 69 | 498 | 507 |
| 70 | 615 | 625 |
| 71 | 619 | 629 |
| 72 | 623 | 633 |
| 73 | 630 | 640 |
| 74 | 643 | 655 |
| 75 | 649 | 659 |
| 76 | 650 | 661 |
| 77 | 658 | 668 |
| 78 | 659 | 670 |
| 79 | 667 | 679 |
| 80 | 668 | 679 |
| 81 | 673 | 685 |
| 82 | 679 | 690 |
| 83 | 679 | 691 |
| 84 | 682 | 693 |
| 85 | 687 | 699 |
| 86 | 716 | 735 |
| 87 | 729 | 747 |
| 88 | 731 | 750 |
| 89 | 738 | 757 |
| 90 | 740 | 760 |
| 91 | 751 | 771 |
| 92 | 772 | 793 |
| 93 | 791 | 812 |
| 94 | 931 | 939 |
| 95 | 932 | 940 |
| 96 | 945 | 953 |
| 97 | 946 | 955 |
| 98 | 954 | 963 |
| 99 | 954 | 963 |
| 100 | 963 | 973 |
| 101 | 964 | 973 |
| 102 | 1211 | 1219 |
| 103 | 1217 | 1228 |
| 104 | 1221 | 1232 |
| 105 | 1231 | 1242 |
| 106 | 1241 | 1255 |
| 107 | 1248 | 1261 |
| 108 | 1254 | 1267 |
| 109 | 1261 | 1274 |
| 110 | 1267 | 1280 |
| 111 | 1274 | 1287 |
| 112 | 1278 | 1293 |
| 113 | 1284 | 1299 |
| 114 | 1296 | 1312 |
| 115 | 1324 | 1340 |
| 116 | 1349 | 1367 |
| 117 | 1366 | 1384 |

Paired in order of frequency, the learned potential's 117 optical modes differ from DFT's by 10 cm⁻¹ in root mean square, and by 21 at most. Above 100 cm⁻¹ the potential is 1.7% higher at the median. Its lowest is 77 cm⁻¹ and its highest 1384. Each method is on its own relaxed cell.

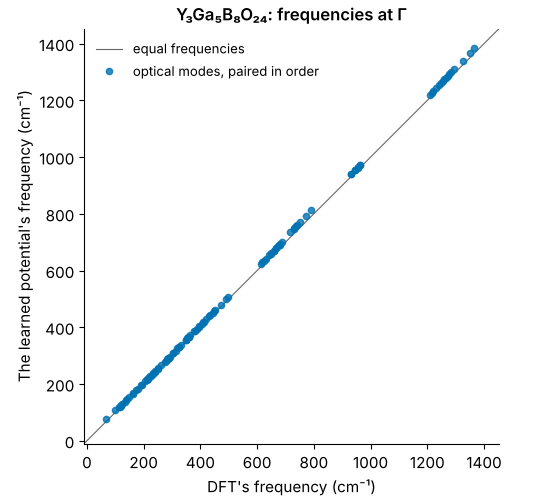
The optical frequencies at Γ of polymorph F1 of Y3Ga5B8O24, in the learned potential against DFT, paired in order of frequency and not by symmetry. An imaginary frequency is drawn as negative.

```
Our DFT code, r²SCAN+rVV10, a relaxation of the cell and the atoms: 40 atoms (P-1 at rest), 5×3×3 k-points, 500 eV, 5 s on one NVIDIA H100 GPU
Our DFT code, r²SCAN+rVV10, the forces and stress at rest: 40 atoms (P-1 at rest), 5×3×3 k-points, 500 eV, 3 s on one NVIDIA H100 GPU
Our DFT code, r²SCAN+rVV10, the forces of a displaced cell: 40 atoms (P-1 at rest), 5×3×3 k-points, 500 eV, 4 s (median of 120 runs) on one NVIDIA H100 GPU
Our DFT code, r²SCAN+rVV10, the forces of a frozen mode: 40 atoms (P-1 at rest), 5×3×3 k-points, 500 eV, 3 s (median of 4 runs) on one NVIDIA H100 GPU
Our DFT code, r²SCAN+rVV10, the forces of a frozen mode: 40 atoms (P-1 at rest), 7×5×4 k-points, 500 eV, 4 s (median of 4 runs) on one NVIDIA H100 GPU
Our DFT code, r²SCAN+rVV10, the forces of a frozen mode: 40 atoms (P-1 at rest), 5×3×3 k-points, 650 eV, 4 s (median of 4 runs) on one NVIDIA H100 GPU
```

### Limits

Only Γ was calculated, so these modes say nothing of distortions that enlarge the cell. They are harmonic, at 0 K.

## The vibrations under pressure: polymorph F1 of Y3Ga5B8O24

The state of this polymorph that was run is F1-1.

The modes are from r²SCAN+rVV10, in our DFT code.

Pressure shortens bonds and usually raises their frequencies, and a mode that falls instead may point to a coming distortion. The elastic constants and the atoms' shifts under strain, from strained cells, gave the cell and the atoms for a small pressure of each sign. Each of those cells then had its force constants calculated as the relaxed one had, by displacements of 0.015 Å in r²SCAN+rVV10, in our DFT code.

### The squeezed cell

Its vectors, as rows in Å, are:

```
 4.6806  -0.0001  -0.0003
 0.0386   8.1370   0.0009
 0.0316   2.7798  10.0317
```

It returned this stress in GPa, positive in tension:

```
-2.2336  -0.0006  -0.0015
-0.0006  -2.2329  -0.0017
-0.0015  -0.0017  -2.2312
```

So its pressure is +2.2303 GPa from the relaxed cell's 0.0023, at a volume -1.20% from it. The largest force left on an atom is 3.7 meV/Å. Its displaced cells returned these forces in eV/Å, with the shifts in Å:

```
at rest
B1 0.00167 -0.00147 0.00133
B2 -0.00012 0.00349 -0.00114
B3 0.00012 -0.00349 0.00114
B4 -0.00167 0.00147 -0.00133
B5 -0.00042 0.00157 0.00098
B6 0.00356 0.00022 -0.00027
B7 -0.00356 -0.00022 0.00027
B8 0.00042 -0.00157 -0.00098
O1 -0.00125 -0.00085 -0.00036
O2 -0.00140 -0.00190 0.00001
O3 0.00133 0.00018 -0.00041
O4 0.00143 -0.00040 0.00064
O5 -0.00138 0.00218 -0.00064
O6 -0.00223 0.00234 0.00028
O7 -0.00143 0.00040 -0.00064
O8 -0.00133 -0.00018 0.00041
O9 0.00004 0.00040 0.00027
O10 0.00000 -0.00062 0.00007
O11 0.00140 0.00190 -0.00001
O12 0.00125 0.00085 0.00036
O13 -0.00032 -0.00098 0.00004
O14 -0.00134 -0.00174 -0.00019
O15 0.00141 -0.00075 -0.00056
O16 0.00080 0.00128 0.00151
O17 0.00000 0.00062 -0.00007
O18 -0.00004 -0.00040 -0.00027
O19 -0.00080 -0.00128 -0.00151
O20 -0.00141 0.00075 0.00056
O21 0.00223 -0.00234 -0.00028
O22 0.00138 -0.00218 0.00064
O23 0.00134 0.00174 0.00019
O24 0.00032 0.00098 -0.00004
Ga1 -0.00074 -0.00076 -0.00004
Ga2 -0.00120 -0.00277 -0.00165
Ga3 0.00120 0.00277 0.00165
Ga4 0.00074 0.00076 0.00004
Ga5 0.00000 0.00000 0.00000
Y1 0.00000 0.00000 0.00000
Y2 0.00000 0.00000 0.00000
Y3 0.00000 0.00000 0.00000

B1 moved by 0.01500 0.00000 0.00000
B1 -0.72783 0.01230 -0.01555
B2 -0.00014 0.00321 -0.00085
B3 -0.00802 0.00152 -0.00584
B4 0.00016 -0.00044 0.00088
B5 0.01077 0.00375 0.00106
B6 0.00344 0.00032 -0.00026
B7 0.00899 -0.00503 0.00721
B8 0.00784 0.00047 -0.00278
O1 0.12809 0.12524 0.01246
O2 -0.00080 -0.00197 0.00059
O3 0.32853 0.02065 0.00387
O4 0.00084 -0.00026 0.00034
O5 0.17256 -0.15186 0.00087
O6 -0.00272 0.00193 0.00026
O7 -0.00091 0.00358 0.00665
O8 -0.00437 0.00395 0.00316
O9 0.00945 -0.00855 -0.00654
O10 -0.00390 -0.00194 -0.00286
O11 0.00242 -0.00014 0.00118
O12 0.00404 0.00365 -0.00099
O13 -0.00425 -0.01538 0.00251
O14 -0.00178 -0.00139 -0.00082
O15 -0.00417 -0.00461 -0.00131
O16 0.00144 0.00082 0.00097
O17 0.00501 0.00071 -0.00135
O18 0.00022 0.00037 -0.00099
O19 0.00125 0.00535 -0.00628
O20 -0.00023 -0.00407 0.00700
O21 -0.00325 -0.00222 0.00545
O22 0.00212 0.00247 -0.00324
O23 -0.01088 0.00146 -0.00103
O24 -0.00226 0.00055 -0.00255
Ga1 0.07351 0.02521 0.01409
Ga2 -0.00298 -0.00340 -0.00197
Ga3 -0.01302 0.01130 -0.01351
Ga4 -0.00010 -0.00016 0.00149
Ga5 -0.00287 -0.00074 0.00261
Y1 0.00151 0.00039 -0.00202
Y2 0.05018 -0.02271 -0.01522
Y3 -0.01792 -0.00431 0.01330

B1 moved by -0.01500 0.00000 0.00000
B1 0.77260 -0.00508 0.01661
B2 -0.00010 0.00379 -0.00143
B3 0.00830 -0.00853 0.00818
B4 -0.00352 0.00333 -0.00358
B5 -0.01180 -0.00063 0.00089
B6 0.00369 0.00011 -0.00029
B7 -0.01612 0.00476 -0.00675
B8 -0.00703 -0.00365 0.00084
O1 -0.13035 -0.12091 -0.01246
O2 -0.00200 -0.00184 -0.00057
O3 -0.37215 -0.02387 -0.00438
O4 0.00202 -0.00055 0.00095
O5 -0.17028 0.14370 -0.00129
O6 -0.00174 0.00275 0.00030
O7 -0.00194 -0.00279 -0.00801
O8 0.00175 -0.00433 -0.00236
O9 -0.00950 0.00943 0.00717
O10 0.00392 0.00073 0.00301
O11 0.00037 0.00395 -0.00121
O12 -0.00156 -0.00194 0.00178
O13 0.00380 0.01360 -0.00243
O14 -0.00090 -0.00209 0.00046
O15 0.00708 0.00322 0.00018
O16 0.00015 0.00175 0.00208
O17 -0.00496 0.00043 0.00121
O18 -0.00030 -0.00119 0.00046
O19 -0.00292 -0.00799 0.00332
O20 -0.00263 0.00562 -0.00592
O21 0.00777 -0.00248 -0.00608
O22 0.00064 -0.00681 0.00453
O23 0.01358 0.00200 0.00145
O24 0.00290 0.00141 0.00249
Ga1 -0.07552 -0.02764 -0.01489
Ga2 0.00057 -0.00212 -0.00138
Ga3 0.01559 -0.00589 0.01689
Ga4 0.00160 0.00170 -0.00146
Ga5 0.00285 0.00074 -0.00260
Y1 -0.00152 -0.00039 0.00203
Y2 -0.05040 0.02323 0.01572
Y3 0.01806 0.00448 -0.01342

B1 moved by 0.00007 0.01500 0.00000
B1 -0.01446 -0.80258 -0.00836
B2 -0.00030 0.00642 -0.00319
B3 0.00619 0.01203 0.01000
B4 -0.00352 0.01412 0.00319
B5 0.00103 0.03183 0.00008
B6 0.00305 -0.00247 0.00195
B7 -0.00831 -0.01290 -0.00569
B8 0.00321 -0.00519 -0.00597
O1 0.12569 0.35746 0.01002
O2 -0.00143 -0.00343 0.00131
O3 0.03104 0.09971 0.01321
O4 0.00209 -0.00217 0.00261
O5 -0.13790 0.28900 -0.01125
O6 -0.00214 0.00345 -0.00095
O7 -0.00176 -0.01125 -0.01346
O8 -0.00265 -0.00524 -0.00396
O9 -0.00306 0.00038 -0.00979
O10 -0.00074 0.01077 0.00290
O11 -0.00098 -0.00933 0.00174
O12 -0.00253 -0.00088 -0.01534
O13 -0.00187 -0.02410 0.00102
O14 -0.00113 0.00000 -0.00118
O15 0.00011 -0.02300 -0.00495
O16 0.00089 0.00267 -0.00099
O17 0.01008 -0.02319 0.00002
O18 -0.00012 -0.00163 0.00138
O19 0.00766 0.00480 0.00929
O20 -0.00472 0.00477 0.00726
O21 -0.00435 -0.00777 0.01339
O22 0.00104 -0.01335 0.00506
O23 0.00305 0.02003 -0.00472
O24 0.00265 -0.00184 0.00627
Ga1 -0.02499 -0.00134 0.03338
Ga2 -0.00056 -0.01158 -0.00030
Ga3 -0.00714 0.06421 -0.03191
Ga4 0.00158 0.00677 -0.00113
Ga5 0.00133 -0.01151 0.00082
Y1 -0.00005 0.01061 -0.00098
Y2 0.01591 -0.01490 0.03410
Y3 0.00815 0.05061 -0.03490

B1 moved by -0.00007 -0.01500 0.00000
B1 -0.02467 0.78872 0.00650
B2 0.00007 0.00056 0.00091
B3 -0.00595 -0.01904 -0.00780
B4 0.00023 -0.01118 -0.00583
B5 -0.00189 -0.02861 0.00187
B6 0.00407 0.00290 -0.00250
B7 0.00116 0.01229 0.00630
B8 -0.00235 0.00210 0.00396
O1 -0.10958 -0.32495 -0.00793
O2 -0.00136 -0.00038 -0.00126
O3 -0.02535 -0.09862 -0.01381
O4 0.00076 0.00137 -0.00132
O5 0.15525 -0.30885 0.01172
O6 -0.00231 0.00123 0.00152
O7 -0.00112 0.01205 0.01218
O8 -0.00003 0.00492 0.00480
O9 0.00320 0.00035 0.01038
O10 0.00073 -0.01201 -0.00272
O11 0.00378 0.01312 -0.00174
O12 0.00504 0.00261 0.01600
O13 0.00142 0.02200 -0.00093
O14 -0.00154 -0.00349 0.00079
O15 0.00271 0.02162 0.00383
O16 0.00070 -0.00010 0.00402
O17 -0.00992 0.02430 -0.00018
O18 0.00005 0.00083 -0.00193
O19 -0.00916 -0.00727 -0.01228
O20 0.00192 -0.00332 -0.00608
O21 0.00878 0.00313 -0.01392
O22 0.00174 0.00902 -0.00382
O23 -0.00042 -0.01650 0.00501
O24 -0.00204 0.00376 -0.00635
Ga1 0.02370 0.00008 -0.03365
Ga2 -0.00183 0.00600 -0.00305
Ga3 0.00962 -0.05784 0.03469
Ga4 -0.00011 -0.00523 0.00119
Ga5 -0.00128 0.01152 -0.00074
Y1 0.00005 -0.01061 0.00092
Y2 -0.01594 0.01445 -0.03407
Y3 -0.00812 -0.05093 0.03531

B1 moved by 0.00005 0.00401 0.01446
B1 -0.01523 -0.22238 -0.23805
B2 -0.00004 0.00215 0.00003
B3 -0.00380 0.00869 0.00292
B4 0.00001 0.00925 0.00090
B5 0.00049 0.00961 -0.00013
B6 0.00331 0.00166 0.00250
B7 0.00038 -0.01220 -0.00128
B8 -0.00154 -0.00717 -0.00168
O1 0.04795 0.10198 0.08010
O2 -0.00167 -0.00093 -0.00203
O3 0.01094 0.03780 0.08276
O4 0.00156 -0.00020 -0.00144
O5 -0.04130 0.06739 0.07408
O6 -0.00143 0.00144 -0.00332
O7 0.00037 -0.00277 -0.00035
O8 -0.00337 -0.00237 -0.00150
O9 -0.00146 -0.00609 -0.00360
O10 -0.00169 0.00358 -0.00222
O11 0.00080 -0.00316 0.00137
O12 -0.00028 -0.00373 -0.00647
O13 -0.00129 -0.00652 0.00126
O14 -0.00200 -0.00186 -0.00395
O15 0.00026 -0.00690 -0.00127
O16 0.00099 -0.00014 -0.00226
O17 0.00263 -0.00662 0.00199
O18 0.00039 0.00085 -0.00247
O19 -0.00145 0.00565 0.00048
O20 0.00038 0.00416 -0.00060
O21 -0.00413 0.00062 0.00798
O22 0.00169 -0.00665 0.00141
O23 0.00709 0.00649 -0.00030
O24 0.00212 0.00359 0.00098
Ga1 -0.00051 0.00935 -0.00332
Ga2 -0.00096 -0.00381 0.00910
Ga3 -0.00669 0.00987 -0.01764
Ga4 0.00093 0.00122 0.00449
Ga5 -0.00026 -0.00250 0.01712
Y1 0.00090 0.00220 0.00366
Y2 0.00303 0.00998 0.01020
Y3 0.00290 -0.00153 -0.00946

B1 moved by -0.00005 -0.00401 -0.01446
B1 0.01572 0.21616 0.24061
B2 -0.00020 0.00485 -0.00234
B3 0.00425 -0.01605 -0.00054
B4 -0.00329 -0.00616 -0.00359
B5 -0.00135 -0.00641 0.00214
B6 0.00381 -0.00124 -0.00309
B7 -0.00763 0.01204 0.00202
B8 0.00234 0.00390 -0.00037
O1 -0.04965 -0.10226 -0.08276
O2 -0.00113 -0.00287 0.00207
O3 -0.00529 -0.03701 -0.08328
O4 0.00130 -0.00061 0.00277
O5 0.03754 -0.06175 -0.07397
O6 -0.00303 0.00327 0.00391
O7 -0.00331 0.00364 -0.00104
O8 0.00066 0.00203 0.00241
O9 0.00159 0.00724 0.00419
O10 0.00161 -0.00476 0.00245
O11 0.00199 0.00710 -0.00150
O12 0.00282 0.00529 0.00724
O13 0.00075 0.00439 -0.00126
O14 -0.00067 -0.00165 0.00364
O15 0.00257 0.00549 0.00013
O16 0.00059 0.00273 0.00534
O17 -0.00265 0.00790 -0.00215
O18 -0.00047 -0.00169 0.00198
O19 -0.00001 -0.00844 -0.00356
O20 -0.00316 -0.00255 0.00184
O21 0.00873 -0.00541 -0.00871
O22 0.00105 0.00218 -0.00001
O23 -0.00466 -0.00309 0.00064
O24 -0.00141 -0.00158 -0.00095
Ga1 -0.00114 -0.01092 0.00422
Ga2 -0.00143 -0.00179 -0.01241
Ga3 0.00920 -0.00442 0.02151
Ga4 0.00055 0.00034 -0.00458
Ga5 0.00028 0.00258 -0.01752
Y1 -0.00094 -0.00225 -0.00364
Y2 -0.00310 -0.00997 -0.01081
Y3 -0.00283 0.00173 0.00897

B2 moved by 0.01500 0.00000 0.00000
B1 0.00165 -0.00165 0.00146
B2 -0.74431 0.01116 -0.02643
B3 0.00080 -0.00484 0.00450
B4 -0.00980 0.00756 -0.00714
B5 -0.00054 0.00192 0.00109
B6 0.01727 0.00164 0.00008
B7 0.00593 0.00417 -0.00315
B8 0.01120 -0.00879 0.00611
O1 -0.00078 -0.00110 0.00006
O2 0.12107 0.10863 0.00211
O3 0.00045 0.00021 -0.00077
O4 0.35937 0.01943 0.01663
O5 -0.00102 0.00323 -0.00133
O6 0.00145 0.00327 -0.00115
O7 -0.00487 0.00572 0.00242
O8 0.00001 0.00175 0.00710
O9 -0.00009 0.00169 -0.00083
O10 -0.00527 0.00012 0.00665
O11 0.00491 0.00464 -0.00159
O12 0.00228 -0.00206 0.00179
O13 -0.00072 -0.00075 -0.00055
O14 -0.00034 -0.01347 0.00420
O15 0.00181 -0.00133 -0.00091
O16 -0.00453 0.00338 0.00170
O17 -0.00038 -0.00001 -0.00034
O18 0.15751 -0.13183 0.00944
O19 0.00307 -0.00787 0.00299
O20 0.00162 0.00732 -0.00312
O21 -0.00237 -0.00478 -0.00212
O22 0.01135 -0.01216 -0.00750
O23 -0.00394 0.00302 -0.00668
O24 -0.01257 0.00395 -0.00573
Ga1 -0.00067 -0.00340 0.00172
Ga2 -0.01552 0.00647 -0.01845
Ga3 -0.00070 0.00297 0.00145
Ga4 0.07362 0.03045 0.01378
Ga5 -0.02092 -0.01136 0.01685
Y1 0.05541 -0.02660 -0.01602
Y2 0.00150 0.00089 -0.00146
Y3 -0.00296 -0.00159 0.00314

B2 moved by -0.01500 0.00000 0.00000
B1 0.00169 -0.00129 0.00119
B2 0.78974 0.00295 0.02424
B3 -0.00058 -0.00220 -0.00227
B4 0.00651 -0.00465 0.00454
B5 -0.00031 0.00123 0.00085
B6 -0.01034 -0.00126 -0.00063
B7 -0.01312 -0.00466 0.00372
B8 -0.01038 0.00584 -0.00814
O1 -0.00174 -0.00059 -0.00080
O2 -0.12353 -0.10666 -0.00185
O3 0.00221 0.00014 -0.00004
O4 -0.40593 -0.02268 -0.01695
O5 -0.00175 0.00111 0.00006
O6 -0.00586 0.00136 0.00170
O7 0.00207 -0.00496 -0.00372
O8 -0.00266 -0.00211 -0.00635
O9 0.00016 -0.00086 0.00137
O10 0.00534 -0.00138 -0.00662
O11 -0.00215 -0.00082 0.00163
O12 0.00022 0.00376 -0.00107
O13 0.00009 -0.00121 0.00066
O14 -0.00217 0.01022 -0.00459
O15 0.00101 -0.00017 -0.00021
O16 0.00620 -0.00076 0.00134
O17 0.00037 0.00124 0.00020
O18 -0.15380 0.12066 -0.00853
O19 -0.00469 0.00536 -0.00613
O20 -0.00452 -0.00589 0.00431
O21 0.00685 0.00012 0.00157
O22 -0.00873 0.00790 0.00888
O23 0.00667 0.00046 0.00713
O24 0.01326 -0.00203 0.00570
Ga1 -0.00082 0.00187 -0.00180
Ga2 0.01333 -0.01212 0.01526
Ga3 0.00310 0.00262 0.00180
Ga4 -0.07267 -0.02984 -0.01447
Ga5 0.02109 0.01136 -0.01683
Y1 -0.05564 0.02722 0.01649
Y2 -0.00151 -0.00089 0.00147
Y3 0.00295 0.00159 -0.00312

B2 moved by 0.00007 0.01500 0.00000
B1 0.00138 0.00146 -0.00089
B2 -0.01945 -0.73019 0.02310
B3 -0.00118 0.01016 0.00568
B4 0.00331 0.01698 0.00712
B5 -0.00063 -0.00163 0.00279
B6 0.00377 0.03028 0.00066
B7 0.00009 -0.00554 -0.00774
B8 -0.00240 -0.01279 -0.00814
O1 -0.00100 -0.00200 0.00153
O2 0.10934 0.32320 -0.01298
O3 0.00223 -0.00174 0.00224
O4 0.02342 0.09593 0.01307
O5 -0.00096 0.00047 0.00080
O6 0.00688 -0.02192 0.00014
O7 -0.00331 -0.00582 -0.00510
O8 -0.00203 -0.01069 -0.01263
O9 0.00175 -0.00839 0.00157
O10 -0.00506 -0.00695 0.01351
O11 -0.00203 0.00006 -0.01610
O12 -0.00093 -0.01052 0.00197
O13 0.00003 -0.00010 -0.00138
O14 -0.00475 -0.02294 0.00071
O15 0.00058 0.00137 -0.00201
O16 0.00124 -0.02113 -0.00372
O17 -0.00034 0.00238 -0.00109
O18 -0.10642 0.25803 -0.03257
O19 -0.00806 0.00254 0.00875
O20 0.00765 0.00514 0.01213
O21 0.00055 0.01201 0.00283
O22 -0.00208 -0.00250 -0.00975
O23 0.00473 -0.00518 0.01005
O24 0.00107 0.01970 -0.00130
Ga1 -0.00089 0.00829 -0.00183
Ga2 -0.00992 0.05642 -0.03108
Ga3 0.00151 -0.00883 0.00140
Ga4 -0.02231 -0.00447 0.03397
Ga5 0.00816 0.05291 -0.02988
Y1 0.01585 -0.01239 0.03600
Y2 0.00009 0.01022 -0.00136
Y3 0.00014 -0.01186 -0.00042

B2 moved by -0.00007 -0.01500 0.00000
B1 0.00196 -0.00440 0.00354
B2 -0.02030 0.72695 -0.02897
B3 0.00146 -0.01711 -0.00338
B4 -0.00666 -0.01409 -0.00986
B5 -0.00022 0.00479 -0.00084
B6 0.00334 -0.02982 -0.00119
B7 -0.00724 0.00517 0.00822
B8 0.00320 0.00948 0.00624
O1 -0.00151 0.00031 -0.00224
O2 -0.09495 -0.29418 0.01252
O3 0.00043 0.00209 -0.00305
O4 -0.01675 -0.09614 -0.01139
O5 -0.00181 0.00388 -0.00208
O6 -0.01121 0.02653 0.00040
O7 0.00042 0.00665 0.00384
O8 -0.00064 0.01034 0.01347
O9 -0.00168 0.00920 -0.00105
O10 0.00506 0.00576 -0.01340
O11 0.00484 0.00377 0.01599
O12 0.00345 0.01220 -0.00121
O13 -0.00066 -0.00187 0.00144
O14 0.00224 0.01939 -0.00107
O15 0.00224 -0.00288 0.00088
O16 0.00037 0.02377 0.00675
O17 0.00035 -0.00115 0.00097
O18 0.12408 -0.28186 0.03580
O19 0.00655 -0.00518 -0.01177
O20 -0.01036 -0.00354 -0.01094
O21 0.00390 -0.01672 -0.00335
O22 0.00493 -0.00194 0.01108
O23 -0.00203 0.00861 -0.00962
O24 -0.00051 -0.01766 0.00110
Ga1 -0.00061 -0.00981 0.00178
Ga2 0.00765 -0.06127 0.02737
Ga3 0.00091 0.01435 0.00185
Ga4 0.02399 0.00634 -0.03413
Ga5 -0.00811 -0.05350 0.03044
Y1 -0.01589 0.01191 -0.03599
Y2 -0.00009 -0.01024 0.00132
Y3 -0.00011 0.01188 0.00051

B2 moved by 0.00005 0.00401 0.01446
B1 0.00187 -0.00266 0.00246
B2 -0.02673 -0.16682 -0.23086
B3 0.00309 0.00459 0.00261
B4 -0.00698 0.01404 0.00034
B5 -0.00062 0.00263 0.00335
B6 0.00381 0.00621 -0.00086
B7 -0.00684 -0.00680 -0.00099
B8 0.00419 -0.01272 -0.00209
O1 -0.00167 0.00012 -0.00265
O2 0.03344 0.07022 0.07143
O3 0.00168 0.00026 -0.00238
O4 0.01723 0.03600 0.07814
O5 -0.00082 0.00368 -0.00291
O6 -0.00074 -0.00351 0.00251
O7 -0.00432 -0.00159 -0.00177
O8 0.00076 -0.00321 0.00075
O9 0.00066 -0.00227 0.00027
O10 -0.00518 0.00137 0.00720
O11 0.00021 -0.00362 -0.00544
O12 0.00088 -0.00469 0.00138
O13 -0.00126 -0.00138 -0.00379
O14 -0.00282 -0.00574 0.00176
O15 0.00151 -0.00237 -0.00433
O16 0.00071 -0.00325 0.00072
O17 0.00061 0.00022 -0.00382
O18 -0.02831 0.03986 0.07173
O19 0.00042 0.00263 -0.00057
O20 0.00000 0.00716 0.00289
O21 0.00017 0.00192 -0.00219
O22 0.00016 -0.00967 -0.00398
O23 0.00464 0.00297 0.00402
O24 0.00506 0.00619 0.00122
Ga1 -0.00110 0.00038 0.00380
Ga2 -0.00843 0.00483 -0.01691
Ga3 0.00143 0.00145 0.01456
Ga4 0.00503 0.01155 -0.00484
Ga5 0.00565 0.00116 -0.00978
Y1 0.00243 0.01184 0.00479
Y2 0.00108 0.00224 0.00485
Y3 -0.00091 -0.00322 0.01935

B2 moved by -0.00005 -0.00401 -0.01446
B1 0.00147 -0.00027 0.00018
B2 0.02450 0.17151 0.22860
B3 -0.00274 -0.01139 -0.00038
B4 0.00391 -0.01150 -0.00290
B5 -0.00023 0.00053 -0.00142
B6 0.00328 -0.00576 0.00034
B7 -0.00039 0.00623 0.00141
B8 -0.00342 0.00983 0.00032
O1 -0.00084 -0.00179 0.00193
O2 -0.03626 -0.07409 -0.07280
O3 0.00099 0.00010 0.00159
O4 -0.01115 -0.03636 -0.07635
O5 -0.00196 0.00064 0.00168
O6 -0.00372 0.00825 -0.00200
O7 0.00138 0.00242 0.00059
O8 -0.00351 0.00292 -0.00004
O9 -0.00060 0.00301 0.00036
O10 0.00530 -0.00268 -0.00725
O11 0.00261 0.00724 0.00549
O12 0.00160 0.00657 -0.00076
O13 0.00065 -0.00062 0.00392
O14 0.00018 0.00211 -0.00217
O15 0.00130 0.00088 0.00324
O16 0.00089 0.00581 0.00230
O17 -0.00061 0.00103 0.00371
O18 0.02691 -0.03891 -0.07162
O19 -0.00193 -0.00507 -0.00236
O20 -0.00280 -0.00584 -0.00189
O21 0.00418 -0.00654 0.00173
O22 0.00267 0.00568 0.00535
O23 -0.00184 0.00054 -0.00346
O24 -0.00462 -0.00434 -0.00139
Ga1 -0.00041 -0.00188 -0.00399
Ga2 0.00616 -0.01053 0.01418
Ga3 0.00100 0.00405 -0.01118
Ga4 -0.00376 -0.00999 0.00589
Ga5 -0.00550 -0.00099 0.00927
Y1 -0.00252 -0.01184 -0.00552
Y2 -0.00112 -0.00232 -0.00483
Y3 0.00094 0.00335 -0.01972

B5 moved by 0.01500 0.00000 0.00000
B1 0.01287 -0.00006 0.00186
B2 -0.00024 0.00329 -0.00129
B3 0.01091 -0.00625 0.00580
B4 0.00575 0.00420 -0.00412
B5 -0.73112 -0.00440 0.01536
B6 0.00328 0.00015 -0.00043
B7 -0.01051 0.00507 -0.00369
B8 0.00151 -0.00420 0.00119
O1 -0.00777 -0.01429 -0.00001
O2 -0.00160 -0.00135 -0.00011
O3 -0.00403 -0.00376 -0.00141
O4 0.00187 -0.00065 0.00073
O5 0.00257 0.00306 -0.00216
O6 -0.00205 0.00293 0.00004
O7 0.00163 0.00642 -0.00343
O8 -0.00020 -0.00461 0.00735
O9 -0.00354 -0.00010 0.00467
O10 0.00060 0.00407 -0.00340
O11 -0.01071 0.00209 -0.00160
O12 -0.00130 0.00024 -0.00205
O13 0.12189 0.11096 0.00482
O14 -0.00050 -0.00188 0.00105
O15 0.34566 0.03489 -0.01494
O16 0.00017 0.00124 0.00174
O17 0.16682 -0.13798 -0.00479
O18 -0.00068 -0.00058 0.00006
O19 0.00064 0.00043 0.00334
O20 -0.00468 0.00534 0.00292
O21 0.01225 -0.01160 -0.00733
O22 -0.00323 -0.00347 -0.00122
O23 0.00201 -0.00026 0.00102
O24 0.00317 0.00479 -0.00021
Ga1 -0.01494 0.00788 -0.01527
Ga2 -0.00188 -0.00353 -0.00093
Ga3 0.07481 0.02626 0.01666
Ga4 -0.00098 0.00019 -0.00178
Ga5 0.00154 0.00069 -0.00220
Y1 -0.00372 -0.00107 0.00165
Y2 -0.02020 -0.00098 0.01284
Y3 0.05392 -0.02314 -0.01073

B5 moved by -0.01500 0.00000 0.00000
B1 -0.00969 -0.00288 0.00079
B2 0.00000 0.00369 -0.00100
B3 -0.01067 -0.00054 -0.00361
B4 -0.00912 -0.00129 0.00147
B5 0.77168 0.02109 -0.01791
B6 0.00384 0.00029 -0.00012
B7 0.00342 -0.00554 0.00428
B8 -0.00067 0.00101 -0.00318
O1 0.00549 0.01272 -0.00068
O2 -0.00119 -0.00245 0.00016
O3 0.00676 0.00422 0.00060
O4 0.00098 -0.00015 0.00057
O5 -0.00528 0.00121 0.00088
O6 -0.00241 0.00173 0.00052
O7 -0.00459 -0.00569 0.00220
O8 -0.00248 0.00429 -0.00659
O9 0.00366 0.00088 -0.00419
O10 -0.00060 -0.00529 0.00355
O11 0.01357 0.00169 0.00165
O12 0.00382 0.00145 0.00280
O13 -0.12245 -0.10779 -0.00439
O14 -0.00218 -0.00161 -0.00145
O15 -0.38963 -0.04273 0.01756
O16 0.00143 0.00133 0.00129
O17 -0.16125 0.12698 0.00511
O18 0.00061 -0.00023 -0.00060
O19 -0.00222 -0.00301 -0.00642
O20 0.00190 -0.00387 -0.00179
O21 -0.00790 0.00701 0.00688
O22 0.00601 -0.00086 0.00251
O23 0.00067 0.00375 -0.00064
O24 -0.00257 -0.00282 0.00018
Ga1 0.01363 -0.00951 0.01528
Ga2 -0.00052 -0.00201 -0.00239
Ga3 -0.07291 -0.02166 -0.01404
Ga4 0.00247 0.00137 0.00181
Ga5 -0.00154 -0.00069 0.00221
Y1 0.00371 0.00107 -0.00161
Y2 0.02036 0.00111 -0.01295
Y3 -0.05412 0.02371 0.01125

B5 moved by 0.00007 0.01500 0.00000
B1 0.00392 0.02879 0.00127
B2 0.00022 0.00028 0.00083
B3 -0.00717 -0.01467 -0.00741
B4 0.00043 -0.00214 -0.00610
B5 -0.03658 -0.75943 0.00444
B6 0.00434 0.00277 -0.00239
B7 -0.00084 0.01474 0.00581
B8 -0.00216 0.01051 0.00393
O1 -0.00123 -0.02460 0.00145
O2 -0.00130 -0.00088 -0.00131
O3 -0.00042 -0.02216 -0.00534
O4 0.00016 0.00136 -0.00099
O5 0.00663 -0.02107 -0.00008
O6 -0.00213 0.00154 0.00111
O7 0.01143 0.00628 0.01303
O8 -0.00366 0.00331 0.00680
O9 -0.00324 -0.00581 0.01127
O10 -0.00027 -0.01138 0.00396
O11 0.00361 0.02555 -0.00481
O12 0.00383 -0.00181 0.00677
O13 0.11290 0.34538 -0.00378
O14 -0.00145 -0.00385 0.00083
O15 0.04810 0.10130 0.00951
O16 0.00013 -0.00018 0.00456
O17 -0.12491 0.25844 -0.00669
O18 0.00006 0.00121 -0.00238
O19 -0.00048 -0.01121 -0.01102
O20 -0.00291 -0.00468 -0.00410
O21 -0.00047 -0.00464 -0.01086
O22 0.00123 0.00848 0.00319
O23 -0.00051 -0.00880 0.00224
O24 -0.00304 0.00010 -0.01501
Ga1 -0.01050 0.05721 -0.03292
Ga2 -0.00047 0.00336 -0.00279
Ga3 -0.02250 0.00497 0.03410
Ga4 0.00119 -0.00765 0.00103
Ga5 -0.00093 0.01019 -0.00066
Y1 0.00078 -0.01305 0.00126
Y2 0.00910 0.04988 -0.03334
Y3 0.01910 -0.01763 0.03462

B5 moved by -0.00007 -0.01500 0.00000
B1 -0.00057 -0.03164 0.00139
B2 -0.00047 0.00671 -0.00312
B3 0.00736 0.00755 0.00974
B4 -0.00375 0.00514 0.00340
B5 -0.00400 0.74923 -0.00430
B6 0.00279 -0.00233 0.00183
B7 -0.00628 -0.01521 -0.00532
B8 0.00304 -0.01365 -0.00587
O1 -0.00109 0.02275 -0.00216
O2 -0.00149 -0.00293 0.00132
O3 0.00307 0.02262 0.00454
O4 0.00269 -0.00217 0.00228
O5 -0.00923 0.02531 -0.00121
O6 -0.00233 0.00314 -0.00055
O7 -0.01415 -0.00537 -0.01422
O8 0.00103 -0.00371 -0.00593
O9 0.00330 0.00666 -0.01073
O10 0.00029 0.01017 -0.00386
O11 -0.00086 -0.02168 0.00473
O12 -0.00134 0.00346 -0.00604
O13 -0.09600 -0.31305 0.00466
O14 -0.00123 0.00036 -0.00120
O15 -0.04260 -0.10164 -0.01063
O16 0.00146 0.00274 -0.00151
O17 0.14365 -0.27939 0.00761
O18 -0.00013 -0.00202 0.00186
O19 -0.00113 0.00863 0.00799
O20 0.00006 0.00621 0.00525
O21 0.00501 -0.00011 0.01036
O22 0.00152 -0.01284 -0.00186
O23 0.00320 0.01227 -0.00182
O24 0.00369 0.00191 0.01487
Ga1 0.00906 -0.05798 0.03235
Ga2 -0.00195 -0.00889 -0.00051
Ga3 0.02510 0.00078 -0.03095
Ga4 0.00031 0.00914 -0.00104
Ga5 0.00092 -0.01019 0.00061
Y1 -0.00076 0.01306 -0.00116
Y2 -0.00908 -0.05021 0.03375
Y3 -0.01909 0.01714 -0.03457

B5 moved by 0.00005 0.00401 0.01446
B1 0.00236 0.00576 0.00044
B2 0.00009 0.00438 0.00127
B3 0.00498 -0.01331 -0.00036
B4 -0.00285 -0.00434 -0.00197
B5 0.00834 -0.19644 -0.24190
B6 0.00360 -0.00083 0.00090
B7 -0.00839 0.01044 0.00238
B8 0.00188 0.00644 0.00109
O1 -0.00212 -0.00498 0.00034
O2 -0.00246 -0.00241 -0.00370
O3 0.00031 -0.00595 -0.00132
O4 0.00123 -0.00212 -0.00315
O5 -0.00010 -0.00426 0.00205
O6 -0.00150 0.00380 -0.00214
O7 0.00005 0.00803 0.00300
O8 -0.00022 0.00281 -0.00046
O9 -0.00461 0.00220 0.00524
O10 0.00032 -0.00509 0.00084
O11 0.00604 0.00684 0.00109
O12 0.00291 0.00326 0.00151
O13 0.03835 0.08374 0.07828
O14 -0.00162 -0.00111 -0.00211
O15 -0.00300 0.03371 0.08308
O16 0.00052 0.00159 -0.00015
O17 -0.04041 0.06293 0.07740
O18 0.00037 -0.00067 -0.00371
O19 0.00122 -0.00411 -0.00233
O20 -0.00327 -0.00187 -0.00119
O21 0.00135 -0.00910 -0.00297
O22 -0.00048 0.00233 -0.00181
O23 0.00100 -0.00267 0.00091
O24 -0.00083 -0.00357 -0.00670
Ga1 -0.00948 0.00592 -0.01852
Ga2 -0.00111 -0.00203 0.00260
Ga3 -0.00074 0.01144 -0.00417
Ga4 0.00089 -0.00066 0.01049
Ga5 0.00053 0.00194 0.00354
Y1 -0.00086 -0.00213 0.02138
Y2 0.00343 -0.00122 -0.00959
Y3 0.00428 0.01133 0.01043

B5 moved by -0.00005 -0.00401 -0.01446
B1 0.00097 -0.00865 0.00226
B2 -0.00033 0.00260 -0.00358
B3 -0.00491 0.00655 0.00280
B4 -0.00051 0.00715 -0.00078
B5 -0.01218 0.19770 0.24415
B6 0.00353 0.00128 -0.00147
B7 0.00151 -0.01122 -0.00178
B8 -0.00095 -0.00943 -0.00308
O1 -0.00027 0.00311 -0.00115
O2 -0.00031 -0.00141 0.00379
O3 0.00235 0.00640 0.00048
O4 0.00161 0.00134 0.00448
O5 -0.00265 0.00865 -0.00337
O6 -0.00298 0.00084 0.00276
O7 -0.00282 -0.00747 -0.00436
O8 -0.00241 -0.00307 0.00140
O9 0.00480 -0.00147 -0.00482
O10 -0.00035 0.00375 -0.00058
O11 -0.00343 -0.00309 -0.00119
O12 -0.00034 -0.00153 -0.00067
O13 -0.03871 -0.08528 -0.07986
O14 -0.00106 -0.00237 0.00174
O15 0.00903 -0.03471 -0.08440
O16 0.00108 0.00098 0.00321
O17 0.03974 -0.06089 -0.07619
O18 -0.00044 -0.00011 0.00321
O19 -0.00289 0.00160 -0.00076
O20 0.00038 0.00339 0.00241
O21 0.00312 0.00477 0.00246
O22 0.00315 -0.00662 0.00317
O23 0.00166 0.00629 -0.00061
O24 0.00150 0.00540 0.00668
Ga1 0.00814 -0.00753 0.01906
Ga2 -0.00129 -0.00348 -0.00605
Ga3 0.00295 -0.00595 0.00841
Ga4 0.00060 0.00214 -0.01045
Ga5 -0.00055 -0.00198 -0.00355
Y1 0.00090 0.00221 -0.02185
Y2 -0.00336 0.00145 0.00911
Y3 -0.00428 -0.01133 -0.01103

B6 moved by 0.01500 0.00000 0.00000
B1 0.00155 -0.00198 0.00121
B2 0.01360 0.00365 -0.00096
B3 0.00963 0.00009 -0.00322
B4 0.01087 -0.00326 0.00408
B5 -0.00070 0.00235 0.00080
B6 -0.67678 -0.00350 0.02301
B7 -0.00863 -0.00696 0.00449
B8 -0.00650 0.00117 -0.00682
O1 -0.00160 0.00000 -0.00075
O2 -0.00551 -0.01181 0.00029
O3 0.00218 0.00034 0.00019
O4 -0.00456 -0.00626 -0.00020
O5 -0.00219 0.00193 0.00020
O6 0.14423 -0.12529 -0.02359
O7 -0.00068 -0.00499 0.00652
O8 0.00120 0.00569 -0.00469
O9 -0.01073 -0.00037 0.00130
O10 0.00773 -0.00758 -0.00398
O11 -0.00151 0.00055 -0.00227
O12 -0.00971 0.00143 -0.00157
O13 0.00033 -0.00175 0.00142
O14 0.14317 0.12556 0.01516
O15 0.00087 -0.00084 -0.00051
O16 0.29525 0.00826 -0.01332
O17 0.00046 0.00062 -0.00069
O18 0.00144 0.00816 -0.00307
O19 -0.00044 -0.00250 -0.00634
O20 -0.00085 0.00285 0.00644
O21 0.00348 0.00341 -0.00357
O22 -0.00363 -0.00265 0.00713
O23 0.01032 0.01040 0.00618
O24 0.00160 -0.00020 0.00099
Ga1 -0.00324 -0.00052 -0.00319
Ga2 0.06290 0.01936 0.01397
Ga3 0.00182 0.00292 0.00344
Ga4 -0.01963 0.00974 -0.01553
Ga5 0.06424 -0.02633 -0.01423
Y1 -0.01865 -0.00187 0.01331
Y2 -0.00275 -0.00037 0.00098
Y3 0.00142 0.00054 -0.00261

B6 moved by -0.01500 0.00000 0.00000
B1 0.00179 -0.00096 0.00144
B2 -0.01402 0.00336 -0.00134
B3 -0.00941 -0.00716 0.00554
B4 -0.01424 0.00633 -0.00681
B5 -0.00014 0.00080 0.00115
B6 0.72177 0.00674 -0.02578
B7 0.00156 0.00655 -0.00400
B8 0.00743 -0.00434 0.00493
O1 -0.00090 -0.00170 0.00005
O2 0.00286 0.00806 -0.00025
O3 0.00047 0.00001 -0.00101
O4 0.00748 0.00549 0.00149
O5 -0.00057 0.00243 -0.00149
O6 -0.14570 0.12035 0.02312
O7 -0.00223 0.00586 -0.00788
O8 -0.00392 -0.00610 0.00559
O9 0.01081 0.00117 -0.00074
O10 -0.00782 0.00642 0.00418
O11 0.00433 0.00327 0.00227
O12 0.01228 0.00026 0.00232
O13 -0.00097 -0.00021 -0.00135
O14 -0.14339 -0.12031 -0.01511
O15 0.00195 -0.00067 -0.00062
O16 -0.33626 -0.00767 0.01918
O17 -0.00046 0.00060 0.00057
O18 -0.00138 -0.00912 0.00252
O19 -0.00114 -0.00002 0.00340
O20 -0.00197 -0.00138 -0.00542
O21 0.00097 -0.00811 0.00303
O22 0.00644 -0.00172 -0.00591
O23 -0.00774 -0.00700 -0.00587
O24 -0.00098 0.00216 -0.00107
Ga1 0.00175 -0.00101 0.00310
Ga2 -0.06584 -0.02577 -0.01793
Ga3 0.00057 0.00263 -0.00017
Ga4 0.02128 -0.00833 0.01562
Ga5 -0.06476 0.02714 0.01501
Y1 0.01881 0.00211 -0.01348
Y2 0.00275 0.00036 -0.00096
Y3 -0.00143 -0.00053 0.00263

B6 moved by 0.00007 0.01500 0.00000
B1 0.00177 -0.00416 0.00358
B2 0.00143 0.03356 -0.00326
B3 0.00458 -0.00879 -0.00420
B4 -0.00651 -0.01120 -0.01034
B5 -0.00050 0.00414 -0.00083
B6 -0.02554 -0.76159 -0.03220
B7 -0.01034 0.01162 0.00900
B8 0.00570 0.01338 0.00604
O1 -0.00167 -0.00002 -0.00238
O2 -0.00181 -0.02580 0.00203
O3 0.00059 0.00181 -0.00232
O4 -0.00006 -0.02179 -0.00367
O5 -0.00177 0.00365 -0.00190
O6 -0.12140 0.28543 0.02509
O7 -0.00573 0.00476 0.00578
O8 0.00819 0.00514 0.01137
O9 -0.00191 0.01549 -0.00016
O10 -0.00389 -0.00155 -0.00936
O11 0.00389 -0.00091 0.00645
O12 0.00511 0.02194 -0.00491
O13 -0.00029 -0.00203 0.00105
O14 0.12552 0.31143 0.00479
O15 0.00190 -0.00260 0.00112
O16 0.01585 0.10559 0.02048
O17 0.00071 -0.00070 0.00021
O18 0.00265 -0.02137 0.00178
O19 -0.00024 -0.01136 -0.01373
O20 -0.00244 -0.00990 -0.01190
O21 0.00273 -0.01508 0.00404
O22 -0.00288 -0.00674 0.01300
O23 0.00563 0.00328 -0.00877
O24 -0.00153 -0.00996 0.00194
Ga1 -0.00094 -0.00992 0.00126
Ga2 -0.03173 -0.00638 0.02620
Ga3 0.00331 0.01078 0.00266
Ga4 -0.00922 0.05910 -0.03509
Ga5 0.03083 -0.01297 0.03005
Y1 0.00955 0.05489 -0.03522
Y2 0.00074 -0.01082 0.00251
Y3 -0.00026 0.00965 -0.00019

B6 moved by -0.00007 -0.01500 0.00000
B1 0.00156 0.00122 -0.00093
B2 -0.00161 -0.02652 0.00097
B3 -0.00434 0.00192 0.00642
B4 0.00315 0.01399 0.00777
B5 -0.00035 -0.00097 0.00278
B6 -0.00874 0.76121 0.03364
B7 0.00321 -0.01207 -0.00839
B8 -0.00484 -0.01655 -0.00805
O1 -0.00083 -0.00167 0.00163
O2 -0.00084 0.02184 -0.00197
O3 0.00207 -0.00145 0.00152
O4 0.00287 0.02101 0.00496
O5 -0.00100 0.00071 0.00064
O6 0.13606 -0.30762 -0.02794
O7 0.00292 -0.00403 -0.00704
O8 -0.01075 -0.00539 -0.01051
O9 0.00189 -0.01473 0.00078
O10 0.00396 0.00026 0.00954
O11 -0.00112 0.00465 -0.00648
O12 -0.00267 -0.02023 0.00557
O13 -0.00034 0.00005 -0.00094
O14 -0.10946 -0.28774 -0.00346
O15 0.00092 0.00109 -0.00224
O16 -0.01161 -0.10270 -0.01767
O17 -0.00071 0.00193 -0.00035
O18 -0.00254 0.02061 -0.00238
O19 -0.00136 0.00882 0.01071
O20 -0.00040 0.01138 0.01299
O21 0.00175 0.01045 -0.00465
O22 0.00560 0.00241 -0.01170
O23 -0.00287 0.00029 0.00912
O24 0.00218 0.01190 -0.00200
Ga1 -0.00052 0.00836 -0.00141
Ga2 0.02957 0.00100 -0.02964
Ga3 -0.00092 -0.00522 0.00067
Ga4 0.01068 -0.05676 0.03451
Ga5 -0.03058 0.01268 -0.02979
Y1 -0.00954 -0.05533 0.03563
Y2 -0.00073 0.01082 -0.00244
Y3 0.00025 -0.00963 0.00014

B6 moved by 0.00005 0.00401 0.01446
B1 0.00171 -0.00003 0.00413
B2 0.00066 0.01241 -0.00254
B3 -0.00200 -0.01271 0.00060
B4 0.00370 -0.00765 -0.00371
B5 -0.00060 0.00022 0.00224
B6 0.02127 -0.23399 -0.24739
B7 -0.00121 0.01145 0.00388
B8 -0.00196 0.00771 0.00153
O1 -0.00252 -0.00185 -0.00430
O2 -0.00093 -0.00878 0.00190
O3 0.00110 -0.00161 -0.00464
O4 0.00035 -0.00744 0.00048
O5 -0.00070 0.00212 -0.00483
O6 -0.05751 0.09833 0.08453
O7 -0.00049 0.00551 -0.00084
O8 -0.00233 0.00618 0.00189
O9 -0.00449 0.00596 0.00008
O10 -0.00122 -0.00535 -0.00333
O11 0.00421 0.00584 0.00185
O12 0.00535 0.00547 -0.00027
O13 -0.00088 0.00025 -0.00257
O14 0.05126 0.08402 0.07748
O15 0.00185 -0.00068 -0.00296
O16 -0.00629 0.04424 0.08701
O17 0.00073 0.00189 -0.00254
O18 0.00113 -0.00689 0.00244
O19 -0.00215 -0.00478 -0.00318
O20 -0.00021 -0.00269 -0.00125
O21 0.00250 -0.00985 0.00157
O22 -0.00354 0.00048 0.00676
O23 0.00227 -0.00381 -0.00464
O24 -0.00021 -0.00285 0.00047
Ga1 -0.00034 -0.00302 0.01556
Ga2 -0.01053 0.00345 -0.00218
Ga3 0.00146 0.00429 0.00605
Ga4 -0.00761 0.00395 -0.01843
Ga5 0.00346 0.00797 0.00155
Y1 0.00469 0.00189 -0.01726
Y2 -0.00061 -0.00102 0.01893
Y3 0.00062 0.00139 0.00590

B6 moved by -0.00005 -0.00401 -0.01446
B1 0.00162 -0.00289 -0.00146
B2 -0.00089 -0.00540 0.00028
B3 0.00220 0.00549 0.00157
B4 -0.00722 0.01072 0.00122
B5 -0.00025 0.00293 -0.00029
B6 -0.01864 0.23572 0.24726
B7 -0.00576 -0.01157 -0.00336
B8 0.00293 -0.01105 -0.00341
O1 0.00002 0.00013 0.00358
O2 -0.00175 0.00481 -0.00191
O3 0.00154 0.00196 0.00382
O4 0.00250 0.00675 0.00081
O5 -0.00206 0.00225 0.00352
O6 0.05433 -0.09565 -0.08215
O7 -0.00233 -0.00455 -0.00033
O8 -0.00020 -0.00673 -0.00114
O9 0.00436 -0.00505 0.00053
O10 0.00124 0.00431 0.00339
O11 -0.00133 -0.00195 -0.00177
O12 -0.00297 -0.00378 0.00085
O13 0.00024 -0.00220 0.00263
O14 -0.05351 -0.08681 -0.07971
O15 0.00099 -0.00084 0.00184
O16 0.01049 -0.04165 -0.08429
O17 -0.00074 -0.00068 0.00242
O18 -0.00114 0.00620 -0.00298
O19 0.00049 0.00216 0.00023
O20 -0.00267 0.00424 0.00229
O21 0.00194 0.00498 -0.00201
O22 0.00644 -0.00490 -0.00566
O23 0.00045 0.00704 0.00499
O24 0.00083 0.00488 -0.00065
Ga1 -0.00114 0.00139 -0.01539
Ga2 0.00804 -0.00905 -0.00032
Ga3 0.00094 0.00131 -0.00283
Ga4 0.00926 -0.00258 0.01908
Ga5 -0.00359 -0.00793 -0.00238
Y1 -0.00463 -0.00163 0.01669
Y2 0.00065 0.00105 -0.01917
Y3 -0.00065 -0.00142 -0.00582

O1 moved by 0.01500 0.00000 0.00000
B1 0.13083 0.11186 0.01906
B2 0.00036 0.00375 -0.00166
B3 0.00114 -0.00569 0.00136
B4 0.00117 -0.00237 -0.00189
B5 -0.00699 0.00150 0.00005
B6 0.00321 -0.00021 -0.00149
B7 -0.01455 0.00371 0.00357
B8 -0.00215 0.00107 -0.00001
O1 -0.28083 -0.15041 -0.07377
O2 -0.00151 -0.00235 0.00074
O3 0.08935 0.06047 0.00726
O4 0.00133 -0.00039 0.00173
O5 -0.01536 -0.01095 -0.00504
O6 -0.00231 0.00237 0.00134
O7 -0.00179 0.00167 0.00016
O8 -0.00162 0.00361 0.00374
O9 -0.00187 0.00227 0.00313
O10 0.00005 -0.00560 0.00254
O11 0.00155 0.00270 0.00036
O12 0.01097 0.00112 0.00444
O13 0.00096 0.00421 -0.00146
O14 -0.00030 -0.00122 0.00173
O15 0.00552 0.01023 -0.00099
O16 0.00086 0.00162 0.00333
O17 0.02549 -0.01598 -0.00386
O18 -0.00079 -0.00058 0.00109
O19 0.00785 -0.00125 0.00940
O20 -0.00082 -0.00007 -0.00136
O21 0.00716 0.00006 -0.01115
O22 0.00048 0.00011 0.00026
O23 0.00498 -0.00133 -0.00241
O24 0.00028 0.00064 -0.00061
Ga1 -0.00840 -0.00709 -0.00959
Ga2 -0.00028 -0.00038 -0.00476
Ga3 0.02233 -0.00896 0.01909
Ga4 -0.00010 -0.00120 -0.00292
Ga5 0.00211 -0.00130 -0.00514
Y1 -0.00089 -0.00075 -0.00177
Y2 0.02047 0.00892 0.04133
Y3 0.00217 -0.00379 0.00419

O1 moved by -0.01500 0.00000 0.00000
B1 -0.12763 -0.12156 -0.01674
B2 -0.00060 0.00325 -0.00065
B3 -0.00092 -0.00130 0.00089
B4 -0.00444 0.00522 -0.00076
B5 0.00625 0.00158 0.00191
B6 0.00391 0.00063 0.00091
B7 0.00745 -0.00418 -0.00295
B8 0.00297 -0.00413 -0.00195
O1 0.27683 0.15540 0.07164
O2 -0.00128 -0.00147 -0.00068
O3 -0.08800 -0.06227 -0.00832
O4 0.00152 -0.00040 -0.00041
O5 0.01249 0.01619 0.00359
O6 -0.00215 0.00230 -0.00074
O7 -0.00106 -0.00083 -0.00141
O8 -0.00108 -0.00384 -0.00282
O9 0.00198 -0.00147 -0.00259
O10 -0.00009 0.00424 -0.00233
O11 0.00127 0.00109 -0.00038
O12 -0.00817 0.00059 -0.00355
O13 -0.00163 -0.00618 0.00153
O14 -0.00236 -0.00226 -0.00207
O15 -0.00284 -0.01168 -0.00021
O16 0.00074 0.00096 -0.00025
O17 -0.02557 0.01780 0.00356
O18 0.00070 -0.00023 -0.00159
O19 -0.00941 -0.00129 -0.01248
O20 -0.00197 0.00153 0.00249
O21 -0.00283 -0.00472 0.01058
O22 0.00227 -0.00438 0.00101
O23 -0.00238 0.00483 0.00280
O24 0.00034 0.00131 0.00052
Ga1 0.00711 0.00557 0.00957
Ga2 -0.00210 -0.00512 0.00136
Ga3 -0.01943 0.01505 -0.01608
Ga4 0.00157 0.00268 0.00289
Ga5 -0.00211 0.00125 0.00501
Y1 0.00090 0.00079 0.00167
Y2 -0.01797 -0.00868 -0.03895
Y3 -0.00225 0.00371 -0.00401

O1 moved by 0.00007 0.01500 0.00000
B1 0.11632 0.32297 0.01144
B2 -0.00038 0.00235 0.00016
B3 -0.00275 -0.01484 -0.00149
B4 0.00116 -0.00017 -0.00555
B5 -0.01405 -0.02199 0.00338
B6 0.00441 0.00103 -0.00152
B7 -0.00304 0.02089 -0.00078
B8 -0.00018 -0.00424 0.00222
O1 -0.14481 -0.57367 0.03251
O2 -0.00168 -0.00065 -0.00194
O3 0.05969 0.01840 0.00437
O4 0.00155 0.00006 -0.00065
O5 -0.00782 0.12405 -0.00149
O6 -0.00217 0.00279 -0.00035
O7 -0.00148 0.00815 0.00469
O8 -0.00052 0.00024 0.00339
O9 -0.00096 0.00388 0.00583
O10 -0.00090 -0.00278 -0.00357
O11 0.00216 0.00952 -0.00329
O12 0.00149 -0.00105 0.00564
O13 0.00548 0.02089 -0.00166
O14 -0.00179 -0.00296 0.00079
O15 0.00959 0.04583 0.00521
O16 0.00050 0.00093 0.00284
O17 -0.02004 0.02438 0.00337
O18 -0.00001 -0.00080 -0.00081
O19 -0.00393 -0.01103 -0.00713
O20 -0.00121 0.00146 -0.00269
O21 0.01687 -0.00196 -0.02346
O22 0.00179 0.00205 0.00011
O23 -0.00154 -0.00782 0.01194
O24 0.00014 0.00455 -0.00206
Ga1 0.00947 -0.01818 -0.02391
Ga2 -0.00248 0.00031 0.00096
Ga3 -0.01280 0.05506 -0.02834
Ga4 0.00050 -0.00168 -0.00020
Ga5 -0.00291 0.00528 -0.00334
Y1 -0.00054 -0.00746 0.00504
Y2 -0.00017 0.02577 0.00170
Y3 -0.00296 -0.02958 0.00863

O1 moved by -0.00007 -0.01500 0.00000
B1 -0.13171 -0.35941 -0.01152
B2 0.00013 0.00466 -0.00246
B3 0.00306 0.00788 0.00388
B4 -0.00446 0.00338 0.00285
B5 0.01302 0.02524 -0.00139
B6 0.00271 -0.00061 0.00100
B7 -0.00411 -0.02130 0.00127
B8 0.00106 0.00100 -0.00422
O1 0.16421 0.60321 -0.02523
O2 -0.00112 -0.00315 0.00196
O3 -0.05771 -0.01762 -0.00514
O4 0.00131 -0.00088 0.00195
O5 0.00529 -0.12363 0.00019
O6 -0.00228 0.00191 0.00088
O7 -0.00136 -0.00740 -0.00612
O8 -0.00214 -0.00067 -0.00255
O9 0.00101 -0.00302 -0.00535
O10 0.00088 0.00168 0.00369
O11 0.00063 -0.00581 0.00326
O12 0.00087 0.00263 -0.00527
O13 -0.00605 -0.02285 0.00172
O14 -0.00089 -0.00053 -0.00118
O15 -0.00649 -0.04628 -0.00624
O16 0.00108 0.00165 0.00016
O17 0.01966 -0.02308 -0.00339
O18 -0.00006 -0.00003 0.00029
O19 0.00249 0.00843 0.00420
O20 -0.00164 0.00014 0.00388
O21 -0.01226 -0.00286 0.02274
O22 0.00098 -0.00656 0.00126
O23 0.00420 0.01144 -0.01151
O24 0.00053 -0.00258 0.00206
Ga1 -0.01115 0.01649 0.02403
Ga2 0.00008 -0.00599 -0.00420
Ga3 0.01309 -0.04475 0.02698
Ga4 0.00100 0.00327 0.00023
Ga5 0.00290 -0.00535 0.00334
Y1 0.00054 0.00751 -0.00499
Y2 -0.00039 -0.02585 -0.00208
Y3 0.00309 0.02971 -0.00897

O1 moved by 0.00005 0.00401 0.01446
B1 0.04658 0.09799 0.08459
B2 0.00023 0.00500 -0.00359
B3 0.00072 -0.00501 0.00105
B4 -0.00225 -0.01419 -0.00511
B5 -0.00371 -0.00299 0.00185
B6 0.00340 -0.00149 -0.00403
B7 -0.00528 0.00037 0.00079
B8 -0.00210 0.00396 -0.00072
O1 -0.11374 -0.13057 -0.14306
O2 -0.00092 -0.00390 0.00309
O3 0.02310 0.00389 -0.02900
O4 0.00089 0.00003 0.00469
O5 -0.00229 0.02968 -0.02717
O6 -0.00404 0.00065 0.00533
O7 -0.00168 0.00215 -0.00046
O8 0.00060 0.00631 0.00633
O9 -0.00019 0.00293 0.00091
O10 0.00135 -0.00882 0.00451
O11 0.00193 0.00127 -0.00096
O12 0.00516 0.00562 0.02615
O13 0.00031 0.00414 -0.00173
O14 -0.00032 0.00000 0.00623
O15 0.00353 0.01060 -0.00692
O16 0.00190 0.00316 0.00703
O17 0.00026 0.00691 -0.01281
O18 -0.00095 -0.00076 0.00511
O19 0.01055 -0.00048 0.01167
O20 -0.00044 -0.00221 -0.00065
O21 -0.00623 -0.01462 0.01319
O22 -0.00014 0.00538 0.00034
O23 -0.00315 0.00972 0.01303
O24 -0.00036 -0.00029 0.00009
Ga1 0.00347 -0.01068 0.00214
Ga2 -0.00170 0.00517 -0.01360
Ga3 0.01080 -0.00684 0.04129
Ga4 0.00023 -0.00370 -0.00970
Ga5 -0.00124 -0.00603 -0.01442
Y1 0.00103 0.00582 -0.00865
Y2 0.03505 0.00837 0.03526
Y3 -0.00035 -0.00655 0.00792

O1 moved by -0.00005 -0.00401 -0.01446
B1 -0.04394 -0.10144 -0.07965
B2 -0.00047 0.00198 0.00131
B3 -0.00049 -0.00199 0.00119
B4 -0.00108 0.01695 0.00247
B5 0.00289 0.00614 0.00007
B6 0.00372 0.00194 0.00345
B7 -0.00178 -0.00083 -0.00037
B8 0.00291 -0.00702 -0.00121
O1 0.10970 0.12757 0.13923
O2 -0.00187 0.00009 -0.00305
O3 -0.02007 -0.00314 0.02854
O4 0.00196 -0.00083 -0.00340
O5 -0.00035 -0.02488 0.02612
O6 -0.00042 0.00400 -0.00474
O7 -0.00117 -0.00133 -0.00076
O8 -0.00323 -0.00657 -0.00546
O9 0.00025 -0.00214 -0.00029
O10 -0.00131 0.00748 -0.00431
O11 0.00089 0.00253 0.00098
O12 -0.00273 -0.00386 -0.02494
O13 -0.00097 -0.00606 0.00180
O14 -0.00235 -0.00348 -0.00660
O15 -0.00070 -0.01213 0.00570
O16 -0.00031 -0.00059 -0.00396
O17 -0.00011 -0.00580 0.01255
O18 0.00087 -0.00004 -0.00564
O19 -0.01243 -0.00206 -0.01498
O20 -0.00236 0.00367 0.00173
O21 0.01081 0.01014 -0.01389
O22 0.00290 -0.00963 0.00088
O23 0.00605 -0.00644 -0.01293
O24 0.00097 0.00224 -0.00021
Ga1 -0.00496 0.00907 -0.00248
Ga2 -0.00071 -0.01062 0.01022
Ga3 -0.00875 0.01360 -0.03827
Ga4 0.00125 0.00517 0.00974
Ga5 0.00125 0.00606 0.01438
Y1 -0.00103 -0.00584 0.00857
Y2 -0.03314 -0.00839 -0.03412
Y3 0.00033 0.00649 -0.00766

O2 moved by 0.01500 0.00000 0.00000
B1 0.00227 -0.00150 0.00104
B2 0.12212 0.10155 0.00666
B3 0.00369 -0.00697 0.00084
B4 -0.00065 -0.00092 -0.00130
B5 -0.00063 0.00167 -0.00018
B6 -0.00057 -0.00028 0.00030
B7 -0.00649 0.00233 0.00246
B8 -0.01171 0.00071 0.00340
O1 -0.00136 -0.00114 0.00023
O2 -0.29184 -0.14866 -0.06611
O3 0.00119 0.00029 0.00056
O4 0.09746 0.06291 0.00578
O5 -0.00207 0.00221 0.00046
O6 0.01880 -0.00818 -0.00363
O7 -0.00192 0.00457 0.00267
O8 -0.00184 0.00097 0.00131
O9 -0.00093 0.00268 -0.00036
O10 0.00488 0.00135 -0.01044
O11 0.01268 0.00157 0.00232
O12 0.00140 0.00161 0.00068
O13 0.00056 -0.00083 0.00144
O14 -0.00122 0.00388 -0.00243
O15 0.00137 -0.00031 0.00130
O16 0.00400 0.00744 0.00116
O17 0.00003 0.00040 0.00091
O18 -0.01248 -0.00870 -0.00202
O19 -0.00011 -0.00171 -0.00403
O20 0.00882 0.00075 0.01358
O21 0.00246 -0.00782 0.00201
O22 -0.00045 -0.00043 0.00377
O23 0.00139 0.00194 -0.00061
O24 0.00577 -0.00418 -0.00566
Ga1 -0.00168 -0.00321 -0.00244
Ga2 0.01954 -0.01128 0.01186
Ga3 0.00225 0.00531 -0.00073
Ga4 -0.00676 -0.00604 -0.00986
Ga5 0.00181 -0.00375 0.00298
Y1 0.02908 0.01335 0.04935
Y2 -0.00101 -0.00051 -0.00185
Y3 0.00216 -0.00105 -0.00541

O2 moved by -0.01500 0.00000 0.00000
B1 0.00107 -0.00143 0.00159
B2 -0.12250 -0.10099 -0.00879
B3 -0.00338 -0.00007 0.00145
B4 -0.00270 0.00385 -0.00137
B5 -0.00022 0.00148 0.00210
B6 0.00780 0.00064 -0.00084
B7 -0.00066 -0.00268 -0.00191
B8 0.01257 -0.00388 -0.00523
O1 -0.00114 -0.00057 -0.00092
O2 0.28706 0.15133 0.06381
O3 0.00146 0.00006 -0.00134
O4 -0.09608 -0.06596 -0.00468
O5 -0.00071 0.00215 -0.00169
O6 -0.02320 0.01333 0.00401
O7 -0.00099 -0.00364 -0.00385
O8 -0.00082 -0.00130 -0.00047
O9 0.00098 -0.00182 0.00090
O10 -0.00499 -0.00257 0.01055
O11 -0.00953 0.00225 -0.00219
O12 0.00112 0.00007 0.00004
O13 -0.00117 -0.00114 -0.00131
O14 -0.00147 -0.00736 0.00205
O15 0.00146 -0.00118 -0.00238
O16 -0.00251 -0.00479 0.00183
O17 -0.00005 0.00081 -0.00100
O18 0.01234 0.00864 0.00129
O19 -0.00143 -0.00089 0.00098
O20 -0.01162 0.00079 -0.01253
O21 0.00195 0.00301 -0.00248
O22 0.00325 -0.00392 -0.00251
O23 0.00126 0.00154 0.00096
O24 -0.00523 0.00614 0.00552
Ga1 0.00017 0.00162 0.00227
Ga2 -0.02154 0.00638 -0.01543
Ga3 0.00017 0.00028 0.00392
Ga4 0.00842 0.00756 0.01000
Ga5 -0.00191 0.00363 -0.00281
Y1 -0.02608 -0.01293 -0.04657
Y2 0.00102 0.00055 0.00176
Y3 -0.00216 0.00100 0.00527

O2 moved by 0.00007 0.01500 0.00000
B1 0.00160 -0.00298 0.00274
B2 0.09965 0.29612 -0.01162
B3 0.00291 -0.00522 -0.00404
B4 -0.00368 -0.00975 -0.00349
B5 0.00013 0.00259 0.00018
B6 -0.00648 -0.02352 -0.00069
B7 -0.00493 -0.00305 0.00507
B8 0.00055 0.02209 -0.00240
O1 -0.00169 0.00041 -0.00278
O2 -0.14272 -0.50422 0.04692
O3 0.00126 0.00087 -0.00217
O4 0.06768 0.01884 0.00289
O5 -0.00165 0.00233 -0.00145
O6 -0.01812 0.02478 0.00410
O7 -0.00005 0.00126 0.00253
O8 -0.00100 0.00699 0.00539
O9 -0.00105 0.00318 0.00204
O10 0.01410 0.00037 -0.02441
O11 0.00103 -0.00102 0.00674
O12 0.00206 0.00847 -0.00241
O13 -0.00023 -0.00182 0.00195
O14 0.00469 0.01802 -0.00125
O15 0.00160 -0.00167 -0.00021
O16 0.00370 0.03776 0.00956
O17 0.00024 0.00075 -0.00085
O18 -0.00413 0.11004 -0.01197
O19 0.00140 -0.00087 -0.00709
O20 -0.00797 -0.00989 -0.00731
O21 0.00201 -0.00554 -0.00404
O22 -0.00019 0.00220 0.00645
O23 0.00055 0.00787 -0.00348
O24 -0.00424 -0.01099 0.01491
Ga1 -0.00047 -0.00484 -0.00011
Ga2 -0.01023 0.03469 -0.01655
Ga3 -0.00006 0.00731 0.00578
Ga4 0.00868 -0.01698 -0.02313
Ga5 -0.00412 -0.03028 0.00971
Y1 0.00147 0.02713 0.00303
Y2 -0.00083 -0.00771 0.00522
Y3 -0.00146 0.00630 -0.00378

O2 moved by -0.00007 -0.01500 0.00000
B1 0.00173 0.00006 -0.00010
B2 -0.11740 -0.32123 0.00974
B3 -0.00259 -0.00146 0.00622
B4 0.00040 0.01270 0.00092
B5 -0.00097 0.00054 0.00180
B6 0.01343 0.02402 0.00017
B7 -0.00219 0.00248 -0.00459
B8 0.00027 -0.02515 0.00035
O1 -0.00082 -0.00209 0.00205
O2 0.16052 0.53025 -0.04314
O3 0.00140 -0.00053 0.00137
O4 -0.06548 -0.01914 -0.00152
O5 -0.00111 0.00200 0.00019
O6 0.01339 -0.02007 -0.00345
O7 -0.00280 -0.00054 -0.00376
O8 -0.00165 -0.00737 -0.00470
O9 0.00113 -0.00249 -0.00143
O10 -0.01389 -0.00174 0.02427
O11 0.00160 0.00466 -0.00716
O12 0.00045 -0.00686 0.00314
O13 -0.00039 -0.00017 -0.00188
O14 -0.00738 -0.02151 0.00083
O15 0.00121 0.00018 -0.00094
O16 -0.00194 -0.03463 -0.00643
O17 -0.00024 0.00051 0.00069
O18 0.00421 -0.11413 0.01176
O19 -0.00302 -0.00162 0.00414
O20 0.00530 0.01132 0.00855
O21 0.00241 0.00102 0.00347
O22 0.00293 -0.00650 -0.00522
O23 0.00221 -0.00439 0.00400
O24 0.00484 0.01311 -0.01489
Ga1 -0.00102 0.00339 0.00001
Ga2 0.00596 -0.03560 0.00947
Ga3 0.00246 -0.00193 -0.00242
Ga4 -0.00736 0.01833 0.02336
Ga5 0.00429 0.03041 -0.01000
Y1 -0.00215 -0.02725 -0.00349
Y2 0.00083 0.00774 -0.00517
Y3 0.00145 -0.00634 0.00377

O2 moved by 0.00005 0.00401 0.01446
B1 0.00221 -0.00064 -0.00069
B2 0.03100 0.07411 0.07238
B3 -0.00069 -0.01954 -0.00139
B4 -0.00106 0.00013 -0.00097
B5 -0.00041 0.00059 -0.00265
B6 0.00116 -0.00421 0.00098
B7 -0.00614 0.00533 0.00168
B8 -0.00109 0.00015 0.00102
O1 -0.00069 -0.00240 0.00259
O2 -0.10631 -0.09775 -0.14518
O3 0.00076 0.00075 0.00337
O4 0.02552 0.00152 -0.02882
O5 -0.00233 0.00211 0.00419
O6 -0.00183 0.00846 -0.01062
O7 0.00094 0.00709 0.00484
O8 -0.00162 0.00151 0.00040
O9 -0.00172 0.00674 -0.00008
O10 -0.00645 -0.01268 0.01255
O11 0.00344 0.00788 0.02756
O12 0.00184 -0.00026 -0.00045
O13 0.00092 0.00039 0.00723
O14 -0.00059 0.00275 -0.00234
O15 0.00199 0.00109 0.00506
O16 0.00214 0.00943 -0.00205
O17 -0.00150 -0.00140 0.00487
O18 0.00078 0.01683 -0.02329
O19 0.00073 -0.00345 -0.00385
O20 0.01077 0.00002 0.01450
O21 0.00379 -0.01077 0.00374
O22 0.00074 0.00002 0.00061
O23 0.00043 0.00147 -0.00095
O24 -0.00718 0.01096 0.01657
Ga1 -0.00125 -0.00597 -0.00874
Ga2 0.00521 -0.00544 0.03182
Ga3 0.00069 0.01147 -0.00961
Ga4 0.00378 -0.00947 0.00433
Ga5 -0.00177 -0.00743 0.00696
Y1 0.04378 0.01071 0.04002
Y2 0.00097 0.00591 -0.00899
Y3 -0.00096 -0.00599 -0.01662

O2 moved by -0.00005 -0.00401 -0.01446
B1 0.00113 -0.00230 0.00334
B2 -0.03102 -0.06623 -0.07300
B3 0.00094 0.01239 0.00370
B4 -0.00228 0.00279 -0.00172
B5 -0.00044 0.00258 0.00458
B6 0.00597 0.00463 -0.00153
B7 -0.00102 -0.00568 -0.00108
B8 0.00202 -0.00329 -0.00310
O1 -0.00182 0.00070 -0.00331
O2 0.10070 0.09140 0.14273
O3 0.00189 -0.00039 -0.00418
O4 -0.02220 -0.00190 0.03043
O5 -0.00044 0.00225 -0.00545
O6 -0.00253 -0.00385 0.01106
O7 -0.00376 -0.00621 -0.00607
O8 -0.00104 -0.00184 0.00046
O9 0.00178 -0.00585 0.00057
O10 0.00654 0.01164 -0.01255
O11 -0.00079 -0.00398 -0.02701
O12 0.00069 0.00196 0.00122
O13 -0.00155 -0.00235 -0.00713
O14 -0.00209 -0.00616 0.00193
O15 0.00084 -0.00260 -0.00615
O16 -0.00053 -0.00679 0.00504
O17 0.00150 0.00261 -0.00497
O18 -0.00079 -0.01717 0.02278
O19 -0.00229 0.00085 0.00075
O20 -0.01392 0.00157 -0.01366
O21 0.00071 0.00597 -0.00424
O22 0.00202 -0.00439 0.00075
O23 0.00223 0.00201 0.00128
O24 0.00815 -0.00926 -0.01703
Ga1 -0.00025 0.00436 0.00867
Ga2 -0.00780 0.00069 -0.03518
Ga3 0.00171 -0.00581 0.01286
Ga4 -0.00229 0.01090 -0.00455
Ga5 0.00172 0.00732 -0.00673
Y1 -0.04167 -0.01065 -0.03899
Y2 -0.00097 -0.00593 0.00892
Y3 0.00096 0.00601 0.01657

O3 moved by 0.01500 0.00000 0.00000
B1 0.37469 0.02699 0.00130
B2 -0.00099 0.00439 -0.00103
B3 0.00152 -0.00425 0.00360
B4 -0.00475 0.00015 -0.00307
B5 -0.00588 -0.00018 0.00040
B6 0.00441 -0.00052 -0.00031
B7 -0.00109 0.00926 -0.00344
B8 0.00148 -0.00392 0.00080
O1 0.08819 0.05842 0.00567
O2 -0.00154 -0.00197 -0.00055
O3 -0.61911 -0.05338 -0.01451
O4 0.00190 -0.00082 0.00028
O5 0.12905 -0.03996 -0.00918
O6 -0.00246 0.00297 -0.00009
O7 -0.00145 -0.00134 -0.00471
O8 0.00435 -0.00417 -0.00372
O9 -0.00356 0.00105 -0.00074
O10 0.00172 0.00137 -0.00122
O11 0.00089 0.00226 -0.00041
O12 0.00100 0.00165 0.00216
O13 0.00253 0.00730 -0.00157
O14 -0.00183 -0.00172 -0.00003
O15 0.00318 0.00187 0.00006
O16 0.00062 0.00222 0.00215
O17 -0.00235 0.00073 0.00174
O18 0.00048 -0.00194 0.00046
O19 -0.00516 -0.00213 -0.00419
O20 -0.00438 0.00145 0.00108
O21 0.00471 -0.00350 -0.00430
O22 0.00183 -0.00369 0.00201
O23 0.01313 -0.00271 0.01374
O24 0.00072 0.00080 0.00098
Ga1 0.01255 0.01814 0.03269
Ga2 -0.00227 -0.00296 -0.00225
Ga3 0.00692 -0.00856 0.01132
Ga4 0.00183 0.00210 0.00005
Ga5 -0.00395 -0.00025 0.00001
Y1 -0.00010 -0.00033 0.00192
Y2 -0.00039 -0.01190 -0.01908
Y3 0.00357 0.00711 -0.00800

O3 moved by -0.01500 0.00000 0.00000
B1 -0.32603 -0.02624 0.00138
B2 0.00077 0.00259 -0.00125
B3 -0.00116 -0.00285 -0.00122
B4 0.00138 0.00274 0.00038
B5 0.00491 0.00325 0.00154
B6 0.00270 0.00096 -0.00025
B7 -0.00622 -0.00966 0.00402
B8 -0.00079 0.00079 -0.00277
O1 -0.08915 -0.05816 -0.00627
O2 -0.00127 -0.00183 0.00057
O3 0.57465 0.05150 0.01524
O4 0.00095 0.00002 0.00101
O5 -0.13037 0.04258 0.00793
O6 -0.00199 0.00170 0.00065
O7 -0.00142 0.00213 0.00335
O8 -0.00700 0.00376 0.00448
O9 0.00341 -0.00005 0.00149
O10 -0.00172 -0.00262 0.00147
O11 0.00190 0.00160 0.00037
O12 0.00153 0.00003 -0.00137
O13 -0.00294 -0.00902 0.00166
O14 -0.00084 -0.00177 -0.00034
O15 -0.00031 -0.00330 -0.00119
O16 0.00096 0.00034 0.00090
O17 0.00235 0.00053 -0.00190
O18 -0.00056 0.00114 -0.00100
O19 0.00353 -0.00059 0.00134
O20 0.00155 0.00014 -0.00015
O21 -0.00019 -0.00114 0.00364
O22 0.00093 -0.00067 -0.00071
O23 -0.01051 0.00624 -0.01365
O24 -0.00005 0.00117 -0.00103
Ga1 -0.01535 -0.02195 -0.03473
Ga2 -0.00008 -0.00254 -0.00107
Ga3 -0.00433 0.01392 -0.00782
Ga4 -0.00033 -0.00057 -0.00001
Ga5 0.00402 0.00029 -0.00005
Y1 0.00007 0.00031 -0.00190
Y2 0.00036 0.01235 0.01936
Y3 -0.00337 -0.00711 0.00791

O3 moved by 0.00007 0.01500 0.00000
B1 0.02417 0.09747 0.01258
B2 -0.00009 0.00158 -0.00053
B3 0.00205 -0.01404 0.00088
B4 0.00247 -0.00364 -0.00222
B5 -0.00437 -0.02081 0.00080
B6 0.00373 0.00184 -0.00259
B7 0.00232 0.00509 0.00547
B8 -0.00405 0.00195 0.00111
O1 0.06094 0.01711 -0.00187
O2 -0.00128 -0.00121 0.00041
O3 -0.05086 -0.23516 -0.08424
O4 0.00098 0.00100 0.00030
O5 -0.04318 0.00107 -0.00147
O6 -0.00221 0.00152 0.00221
O7 -0.00264 0.00392 0.00226
O8 -0.00528 0.00959 0.00947
O9 -0.00858 0.00751 0.01651
O10 -0.00008 -0.00768 0.00240
O11 0.00254 0.00909 -0.00028
O12 0.00499 0.00128 0.00693
O13 0.00840 0.04490 -0.00424
O14 -0.00098 -0.00319 0.00181
O15 0.00394 0.00849 -0.00018
O16 0.00014 0.00083 0.00456
O17 -0.00287 0.02508 -0.00229
O18 -0.00019 0.00035 0.00032
O19 -0.00058 0.00002 -0.01365
O20 -0.00051 -0.00183 -0.00627
O21 0.00279 -0.00117 -0.00354
O22 0.00002 0.00342 -0.00086
O23 0.00175 -0.00675 0.00339
O24 -0.00034 0.00175 -0.00311
Ga1 0.02375 0.04733 0.02569
Ga2 -0.00020 0.00192 -0.00534
Ga3 0.00038 -0.01336 0.01154
Ga4 -0.00081 -0.00336 -0.00256
Ga5 -0.00062 0.00781 -0.00386
Y1 -0.00021 -0.00532 -0.00262
Y2 -0.02082 0.03126 0.01719
Y3 0.00538 -0.01565 0.01592

O3 moved by -0.00007 -0.01500 0.00000
B1 -0.02351 -0.10091 -0.01003
B2 -0.00015 0.00541 -0.00175
B3 -0.00182 0.00701 0.00140
B4 -0.00578 0.00657 -0.00044
B5 0.00365 0.02394 0.00120
B6 0.00339 -0.00141 0.00202
B7 -0.00948 -0.00547 -0.00494
B8 0.00484 -0.00509 -0.00308
O1 -0.06261 -0.01889 0.00100
O2 -0.00151 -0.00260 -0.00038
O3 0.05955 0.23746 0.08533
O4 0.00187 -0.00180 0.00100
O5 0.04032 0.00366 0.00033
O6 -0.00225 0.00315 -0.00164
O7 -0.00019 -0.00305 -0.00349
O8 0.00260 -0.00983 -0.00856
O9 0.00876 -0.00667 -0.01615
O10 0.00006 0.00640 -0.00224
O11 0.00027 -0.00527 0.00023
O12 -0.00246 0.00039 -0.00619
O13 -0.00929 -0.04786 0.00436
O14 -0.00169 -0.00029 -0.00217
O15 -0.00119 -0.01004 -0.00097
O16 0.00145 0.00175 -0.00151
O17 0.00287 -0.02362 0.00213
O18 0.00011 -0.00115 -0.00084
O19 -0.00096 -0.00262 0.01055
O20 -0.00228 0.00339 0.00739
O21 0.00167 -0.00355 0.00298
O22 0.00274 -0.00775 0.00215
O23 0.00093 0.01024 -0.00300
O24 0.00099 0.00023 0.00305
Ga1 -0.02794 -0.05097 -0.02906
Ga2 -0.00219 -0.00744 0.00202
Ga3 0.00195 0.01907 -0.00820
Ga4 0.00229 0.00487 0.00257
Ga5 0.00061 -0.00783 0.00378
Y1 0.00022 0.00533 0.00260
Y2 0.01969 -0.03032 -0.01551
Y3 -0.00553 0.01559 -0.01595

O3 moved by 0.00005 0.00401 0.01446
B1 0.01087 0.03790 0.08375
B2 -0.00046 0.00553 -0.00367
B3 0.00707 -0.01887 0.00488
B4 0.00212 -0.00418 -0.00235
B5 -0.00251 -0.00922 0.00135
B6 0.00418 -0.00120 -0.00462
B7 -0.00694 0.01176 0.00023
B8 0.00596 0.00551 -0.00304
O1 0.02254 0.00839 -0.03111
O2 -0.00045 -0.00343 0.00438
O3 -0.02366 -0.14348 -0.17348
O4 0.00119 -0.00050 0.00523
O5 -0.00785 0.00157 -0.03288
O6 -0.00359 0.00335 0.00604
O7 -0.00559 0.00396 -0.00101
O8 -0.00636 0.01121 0.01338
O9 -0.01422 0.01981 0.02201
O10 -0.00273 -0.00536 0.00559
O11 0.00257 0.00866 -0.00143
O12 0.00544 0.00385 0.00724
O13 0.00156 0.01720 -0.00941
O14 0.00008 -0.00202 0.00566
O15 0.00283 0.00257 -0.00369
O16 -0.00024 0.00332 0.00832
O17 0.00104 0.01185 -0.00720
O18 -0.00088 -0.00232 0.00537
O19 -0.00262 -0.01384 0.00948
O20 -0.00092 -0.00737 0.01280
O21 0.00470 -0.00691 -0.00381
O22 -0.00054 0.00230 0.00067
O23 0.01339 -0.00555 0.01470
O24 -0.00183 -0.00217 -0.00083
Ga1 0.02035 0.03848 0.05318
Ga2 -0.00194 -0.00338 -0.01585
Ga3 0.00381 -0.00003 0.01686
Ga4 -0.00088 -0.00118 -0.00995
Ga5 -0.00076 0.00286 -0.01653
Y1 -0.00088 -0.00190 -0.00873
Y2 -0.02153 0.03055 0.03561
Y3 -0.00232 0.00229 0.01286

O3 moved by -0.00005 -0.00401 -0.01446
B1 -0.01108 -0.04115 -0.08110
B2 0.00023 0.00145 0.00138
B3 -0.00693 0.01197 -0.00273
B4 -0.00540 0.00702 -0.00028
B5 0.00160 0.01225 0.00061
B6 0.00293 0.00163 0.00405
B7 -0.00019 -0.01223 0.00025
B8 -0.00510 -0.00857 0.00112
O1 -0.02576 -0.01053 0.02974
O2 -0.00233 -0.00038 -0.00432
O3 0.03664 0.14620 0.17469
O4 0.00164 -0.00029 -0.00393
O5 0.00441 0.00313 0.03187
O6 -0.00087 0.00130 -0.00546
O7 0.00283 -0.00308 -0.00013
O8 0.00363 -0.01137 -0.01236
O9 0.01462 -0.01946 -0.02203
O10 0.00270 0.00404 -0.00541
O11 0.00024 -0.00489 0.00146
O12 -0.00288 -0.00209 -0.00646
O13 -0.00215 -0.01898 0.00957
O14 -0.00275 -0.00145 -0.00602
O15 0.00001 -0.00407 0.00253
O16 0.00184 -0.00076 -0.00527
O17 -0.00099 -0.01060 0.00697
O18 0.00080 0.00153 -0.00589
O19 0.00107 0.01152 -0.01267
O20 -0.00186 0.00868 -0.01150
O21 -0.00027 0.00223 0.00331
O22 0.00329 -0.00656 0.00055
O23 -0.01099 0.00912 -0.01453
O24 0.00242 0.00411 0.00069
Ga1 -0.02554 -0.04454 -0.05671
Ga2 -0.00046 -0.00213 0.01248
Ga3 -0.00143 0.00573 -0.01374
Ga4 0.00234 0.00265 0.00998
Ga5 0.00077 -0.00290 0.01649
Y1 0.00090 0.00192 0.00863
Y2 0.01974 -0.02801 -0.03333
Y3 0.00232 -0.00247 -0.01249

O4 moved by 0.01500 0.00000 0.00000
B1 0.00108 -0.00080 0.00128
B2 0.40678 0.02306 0.00829
B3 -0.00336 -0.00537 -0.00132
B4 -0.00109 0.00108 0.00071
B5 0.00002 0.00031 0.00112
B6 -0.00254 -0.00125 -0.00098
B7 -0.00289 -0.00454 0.00241
B8 0.00343 0.01122 -0.00303
O1 -0.00135 -0.00073 -0.00095
O2 0.09626 0.06533 0.00620
O3 0.00181 -0.00027 -0.00052
O4 -0.65785 -0.04480 -0.03373
O5 -0.00112 0.00109 -0.00057
O6 -0.00389 0.00223 0.00240
O7 0.00614 -0.00501 -0.00558
O8 -0.00136 -0.00140 -0.00366
O9 0.00064 -0.00050 0.00108
O10 0.00254 -0.00276 -0.00463
O11 0.00094 0.00328 0.00208
O12 0.00088 0.00082 0.00011
O13 -0.00015 -0.00067 0.00115
O14 -0.00037 0.00619 -0.00225
O15 0.00153 -0.00020 -0.00064
O16 0.00234 0.00233 0.00216
O17 -0.00023 0.00134 -0.00048
O18 0.11579 -0.04307 -0.00385
O19 -0.00488 -0.00100 -0.00082
O20 -0.00634 -0.00079 -0.00193
O21 0.00457 0.00042 -0.00241
O22 -0.00257 -0.00241 -0.00156
O23 0.00261 0.00100 0.00283
O24 0.01387 -0.00856 0.02303
Ga1 0.00000 0.00156 -0.00025
Ga2 0.00504 -0.01478 0.00840
Ga3 -0.00008 0.00247 0.00081
Ga4 0.01955 0.02788 0.03626
Ga5 0.00616 0.00740 -0.00679
Y1 0.00071 -0.01981 -0.02647
Y2 0.00000 -0.00028 0.00189
Y3 -0.00264 -0.00003 0.00021

O4 moved by -0.01500 0.00000 0.00000
B1 0.00226 -0.00214 0.00138
B2 -0.35855 -0.01359 -0.00869
B3 0.00357 -0.00167 0.00355
B4 -0.00211 0.00172 -0.00328
B5 -0.00087 0.00284 0.00082
B6 0.00950 0.00162 0.00042
B7 -0.00443 0.00413 -0.00190
B8 -0.00278 -0.01432 0.00108
O1 -0.00116 -0.00097 0.00022
O2 -0.09728 -0.06695 -0.00607
O3 0.00086 0.00062 -0.00029
O4 0.61033 0.04268 0.03459
O5 -0.00165 0.00326 -0.00070
O6 -0.00053 0.00249 -0.00188
O7 -0.00899 0.00572 0.00422
O8 -0.00132 0.00105 0.00440
O9 -0.00056 0.00133 -0.00053
O10 -0.00249 0.00156 0.00466
O11 0.00188 0.00052 -0.00204
O12 0.00162 0.00093 0.00060
O13 -0.00048 -0.00129 -0.00106
O14 -0.00213 -0.00943 0.00184
O15 0.00129 -0.00129 -0.00047
O16 -0.00071 0.00027 0.00087
O17 0.00024 -0.00012 0.00036
O18 -0.11459 0.04056 0.00354
O19 0.00325 -0.00142 -0.00243
O20 0.00349 0.00215 0.00323
O21 -0.00013 -0.00511 0.00199
O22 0.00508 -0.00171 0.00310
O23 0.00013 0.00246 -0.00238
O24 -0.01322 0.01059 -0.02352
Ga1 -0.00148 -0.00309 0.00016
Ga2 -0.00724 0.00906 -0.01148
Ga3 0.00254 0.00312 0.00246
Ga4 -0.01938 -0.02899 -0.03821
Ga5 -0.00597 -0.00733 0.00667
Y1 -0.00064 0.02042 0.02688
Y2 -0.00003 0.00026 -0.00189
Y3 0.00270 0.00007 -0.00026

O4 moved by 0.00007 0.01500 0.00000
B1 0.00182 -0.00324 0.00202
B2 0.02105 0.09935 0.00966
B3 0.00547 -0.00976 0.00076
B4 0.00151 -0.01022 -0.00142
B5 -0.00068 0.00334 -0.00132
B6 -0.00226 -0.02119 -0.00168
B7 -0.00902 0.00420 0.00429
B8 0.00648 0.00432 0.00542
O1 -0.00125 -0.00038 -0.00004
O2 0.06388 0.01702 -0.00368
O3 0.00091 0.00158 -0.00090
O4 -0.04154 -0.26539 -0.09272
O5 -0.00224 0.00292 0.00076
O6 -0.00444 0.02621 -0.00184
O7 -0.00677 0.01305 0.00970
O8 -0.00305 0.00334 0.00311
O9 -0.00210 0.00652 -0.00186
O10 0.00036 0.00015 -0.00307
O11 0.00552 0.00278 0.00665
O12 0.00251 0.00862 0.00000
O13 0.00023 -0.00177 0.00247
O14 0.00579 0.04236 -0.00722
O15 0.00155 -0.00136 0.00196
O16 0.00175 0.00959 0.00204
O17 0.00022 -0.00053 0.00210
O18 -0.04339 0.00234 -0.00490
O19 0.00002 -0.00237 -0.01195
O20 -0.00194 0.00291 -0.01120
O21 0.00234 -0.01092 0.00217
O22 -0.00906 0.00812 0.02045
O23 0.00133 0.00331 -0.00304
O24 0.00095 -0.01047 0.00279
Ga1 -0.00251 -0.00613 -0.00259
Ga2 -0.00212 -0.01931 0.00769
Ga3 0.00244 0.00868 -0.00170
Ga4 0.03253 0.06049 0.03223
Ga5 0.00458 -0.01204 0.01321
Y1 -0.03056 0.04145 0.02956
Y2 -0.00023 -0.00505 -0.00302
Y3 -0.00006 0.00746 -0.00491

O4 moved by -0.00007 -0.01500 0.00000
B1 0.00153 0.00030 0.00063
B2 -0.02459 -0.09270 -0.01222
B3 -0.00518 0.00277 0.00151
B4 -0.00487 0.01312 -0.00124
B5 -0.00017 -0.00018 0.00325
B6 0.00954 0.02157 0.00117
B7 0.00182 -0.00460 -0.00375
B8 -0.00565 -0.00739 -0.00739
O1 -0.00126 -0.00131 -0.00067
O2 -0.06587 -0.02098 0.00348
O3 0.00174 -0.00122 0.00009
O4 0.05188 0.26701 0.09605
O5 -0.00053 0.00143 -0.00201
O6 -0.00003 -0.02134 0.00235
O7 0.00388 -0.01209 -0.01088
O8 0.00043 -0.00363 -0.00223
O9 0.00217 -0.00569 0.00242
O10 -0.00036 -0.00142 0.00322
O11 -0.00269 0.00100 -0.00666
O12 0.00001 -0.00692 0.00070
O13 -0.00085 -0.00019 -0.00236
O14 -0.00865 -0.04688 0.00698
O15 0.00127 -0.00014 -0.00306
O16 -0.00021 -0.00702 0.00097
O17 -0.00022 0.00175 -0.00223
O18 0.04333 -0.00283 0.00459
O19 -0.00154 -0.00013 0.00892
O20 -0.00083 -0.00141 0.01223
O21 0.00211 0.00616 -0.00268
O22 0.01195 -0.01249 -0.01943
O23 0.00135 0.00020 0.00341
O24 -0.00029 0.01245 -0.00285
Ga1 0.00101 0.00455 0.00248
Ga2 -0.00036 0.01392 -0.01095
Ga3 -0.00002 -0.00309 0.00499
Ga4 -0.03443 -0.06181 -0.03601
Ga5 -0.00468 0.01186 -0.01318
Y1 0.02899 -0.04018 -0.02742
Y2 0.00024 0.00506 0.00299
Y3 0.00005 -0.00748 0.00482

O4 moved by 0.00005 0.00401 0.01446
B1 0.00142 -0.00005 -0.00112
B2 0.02090 0.04072 0.07560
B3 0.00453 -0.00955 0.00107
B4 0.00620 -0.01399 0.00235
B5 -0.00042 0.00047 -0.00302
B6 0.00113 -0.00971 0.00034
B7 0.00192 0.00714 -0.00059
B8 -0.00068 0.01313 0.00073
O1 -0.00022 -0.00198 0.00412
O2 0.02072 0.00512 -0.03147
O3 0.00086 0.00022 0.00414
O4 -0.03938 -0.16116 -0.19124
O5 -0.00274 0.00055 0.00476
O6 -0.00049 0.01321 -0.00714
O7 -0.00759 0.01380 0.01302
O8 -0.00563 0.00357 -0.00002
O9 -0.00210 0.00440 -0.00081
O10 0.00214 -0.00580 -0.00312
O11 0.00567 0.00520 0.00641
O12 0.00235 0.00810 -0.00100
O13 0.00181 -0.00097 0.00668
O14 -0.00014 0.01451 -0.01035
O15 0.00098 0.00144 0.00565
O16 0.00115 0.00419 -0.00128
O17 -0.00097 0.00088 0.00562
O18 -0.00429 -0.00181 -0.02939
O19 0.00142 -0.01330 0.01143
O20 -0.00452 -0.01005 0.00816
O21 -0.00085 -0.00769 0.00570
O22 -0.01457 0.02058 0.02579
O23 -0.00030 -0.00047 -0.00159
O24 0.01691 -0.01148 0.02255
Ga1 -0.00250 -0.00320 -0.00924
Ga2 0.00079 -0.00590 0.01326
Ga3 0.00100 0.00293 -0.01207
Ga4 0.02859 0.05074 0.05657
Ga5 -0.00096 0.00049 0.01301
Y1 -0.03135 0.04412 0.04496
Y2 -0.00098 -0.00175 -0.00989
Y3 0.00019 0.00334 -0.01858

O4 moved by -0.00005 -0.00401 -0.01446
B1 0.00193 -0.00289 0.00377
B2 -0.02494 -0.03403 -0.07818
B3 -0.00422 0.00246 0.00126
B4 -0.00964 0.01702 -0.00512
B5 -0.00044 0.00269 0.00495
B6 0.00593 0.01002 -0.00088
B7 -0.00906 -0.00748 0.00121
B8 0.00150 -0.01632 -0.00278
O1 -0.00228 0.00029 -0.00482
O2 -0.02433 -0.00948 0.03087
O3 0.00178 0.00014 -0.00494
O4 0.05359 0.16276 0.19478
O5 -0.00004 0.00382 -0.00602
O6 -0.00391 -0.00849 0.00759
O7 0.00466 -0.01277 -0.01409
O8 0.00307 -0.00386 0.00097
O9 0.00215 -0.00351 0.00130
O10 -0.00216 0.00457 0.00331
O11 -0.00281 -0.00131 -0.00637
O12 0.00017 -0.00646 0.00178
O13 -0.00244 -0.00099 -0.00658
O14 -0.00248 -0.01779 0.01001
O15 0.00184 -0.00295 -0.00675
O16 0.00044 -0.00158 0.00430
O17 0.00097 0.00033 -0.00575
O18 0.00359 0.00135 0.02897
O19 -0.00293 0.01045 -0.01427
O20 0.00171 0.01177 -0.00711
O21 0.00527 0.00290 -0.00619
O22 0.01770 -0.02551 -0.02519
O23 0.00296 0.00396 0.00189
O24 -0.01668 0.01361 -0.02304
Ga1 0.00099 0.00159 0.00916
Ga2 -0.00323 0.00051 -0.01673
Ga3 0.00141 0.00268 0.01532
Ga4 -0.03096 -0.05411 -0.05959
Ga5 0.00094 -0.00068 -0.01270
Y1 0.02917 -0.04108 -0.04269
Y2 0.00100 0.00177 0.00981
Y3 -0.00019 -0.00340 0.01852

O5 moved by 0.01500 0.00000 0.00000
B1 0.17059 -0.14227 0.00019
B2 0.00025 0.00392 -0.00066
B3 0.01016 -0.00708 0.00073
B4 -0.00090 0.00110 -0.00090
B5 0.00357 0.00958 0.00011
B6 0.00275 -0.00016 0.00054
B7 -0.00859 -0.00445 -0.00369
B8 -0.00418 -0.00172 -0.00285
O1 -0.01503 -0.00782 0.00054
O2 -0.00208 -0.00217 -0.00089
O3 0.13031 -0.04107 0.00453
O4 0.00169 -0.00126 -0.00052
O5 -0.34973 0.19651 0.05883
O6 -0.00150 0.00278 -0.00042
O7 -0.00533 -0.01011 -0.01449
O8 -0.00089 -0.00153 -0.00120
O9 0.00186 0.00455 0.00776
O10 0.00020 0.00104 0.00390
O11 -0.00045 0.00035 -0.00024
O12 0.00037 0.00127 -0.00132
O13 0.02464 -0.01538 0.00399
O14 -0.00097 -0.00151 -0.00121
O15 -0.00019 -0.00325 0.00157
O16 0.00059 0.00156 0.00039
O17 0.00003 -0.00553 0.00092
O18 -0.00019 -0.00026 -0.00126
O19 0.00035 -0.00126 0.00052
O20 0.00122 0.00076 -0.00262
O21 0.00151 -0.00172 0.00154
O22 0.00471 -0.00010 -0.00269
O23 0.00448 0.01221 -0.00912
O24 0.00036 0.00014 0.00116
Ga1 0.02461 -0.01347 -0.03495
Ga2 0.00054 -0.00310 0.00119
Ga3 0.00046 0.00850 -0.00171
Ga4 -0.00010 0.00213 0.00231
Ga5 0.00295 0.00041 0.00081
Y1 -0.00148 0.00240 0.00358
Y2 -0.00492 -0.00046 0.00490
Y3 0.00836 0.01646 -0.01924

O5 moved by -0.01500 0.00000 0.00000
B1 -0.17228 0.15211 0.00160
B2 -0.00048 0.00307 -0.00162
B3 -0.00992 0.00002 0.00144
B4 -0.00238 0.00181 -0.00176
B5 -0.00429 -0.00624 0.00187
B6 0.00437 0.00060 -0.00109
B7 0.00148 0.00398 0.00429
B8 0.00506 -0.00147 0.00082
O1 0.01282 0.00516 -0.00113
O2 -0.00072 -0.00163 0.00092
O3 -0.12912 0.04368 -0.00540
O4 0.00116 0.00045 0.00181
O5 0.34796 -0.20445 -0.05481
O6 -0.00296 0.00190 0.00098
O7 0.00232 0.01086 0.01314
O8 -0.00179 0.00120 0.00203
O9 -0.00178 -0.00375 -0.00724
O10 -0.00029 -0.00227 -0.00378
O11 0.00325 0.00345 0.00021
O12 0.00215 0.00045 0.00205
O13 -0.02486 0.01263 -0.00381
O14 -0.00171 -0.00197 0.00082
O15 0.00292 0.00167 -0.00271
O16 0.00100 0.00100 0.00263
O17 0.00001 0.00667 -0.00107
O18 0.00011 -0.00054 0.00071
O19 -0.00192 -0.00129 -0.00357
O20 -0.00402 0.00074 0.00378
O21 0.00291 -0.00295 -0.00206
O22 -0.00194 -0.00413 0.00387
O23 -0.00194 -0.00868 0.00936
O24 0.00026 0.00180 -0.00119
Ga1 -0.02150 0.01118 0.03078
Ga2 -0.00295 -0.00246 -0.00448
Ga3 0.00187 -0.00286 0.00492
Ga4 0.00157 -0.00058 -0.00225
Ga5 -0.00293 -0.00039 -0.00081
Y1 0.00148 -0.00240 -0.00357
Y2 0.00506 0.00027 -0.00502
Y3 -0.00797 -0.01667 0.01933

O5 moved by 0.00007 0.01500 0.00000
B1 -0.15578 0.30928 -0.01479
B2 0.00093 0.00178 0.00090
B3 -0.00989 -0.00383 -0.00669
B4 0.00296 -0.00971 -0.00284
B5 0.00044 -0.02161 0.00072
B6 0.00331 0.00169 -0.00076
B7 -0.00402 -0.00470 0.00434
B8 -0.00087 0.00901 0.00072
O1 -0.01522 0.12492 -0.00638
O2 -0.00137 -0.00173 -0.00011
O3 -0.03958 -0.00148 -0.00086
O4 0.00035 0.00035 -0.00125
O5 0.20893 -0.51382 0.04597
O6 -0.00191 0.00143 0.00082
O7 -0.00174 0.01071 0.02027
O8 -0.00282 0.00540 0.00347
O9 0.00376 -0.00726 0.00357
O10 0.00164 -0.00827 0.00529
O11 0.00315 0.00628 0.00104
O12 0.00349 0.00511 0.00698
O13 -0.01099 0.01977 0.00156
O14 -0.00113 -0.00187 -0.00206
O15 0.00112 0.02201 0.00370
O16 0.00102 -0.00014 0.00193
O17 -0.00726 0.01881 0.00075
O18 -0.00026 0.00153 -0.00331
O19 -0.00190 -0.00104 -0.00683
O20 0.00080 -0.00684 -0.00219
O21 0.00427 0.00491 -0.00579
O22 0.00340 0.01377 -0.00995
O23 0.00259 0.00222 -0.01084
O24 -0.00450 -0.00091 -0.00766
Ga1 0.00280 0.03660 0.00316
Ga2 0.00015 0.00105 -0.00310
Ga3 0.00626 -0.02659 0.01452
Ga4 -0.00153 -0.00327 0.00532
Ga5 0.00204 0.00487 0.00616
Y1 0.00066 -0.00630 -0.00105
Y2 -0.00946 -0.01436 -0.02598
Y3 0.01615 0.03222 -0.01876

O5 moved by -0.00007 -0.01500 0.00000
B1 0.13856 -0.28861 0.01617
B2 -0.00119 0.00519 -0.00320
B3 0.01007 -0.00333 0.00904
B4 -0.00632 0.01270 0.00014
B5 -0.00144 0.02470 0.00127
B6 0.00382 -0.00124 0.00019
B7 -0.00303 0.00448 -0.00374
B8 0.00178 -0.01232 -0.00265
O1 0.01207 -0.12284 0.00558
O2 -0.00142 -0.00206 0.00014
O3 0.04172 0.00112 -0.00014
O4 0.00252 -0.00114 0.00256
O5 -0.18908 0.49367 -0.04799
O6 -0.00255 0.00325 -0.00025
O7 -0.00101 -0.00980 -0.02172
O8 0.00019 -0.00577 -0.00262
O9 -0.00363 0.00816 -0.00290
O10 -0.00168 0.00701 -0.00530
O11 -0.00032 -0.00238 -0.00112
O12 -0.00098 -0.00348 -0.00620
O13 0.01058 -0.02178 -0.00160
O14 -0.00156 -0.00164 0.00172
O15 0.00181 -0.02365 -0.00484
O16 0.00057 0.00271 0.00113
O17 0.00720 -0.01755 -0.00089
O18 0.00019 -0.00235 0.00280
O19 0.00026 -0.00162 0.00375
O20 -0.00365 0.00845 0.00335
O21 0.00026 -0.00964 0.00511
O22 -0.00065 -0.01829 0.01134
O23 0.00005 0.00098 0.01139
O24 0.00519 0.00294 0.00766
Ga1 -0.00418 -0.03828 -0.00331
Ga2 -0.00260 -0.00659 -0.00022
Ga3 -0.00376 0.03207 -0.01095
Ga4 0.00304 0.00481 -0.00534
Ga5 -0.00209 -0.00479 -0.00627
Y1 -0.00066 0.00622 0.00103
Y2 0.00937 0.01462 0.02592
Y3 -0.01742 -0.03394 0.02094

O5 moved by 0.00005 0.00401 0.01446
B1 -0.03545 0.06589 0.07378
B2 -0.00051 0.00444 -0.00328
B3 -0.01036 -0.01355 -0.00283
B4 -0.00417 0.00278 -0.00218
B5 -0.00166 -0.00406 0.00345
B6 0.00430 -0.00063 -0.00423
B7 0.00256 0.01040 0.00420
B8 -0.00173 0.00374 -0.00366
O1 -0.00908 0.03124 -0.02856
O2 -0.00036 -0.00267 0.00502
O3 -0.01733 -0.00133 -0.03276
O4 0.00121 0.00112 0.00515
O5 0.10344 -0.08474 -0.13211
O6 -0.00309 0.00325 0.00619
O7 -0.00370 0.02205 0.02475
O8 -0.00041 -0.00016 0.00165
O9 0.00862 0.00176 0.01375
O10 0.00327 0.00341 0.01522
O11 0.00488 0.00864 -0.00133
O12 0.00148 0.00145 0.00197
O13 -0.00569 0.00744 -0.01244
O14 -0.00101 -0.00288 0.00424
O15 0.00369 0.00206 -0.00607
O16 0.00022 0.00256 0.00706
O17 -0.00075 0.00555 -0.00280
O18 -0.00012 -0.00230 0.00332
O19 -0.00361 -0.00415 -0.00421
O20 -0.00375 0.00128 0.00511
O21 0.00425 -0.00519 -0.00336
O22 -0.00123 -0.00814 0.00798
O23 -0.00638 -0.01655 0.01524
O24 0.00130 -0.00316 0.00339
Ga1 -0.01970 0.00716 0.04035
Ga2 0.00125 -0.00616 -0.01458
Ga3 0.00288 -0.00448 0.01299
Ga4 0.00117 0.00321 -0.00847
Ga5 -0.00205 0.00523 -0.01111
Y1 0.00155 -0.00658 -0.01149
Y2 -0.00543 -0.01235 0.00124
Y3 -0.00847 -0.01559 0.02943

O5 moved by -0.00005 -0.00401 -0.01446
B1 0.04026 -0.07094 -0.07215
B2 0.00027 0.00257 0.00099
B3 0.01072 0.00659 0.00510
B4 0.00083 0.00018 -0.00046
B5 0.00075 0.00718 -0.00152
B6 0.00282 0.00103 0.00370
B7 -0.00973 -0.01087 -0.00374
B8 0.00258 -0.00683 0.00176
O1 0.00657 -0.03330 0.02745
O2 -0.00244 -0.00116 -0.00499
O3 0.02042 0.00117 0.03165
O4 0.00165 -0.00195 -0.00387
O5 -0.11087 0.09339 0.13492
O6 -0.00136 0.00144 -0.00565
O7 0.00100 -0.02185 -0.02675
O8 -0.00223 -0.00022 -0.00089
O9 -0.00889 -0.00098 -0.01354
O10 -0.00315 -0.00451 -0.01478
O11 -0.00211 -0.00489 0.00136
O12 0.00101 0.00026 -0.00131
O13 0.00506 -0.00929 0.01256
O14 -0.00167 -0.00058 -0.00464
O15 -0.00083 -0.00363 0.00493
O16 0.00136 0.00003 -0.00404
O17 0.00078 -0.00436 0.00267
O18 0.00005 0.00148 -0.00386
O19 0.00204 0.00159 0.00125
O20 0.00085 0.00021 -0.00393
O21 0.00019 0.00050 0.00287
O22 0.00399 0.00378 -0.00668
O23 0.00921 0.02033 -0.01512
O24 -0.00067 0.00508 -0.00347
Ga1 0.02122 -0.00905 -0.04225
Ga2 -0.00362 0.00056 0.01127
Ga3 -0.00049 0.01017 -0.00989
Ga4 0.00032 -0.00165 0.00856
Ga5 0.00206 -0.00529 0.01110
Y1 -0.00157 0.00666 0.01149
Y2 0.00537 0.01234 -0.00091
Y3 0.00822 0.01478 -0.02919

O6 moved by 0.01500 0.00000 0.00000
B1 0.00117 -0.00138 0.00213
B2 0.00361 0.01262 -0.00210
B3 -0.00448 -0.00517 -0.00051
B4 -0.00718 -0.00509 -0.00616
B5 -0.00024 0.00168 0.00172
B6 0.14710 -0.12394 -0.02253
B7 -0.00230 0.00024 0.00043
B8 0.01052 -0.00441 -0.00122
O1 -0.00133 -0.00079 -0.00226
O2 0.01979 -0.01814 0.00476
O3 0.00109 0.00019 -0.00182
O4 -0.00031 -0.00264 0.00302
O5 -0.00065 0.00250 -0.00163
O6 -0.33527 0.16510 0.10200
O7 0.00093 0.00051 -0.00385
O8 0.00114 0.00038 0.00283
O9 0.00182 0.00418 0.00321
O10 0.00258 0.00443 0.01135
O11 0.00165 0.00169 0.00167
O12 0.00619 0.01547 -0.01264
O13 -0.00099 -0.00091 -0.00141
O14 -0.01371 -0.00145 0.00202
O15 0.00179 -0.00143 -0.00190
O16 0.11573 -0.04599 -0.00678
O17 0.00001 0.00064 -0.00101
O18 -0.00017 -0.00927 0.00219
O19 -0.00145 -0.00211 -0.00227
O20 -0.00523 -0.00809 -0.01215
O21 0.00611 -0.00013 -0.00393
O22 0.00067 -0.00017 0.00221
O23 0.00001 0.00112 -0.00192
O24 -0.00144 -0.00020 -0.00032
Ga1 0.00064 -0.00067 0.00402
Ga2 0.04678 -0.01712 -0.04838
Ga3 0.00025 0.00398 0.00424
Ga4 0.00078 0.00577 -0.00387
Ga5 -0.00435 0.00677 0.00790
Y1 0.00749 0.01974 -0.02335
Y2 0.00290 0.00040 0.00222
Y3 -0.00166 0.00171 0.00407

O6 moved by -0.01500 0.00000 0.00000
B1 0.00215 -0.00156 0.00053
B2 -0.00371 -0.00543 -0.00017
B3 0.00474 -0.00187 0.00271
B4 0.00384 0.00799 0.00352
B5 -0.00061 0.00148 0.00024
B6 -0.14285 0.13441 0.02293
B7 -0.00480 -0.00073 0.00012
B8 -0.00963 0.00117 -0.00087
O1 -0.00117 -0.00089 0.00152
O2 -0.02221 0.01358 -0.00462
O3 0.00156 0.00016 0.00101
O4 0.00305 0.00174 -0.00175
O5 -0.00211 0.00186 0.00035
O6 0.32821 -0.16949 -0.09731
O7 -0.00377 0.00030 0.00258
O8 -0.00377 -0.00072 -0.00202
O9 -0.00190 -0.00337 -0.00267
O10 -0.00260 -0.00566 -0.01123
O11 0.00114 0.00209 -0.00163
O12 -0.00380 -0.01363 0.01314
O13 0.00035 -0.00105 0.00149
O14 0.01112 -0.00309 -0.00240
O15 0.00103 -0.00008 0.00077
O16 -0.11555 0.05080 0.01033
O17 -0.00001 0.00059 0.00087
O18 0.00012 0.00842 -0.00274
O19 -0.00015 -0.00047 -0.00078
O20 0.00226 0.00949 0.01313
O21 -0.00163 -0.00440 0.00327
O22 0.00207 -0.00418 -0.00090
O23 0.00272 0.00241 0.00235
O24 0.00208 0.00216 0.00024
Ga1 -0.00213 -0.00087 -0.00407
Ga2 -0.04316 0.01027 0.04006
Ga3 0.00213 0.00160 -0.00093
Ga4 0.00062 -0.00412 0.00383
Ga5 0.00454 -0.00688 -0.00798
Y1 -0.00696 -0.01993 0.02335
Y2 -0.00288 -0.00039 -0.00223
Y3 0.00166 -0.00170 -0.00406

O6 moved by 0.00007 0.01500 0.00000
B1 0.00126 -0.00035 0.00006
B2 0.00076 -0.02072 -0.00052
B3 -0.00231 0.01079 0.00157
B4 -0.00152 -0.00388 0.00334
B5 0.00017 0.00076 0.00273
B6 -0.12847 0.30975 0.02034
B7 0.00221 -0.01297 -0.00392
B8 -0.00885 -0.00391 -0.00748
O1 -0.00121 -0.00041 -0.00220
O2 -0.01195 0.02049 0.00017
O3 0.00196 -0.00065 0.00088
O4 0.00135 0.02328 0.00531
O5 -0.00094 0.00127 0.00056
O6 0.17445 -0.52988 -0.00617
O7 0.00134 -0.00810 -0.00376
O8 -0.00253 0.00098 -0.00468
O9 0.00204 -0.00859 0.01072
O10 0.00503 -0.00803 0.00538
O11 -0.00399 -0.00132 -0.00774
O12 0.00364 0.00116 -0.01258
O13 -0.00024 -0.00133 0.00038
O14 -0.00439 0.12136 0.00329
O15 0.00059 -0.00003 -0.00224
O16 -0.04753 0.00666 0.00896
O17 -0.00033 0.00198 -0.00211
O18 -0.00413 0.01809 -0.00128
O19 -0.00157 0.00549 0.00355
O20 -0.00047 0.01001 0.01985
O21 0.00437 0.01629 -0.01109
O22 0.00203 0.00508 -0.00438
O23 0.00212 0.00648 0.00615
O24 0.00201 0.00582 0.00082
Ga1 0.00151 0.00305 -0.00353
Ga2 -0.00202 0.03510 0.00526
Ga3 -0.00159 -0.00210 0.00592
Ga4 0.00680 -0.02765 0.01296
Ga5 -0.01070 -0.01456 -0.02334
Y1 0.01915 0.04137 -0.02578
Y2 0.00118 0.00534 0.00610
Y3 0.00079 -0.00615 -0.00145

O6 moved by -0.00007 -0.01500 0.00000
B1 0.00208 -0.00257 0.00257
B2 -0.00118 0.02764 -0.00173
B3 0.00264 -0.01795 0.00076
B4 -0.00174 0.00707 -0.00589
B5 -0.00103 0.00237 -0.00079
B6 0.11629 -0.28326 -0.01719
B7 -0.00932 0.01261 0.00441
B8 0.00966 0.00056 0.00563
O1 -0.00128 -0.00130 0.00154
O2 0.00936 -0.02431 -0.00026
O3 0.00070 0.00099 -0.00168
O4 0.00162 -0.02424 -0.00406
O5 -0.00183 0.00309 -0.00181
O6 -0.15741 0.50785 0.00002
O7 -0.00422 0.00901 0.00254
O8 -0.00020 -0.00142 0.00543
O9 -0.00204 0.00930 -0.01036
O10 -0.00495 0.00695 -0.00512
O11 0.00684 0.00519 0.00778
O12 -0.00119 0.00016 0.01348
O13 -0.00038 -0.00062 -0.00029
O14 0.00153 -0.12112 -0.00341
O15 0.00223 -0.00146 0.00114
O16 0.04836 -0.00465 -0.00607
O17 0.00032 -0.00076 0.00202
O18 0.00406 -0.01888 0.00073
O19 0.00000 -0.00805 -0.00649
O20 -0.00225 -0.00839 -0.01886
O21 0.00007 -0.02116 0.01066
O22 0.00081 -0.00950 0.00554
O23 0.00054 -0.00308 -0.00575
O24 -0.00136 -0.00375 -0.00095
Ga1 -0.00305 -0.00458 0.00344
Ga2 -0.00037 -0.04068 -0.00853
Ga3 0.00400 0.00765 -0.00274
Ga4 -0.00518 0.02911 -0.01259
Ga5 0.01055 0.01480 0.02330
Y1 -0.02066 -0.04343 0.02840
Y2 -0.00121 -0.00526 -0.00624
Y3 -0.00078 0.00607 0.00141

O6 moved by 0.00005 0.00401 0.01446
B1 0.00154 -0.00238 -0.00228
B2 -0.00127 -0.00307 0.00130
B3 -0.00231 0.00334 -0.00149
B4 0.00389 0.01311 0.00454
B5 -0.00050 0.00217 -0.00122
B6 -0.05172 0.10516 0.08013
B7 -0.00521 0.00059 -0.00019
B8 -0.00882 -0.01235 -0.00262
O1 -0.00024 -0.00132 0.00432
O2 -0.00786 0.00773 -0.01173
O3 0.00114 0.00182 0.00516
O4 0.00347 0.00387 -0.00490
O5 -0.00193 0.00245 0.00544
O6 0.13611 -0.13881 -0.16671
O7 -0.00284 0.00046 0.00384
O8 -0.00545 -0.00297 -0.00359
O9 0.00711 0.00627 0.01831
O10 0.01142 0.00211 0.01486
O11 0.00211 -0.00261 0.00291
O12 -0.00847 -0.02104 0.01646
O13 0.00092 -0.00151 0.00512
O14 -0.00762 0.03545 -0.02406
O15 0.00087 0.00064 0.00373
O16 -0.02799 0.00865 -0.02228
O17 -0.00088 -0.00111 0.00380
O18 -0.00061 0.00552 -0.00327
O19 -0.00001 -0.00019 -0.00048
O20 -0.00145 0.02005 0.02414
O21 -0.00066 -0.00779 0.00677
O22 0.00328 -0.00549 -0.00232
O23 0.00147 0.00258 0.00113
O24 0.00338 0.00795 -0.00167
Ga1 0.00160 -0.00388 -0.01306
Ga2 -0.03290 0.00902 0.04629
Ga3 0.00165 0.00486 -0.00652
Ga4 0.00327 -0.00693 0.01316
Ga5 -0.00425 -0.00951 0.00022
Y1 -0.01047 -0.02195 0.03169
Y2 -0.00142 0.00554 -0.01331
Y3 0.00163 -0.00645 -0.01161

O6 moved by -0.00005 -0.00401 -0.01446
B1 0.00180 -0.00059 0.00495
B2 0.00095 0.01005 -0.00360
B3 0.00258 -0.01030 0.00386
B4 -0.00726 -0.01020 -0.00728
B5 -0.00036 0.00100 0.00317
B6 0.05793 -0.10373 -0.08243
B7 -0.00192 -0.00099 0.00076
B8 0.00978 0.00923 0.00061
O1 -0.00226 -0.00036 -0.00506
O2 0.00512 -0.01149 0.01181
O3 0.00151 -0.00145 -0.00599
O4 -0.00058 -0.00475 0.00620
O5 -0.00083 0.00191 -0.00674
O6 -0.14312 0.14425 0.17226
O7 -0.00010 0.00033 -0.00507
O8 0.00282 0.00264 0.00447
O9 -0.00680 -0.00524 -0.01740
O10 -0.01186 -0.00342 -0.01510
O11 0.00068 0.00639 -0.00294
O12 0.01117 0.02306 -0.01599
O13 -0.00156 -0.00047 -0.00505
O14 0.00492 -0.03914 0.02321
O15 0.00196 -0.00218 -0.00487
O16 0.02982 -0.00643 0.02476
O17 0.00089 0.00232 -0.00395
O18 0.00054 -0.00640 0.00275
O19 -0.00159 -0.00240 -0.00260
O20 -0.00129 -0.01906 -0.02367
O21 0.00511 0.00312 -0.00731
O22 -0.00052 0.00113 0.00365
O23 0.00119 0.00091 -0.00083
O24 -0.00276 -0.00603 0.00164
Ga1 -0.00308 0.00230 0.01301
Ga2 0.03388 -0.01498 -0.05116
Ga3 0.00075 0.00072 0.00987
Ga4 -0.00179 0.00858 -0.01328
Ga5 0.00422 0.00960 0.00006
Y1 0.01027 0.02113 -0.03168
Y2 0.00141 -0.00559 0.01332
Y3 -0.00165 0.00653 0.01163

O9 moved by 0.01500 0.00000 0.00000
B1 0.01113 -0.00462 0.00064
B2 -0.00025 0.00522 -0.00097
B3 0.15759 -0.12449 0.00483
B4 -0.00141 0.00138 -0.00086
B5 -0.00402 -0.00163 -0.00301
B6 -0.00720 -0.00165 -0.00424
B7 -0.00223 0.00231 0.00073
B8 -0.00021 -0.00148 -0.00058
O1 -0.00317 -0.00182 -0.00032
O2 -0.00236 -0.00299 -0.00150
O3 -0.00209 -0.00843 -0.01291
O4 0.00204 -0.00256 -0.00098
O5 0.00044 0.00587 0.00742
O6 -0.00031 0.00437 0.00690
O7 0.11449 -0.04458 0.00723
O8 -0.00080 -0.00033 -0.00041
O9 -0.32488 0.18282 0.01499
O10 0.00078 -0.00060 -0.00065
O11 -0.01111 -0.00191 0.00188
O12 0.00051 0.00088 -0.00058
O13 0.00376 0.00791 -0.00523
O14 0.00225 -0.00395 0.00684
O15 0.00275 -0.00076 0.00151
O16 0.01113 0.00195 -0.00913
O17 -0.00052 0.00094 0.00130
O18 0.00053 -0.00126 0.00009
O19 0.00041 -0.00680 -0.00179
O20 -0.00151 0.00104 -0.00019
O21 0.00209 -0.00642 0.00026
O22 0.00123 -0.00241 0.00062
O23 0.03003 0.00142 0.00606
O24 0.00037 0.00084 -0.00074
Ga1 0.00338 -0.00997 -0.01714
Ga2 0.00150 -0.00187 0.00179
Ga3 0.00120 0.00760 -0.00059
Ga4 0.00028 0.00230 0.00047
Ga5 0.01922 0.00069 -0.01030
Y1 -0.00551 0.00104 0.00520
Y2 -0.00143 0.00180 0.00304
Y3 0.00193 0.00016 0.00037

O9 moved by -0.01500 0.00000 0.00000
B1 -0.00782 0.00172 0.00211
B2 0.00000 0.00178 -0.00132
B3 -0.15374 0.10709 -0.00102
B4 -0.00193 0.00156 -0.00180
B5 0.00318 0.00488 0.00493
B6 0.01433 0.00204 0.00385
B7 -0.00505 -0.00287 -0.00019
B8 0.00107 -0.00168 -0.00137
O1 0.00067 0.00014 -0.00041
O2 -0.00045 -0.00082 0.00152
O3 0.00488 0.00887 0.01220
O4 0.00084 0.00172 0.00225
O5 -0.00320 -0.00151 -0.00869
O6 -0.00404 0.00031 -0.00639
O7 -0.11590 0.04326 -0.00821
O8 -0.00184 -0.00002 0.00124
O9 0.32324 -0.17192 -0.01879
O10 -0.00078 -0.00062 0.00079
O11 0.01371 0.00631 -0.00210
O12 0.00200 0.00082 0.00131
O13 -0.00434 -0.01000 0.00551
O14 -0.00483 0.00050 -0.00722
O15 0.00004 -0.00078 -0.00263
O16 -0.00957 0.00064 0.01204
O17 0.00055 0.00025 -0.00147
O18 -0.00060 0.00043 -0.00063
O19 -0.00185 0.00414 -0.00127
O20 -0.00131 0.00048 0.00133
O21 0.00238 0.00177 -0.00081
O22 0.00153 -0.00195 0.00067
O23 -0.02760 0.00279 -0.00581
O24 0.00026 0.00113 0.00068
Ga1 -0.00810 0.00883 0.02006
Ga2 -0.00390 -0.00371 -0.00513
Ga3 0.00127 -0.00208 0.00399
Ga4 0.00121 -0.00073 -0.00044
Ga5 -0.01919 0.00006 0.00976
Y1 0.00540 -0.00084 -0.00507
Y2 0.00144 -0.00181 -0.00306
Y3 -0.00194 -0.00017 -0.00040

O9 moved by 0.00007 0.01500 0.00000
B1 -0.00724 -0.00136 -0.00563
B2 0.00115 -0.00529 -0.00142
B3 -0.11654 0.25535 -0.03080
B4 -0.00089 0.00024 0.00033
B5 -0.00095 -0.00478 0.00456
B6 0.00275 0.01539 0.00121
B7 0.00517 -0.02118 -0.00072
B8 0.00024 0.00003 -0.00171
O1 0.00059 0.00254 0.00134
O2 0.00085 0.00093 0.00572
O3 0.00180 0.00713 0.01797
O4 0.00051 0.00570 0.00303
O5 0.00275 -0.00559 0.00290
O6 0.00157 -0.00656 0.00880
O7 -0.04240 0.00330 -0.00280
O8 -0.00287 0.00057 -0.00180
O9 0.16608 -0.44990 0.05914
O10 0.00060 -0.00188 0.00072
O11 -0.00710 0.11230 -0.01319
O12 0.00107 0.00045 0.00010
O13 0.00078 0.00096 -0.01142
O14 -0.01033 0.00156 -0.01693
O15 0.00058 0.00099 -0.00539
O16 0.00491 -0.00627 -0.00335
O17 0.00105 0.00810 -0.00467
O18 -0.00088 0.00564 -0.00315
O19 -0.00530 0.03451 0.00520
O20 -0.00088 -0.00053 0.00125
O21 -0.00660 0.01615 0.00080
O22 0.00153 -0.00023 -0.00187
O23 0.00022 0.02084 0.00087
O24 -0.00021 0.00106 -0.00153
Ga1 0.00533 0.04127 -0.00152
Ga2 0.00074 0.00227 -0.00346
Ga3 0.00438 -0.02813 0.00906
Ga4 0.00100 -0.00686 0.00520
Ga5 0.00315 0.01960 0.00024
Y1 -0.00826 -0.01734 -0.02269
Y2 0.00052 -0.00520 -0.00089
Y3 0.00113 0.00421 0.00650

O9 moved by -0.00007 -0.01500 0.00000
B1 0.01065 -0.00144 0.00818
B2 -0.00140 0.01228 -0.00081
B3 0.13488 -0.28467 0.03650
B4 -0.00245 0.00271 -0.00299
B5 0.00006 0.00772 -0.00267
B6 0.00439 -0.01481 -0.00181
B7 -0.01213 0.02085 0.00126
B8 0.00060 -0.00320 -0.00023
O1 -0.00313 -0.00433 -0.00201
O2 -0.00365 -0.00470 -0.00576
O3 0.00074 -0.00696 -0.01872
O4 0.00233 -0.00650 -0.00179
O5 -0.00557 0.00984 -0.00428
O6 -0.00600 0.01134 -0.00814
O7 0.04012 -0.00185 0.00170
O8 0.00021 -0.00094 0.00261
O9 -0.18593 0.47217 -0.06010
O10 -0.00059 0.00066 -0.00059
O11 0.01038 -0.11191 0.01359
O12 0.00143 0.00122 0.00064
O13 -0.00136 -0.00264 0.01139
O14 0.00748 -0.00507 0.01630
O15 0.00231 -0.00242 0.00433
O16 -0.00340 0.00879 0.00643
O17 -0.00113 -0.00684 0.00469
O18 0.00081 -0.00649 0.00260
O19 0.00352 -0.03645 -0.00815
O20 -0.00194 0.00205 -0.00013
O21 0.01110 -0.02087 -0.00136
O22 0.00125 -0.00411 0.00313
O23 0.00247 -0.01735 -0.00041
O24 0.00084 0.00092 0.00142
Ga1 -0.00717 -0.04264 0.00158
Ga2 -0.00311 -0.00786 0.00016
Ga3 -0.00212 0.03382 -0.00605
Ga4 0.00050 0.00840 -0.00509
Ga5 -0.00173 -0.01688 -0.00272
Y1 0.00840 0.01717 0.02287
Y2 -0.00053 0.00528 0.00089
Y3 -0.00111 -0.00429 -0.00644

O9 moved by 0.00005 0.00401 0.01446
B1 -0.00737 -0.01118 -0.00170
B2 -0.00084 0.00241 -0.00162
B3 -0.02533 0.03666 0.07318
B4 -0.00215 0.00272 -0.00354
B5 0.00373 0.01051 0.00406
B6 0.00429 0.00376 -0.00004
B7 -0.00395 -0.00380 0.00217
B8 0.00070 -0.00317 -0.00407
O1 0.00200 0.00548 -0.00084
O2 -0.00140 0.00051 0.00079
O3 0.00034 0.01802 0.02243
O4 0.00195 -0.00082 0.00083
O5 0.00713 0.00322 0.01326
O6 0.00152 0.00998 0.01735
O7 -0.01604 -0.00330 -0.02908
O8 -0.00104 0.00059 0.00530
O9 0.06476 -0.06715 -0.12727
O10 -0.00072 0.00045 0.00596
O11 -0.00258 0.02063 -0.02342
O12 0.00250 0.00021 0.00581
O13 -0.00562 -0.01587 0.00963
O14 0.00356 -0.01188 0.00954
O15 -0.00185 -0.00280 -0.00255
O16 -0.01098 0.00095 0.01222
O17 0.00149 -0.00139 -0.00197
O18 0.00007 -0.00155 -0.00081
O19 -0.00127 0.00318 -0.00659
O20 -0.00189 0.00262 0.00586
O21 0.00223 0.00162 -0.00273
O22 0.00047 -0.00459 0.00439
O23 -0.00428 0.00621 -0.01132
O24 0.00129 0.00080 0.00342
Ga1 -0.00842 0.00546 0.02931
Ga2 0.00107 -0.00818 -0.01479
Ga3 0.00263 -0.00368 0.00943
Ga4 -0.00073 0.00669 -0.00727
Ga5 -0.00126 0.00959 0.02420
Y1 -0.00456 -0.01223 0.00521
Y2 0.00129 -0.00594 -0.01277
Y3 -0.00077 0.00524 -0.01193

O9 moved by -0.00005 -0.00401 -0.01446
B1 0.01059 0.00818 0.00437
B2 0.00061 0.00457 -0.00068
B3 0.02377 -0.04110 -0.07045
B4 -0.00118 0.00018 0.00089
B5 -0.00453 -0.00730 -0.00203
B6 0.00280 -0.00338 -0.00062
B7 -0.00318 0.00339 -0.00162
B8 0.00016 0.00006 0.00211
O1 -0.00449 -0.00711 0.00005
O2 -0.00138 -0.00434 -0.00069
O3 0.00222 -0.01719 -0.02264
O4 0.00089 0.00005 0.00052
O5 -0.00955 0.00115 -0.01421
O6 -0.00618 -0.00553 -0.01727
O7 0.01272 0.00459 0.02791
O8 -0.00163 -0.00092 -0.00448
O9 -0.06046 0.06366 0.12610
O10 0.00071 -0.00169 -0.00581
O11 0.00532 -0.01637 0.02345
O12 0.00001 0.00149 -0.00508
O13 0.00486 0.01365 -0.00937
O14 -0.00633 0.00857 -0.01005
O15 0.00465 0.00126 0.00134
O16 0.01287 0.00164 -0.00944
O17 -0.00147 0.00261 0.00176
O18 -0.00017 0.00075 0.00032
O19 -0.00033 -0.00573 0.00353
O20 -0.00093 -0.00114 -0.00472
O21 0.00221 -0.00628 0.00217
O22 0.00229 0.00026 -0.00310
O23 0.00689 -0.00283 0.01165
O24 -0.00066 0.00115 -0.00348
Ga1 0.00483 -0.00679 -0.02788
Ga2 -0.00351 0.00269 0.01149
Ga3 -0.00021 0.00910 -0.00591
Ga4 0.00223 -0.00521 0.00730
Ga5 0.00147 -0.00899 -0.02459
Y1 0.00459 0.01221 -0.00553
Y2 -0.00127 0.00585 0.01278
Y3 0.00077 -0.00517 0.01194

O10 moved by 0.01500 0.00000 0.00000
B1 -0.00225 -0.00216 -0.00014
B2 -0.00542 -0.00152 -0.00518
B3 -0.00025 -0.00384 0.00187
B4 0.00325 0.01134 -0.00138
B5 0.00015 0.00131 0.00140
B6 0.01133 -0.00372 -0.00044
B7 -0.00310 0.00049 0.00084
B8 0.16720 -0.14273 -0.00549
O1 -0.00119 -0.00173 0.00124
O2 0.00359 0.01201 -0.01052
O3 0.00304 0.00010 -0.00321
O4 0.00392 -0.00006 0.00277
O5 -0.00109 0.00384 0.00225
O6 0.00036 0.00732 0.01097
O7 -0.00166 0.00062 -0.00171
O8 -0.00363 -0.00301 0.00227
O9 0.00081 0.00099 -0.00063
O10 -0.37118 0.19894 0.06762
O11 0.00144 0.00214 -0.00163
O12 0.02652 -0.01870 0.00594
O13 -0.00122 -0.00068 -0.00180
O14 -0.00230 -0.00202 -0.00067
O15 0.00206 -0.00248 -0.00228
O16 -0.00160 -0.00485 -0.00672
O17 0.00363 0.00262 -0.00330
O18 -0.00056 0.00068 0.00096
O19 -0.00080 -0.00167 -0.00226
O20 0.13912 -0.04405 0.00087
O21 0.00224 -0.00266 -0.00111
O22 0.00137 -0.00936 0.00185
O23 0.00048 0.00114 -0.00123
O24 -0.01313 -0.00711 0.00165
Ga1 0.00068 -0.00116 0.00310
Ga2 0.03410 -0.01963 -0.04537
Ga3 0.00037 0.00420 0.00408
Ga4 -0.00001 0.00618 -0.00319
Ga5 -0.00200 0.00190 0.00319
Y1 0.00260 0.00063 0.00130
Y2 0.00831 0.01612 -0.02004
Y3 -0.00518 0.00058 0.00415

O10 moved by -0.01500 0.00000 0.00000
B1 0.00556 -0.00072 0.00286
B2 0.00519 0.00854 0.00287
B3 0.00050 -0.00315 0.00041
B4 -0.00673 -0.00860 -0.00130
B5 -0.00105 0.00187 0.00055
B6 -0.00422 0.00421 -0.00004
B7 -0.00402 -0.00092 -0.00029
B8 -0.16090 0.12704 0.00404
O1 -0.00132 0.00005 -0.00201
O2 -0.00627 -0.01593 0.01073
O3 -0.00040 0.00025 0.00239
O4 -0.00111 -0.00076 -0.00148
O5 -0.00158 0.00052 -0.00349
O6 -0.00482 -0.00263 -0.01040
O7 -0.00119 0.00018 0.00043
O8 0.00107 0.00270 -0.00143
O9 -0.00074 -0.00019 0.00118
O10 0.37038 -0.18857 -0.07289
O11 0.00135 0.00166 0.00162
O12 -0.02454 0.02125 -0.00535
O13 0.00057 -0.00131 0.00187
O14 -0.00038 -0.00146 0.00030
O15 0.00080 0.00094 0.00113
O16 0.00327 0.00748 0.00983
O17 -0.00363 -0.00151 0.00325
O18 0.00051 -0.00150 -0.00152
O19 -0.00079 -0.00089 -0.00077
O20 -0.14022 0.04322 0.00007
O21 0.00222 -0.00201 0.00056
O22 0.00136 0.00510 -0.00056
O23 0.00221 0.00234 0.00162
O24 0.01344 0.00999 -0.00184
Ga1 -0.00217 -0.00037 -0.00318
Ga2 -0.04175 0.01531 0.04700
Ga3 0.00205 0.00133 -0.00078
Ga4 0.00157 -0.00474 0.00335
Ga5 0.00200 -0.00190 -0.00320
Y1 -0.00261 -0.00064 -0.00130
Y2 -0.00862 -0.01577 0.01984
Y3 0.00501 -0.00042 -0.00405

O10 moved by 0.00007 0.01500 0.00000
B1 0.00028 0.01001 0.00248
B2 0.00057 -0.00300 0.00267
B3 -0.00051 -0.00174 0.00025
B4 -0.00142 -0.02220 -0.00230
B5 0.00426 -0.00925 -0.00061
B6 -0.00339 -0.00059 -0.00504
B7 -0.00354 -0.00152 0.00198
B8 -0.12185 0.25661 -0.01066
O1 -0.00620 -0.00308 -0.00822
O2 0.00061 -0.00061 -0.01302
O3 0.00334 -0.00692 -0.00338
O4 -0.00068 0.00044 -0.00490
O5 0.00030 -0.00545 0.00567
O6 0.00279 -0.00522 0.00520
O7 -0.00070 -0.00073 -0.00006
O8 -0.00129 0.02425 0.00533
O9 0.00006 -0.00087 0.00172
O10 0.18155 -0.45315 0.04055
O11 0.00119 0.00203 -0.00216
O12 -0.01568 0.02461 0.00050
O13 0.00196 0.00316 0.00634
O14 0.00007 0.00187 0.00047
O15 -0.00030 0.00545 0.00263
O16 0.00172 0.00825 0.01350
O17 0.00209 0.01589 -0.00986
O18 0.00028 0.00709 -0.00436
O19 -0.00078 -0.00087 -0.00380
O20 -0.04325 -0.00180 0.00261
O21 0.00226 -0.00096 -0.00246
O22 -0.00470 0.01599 0.00076
O23 0.00151 0.00249 0.00044
O24 -0.01328 0.11726 -0.00819
Ga1 0.00086 0.00289 -0.00193
Ga2 -0.00117 0.03443 0.00480
Ga3 -0.00091 -0.00133 0.00681
Ga4 0.00566 -0.02796 0.01175
Ga5 0.00102 -0.00605 -0.00071
Y1 0.00117 0.00518 0.00687
Y2 0.01589 0.03179 -0.01622
Y3 -0.00976 -0.01637 -0.02545

O10 moved by -0.00007 -0.01500 0.00000
B1 0.00299 -0.01279 0.00015
B2 -0.00089 0.00976 -0.00502
B3 0.00074 -0.00526 0.00206
B4 -0.00175 0.02519 -0.00038
B5 -0.00510 0.01235 0.00261
B6 0.01053 0.00119 0.00445
B7 -0.00357 0.00110 -0.00142
B8 0.14192 -0.28122 0.00929
O1 0.00364 0.00134 0.00742
O2 -0.00336 -0.00283 0.01290
O3 -0.00067 0.00718 0.00251
O4 0.00362 -0.00115 0.00626
O5 -0.00301 0.00983 -0.00681
O6 -0.00733 0.00976 -0.00477
O7 -0.00216 0.00154 -0.00125
O8 -0.00147 -0.02441 -0.00449
O9 0.00002 0.00167 -0.00120
O10 -0.20275 0.47402 -0.03921
O11 0.00160 0.00179 0.00208
O12 0.01785 -0.02282 0.00035
O13 -0.00259 -0.00507 -0.00631
O14 -0.00276 -0.00544 -0.00082
O15 0.00309 -0.00693 -0.00380
O16 -0.00017 -0.00575 -0.01042
O17 -0.00207 -0.01451 0.00962
O18 -0.00041 -0.00785 0.00392
O19 -0.00082 -0.00171 0.00075
O20 0.04093 0.00409 -0.00125
O21 0.00221 -0.00370 0.00187
O22 0.00750 -0.02036 0.00052
O23 0.00117 0.00097 -0.00007
O24 0.01456 -0.11884 0.00828
Ga1 -0.00230 -0.00443 0.00190
Ga2 -0.00129 -0.03992 -0.00810
Ga3 0.00330 0.00687 -0.00342
Ga4 -0.00428 0.02957 -0.01198
Ga5 -0.00104 0.00612 0.00074
Y1 -0.00113 -0.00526 -0.00675
Y2 -0.01464 -0.03023 0.01426
Y3 0.00989 0.01614 0.02553

O10 moved by 0.00005 0.00401 0.01446
B1 -0.00152 0.00427 -0.00147
B2 0.00649 0.01473 0.00354
B3 -0.00031 -0.00399 -0.00259
B4 -0.00281 -0.00473 0.00048
B5 -0.00252 0.00247 0.00021
B6 -0.00226 -0.00912 -0.00234
B7 -0.00417 -0.00031 -0.00182
B8 -0.03978 0.06388 0.07558
O1 -0.00022 -0.00492 0.00293
O2 -0.01106 -0.02518 0.01573
O3 0.00060 0.00054 0.00368
O4 -0.00364 -0.00321 -0.00325
O5 0.00269 0.00516 0.01446
O6 0.01024 0.00539 0.01535
O7 -0.00163 0.00217 0.00462
O8 0.00042 0.00421 -0.00478
O9 -0.00066 0.00069 0.00638
O10 0.12067 -0.08774 -0.13744
O11 0.00226 0.00118 0.00455
O12 -0.00676 0.01038 -0.01322
O13 0.00012 -0.00032 0.00192
O14 0.00072 0.00391 -0.00090
O15 0.00207 -0.00044 0.00052
O16 0.00035 0.01505 0.01668
O17 -0.00260 -0.00469 0.00647
O18 0.00139 -0.00292 -0.00202
O19 -0.00037 -0.00060 0.00174
O20 -0.02591 0.00353 -0.03173
O21 0.00133 -0.00395 0.00357
O22 0.00069 0.00347 -0.00229
O23 0.00288 0.00207 0.00570
O24 -0.00657 0.03131 -0.02765
Ga1 0.00168 -0.00355 -0.01277
Ga2 -0.03501 0.00959 0.05091
Ga3 0.00180 0.00513 -0.00658
Ga4 0.00256 -0.00664 0.01124
Ga5 0.00279 -0.00572 -0.00993
Y1 -0.00156 0.00512 -0.01274
Y2 -0.00696 -0.01173 0.02748
Y3 -0.00544 -0.01448 -0.00022

O10 moved by -0.00005 -0.00401 -0.01446
B1 0.00487 -0.00727 0.00407
B2 -0.00667 -0.00772 -0.00574
B3 0.00055 -0.00295 0.00486
B4 -0.00046 0.00769 -0.00310
B5 0.00168 0.00067 0.00172
B6 0.00930 0.00953 0.00186
B7 -0.00296 -0.00016 0.00238
B8 0.03943 -0.06538 -0.07652
O1 -0.00228 0.00328 -0.00366
O2 0.00808 0.02100 -0.01544
O3 0.00211 -0.00018 -0.00451
O4 0.00646 0.00239 0.00446
O5 -0.00559 -0.00092 -0.01605
O6 -0.01424 -0.00064 -0.01446
O7 -0.00121 -0.00139 -0.00591
O8 -0.00311 -0.00449 0.00559
O9 0.00071 0.00010 -0.00582
O10 -0.11580 0.08279 0.13329
O11 0.00054 0.00261 -0.00456
O12 0.00926 -0.00877 0.01388
O13 -0.00073 -0.00167 -0.00177
O14 -0.00340 -0.00734 0.00047
O15 0.00073 -0.00103 -0.00160
O16 0.00122 -0.01215 -0.01329
O17 0.00259 0.00592 -0.00662
O18 -0.00146 0.00212 0.00143
O19 -0.00122 -0.00196 -0.00478
O20 0.02265 -0.00149 0.03331
O21 0.00313 -0.00071 -0.00412
O22 0.00204 -0.00779 0.00355
O23 -0.00018 0.00145 -0.00530
O24 0.00720 -0.02895 0.02791
Ga1 -0.00320 0.00206 0.01272
Ga2 0.02893 -0.01459 -0.05208
Ga3 0.00061 0.00039 0.00985
Ga4 -0.00106 0.00805 -0.01097
Ga5 -0.00275 0.00565 0.00993
Y1 0.00155 -0.00507 0.01275
Y2 0.00716 0.01242 -0.02765
Y3 0.00552 0.01450 -0.00008

O13 moved by 0.01500 0.00000 0.00000
B1 -0.00229 -0.00315 0.00074
B2 -0.00053 0.00384 -0.00224
B3 -0.01281 -0.00263 0.00602
B4 -0.00426 0.00386 -0.00014
B5 0.12181 0.10223 0.01189
B6 0.00421 0.00024 -0.00087
B7 -0.00228 -0.00208 0.00023
B8 0.00332 -0.00499 -0.00125
O1 0.00001 0.00492 -0.00131
O2 -0.00053 -0.00182 0.00129
O3 0.00398 0.00901 -0.00097
O4 0.00159 0.00015 0.00272
O5 0.02334 -0.00842 -0.00335
O6 -0.00291 0.00242 0.00156
O7 0.01215 0.00098 0.01651
O8 -0.00093 -0.00086 -0.00161
O9 0.00407 0.00146 -0.00548
O10 -0.00090 0.00170 -0.00013
O11 0.00685 -0.00268 -0.00674
O12 0.00122 0.00065 -0.00028
O13 -0.27031 -0.13963 -0.06757
O14 -0.00155 -0.00192 0.00034
O15 0.07956 0.05933 -0.00060
O16 0.00096 0.00111 0.00251
O17 -0.01333 -0.01284 -0.00343
O18 0.00002 -0.00094 0.00090
O19 -0.00126 -0.00029 -0.00065
O20 -0.00201 0.00476 0.00383
O21 0.00048 -0.00065 0.00244
O22 0.00141 -0.00708 0.00304
O23 0.00163 0.00187 0.00084
O24 0.01095 0.00119 0.00433
Ga1 0.01883 -0.00811 0.01354
Ga2 -0.00197 -0.00502 -0.00445
Ga3 -0.00669 -0.00284 -0.00847
Ga4 0.00162 0.00320 -0.00272
Ga5 -0.00082 -0.00083 -0.00156
Y1 0.00237 -0.00175 -0.00588
Y2 0.00230 -0.00466 0.00413
Y3 0.02272 0.01026 0.04284

O13 moved by -0.01500 0.00000 0.00000
B1 0.00576 0.00011 0.00193
B2 0.00028 0.00314 -0.00008
B3 0.01303 -0.00433 -0.00363
B4 0.00090 -0.00085 -0.00252
B5 -0.12255 -0.10490 -0.00991
B6 0.00292 0.00019 0.00031
B7 -0.00486 0.00164 0.00029
B8 -0.00242 0.00177 -0.00069
O1 -0.00257 -0.00660 0.00057
O2 -0.00225 -0.00198 -0.00122
O3 -0.00148 -0.00865 0.00009
O4 0.00127 -0.00094 -0.00138
O5 -0.02616 0.01338 0.00192
O6 -0.00156 0.00226 -0.00097
O7 -0.01494 -0.00014 -0.01794
O8 -0.00170 0.00047 0.00243
O9 -0.00403 -0.00065 0.00600
O10 0.00089 -0.00285 0.00026
O11 -0.00414 0.00645 0.00667
O12 0.00128 0.00103 0.00099
O13 0.26772 0.14334 0.06571
O14 -0.00112 -0.00158 -0.00069
O15 -0.07782 -0.06285 -0.00053
O16 0.00062 0.00146 0.00055
O17 0.01323 0.01487 0.00309
O18 -0.00009 0.00012 -0.00141
O19 -0.00033 -0.00226 -0.00235
O20 -0.00088 -0.00314 -0.00261
O21 0.00400 -0.00403 -0.00300
O22 0.00131 0.00261 -0.00169
O23 0.00106 0.00160 -0.00044
O24 -0.01002 0.00079 -0.00425
Ga1 -0.01997 0.00723 -0.01399
Ga2 -0.00045 -0.00058 0.00107
Ga3 0.00928 0.00837 0.01179
Ga4 -0.00011 -0.00163 0.00269
Ga5 0.00083 0.00086 0.00149
Y1 -0.00237 0.00170 0.00573
Y2 -0.00237 0.00458 -0.00396
Y3 -0.02017 -0.01004 -0.04031

O13 moved by 0.00007 0.01500 0.00000
B1 -0.01293 -0.02440 0.00209
B2 0.00011 0.00436 -0.00178
B3 0.00301 0.01520 0.00141
B4 -0.00209 -0.00137 0.00212
B5 0.10103 0.31394 -0.00291
B6 0.00280 -0.00081 0.00128
B7 -0.00471 -0.01113 -0.00067
B8 0.00426 -0.00237 -0.00541
O1 0.00399 0.02102 -0.00115
O2 -0.00123 -0.00273 0.00167
O3 0.00963 0.04705 0.00553
O4 0.00172 -0.00118 0.00086
O5 -0.01540 0.02297 0.00235
O6 -0.00216 0.00197 -0.00015
O7 -0.01082 -0.01104 -0.01029
O8 -0.00152 0.00062 -0.00303
O9 0.00907 0.00213 -0.01566
O10 0.00031 0.00343 -0.00034
O11 -0.00375 -0.01004 0.01383
O12 0.00094 0.00442 -0.00190
O13 -0.13312 -0.53589 0.03373
O14 -0.00161 0.00001 -0.00226
O15 0.06108 0.02080 -0.00002
O16 0.00194 0.00158 -0.00093
O17 -0.00845 0.11675 -0.00148
O18 -0.00018 -0.00031 -0.00048
O19 -0.00095 0.00565 0.00187
O20 -0.00037 0.00138 0.00473
O21 0.00103 0.00249 0.00563
O22 0.00054 -0.00405 -0.00310
O23 0.00170 0.00871 -0.00322
O24 0.00049 -0.00122 0.00424
Ga1 -0.00709 0.03306 -0.01285
Ga2 -0.00158 -0.00526 -0.00172
Ga3 0.01092 -0.01531 -0.02302
Ga4 -0.00021 0.00342 0.00329
Ga5 0.00021 -0.00757 0.00424
Y1 -0.00143 0.00593 -0.00410
Y2 -0.00306 -0.02944 0.00733
Y3 -0.00211 0.02724 0.00026

O13 moved by -0.00007 -0.01500 0.00000
B1 0.01610 0.02158 0.00059
B2 -0.00034 0.00259 -0.00048
B3 -0.00284 -0.02213 0.00081
B4 -0.00121 0.00421 -0.00482
B5 -0.11951 -0.34446 0.00409
B6 0.00433 0.00126 -0.00184
B7 -0.00236 0.01073 0.00130
B8 -0.00337 -0.00049 0.00341
O1 -0.00641 -0.02273 0.00042
O2 -0.00156 -0.00108 -0.00165
O3 -0.00673 -0.04570 -0.00628
O4 0.00110 0.00039 0.00039
O5 0.01237 -0.01860 -0.00352
O6 -0.00229 0.00268 0.00072
O7 0.00819 0.01178 0.00918
O8 -0.00116 -0.00089 0.00392
O9 -0.00887 -0.00140 0.01606
O10 -0.00031 -0.00482 0.00055
O11 0.00652 0.01406 -0.01378
O12 0.00161 -0.00272 0.00270
O13 0.15295 0.56608 -0.02878
O14 -0.00108 -0.00350 0.00186
O15 -0.05911 -0.02200 -0.00103
O16 -0.00034 0.00098 0.00397
O17 0.00877 -0.11928 0.00140
O18 0.00011 -0.00046 -0.00009
O19 -0.00063 -0.00826 -0.00501
O20 -0.00244 0.00005 -0.00354
O21 0.00341 -0.00711 -0.00625
O22 0.00220 -0.00017 0.00436
O23 0.00098 -0.00530 0.00361
O24 -0.00001 0.00309 -0.00469
Ga1 0.00383 -0.03068 0.00912
Ga2 -0.00082 -0.00022 -0.00161
Ga3 -0.00872 0.02072 0.02655
Ga4 0.00171 -0.00202 -0.00317
Ga5 -0.00021 0.00762 -0.00420
Y1 0.00142 -0.00600 0.00410
Y2 0.00319 0.02958 -0.00768
Y3 0.00153 -0.02735 -0.00067

O13 moved by 0.00005 0.00401 0.01446
B1 0.00019 -0.00668 0.00251
B2 -0.00065 0.00238 -0.00481
B3 -0.00459 0.00035 0.00280
B4 -0.00424 0.00686 -0.00110
B5 0.03353 0.08565 0.08124
B6 0.00470 0.00088 -0.00273
B7 -0.00288 -0.00125 0.00003
B8 0.00128 -0.01631 -0.00485
O1 -0.00131 0.00341 -0.00189
O2 -0.00003 -0.00028 0.00713
O3 0.00195 0.00842 -0.00720
O4 0.00258 0.00171 0.00671
O5 -0.00124 0.00917 -0.01285
O6 -0.00361 0.00258 0.00517
O7 0.01826 0.00002 0.01858
O8 -0.00040 -0.00298 -0.00049
O9 -0.00272 -0.01003 0.00854
O10 -0.00169 0.00665 0.00008
O11 -0.00518 0.01292 0.01631
O12 0.00061 -0.00019 0.00042
O13 -0.10422 -0.11881 -0.14008
O14 -0.00069 -0.00362 0.00330
O15 0.01807 -0.00105 -0.03088
O16 -0.00031 0.00122 0.00585
O17 -0.00058 0.02437 -0.02595
O18 -0.00076 -0.00182 0.00354
O19 -0.00117 -0.00053 -0.00103
O20 0.00032 0.00811 0.00727
O21 0.00164 -0.00021 -0.00054
O22 0.00231 -0.01015 0.00514
O23 0.00133 0.00001 0.00017
O24 0.00451 0.00472 0.02399
Ga1 0.00508 -0.00155 0.03314
Ga2 -0.00205 -0.00753 -0.01156
Ga3 0.00533 -0.00671 0.00618
Ga4 -0.00004 0.00860 -0.01151
Ga5 0.00139 0.00620 -0.00769
Y1 -0.00052 -0.00689 -0.01718
Y2 -0.00050 -0.00632 0.00775
Y3 0.03630 0.00867 0.03648

O13 moved by -0.00005 -0.00401 -0.01446
B1 0.00319 0.00374 0.00012
B2 0.00040 0.00463 0.00249
B3 0.00491 -0.00736 -0.00065
B4 0.00086 -0.00385 -0.00153
B5 -0.03448 -0.08201 -0.07732
B6 0.00243 -0.00046 0.00218
B7 -0.00424 0.00081 0.00048
B8 -0.00040 0.01300 0.00290
O1 -0.00122 -0.00505 0.00115
O2 -0.00276 -0.00351 -0.00709
O3 0.00069 -0.00811 0.00632
O4 0.00029 -0.00251 -0.00539
O5 -0.00142 -0.00490 0.01145
O6 -0.00085 0.00211 -0.00460
O7 -0.02158 0.00089 -0.02028
O8 -0.00224 0.00257 0.00125
O9 0.00283 0.01096 -0.00808
O10 0.00168 -0.00778 0.00000
O11 0.00831 -0.00940 -0.01671
O12 0.00188 0.00187 0.00026
O13 0.10139 0.11478 0.13765
O14 -0.00199 0.00013 -0.00367
O15 -0.01484 -0.00003 0.02996
O16 0.00190 0.00136 -0.00281
O17 0.00071 -0.02271 0.02600
O18 0.00068 0.00098 -0.00404
O19 -0.00043 -0.00202 -0.00195
O20 -0.00311 -0.00650 -0.00605
O21 0.00281 -0.00448 0.00007
O22 0.00049 0.00568 -0.00381
O23 0.00137 0.00348 0.00026
O24 -0.00393 -0.00270 -0.02362
Ga1 -0.00689 0.00104 -0.03353
Ga2 -0.00037 0.00191 0.00824
Ga3 -0.00293 0.01219 -0.00318
Ga4 0.00153 -0.00698 0.01149
Ga5 -0.00139 -0.00623 0.00762
Y1 0.00051 0.00691 0.01713
Y2 0.00048 0.00625 -0.00748
Y3 -0.03428 -0.00869 -0.03525

O14 moved by 0.01500 0.00000 0.00000
B1 0.00123 -0.00126 0.00058
B2 0.00089 -0.00007 -0.00172
B3 -0.00520 -0.00006 0.00357
B4 -0.01390 0.00323 0.00441
B5 0.00042 0.00146 0.00071
B6 0.14570 0.11224 0.02122
B7 0.00550 0.00401 0.00007
B8 0.00108 -0.00343 -0.00082
O1 -0.00022 -0.00130 0.00082
O2 -0.00130 0.00413 -0.00089
O3 0.00083 0.00053 0.00098
O4 0.00220 0.00675 -0.00017
O5 -0.00101 0.00239 -0.00035
O6 -0.01462 -0.00013 -0.00544
O7 -0.00017 0.00037 -0.00233
O8 0.01050 0.00019 0.01285
O9 0.00355 -0.00859 0.00796
O10 -0.00095 0.00080 0.00181
O11 0.00146 0.00106 -0.00073
O12 0.00489 -0.00205 -0.00367
O13 -0.00053 -0.00125 0.00080
O14 -0.29577 -0.15658 -0.05079
O15 0.00118 -0.00070 0.00057
O16 0.09266 0.04513 0.00204
O17 -0.00087 0.00079 0.00148
O18 0.02884 -0.00128 -0.00587
O19 -0.00284 0.00640 0.00932
O20 -0.00172 0.00191 0.00139
O21 0.00087 -0.00152 -0.00035
O22 0.00451 -0.00090 -0.00781
O23 0.00257 -0.00158 -0.01046
O24 0.00061 0.00134 -0.00015
Ga1 0.00205 -0.00198 -0.00081
Ga2 -0.00522 -0.00821 -0.00929
Ga3 -0.00121 0.00059 -0.00191
Ga4 0.02117 -0.00225 0.01545
Ga5 0.01066 0.00623 0.02052
Y1 0.00112 -0.00471 0.00389
Y2 0.00184 -0.00129 -0.00526
Y3 -0.00080 -0.00041 -0.00160

O14 moved by -0.01500 0.00000 0.00000
B1 0.00210 -0.00167 0.00207
B2 -0.00095 0.00692 -0.00054
B3 0.00541 -0.00687 -0.00130
B4 0.01057 -0.00036 -0.00686
B5 -0.00126 0.00169 0.00123
B6 -0.14089 -0.12085 -0.02205
B7 -0.01256 -0.00440 0.00056
B8 -0.00025 0.00029 -0.00116
O1 -0.00228 -0.00039 -0.00154
O2 -0.00155 -0.00794 0.00090
O3 0.00182 -0.00018 -0.00177
O4 0.00044 -0.00768 0.00139
O5 -0.00176 0.00196 -0.00091
O6 0.01022 0.00567 0.00587
O7 -0.00265 0.00041 0.00105
O8 -0.01314 -0.00051 -0.01217
O9 -0.00354 0.00925 -0.00723
O10 0.00098 -0.00204 -0.00169
O11 0.00133 0.00272 0.00069
O12 -0.00247 0.00372 0.00430
O13 -0.00010 -0.00072 -0.00070
O14 0.29295 0.16159 0.04804
O15 0.00164 -0.00080 -0.00169
O16 -0.09212 -0.04456 0.00090
O17 0.00086 0.00044 -0.00160
O18 -0.02879 0.00124 0.00520
O19 0.00114 -0.00884 -0.01219
O20 -0.00111 -0.00040 -0.00023
O21 0.00358 -0.00312 -0.00021
O22 -0.00190 -0.00342 0.00909
O23 0.00012 0.00507 0.01086
O24 0.00004 0.00061 0.00008
Ga1 -0.00351 0.00043 0.00073
Ga2 0.00299 0.00276 0.00607
Ga3 0.00359 0.00494 0.00518
Ga4 -0.01959 0.00457 -0.01599
Ga5 -0.00713 -0.00592 -0.01737
Y1 -0.00119 0.00469 -0.00379
Y2 -0.00184 0.00127 0.00521
Y3 0.00081 0.00043 0.00155

O14 moved by 0.00007 0.01500 0.00000
B1 0.00201 0.00027 0.00074
B2 -0.01204 -0.01755 0.00066
B3 0.00142 -0.01045 0.00429
B4 -0.00199 0.01975 -0.00144
B5 -0.00056 -0.00052 0.00221
B6 0.11809 0.28661 0.00448
B7 0.00515 0.00131 -0.00582
B8 -0.00155 -0.01208 -0.00265
O1 -0.00073 -0.00207 0.00179
O2 0.00425 0.01784 -0.00086
O3 0.00135 -0.00127 -0.00030
O4 0.00937 0.04473 0.00504
O5 -0.00115 0.00207 -0.00181
O6 -0.00151 0.12154 0.00522
O7 -0.00217 0.00200 -0.00335
O8 -0.00569 -0.00865 -0.00475
O9 -0.00219 0.00381 -0.01125
O10 -0.00030 0.00307 0.00487
O11 0.00161 0.00804 -0.00196
O12 -0.00181 -0.00871 0.01144
O13 -0.00049 0.00077 -0.00240
O14 -0.15165 -0.52236 0.01868
O15 0.00160 0.00004 -0.00173
O16 0.04216 0.01022 0.00412
O17 -0.00060 0.00137 0.00005
O18 -0.00061 0.01868 -0.00087
O19 -0.00076 0.00590 0.01470
O20 -0.00099 0.00721 0.00475
O21 0.00158 0.00238 -0.00070
O22 0.01189 -0.00165 -0.01880
O23 -0.00193 -0.00623 0.00309
O24 0.00045 0.00795 -0.00378
Ga1 -0.00302 0.00300 0.00492
Ga2 0.00963 -0.01807 -0.02221
Ga3 -0.00075 -0.00232 -0.00055
Ga4 -0.00750 0.03383 -0.01253
Ga5 -0.00627 0.04049 -0.00114
Y1 -0.00292 -0.02954 0.00648
Y2 -0.00100 0.00496 -0.00346
Y3 -0.00036 -0.00638 0.00480

O14 moved by -0.00007 -0.01500 0.00000
B1 0.00133 -0.00322 0.00194
B2 0.01164 0.02469 -0.00295
B3 -0.00108 0.00333 -0.00207
B4 -0.00133 -0.01679 -0.00131
B5 -0.00030 0.00368 -0.00026
B6 -0.12966 -0.31252 -0.00682
B7 -0.01234 -0.00163 0.00631
B8 0.00246 0.00898 0.00080
O1 -0.00178 0.00037 -0.00252
O2 -0.00699 -0.02169 0.00088
O3 0.00131 0.00163 -0.00054
O4 -0.00626 -0.04450 -0.00372
O5 -0.00161 0.00230 0.00051
O6 -0.00304 -0.12090 -0.00495
O7 -0.00072 -0.00112 0.00212
O8 0.00314 0.00829 0.00563
O9 0.00222 -0.00276 0.01172
O10 0.00027 -0.00426 -0.00479
O11 0.00121 -0.00420 0.00201
O12 0.00431 0.01055 -0.01064
O13 -0.00014 -0.00273 0.00246
O14 0.16977 0.54465 -0.01366
O15 0.00123 -0.00156 0.00061
O16 -0.04148 -0.00729 -0.00095
O17 0.00061 -0.00016 -0.00019
O18 0.00048 -0.01950 0.00039
O19 -0.00073 -0.00858 -0.01767
O20 -0.00182 -0.00575 -0.00374
O21 0.00289 -0.00719 0.00021
O22 -0.00902 -0.00280 0.01993
O23 0.00472 0.00963 -0.00284
O24 0.00018 -0.00607 0.00371
Ga1 0.00149 -0.00460 -0.00493
Ga2 -0.01223 0.01239 0.01907
Ga3 0.00318 0.00793 0.00385
Ga4 0.00720 -0.02931 0.00935
Ga5 0.00651 -0.04042 0.00116
Y1 0.00304 0.02970 -0.00681
Y2 0.00099 -0.00501 0.00348
Y3 0.00036 0.00642 -0.00475

O14 moved by 0.00005 0.00401 0.01446
B1 0.00115 -0.00194 -0.00238
B2 0.00096 -0.00131 0.00105
B3 -0.00624 0.00421 0.00315
B4 -0.00294 0.00167 -0.00056
B5 0.00075 0.00197 -0.00088
B6 0.05129 0.08433 0.07962
B7 0.00464 -0.00848 -0.00377
B8 0.00069 -0.00245 -0.00124
O1 0.00073 -0.00023 0.00637
O2 -0.00207 0.00241 -0.00208
O3 0.00148 0.00170 0.00494
O4 0.00154 0.00466 -0.00649
O5 -0.00230 0.00031 0.00401
O6 0.00015 0.03803 -0.02272
O7 0.00091 -0.00231 -0.00229
O8 0.01055 0.00060 0.01264
O9 0.00628 -0.01492 0.01155
O10 -0.00055 0.00098 0.00054
O11 0.00068 -0.00007 -0.00068
O12 -0.00196 0.00945 0.01301
O13 0.00014 -0.00250 0.00343
O14 -0.09326 -0.12944 -0.14686
O15 0.00049 -0.00008 0.00345
O16 0.02067 0.00356 -0.02278
O17 -0.00154 0.00108 0.00541
O18 0.00564 0.00524 -0.01215
O19 0.00127 0.01514 0.01833
O20 -0.00169 0.00227 0.00148
O21 -0.00001 0.00471 -0.00103
O22 -0.00467 -0.01260 0.01352
O23 -0.01003 0.00252 0.01749
O24 0.00098 -0.00044 -0.00015
Ga1 0.00058 0.00415 -0.01028
Ga2 0.00399 -0.01116 0.00111
Ga3 -0.00220 -0.00338 -0.00906
Ga4 0.00730 0.00206 0.03021
Ga5 0.00695 0.00641 0.02939
Y1 -0.00048 -0.00612 0.01051
Y2 -0.00072 -0.00511 -0.01595
Y3 0.00084 0.00505 -0.00985

O14 moved by -0.00005 -0.00401 -0.01446
B1 0.00219 -0.00097 0.00501
B2 -0.00119 0.00831 -0.00335
B3 0.00641 -0.01114 -0.00082
B4 -0.00033 0.00127 -0.00221
B5 -0.00159 0.00115 0.00285
B6 -0.04435 -0.08359 -0.07842
B7 -0.01167 0.00801 0.00434
B8 0.00016 -0.00072 -0.00075
O1 -0.00322 -0.00146 -0.00708
O2 -0.00075 -0.00619 0.00210
O3 0.00117 -0.00136 -0.00574
O4 0.00131 -0.00553 0.00773
O5 -0.00046 0.00402 -0.00527
O6 -0.00447 -0.03312 0.02364
O7 -0.00373 0.00309 0.00094
O8 -0.01353 -0.00092 -0.01211
O9 -0.00610 0.01545 -0.01078
O10 0.00054 -0.00223 -0.00033
O11 0.00210 0.00387 0.00061
O12 0.00468 -0.00801 -0.01259
O13 -0.00077 0.00054 -0.00334
O14 0.08863 0.12415 0.14303
O15 0.00232 -0.00141 -0.00459
O16 -0.01878 -0.00061 0.02612
O17 0.00153 0.00017 -0.00553
O18 -0.00560 -0.00614 0.01154
O19 -0.00276 -0.01727 -0.02086
O20 -0.00114 -0.00075 -0.00029
O21 0.00446 -0.00933 0.00042
O22 0.00755 0.00843 -0.01243
O23 0.01229 0.00096 -0.01666
O24 -0.00033 0.00241 0.00012
Ga1 -0.00206 -0.00563 0.01020
Ga2 -0.00640 0.00556 -0.00471
Ga3 0.00454 0.00885 0.01235
Ga4 -0.00620 0.00039 -0.03063
Ga5 -0.00480 -0.00635 -0.02797
Y1 0.00048 0.00606 -0.01028
Y2 0.00072 0.00515 0.01593
Y3 -0.00084 -0.00509 0.00980

O15 moved by 0.01500 0.00000 0.00000
B1 -0.00400 -0.00278 0.00050
B2 0.00028 0.00266 -0.00081
B3 0.00311 0.00551 0.00010
B4 -0.00056 -0.00185 0.00142
B5 0.39027 0.04858 -0.02026
B6 0.00303 0.00070 0.00004
B7 -0.00295 -0.00131 0.00186
B8 -0.00287 -0.00305 -0.00247
O1 0.00306 0.00727 -0.00038
O2 -0.00144 -0.00171 0.00056
O3 0.00310 0.00277 0.00035
O4 0.00155 -0.00026 0.00017
O5 -0.00293 0.00186 0.00179
O6 -0.00185 0.00151 -0.00006
O7 -0.00636 -0.00019 -0.00365
O8 -0.00429 0.00076 0.00054
O9 0.00141 -0.00044 -0.00290
O10 0.00063 -0.00231 0.00124
O11 0.01163 -0.00475 0.01446
O12 0.00184 0.00106 0.00131
O13 0.07899 0.05965 0.00027
O14 -0.00158 -0.00156 -0.00120
O15 -0.62822 -0.05525 0.03029
O16 0.00118 0.00105 0.00086
O17 0.14051 -0.04306 -0.01395
O18 -0.00013 0.00012 -0.00091
O19 -0.00058 -0.00181 -0.00382
O20 0.00546 -0.00408 -0.00383
O21 -0.00162 -0.00132 -0.00047
O22 0.00399 0.00002 -0.00230
O23 0.00104 0.00218 -0.00022
O24 -0.00024 0.00200 0.00148
Ga1 0.00553 -0.01178 0.00887
Ga2 -0.00029 -0.00131 -0.00095
Ga3 0.00192 0.00674 0.01925
Ga4 -0.00049 0.00066 0.00044
Ga5 -0.00026 -0.00056 0.00186
Y1 -0.00177 0.00056 0.00144
Y2 0.00366 0.00811 -0.00901
Y3 0.00025 -0.01441 -0.02193

O15 moved by -0.01500 0.00000 0.00000
B1 0.00724 -0.00024 0.00215
B2 -0.00053 0.00433 -0.00149
B3 -0.00303 -0.01247 0.00219
B4 -0.00296 0.00481 -0.00410
B5 -0.34506 -0.03893 0.01887
B6 0.00411 -0.00027 -0.00058
B7 -0.00407 0.00074 -0.00126
B8 0.00370 -0.00012 0.00048
O1 -0.00531 -0.00876 -0.00030
O2 -0.00135 -0.00210 -0.00053
O3 -0.00040 -0.00235 -0.00115
O4 0.00130 -0.00054 0.00114
O5 0.00018 0.00253 -0.00309
O6 -0.00261 0.00316 0.00062
O7 0.00347 0.00087 0.00249
O8 0.00164 -0.00104 0.00005
O9 -0.00130 0.00129 0.00337
O10 -0.00063 0.00108 -0.00108
O11 -0.00882 0.00863 -0.01479
O12 0.00070 0.00063 -0.00056
O13 -0.07839 -0.05981 -0.00029
O14 -0.00112 -0.00193 0.00080
O15 0.58314 0.04817 -0.02666
O16 0.00042 0.00153 0.00216
O17 -0.13883 0.04246 0.01362
O18 0.00007 -0.00094 0.00038
O19 -0.00104 -0.00075 0.00074
O20 -0.00830 0.00552 0.00491
O21 0.00586 -0.00314 0.00017
O22 -0.00124 -0.00441 0.00371
O23 0.00164 0.00136 0.00059
O24 0.00089 -0.00007 -0.00151
Ga1 -0.00685 0.01008 -0.00874
Ga2 -0.00211 -0.00425 -0.00236
Ga3 -0.00081 -0.00289 -0.01752
Ga4 0.00204 0.00092 -0.00038
Ga5 0.00024 0.00054 -0.00184
Y1 0.00183 -0.00052 -0.00146
Y2 -0.00342 -0.00819 0.00894
Y3 -0.00030 0.01506 0.02230

O15 moved by 0.00007 0.01500 0.00000
B1 -0.00222 -0.02378 0.00110
B2 -0.00070 0.00562 -0.00342
B3 0.00672 0.00091 0.00666
B4 -0.00653 0.00553 0.00104
B5 0.03890 0.10258 0.00822
B6 0.00348 -0.00163 0.00032
B7 -0.00145 -0.01089 -0.00037
B8 0.00503 -0.00706 -0.00222
O1 0.00956 0.04472 -0.00138
O2 -0.00096 -0.00283 0.00220
O3 0.00389 0.00942 0.00045
O4 0.00197 -0.00101 0.00310
O5 -0.00385 0.02510 -0.00402
O6 -0.00291 0.00305 0.00155
O7 -0.00289 0.00255 -0.01261
O8 -0.00066 -0.00276 -0.00720
O9 0.00005 0.00208 -0.00232
O10 -0.00171 0.00559 -0.00132
O11 0.00145 -0.00875 0.00223
O12 0.00046 0.00152 -0.00286
O13 0.06159 0.02040 -0.00665
O14 -0.00129 -0.00094 0.00028
O15 -0.05053 -0.22293 -0.06933
O16 0.00076 0.00268 0.00086
O17 -0.04307 -0.00209 0.00342
O18 0.00024 -0.00169 0.00204
O19 -0.00194 0.00284 0.00187
O20 -0.00619 0.01202 0.00961
O21 -0.00654 0.00691 0.01738
O22 0.00139 -0.00984 0.00332
O23 0.00250 0.00822 -0.00005
O24 0.00428 0.00162 0.00737
Ga1 -0.00094 -0.01712 0.00997
Ga2 -0.00267 -0.00752 -0.00445
Ga3 0.01029 0.03192 0.00892
Ga4 0.00187 0.00623 -0.00360
Ga5 0.00017 -0.00451 -0.00254
Y1 -0.00013 0.00741 -0.00424
Y2 0.00756 -0.01937 0.01747
Y3 -0.02500 0.03578 0.01921

O15 moved by -0.00007 -0.01500 0.00000
B1 0.00566 0.02081 0.00159
B2 0.00045 0.00136 0.00112
B3 -0.00651 -0.00780 -0.00439
B4 0.00315 -0.00258 -0.00372
B5 -0.04191 -0.10042 -0.00623
B6 0.00365 0.00206 -0.00087
B7 -0.00568 0.01042 0.00092
B8 -0.00415 0.00390 0.00025
O1 -0.01240 -0.04738 0.00060
O2 -0.00182 -0.00098 -0.00214
O3 -0.00130 -0.00911 -0.00130
O4 0.00088 0.00021 -0.00178
O5 0.00108 -0.02058 0.00269
O6 -0.00156 0.00162 -0.00097
O7 0.00009 -0.00178 0.01125
O8 -0.00195 0.00245 0.00801
O9 0.00003 -0.00132 0.00286
O10 0.00171 -0.00679 0.00147
O11 0.00138 0.01254 -0.00219
O12 0.00206 0.00018 0.00360
O13 -0.06132 -0.02240 0.00649
O14 -0.00139 -0.00254 -0.00065
O15 0.05836 0.22284 0.06905
O16 0.00083 -0.00011 0.00218
O17 0.04284 0.00379 -0.00344
O18 -0.00032 0.00088 -0.00257
O19 0.00036 -0.00536 -0.00486
O20 0.00334 -0.01039 -0.00840
O21 0.01108 -0.01158 -0.01814
O22 0.00135 0.00544 -0.00200
O23 0.00019 -0.00473 0.00041
O24 -0.00362 0.00032 -0.00742
Ga1 -0.00062 0.01574 -0.00997
Ga2 0.00025 0.00196 0.00109
Ga3 -0.00967 -0.02782 -0.00793
Ga4 -0.00037 -0.00467 0.00363
Ga5 -0.00016 0.00452 0.00251
Y1 0.00012 -0.00743 0.00413
Y2 -0.00773 0.01932 -0.01750
Y3 0.02361 -0.03461 -0.01739

O15 moved by 0.00005 0.00401 0.01446
B1 -0.00013 -0.01170 0.00173
B2 -0.00061 0.00267 -0.00516
B3 -0.00170 0.00881 0.00189
B4 0.00327 0.00899 -0.00369
B5 -0.00645 0.03825 0.08418
B6 0.00359 0.00134 -0.00297
B7 0.00268 -0.01504 0.00160
B8 0.00393 -0.00761 -0.00185
O1 0.00133 0.01706 -0.00842
O2 0.00049 -0.00180 0.00611
O3 0.00264 0.00304 -0.00340
O4 0.00149 0.00186 0.00684
O5 0.00004 0.01239 -0.00822
O6 -0.00370 0.00091 0.00538
O7 -0.00431 -0.01019 0.00689
O8 -0.00055 -0.00754 0.01243
O9 0.00203 -0.00383 -0.00105
O10 -0.00210 0.00419 -0.00013
O11 0.01387 -0.00859 0.01665
O12 -0.00083 -0.00214 -0.00083
O13 0.01578 0.00507 -0.03249
O14 -0.00023 -0.00267 0.00427
O15 0.01799 -0.12638 -0.15772
O16 0.00064 0.00105 0.00575
O17 -0.01115 0.00178 -0.03200
O18 -0.00070 -0.00009 0.00546
O19 -0.00426 0.00322 0.00070
O20 -0.00692 0.01252 0.01227
O21 -0.01215 0.01858 0.02292
O22 -0.00171 -0.00691 0.00664
O23 0.00243 0.00754 -0.00010
O24 0.00450 0.00518 0.00754
Ga1 0.00202 -0.00249 0.01314
Ga2 -0.00263 -0.00466 -0.01107
Ga3 0.00652 0.02034 0.03577
Ga4 0.00006 0.00052 -0.01424
Ga5 -0.00026 -0.00174 -0.00858
Y1 0.00068 0.00300 -0.01807
Y2 -0.00289 0.00254 0.01494
Y3 -0.02269 0.03252 0.03689

O15 moved by -0.00005 -0.00401 -0.01446
B1 0.00342 0.00866 0.00093
B2 0.00037 0.00432 0.00285
B3 0.00192 -0.01582 0.00031
B4 -0.00660 -0.00596 0.00106
B5 0.00181 -0.03565 -0.08178
B6 0.00354 -0.00091 0.00241
B7 -0.00988 0.01470 -0.00115
B8 -0.00304 0.00435 -0.00008
O1 -0.00381 -0.01859 0.00778
O2 -0.00328 -0.00199 -0.00606
O3 0.00004 -0.00268 0.00257
O4 0.00136 -0.00266 -0.00552
O5 -0.00276 -0.00802 0.00685
O6 -0.00077 0.00378 -0.00481
O7 0.00148 0.01121 -0.00826
O8 -0.00207 0.00701 -0.01146
O9 -0.00197 0.00464 0.00164
O10 0.00209 -0.00532 0.00021
O11 -0.01136 0.01253 -0.01694
O12 0.00330 0.00381 0.00150
O13 -0.01723 -0.00755 0.03212
O14 -0.00244 -0.00083 -0.00463
O15 -0.00548 0.12646 0.15775
O16 0.00094 0.00152 -0.00270
O17 0.01053 -0.00022 0.03228
O18 0.00062 -0.00074 -0.00598
O19 0.00275 -0.00576 -0.00363
O20 0.00403 -0.01083 -0.01097
O21 0.01693 -0.02378 -0.02408
O22 0.00444 0.00248 -0.00530
O23 0.00025 -0.00410 0.00053
O24 -0.00381 -0.00311 -0.00751
Ga1 -0.00355 0.00111 -0.01338
Ga2 0.00021 -0.00094 0.00774
Ga3 -0.00680 -0.01807 -0.03545
Ga4 0.00143 0.00105 0.01422
Ga5 0.00027 0.00176 0.00851
Y1 -0.00068 -0.00306 0.01802
Y2 0.00290 -0.00274 -0.01457
Y3 0.02091 -0.03007 -0.03502

O16 moved by 0.01500 0.00000 0.00000
B1 0.00231 -0.00137 0.00151
B2 -0.00556 0.00395 -0.00135
B3 0.00391 -0.01082 0.00436
B4 0.00034 0.00987 -0.00438
B5 -0.00105 0.00091 0.00087
B6 0.34012 0.01353 -0.01476
B7 -0.00317 0.00040 -0.00129
B8 0.00191 -0.00129 0.00111
O1 -0.00119 -0.00114 0.00086
O2 0.00195 0.00095 0.00062
O3 0.00115 -0.00048 -0.00130
O4 0.00297 0.00060 0.00074
O5 -0.00158 0.00240 -0.00130
O6 0.11429 -0.04712 -0.01681
O7 -0.00549 0.00126 0.00129
O8 -0.00569 -0.00002 -0.00146
O9 0.01036 0.00449 -0.01311
O10 -0.00252 0.00042 -0.00055
O11 0.00208 0.00410 0.00096
O12 0.00990 -0.00239 0.01302
O13 -0.00016 0.00015 -0.00142
O14 0.09162 0.04046 0.00848
O15 0.00179 -0.00079 -0.00072
O16 -0.55981 -0.00425 0.03314
O17 -0.00001 0.00063 0.00037
O18 0.00116 -0.00488 0.00047
O19 -0.00041 -0.00029 0.00135
O20 -0.00120 -0.00041 -0.00279
O21 0.00157 -0.00315 0.00078
O22 0.00254 -0.00324 -0.00204
O23 -0.00076 0.00164 0.00220
O24 -0.00016 0.00084 -0.00038
Ga1 -0.00446 0.00023 0.00080
Ga2 -0.00831 -0.01471 -0.00043
Ga3 0.00126 0.00245 0.00050
Ga4 0.00587 -0.00566 0.00553
Ga5 0.00284 0.00550 -0.00888
Y1 0.00331 0.00729 -0.00853
Y2 -0.00174 0.00004 0.00052
Y3 0.00003 -0.00009 0.00204

O16 moved by -0.01500 0.00000 0.00000
B1 0.00102 -0.00155 0.00115
B2 0.00516 0.00302 -0.00094
B3 -0.00386 0.00383 -0.00211
B4 -0.00383 -0.00693 0.00178
B5 0.00021 0.00223 0.00109
B6 -0.29142 -0.01103 0.01155
B7 -0.00387 -0.00072 0.00176
B8 -0.00094 -0.00193 -0.00298
O1 -0.00131 -0.00056 -0.00160
O2 -0.00456 -0.00466 -0.00058
O3 0.00149 0.00084 0.00049
O4 -0.00007 -0.00136 0.00055
O5 -0.00117 0.00195 0.00001
O6 -0.11698 0.04987 0.01703
O7 0.00263 -0.00034 -0.00280
O8 0.00300 -0.00045 0.00245
O9 -0.01034 -0.00373 0.01397
O10 0.00234 -0.00149 0.00087
O11 0.00076 -0.00031 -0.00094
O12 -0.00736 0.00411 -0.01257
O13 -0.00049 -0.00212 0.00150
O14 -0.09315 -0.04231 -0.00894
O15 0.00103 -0.00072 -0.00042
O16 0.51905 0.00482 -0.02728
O17 0.00000 0.00060 -0.00050
O18 -0.00110 0.00394 -0.00100
O19 -0.00120 -0.00227 -0.00432
O20 -0.00166 0.00189 0.00384
O21 0.00287 -0.00158 -0.00130
O22 0.00027 -0.00108 0.00324
O23 0.00323 0.00167 -0.00200
O24 0.00078 0.00115 0.00030
Ga1 0.00305 -0.00178 -0.00084
Ga2 0.00474 0.00819 -0.00367
Ga3 0.00112 0.00310 0.00278
Ga4 -0.00418 0.00703 -0.00532
Ga5 -0.00395 -0.00417 0.00989
Y1 -0.00308 -0.00723 0.00839
Y2 0.00179 -0.00002 -0.00051
Y3 -0.00005 0.00008 -0.00201

O16 moved by 0.00007 0.01500 0.00000
B1 0.00121 -0.00008 -0.00054
B2 0.00200 -0.01895 0.00038
B3 -0.00648 0.00035 0.00408
B4 0.00500 0.00753 0.00430
B5 -0.00047 0.00011 0.00169
B6 0.01171 0.10417 0.01544
B7 -0.00481 -0.01030 -0.00053
B8 0.00213 -0.01150 -0.00119
O1 -0.00093 -0.00121 0.00169
O2 0.00466 0.03400 -0.00163
O3 0.00227 -0.00029 0.00183
O4 0.00243 0.00788 0.00133
O5 -0.00111 0.00075 0.00107
O6 -0.04994 0.00817 0.00654
O7 -0.00121 -0.00068 -0.01259
O8 -0.00209 0.00113 -0.01317
O9 0.00072 -0.00711 0.00195
O10 -0.00613 0.00639 0.01215
O11 0.00099 0.00231 -0.00233
O12 0.00132 -0.00890 0.00395
O13 -0.00049 -0.00068 -0.00012
O14 0.04415 0.00691 -0.00055
O15 0.00117 0.00064 -0.00119
O16 -0.00412 -0.19577 -0.04000
O17 -0.00039 0.00104 0.00053
O18 -0.00554 0.03541 -0.00550
O19 0.00020 0.00246 0.00127
O20 -0.00193 0.00487 0.00409
O21 0.00140 0.00444 -0.00099
O22 0.00140 -0.00191 -0.00243
O23 0.00902 0.00896 0.01511
O24 0.00130 0.00792 -0.00121
Ga1 0.00001 0.00666 -0.00335
Ga2 -0.00475 0.00894 -0.01139
Ga3 0.00106 -0.00126 -0.00023
Ga4 -0.00258 -0.01255 0.01132
Ga5 -0.00603 0.02806 0.00263
Y1 0.00519 -0.01960 0.01320
Y2 -0.00044 0.00612 -0.00387
Y3 0.00009 -0.00445 -0.00175

O16 moved by -0.00007 -0.01500 0.00000
B1 0.00213 -0.00286 0.00319
B2 -0.00209 0.02596 -0.00266
B3 0.00672 -0.00737 -0.00182
B4 -0.00836 -0.00456 -0.00693
B5 -0.00038 0.00304 0.00026
B6 -0.00711 -0.10416 -0.01583
B7 -0.00233 0.00986 0.00109
B8 -0.00132 0.00835 -0.00078
O1 -0.00158 -0.00048 -0.00241
O2 -0.00762 -0.03836 0.00161
O3 0.00039 0.00064 -0.00264
O4 0.00036 -0.00872 -0.00006
O5 -0.00166 0.00360 -0.00234
O6 0.04573 -0.00314 -0.00599
O7 -0.00160 0.00155 0.01140
O8 -0.00050 -0.00152 0.01389
O9 -0.00068 0.00792 -0.00139
O10 0.00623 -0.00767 -0.01221
O11 0.00182 0.00153 0.00233
O12 0.00119 0.01060 -0.00321
O13 -0.00014 -0.00129 0.00020
O14 -0.04640 -0.01056 0.00006
O15 0.00165 -0.00215 0.00007
O16 0.00998 0.19778 0.04239
O17 0.00039 0.00019 -0.00066
O18 0.00539 -0.03556 0.00489
O19 -0.00178 -0.00506 -0.00433
O20 -0.00087 -0.00333 -0.00293
O21 0.00306 -0.00911 0.00045
O22 0.00137 -0.00249 0.00371
O23 -0.00621 -0.00545 -0.01451
O24 -0.00066 -0.00597 0.00110
Ga1 -0.00151 -0.00818 0.00332
Ga2 0.00154 -0.01549 0.00679
Ga3 0.00135 0.00680 0.00351
Ga4 0.00398 0.01423 -0.01124
Ga5 0.00457 -0.02650 -0.00063
Y1 -0.00537 0.01960 -0.01328
Y2 0.00043 -0.00615 0.00383
Y3 -0.00008 0.00447 0.00175

O16 moved by 0.00005 0.00401 0.01446
B1 0.00101 -0.00351 -0.00230
B2 0.00056 -0.00754 -0.00014
B3 0.00276 0.00742 0.00010
B4 -0.00451 0.01347 -0.00070
B5 -0.00022 0.00411 -0.00132
B6 -0.01066 0.04642 0.08461
B7 -0.00863 -0.01474 0.00166
B8 0.00554 -0.01335 0.00067
O1 0.00055 0.00035 0.00531
O2 -0.00007 0.01547 -0.00606
O3 0.00219 0.00297 0.00618
O4 0.00233 0.00232 -0.00210
O5 -0.00239 0.00217 0.00526
O6 -0.02329 0.01117 -0.02330
O7 -0.00058 -0.01008 0.01190
O8 -0.00419 -0.01135 0.01102
O9 -0.01008 -0.00630 0.01295
O10 -0.00952 0.01265 0.01493
O11 -0.00114 -0.00341 -0.00145
O12 0.01169 -0.00722 0.01602
O13 0.00058 -0.00327 0.00499
O14 0.01118 0.00298 -0.02556
O15 0.00072 -0.00101 0.00367
O16 0.03064 -0.09142 -0.14741
O17 -0.00082 -0.00146 0.00395
O18 -0.00173 0.01548 -0.00853
O19 0.00224 0.00240 -0.00100
O20 -0.00372 0.00511 0.00281
O21 0.00129 0.00435 -0.00077
O22 0.00335 -0.00720 -0.00148
O23 0.01389 0.01943 0.01968
O24 0.00140 0.00612 -0.00078
Ga1 -0.00042 0.00068 -0.01548
Ga2 -0.01105 -0.00649 0.00820
Ga3 0.00145 0.00191 -0.00537
Ga4 0.00242 0.00029 0.01374
Ga5 -0.00010 0.01170 0.02683
Y1 -0.00232 -0.00077 0.01659
Y2 0.00023 0.00105 -0.01731
Y3 -0.00060 -0.00091 -0.01001

O16 moved by -0.00005 -0.00401 -0.01446
B1 0.00232 0.00057 0.00495
B2 -0.00086 0.01453 -0.00215
B3 -0.00252 -0.01435 0.00222
B4 0.00116 -0.01062 -0.00200
B5 -0.00062 -0.00095 0.00327
B6 0.01439 -0.04615 -0.08487
B7 0.00142 0.01415 -0.00103
B8 -0.00479 0.01031 -0.00272
O1 -0.00307 -0.00202 -0.00605
O2 -0.00272 -0.01927 0.00616
O3 0.00048 -0.00262 -0.00698
O4 0.00053 -0.00315 0.00339
O5 -0.00038 0.00216 -0.00654
O6 0.01834 -0.00625 0.02445
O7 -0.00222 0.01064 -0.01297
O8 0.00158 0.01125 -0.01038
O9 0.00991 0.00703 -0.01220
O10 0.00975 -0.01424 -0.01518
O11 0.00391 0.00718 0.00139
O12 -0.00946 0.00902 -0.01557
O13 -0.00121 0.00129 -0.00489
O14 -0.01442 -0.00672 0.02482
O15 0.00210 -0.00050 -0.00480
O16 -0.02177 0.09336 0.14943
O17 0.00082 0.00269 -0.00410
O18 0.00169 -0.01632 0.00792
O19 -0.00376 -0.00499 -0.00212
O20 0.00096 -0.00358 -0.00159
O21 0.00317 -0.00895 0.00017
O22 -0.00061 0.00286 0.00281
O23 -0.01089 -0.01551 -0.01875
O24 -0.00076 -0.00421 0.00075
Ga1 -0.00107 -0.00218 0.01538
Ga2 0.00755 -0.00081 -0.01324
Ga3 0.00096 0.00363 0.00871
Ga4 -0.00096 0.00136 -0.01390
Ga5 -0.00169 -0.00913 -0.02474
Y1 0.00233 0.00063 -0.01635
Y2 -0.00024 -0.00109 0.01732
Y3 0.00062 0.00093 0.00997

Ga1 moved by 0.01500 0.00000 0.00000
B1 0.07594 -0.02579 0.00866
B2 -0.00004 0.00335 -0.00147
B3 0.07349 -0.02742 0.01161
B4 -0.00252 0.00232 -0.00137
B5 -0.01463 -0.00803 -0.00545
B6 0.00105 0.00002 0.00022
B7 -0.02410 -0.01018 -0.00564
B8 -0.00129 -0.00114 -0.00095
O1 -0.00895 0.00945 0.00116
O2 -0.00233 -0.00162 -0.00058
O3 0.01572 0.02680 0.01697
O4 0.00216 -0.00216 -0.00068
O5 0.01935 0.00594 -0.02103
O6 -0.00083 0.00462 0.00209
O7 0.01758 0.03275 0.02009
O8 -0.00024 -0.00173 -0.00083
O9 0.00745 0.00638 -0.00966
O10 0.00142 0.00096 0.00215
O11 -0.00624 0.01000 0.00094
O12 0.00043 0.00060 -0.00009
O13 0.01899 -0.00659 0.00782
O14 0.00146 -0.00403 0.00182
O15 0.00756 -0.00094 0.00236
O16 -0.00297 0.00206 0.00164
O17 -0.00078 0.00554 0.00042
O18 -0.00050 -0.00014 -0.00189
O19 0.00426 -0.00462 0.00114
O20 -0.00268 0.00188 -0.00044
O21 0.00231 0.00369 0.00069
O22 0.00055 -0.00445 0.00171
O23 0.02172 -0.00549 0.00896
O24 0.00118 0.00002 -0.00058
Ga1 -0.23175 -0.03895 -0.03984
Ga2 0.00027 -0.00432 -0.00255
Ga3 0.00835 0.00001 0.00121
Ga4 0.00056 0.00292 0.00091
Ga5 0.01975 0.01464 -0.00506
Y1 -0.00969 0.00173 0.00522
Y2 -0.00925 0.00135 0.00483
Y3 0.01725 0.01057 -0.00450

Ga1 moved by -0.01500 0.00000 0.00000
B1 -0.07308 0.02360 -0.00521
B2 -0.00019 0.00363 -0.00082
B3 -0.07279 0.01958 -0.01006
B4 -0.00082 0.00062 -0.00129
B5 0.01394 0.01139 0.00736
B6 0.00603 0.00042 -0.00074
B7 0.01681 0.00952 0.00628
B8 0.00216 -0.00204 -0.00101
O1 0.00656 -0.01125 -0.00191
O2 -0.00047 -0.00218 0.00060
O3 -0.01218 -0.02471 -0.01622
O4 0.00068 0.00136 0.00197
O5 -0.02675 -0.00080 0.02351
O6 -0.00360 0.00007 -0.00150
O7 -0.02136 -0.03398 -0.02302
O8 -0.00241 0.00138 0.00165
O9 -0.00403 -0.00605 0.00761
O10 -0.00143 -0.00219 -0.00204
O11 0.00894 -0.00611 -0.00095
O12 0.00209 0.00109 0.00083
O13 -0.01982 0.00447 -0.00753
O14 -0.00410 0.00052 -0.00217
O15 -0.00481 -0.00056 -0.00349
O16 0.00455 0.00050 0.00137
O17 0.00080 -0.00441 -0.00058
O18 0.00042 -0.00065 0.00132
O19 -0.00579 0.00199 -0.00416
O20 -0.00014 -0.00037 0.00159
O21 0.00215 -0.00829 -0.00123
O22 0.00222 0.00011 -0.00044
O23 -0.01905 0.00936 -0.00903
O24 -0.00055 0.00195 0.00052
Ga1 0.23170 0.03726 0.03885
Ga2 -0.00267 -0.00123 -0.00076
Ga3 -0.00594 0.00554 0.00210
Ga4 0.00092 -0.00137 -0.00085
Ga5 -0.01956 -0.01438 0.00479
Y1 0.00962 -0.00169 -0.00515
Y2 0.00931 -0.00137 -0.00490
Y3 -0.01735 -0.01075 0.00473

Ga1 moved by 0.00007 0.01500 0.00000
B1 0.02842 -0.00262 0.01211
B2 -0.00275 0.01256 -0.00248
B3 0.03063 -0.00895 0.01371
B4 -0.00261 0.00747 -0.00252
B5 0.00830 0.05884 -0.00780
B6 0.00379 -0.00894 0.00000
B7 0.00527 0.05790 -0.01272
B8 -0.00017 -0.00995 -0.00012
O1 -0.00754 -0.01801 -0.00586
O2 -0.00382 -0.00601 -0.00419
O3 0.02273 0.05053 0.03063
O4 0.00375 -0.00576 -0.00036
O5 -0.01338 0.03961 -0.00282
O6 -0.00212 0.00615 -0.00399
O7 0.02551 0.06001 0.03503
O8 0.00002 -0.00430 -0.00046
O9 -0.00944 0.04245 -0.00494
O10 -0.00038 0.00306 -0.00384
O11 -0.00552 -0.01577 -0.00560
O12 -0.00069 -0.00161 -0.00356
O13 -0.00723 0.02907 -0.00850
O14 -0.00254 0.00208 0.00384
O15 -0.00946 -0.01711 0.00211
O16 0.00180 0.00871 0.00093
O17 0.00545 -0.02818 0.00023
O18 0.00147 -0.00803 0.00801
O19 -0.00716 -0.01467 0.00172
O20 -0.00155 0.00620 -0.00121
O21 0.00718 -0.03069 -0.00043
O22 0.00273 -0.00625 0.00428
O23 -0.00268 0.03473 -0.00903
O24 0.00274 0.00367 0.00728
Ga1 -0.03968 -0.29296 -0.04866
Ga2 -0.00278 -0.00580 0.00364
Ga3 -0.00188 0.04056 0.00641
Ga4 0.00289 0.00474 -0.00609
Ga5 -0.01579 -0.01964 -0.01985
Y1 -0.00257 0.02817 0.02455
Y2 -0.00207 0.02476 0.02230
Y3 -0.00885 -0.01602 -0.02175

Ga1 moved by -0.00007 -0.01500 0.00000
B1 -0.02513 -0.00072 -0.00928
B2 0.00252 -0.00556 0.00018
B3 -0.03035 0.00237 -0.01162
B4 -0.00074 -0.00454 -0.00012
B5 -0.00895 -0.05617 0.01025
B6 0.00332 0.00935 -0.00049
B7 -0.01259 -0.05777 0.01270
B8 0.00103 0.00683 -0.00187
O1 0.00519 0.01650 0.00499
O2 0.00103 0.00219 0.00424
O3 -0.01754 -0.04783 -0.02834
O4 -0.00091 0.00495 0.00167
O5 0.01103 -0.03543 0.00127
O6 -0.00233 -0.00150 0.00453
O7 -0.03160 -0.06235 -0.03997
O8 -0.00267 0.00396 0.00126
O9 0.00929 -0.04161 0.00564
O10 0.00039 -0.00428 0.00400
O11 0.00815 0.01942 0.00572
O12 0.00320 0.00332 0.00427
O13 0.00797 -0.03470 0.01179
O14 -0.00015 -0.00551 -0.00423
O15 0.01234 0.01565 -0.00333
O16 -0.00018 -0.00613 0.00208
O17 -0.00546 0.02935 -0.00045
O18 -0.00155 0.00724 -0.00854
O19 0.00548 0.01208 -0.00464
O20 -0.00128 -0.00470 0.00236
O21 -0.00271 0.02606 -0.00005
O22 0.00003 0.00188 -0.00300
O23 0.00399 -0.02838 0.00667
O24 -0.00210 -0.00174 -0.00736
Ga1 0.03878 0.29305 0.04892
Ga2 0.00038 0.00026 -0.00694
Ga3 0.00428 -0.03501 -0.00308
Ga4 -0.00139 -0.00322 0.00614
Ga5 0.01575 0.01941 0.01979
Y1 0.00253 -0.02815 -0.02479
Y2 0.00210 -0.02481 -0.02212
Y3 0.00884 0.01628 0.02175

Ga1 moved by 0.00005 0.00401 0.01446
B1 0.02290 0.03050 -0.00856
B2 0.00087 0.00414 0.00289
B3 0.02202 0.02765 -0.00989
B4 -0.00050 0.00197 0.00319
B5 -0.01285 -0.01435 -0.01152
B6 0.00059 -0.00090 0.01484
B7 -0.01624 -0.01837 -0.01251
B8 -0.00147 -0.00284 0.00949
O1 -0.01216 -0.02852 0.00692
O2 -0.00430 -0.00302 -0.00981
O3 0.04106 0.04177 0.05671
O4 0.00185 -0.00427 -0.00817
O5 -0.03769 0.01559 0.04009
O6 0.00169 -0.00001 -0.01295
O7 0.04026 0.04719 0.05687
O8 -0.00093 -0.00376 -0.00909
O9 -0.01932 0.01013 0.02720
O10 0.00293 -0.00149 -0.01323
O11 -0.01006 -0.02511 0.00914
O12 -0.00207 -0.00002 -0.01033
O13 0.01112 -0.00348 0.03376
O14 -0.00241 0.00399 -0.01066
O15 0.00697 0.00442 0.01076
O16 0.00186 0.00004 -0.01317
O17 -0.00169 0.00434 0.00797
O18 0.00080 0.00252 -0.00675
O19 0.00277 0.00599 0.01013
O20 -0.00106 -0.00126 -0.01319
O21 -0.00017 0.00247 0.00949
O22 0.00394 0.00186 -0.00832
O23 0.01543 -0.00004 0.03119
O24 -0.00164 0.00485 -0.01044
Ga1 -0.04916 -0.12582 -0.28368
Ga2 -0.00213 0.00276 0.02622
Ga3 0.00080 0.01808 -0.03581
Ga4 0.00216 -0.00406 0.02050
Ga5 0.00151 -0.02491 0.02266
Y1 -0.00342 0.03013 0.02775
Y2 -0.00314 0.02826 0.03186
Y3 0.00088 -0.02641 0.02846

Ga1 moved by -0.00005 -0.00401 -0.01446
B1 -0.01959 -0.03337 0.01118
B2 -0.00111 0.00280 -0.00516
B3 -0.02175 -0.03474 0.01226
B4 -0.00284 0.00100 -0.00585
B5 0.01203 0.01772 0.01342
B6 0.00653 0.00139 -0.01554
B7 0.00908 0.01769 0.01317
B8 0.00231 -0.00037 -0.01137
O1 0.00973 0.02677 -0.00764
O2 0.00151 -0.00074 0.00981
O3 -0.03477 -0.03706 -0.05425
O4 0.00100 0.00347 0.00943
O5 0.03203 -0.01098 -0.03972
O6 -0.00616 0.00470 0.01354
O7 -0.04687 -0.05103 -0.06105
O8 -0.00172 0.00340 0.00993
O9 0.02147 -0.00952 -0.02802
O10 -0.00292 0.00026 0.01334
O11 0.01278 0.02896 -0.00917
O12 0.00458 0.00168 0.01108
O13 -0.01144 0.00075 -0.03333
O14 -0.00029 -0.00753 0.01028
O15 -0.00420 -0.00596 -0.01187
O16 -0.00023 0.00250 0.01621
O17 0.00171 -0.00322 -0.00810
O18 -0.00087 -0.00331 0.00616
O19 -0.00433 -0.00854 -0.01318
O20 -0.00178 0.00280 0.01430
O21 0.00461 -0.00706 -0.01004
O22 -0.00118 -0.00623 0.00963
O23 -0.01319 0.00433 -0.03127
O24 0.00229 -0.00284 0.01037
Ga1 0.04869 0.12457 0.28304
Ga2 -0.00026 -0.00831 -0.02952
Ga3 0.00160 -0.01253 0.03910
Ga4 -0.00068 0.00560 -0.02044
Ga5 -0.00144 0.02509 -0.02253
Y1 0.00337 -0.03041 -0.02776
Y2 0.00319 -0.02799 -0.03183
Y3 -0.00090 0.02624 -0.02859

Ga2 moved by 0.01500 0.00000 0.00000
B1 -0.00011 -0.00081 0.00140
B2 -0.01445 -0.00512 -0.00627
B3 -0.00177 -0.00320 0.00127
B4 -0.01606 -0.00696 -0.00720
B5 -0.00110 0.00232 0.00087
B6 0.06769 -0.03043 -0.00120
B7 -0.00293 0.00190 -0.00004
B8 0.07447 -0.02603 0.00317
O1 -0.00034 -0.00214 -0.00053
O2 0.01902 -0.01013 0.00903
O3 0.00023 0.00117 -0.00145
O4 0.00753 -0.00130 0.00296
O5 0.00037 0.00354 0.00152
O6 0.03960 0.00192 -0.03187
O7 -0.00273 0.00164 -0.00119
O8 0.00434 -0.00100 0.00334
O9 0.00273 0.00231 0.00208
O10 0.04058 -0.00137 -0.03553
O11 0.00244 0.00064 -0.00018
O12 0.02231 -0.01216 0.01399
O13 -0.00108 -0.00136 -0.00073
O14 -0.00541 0.00913 0.00217
O15 0.00232 -0.00222 -0.00163
O16 -0.00541 -0.00158 -0.00704
O17 -0.00084 -0.00149 0.00113
O18 -0.00007 0.00280 0.00030
O19 -0.00073 -0.00143 -0.00123
O20 -0.00045 0.01013 0.00414
O21 0.00129 -0.00512 0.00096
O22 0.00067 0.00289 0.00101
O23 -0.00105 -0.00021 -0.00275
O24 -0.00771 0.01088 0.00155
Ga1 0.00073 -0.00235 -0.00056
Ga2 -0.24989 0.03863 0.04679
Ga3 0.00142 0.00383 0.00200
Ga4 0.00789 -0.00234 0.00046
Ga5 -0.01187 0.00287 0.00467
Y1 0.01971 0.01136 -0.00523
Y2 0.01843 0.00966 -0.00392
Y3 -0.00973 0.00116 0.00374

Ga2 moved by -0.01500 0.00000 0.00000
B1 0.00344 -0.00209 0.00127
B2 0.01440 0.01231 0.00395
B3 0.00203 -0.00383 0.00099
B4 0.01255 0.00966 0.00460
B5 0.00025 0.00083 0.00109
B6 -0.06103 0.03147 0.00133
B7 -0.00419 -0.00233 0.00059
B8 -0.07324 0.02227 -0.00592
O1 -0.00216 0.00044 -0.00021
O2 -0.02206 0.00620 -0.00886
O3 0.00242 -0.00083 0.00063
O4 -0.00476 0.00052 -0.00168
O5 -0.00312 0.00081 -0.00277
O6 -0.05033 0.00403 0.03721
O7 -0.00011 -0.00083 -0.00009
O8 -0.00691 0.00062 -0.00251
O9 -0.00267 -0.00151 -0.00159
O10 -0.03527 -0.00111 0.03105
O11 0.00035 0.00318 0.00018
O12 -0.01946 0.01387 -0.01337
O13 0.00044 -0.00060 0.00080
O14 0.00279 -0.01277 -0.00256
O15 0.00050 0.00071 0.00050
O16 0.00763 0.00466 0.01051
O17 0.00084 0.00271 -0.00127
O18 0.00000 -0.00371 -0.00085
O19 -0.00087 -0.00114 -0.00181
O20 -0.00319 -0.00980 -0.00410
O21 0.00317 0.00046 -0.00152
O22 0.00208 -0.00714 0.00029
O23 0.00374 0.00370 0.00314
O24 0.00826 -0.00884 -0.00161
Ga1 -0.00222 0.00082 0.00051
Ga2 0.24866 -0.04329 -0.04961
Ga3 0.00098 0.00172 0.00131
Ga4 -0.00640 0.00389 -0.00041
Ga5 0.01190 -0.00283 -0.00469
Y1 -0.01980 -0.01158 0.00552
Y2 -0.01834 -0.00949 0.00367
Y3 0.00968 -0.00114 -0.00369

Ga2 moved by 0.00007 0.01500 0.00000
B1 0.00101 -0.01026 0.00273
B2 0.00922 0.06201 -0.00929
B3 0.00029 -0.01507 0.00298
B4 0.00675 0.06266 -0.01116
B5 -0.00118 0.00771 0.00003
B6 0.02644 -0.00394 0.00724
B7 -0.00342 0.00779 -0.00038
B8 0.02473 0.00050 0.00735
O1 0.00112 0.00231 0.00694
O2 -0.00940 0.03105 -0.01116
O3 0.00111 0.00486 -0.00237
O4 -0.01042 -0.01694 0.00192
O5 -0.00170 0.00600 -0.00519
O6 -0.01542 0.04018 0.00192
O7 -0.00175 0.00629 -0.00215
O8 -0.01257 -0.01636 0.00199
O9 0.00097 0.00548 -0.00676
O10 -0.01752 0.03677 0.00234
O11 0.00393 0.00649 0.00766
O12 -0.01154 0.05301 -0.02611
O13 -0.00254 -0.00350 -0.00415
O14 -0.00679 -0.01684 -0.00468
O15 0.00288 -0.00551 -0.00119
O16 -0.01035 0.01416 -0.00428
O17 0.00143 -0.00349 0.00352
O18 0.00480 -0.03141 0.00164
O19 -0.00112 -0.00531 -0.00131
O20 0.00264 0.02984 0.01119
O21 0.00341 -0.00724 0.00323
O22 0.00706 -0.03147 0.00121
O23 -0.00084 -0.00337 -0.00474
O24 -0.00539 -0.01705 -0.00476
Ga1 -0.00229 -0.00379 0.00656
Ga2 0.03905 -0.24650 0.03481
Ga3 0.00226 0.00786 -0.00422
Ga4 -0.00199 0.03856 0.00544
Ga5 -0.00242 0.02458 0.01863
Y1 -0.00891 -0.01713 -0.02438
Y2 -0.00920 -0.01813 -0.02202
Y3 -0.00235 0.02520 0.02092

Ga2 moved by -0.00007 -0.01500 0.00000
B1 0.00232 0.00730 -0.00005
B2 -0.00922 -0.05549 0.00747
B3 -0.00004 0.00811 -0.00074
B4 -0.01030 -0.05921 0.00793
B5 0.00034 -0.00455 0.00191
B6 -0.01929 0.00395 -0.00768
B7 -0.00372 -0.00823 0.00096
B8 -0.02388 -0.00324 -0.00949
O1 -0.00363 -0.00397 -0.00768
O2 0.00813 -0.03925 0.01462
O3 0.00154 -0.00451 0.00154
O4 0.01336 0.01619 -0.00071
O5 -0.00107 -0.00166 0.00389
O6 0.01151 -0.03573 -0.00171
O7 -0.00110 -0.00549 0.00086
O8 0.00985 0.01596 -0.00109
O9 -0.00089 -0.00466 0.00732
O10 0.01703 -0.03775 -0.00190
O11 -0.00113 -0.00272 -0.00770
O12 0.01233 -0.04679 0.02265
O13 0.00191 0.00152 0.00425
O14 0.00422 0.01348 0.00418
O15 -0.00007 0.00399 0.00007
O16 0.01260 -0.01035 0.00843
O17 -0.00143 0.00474 -0.00367
O18 -0.00488 0.03055 -0.00226
O19 -0.00046 0.00275 -0.00176
O20 -0.00702 -0.02995 -0.01211
O21 0.00104 0.00255 -0.00378
O22 -0.00430 0.02720 0.00017
O23 0.00354 0.00687 0.00513
O24 0.00590 0.01884 0.00483
Ga1 0.00079 0.00226 -0.00661
Ga2 -0.04052 0.24108 -0.03627
Ga3 0.00014 -0.00231 0.00753
Ga4 0.00347 -0.03701 -0.00539
Ga5 0.00247 -0.02458 -0.01843
Y1 0.00889 0.01740 0.02438
Y2 0.00922 0.01787 0.02203
Y3 0.00232 -0.02516 -0.02113

Ga2 moved by 0.00005 0.00401 0.01446
B1 0.00121 -0.00246 0.01205
B2 -0.01390 -0.00880 -0.01111
B3 -0.00001 -0.00684 0.01463
B4 -0.01409 -0.01442 -0.01452
B5 0.00007 0.00209 0.00535
B6 0.02518 0.02590 -0.00674
B7 -0.00178 0.00289 0.00426
B8 0.02183 0.03016 -0.01369
O1 -0.00358 0.00247 -0.01101
O2 0.00955 -0.00537 0.03358
O3 0.00071 -0.00213 -0.01410
O4 0.00780 0.00409 0.01349
O5 0.00126 0.00181 -0.01438
O6 -0.04991 0.01949 0.04837
O7 -0.00233 -0.00122 -0.01386
O8 0.00494 0.00499 0.01347
O9 0.00363 -0.00001 -0.01429
O10 -0.04722 0.01551 0.04944
O11 -0.00014 0.00712 -0.01029
O12 0.01487 -0.01206 0.04087
O13 -0.00357 -0.00168 -0.01098
O14 -0.01021 -0.02566 0.00708
O15 0.00248 -0.00469 -0.00941
O16 -0.00015 -0.00333 0.01380
O17 0.00272 0.00444 -0.00871
O18 -0.00094 -0.00144 0.00591
O19 -0.00198 -0.00417 -0.00799
O20 0.01630 0.01521 0.03560
O21 0.00503 0.00050 -0.00868
O22 -0.00031 0.00234 0.00883
O23 -0.00266 -0.00175 -0.01122
O24 -0.01098 -0.02761 0.00999
Ga1 -0.00202 0.00353 0.02819
Ga2 0.05591 -0.03323 -0.25680
Ga3 0.00182 -0.00154 0.02205
Ga4 -0.00040 0.01544 -0.03725
Ga5 -0.00625 0.02623 0.02561
Y1 0.00030 -0.02775 0.02433
Y2 0.00074 -0.02678 0.02848
Y3 -0.00396 0.02870 0.02965

Ga2 moved by -0.00005 -0.00401 -0.01446
B1 0.00213 -0.00042 -0.00947
B2 0.01372 0.01602 0.00880
B3 0.00025 -0.00022 -0.01222
B4 0.01071 0.01709 0.01191
B5 -0.00092 0.00102 -0.00339
B6 -0.01800 -0.02554 0.00611
B7 -0.00535 -0.00329 -0.00372
B8 -0.02099 -0.03331 0.01179
O1 0.00105 -0.00421 0.01028
O2 -0.01213 0.00103 -0.03347
O3 0.00196 0.00245 0.01330
O4 -0.00502 -0.00494 -0.01220
O5 -0.00404 0.00254 0.01313
O6 0.04226 -0.01445 -0.04641
O7 -0.00056 0.00206 0.01255
O8 -0.00753 -0.00531 -0.01266
O9 -0.00354 0.00080 0.01478
O10 0.05083 -0.01723 -0.05128
O11 0.00296 -0.00325 0.01027
O12 -0.01274 0.01473 -0.04043
O13 0.00294 -0.00026 0.01103
O14 0.00754 0.02211 -0.00743
O15 0.00033 0.00320 0.00826
O16 0.00286 0.00765 -0.00907
O17 -0.00272 -0.00319 0.00854
O18 0.00089 0.00051 -0.00644
O19 0.00039 0.00158 0.00497
O20 -0.02176 -0.01688 -0.03729
O21 -0.00058 -0.00519 0.00816
O22 0.00305 -0.00657 -0.00755
O23 0.00536 0.00520 0.01165
O24 0.01158 0.02963 -0.01008
Ga1 0.00052 -0.00505 -0.02824
Ga2 -0.05708 0.02892 0.25536
Ga3 0.00059 0.00708 -0.01875
Ga4 0.00189 -0.01389 0.03730
Ga5 0.00629 -0.02595 -0.02556
Y1 -0.00032 0.02757 -0.02452
Y2 -0.00072 0.02695 -0.02834
Y3 0.00392 -0.02897 -0.02968

Ga5 moved by 0.01500 0.00000 0.00000
B1 -0.00122 -0.00016 0.00067
B2 -0.02103 0.01163 0.00247
B3 -0.02098 0.00484 0.00467
B4 -0.00450 0.00279 -0.00195
B5 0.00112 0.00065 0.00180
B6 0.06783 0.03025 -0.00559
B7 0.06116 0.03053 -0.00434
B8 0.00196 -0.00251 -0.00016
O1 0.00087 -0.00377 -0.00087
O2 0.00045 -0.00608 -0.00064
O3 -0.00266 -0.00041 -0.00100
O4 0.00746 0.00416 -0.00164
O5 0.00158 0.00424 -0.00337
O6 -0.00663 -0.00820 -0.00116
O7 0.00466 0.00504 -0.00293
O8 -0.00531 -0.00077 -0.00022
O9 0.01918 0.00252 -0.00165
O10 -0.00199 0.00043 0.00265
O11 0.00327 -0.00234 -0.00066
O12 0.00336 -0.00207 -0.00011
O13 -0.00115 -0.00078 0.00143
O14 0.00563 -0.00835 0.00625
O15 0.00116 -0.00059 -0.00089
O16 0.00455 -0.00444 0.00345
O17 -0.00200 0.00166 0.00253
O18 0.01924 0.00213 -0.00260
O19 0.00224 -0.00617 0.00114
O20 -0.00166 0.00092 0.00025
O21 -0.00226 -0.01300 -0.00172
O22 0.00430 -0.00013 -0.00205
O23 0.01215 -0.00450 0.00949
O24 -0.00050 0.00121 0.00133
Ga1 0.01900 -0.01675 0.00596
Ga2 -0.01306 -0.00517 -0.00744
Ga3 -0.01071 0.00039 -0.00417
Ga4 0.02030 -0.01498 0.00576
Ga5 -0.17490 -0.00276 -0.00699
Y1 0.00913 0.00028 0.00237
Y2 0.00121 0.00288 0.00076
Y3 -0.00124 -0.00263 -0.00082

Ga5 moved by 0.00007 0.01500 0.00000
B1 0.00091 -0.01297 0.00185
B2 -0.01147 0.05700 -0.01496
B3 -0.01144 0.04958 -0.01222
B4 -0.00242 -0.01005 -0.00073
B5 0.00028 0.01175 0.00020
B6 -0.02287 -0.01211 0.01151
B7 -0.02998 -0.01300 0.01215
B8 0.00111 0.00862 -0.00178
O1 -0.00252 0.00448 -0.00811
O2 -0.00509 -0.03224 0.00080
O3 0.00105 0.00799 0.00043
O4 0.00886 -0.01237 0.00460
O5 -0.00097 0.00699 0.00347
O6 0.00465 -0.01250 -0.00553
O7 0.00592 -0.01155 0.00319
O8 -0.00164 0.00764 0.00121
O9 -0.00009 0.01733 0.00589
O10 0.00190 -0.00672 -0.00414
O11 -0.00227 -0.02846 0.00071
O12 -0.00002 0.00614 -0.00739
O13 -0.00117 -0.00858 0.00859
O14 0.00491 0.03867 -0.00467
O15 0.00086 -0.00526 -0.00115
O16 0.00631 0.02757 0.00384
O17 0.00188 -0.00546 -0.00427
O18 0.00094 0.01917 0.00323
O19 0.00337 0.02690 0.00265
O20 -0.00196 -0.00376 0.00001
O21 0.00896 -0.01703 -0.00620
O22 0.00180 0.00269 0.00474
O23 0.00733 0.04213 -0.00445
O24 -0.00052 -0.00661 0.00853
Ga1 0.01383 -0.02031 -0.02054
Ga2 0.00163 0.02179 0.01850
Ga3 0.00396 0.02732 0.02197
Ga4 0.01537 -0.01904 -0.02052
Ga5 -0.00359 -0.19182 -0.00462
Y1 0.00257 0.04566 0.00389
Y2 0.00091 -0.00298 0.00697
Y3 -0.00128 0.00336 -0.00766

Ga5 moved by 0.00005 0.00401 0.01446
B1 0.00397 -0.00384 0.01868
B2 0.01305 -0.01149 -0.00622
B3 0.01322 -0.01829 -0.00403
B4 0.00064 -0.00083 0.01582
B5 -0.00235 0.00371 0.00448
B6 -0.01747 0.02582 -0.00309
B7 -0.02458 0.02538 -0.00260
B8 -0.00151 0.00052 0.00254
O1 -0.00648 -0.00264 -0.01595
O2 0.00041 -0.00048 0.00442
O3 0.00129 -0.00140 -0.01568
O4 -0.00309 0.00917 0.01100
O5 -0.00050 0.00949 -0.01232
O6 0.00726 -0.02411 0.00499
O7 -0.00591 0.00995 0.00975
O8 -0.00141 -0.00179 -0.01487
O9 -0.00962 0.00654 0.02566
O10 0.00358 -0.00294 -0.01081
O11 0.00321 0.00323 0.00441
O12 -0.00397 -0.00093 -0.01518
O13 -0.00202 0.00106 -0.00643
O14 0.01751 0.00777 0.02692
O15 0.00304 -0.00441 -0.00858
O16 -0.00606 0.00891 0.02672
O17 0.00358 -0.00174 -0.01090
O18 -0.00943 0.00620 0.02480
O19 -0.00946 0.00886 0.02574
O20 0.00022 -0.00288 -0.00746
O21 0.01166 -0.02884 0.00446
O22 0.00229 0.00508 -0.01104
O23 0.02226 0.01139 0.02858
O24 -0.00138 0.00304 -0.00655
Ga1 -0.00152 -0.02521 0.02232
Ga2 0.00407 0.02149 0.02436
Ga3 0.00641 0.02730 0.02768
Ga4 -0.00010 -0.02351 0.02254
Ga5 -0.00793 -0.05568 -0.20071
Y1 -0.00276 0.01590 -0.04526
Y2 0.00051 0.00540 0.03604
Y3 -0.00064 -0.00518 0.02578

Y1 moved by 0.01500 0.00000 0.00000
B1 0.00319 -0.00152 0.00229
B2 0.05516 0.01862 -0.00336
B3 0.05589 0.01258 -0.00050
B4 -0.00016 0.00140 -0.00036
B5 -0.00417 0.00236 -0.00018
B6 -0.01509 0.00968 0.00198
B7 -0.02236 0.00959 0.00247
B8 -0.00326 -0.00078 -0.00206
O1 -0.00216 -0.00138 0.00087
O2 0.02437 -0.00039 0.04245
O3 0.00124 -0.00004 -0.00127
O4 0.00214 -0.03051 -0.02280
O5 -0.00287 0.00285 0.00081
O6 0.00485 0.02235 -0.01611
O7 -0.00078 -0.02902 -0.02348
O8 -0.00141 -0.00038 -0.00045
O9 -0.00542 -0.00801 -0.00215
O10 0.00258 0.00051 -0.00184
O11 0.03081 0.00375 0.04516
O12 0.00036 0.00031 0.00157
O13 0.00208 -0.00243 -0.00013
O14 -0.00018 -0.00470 0.00013
O15 -0.00040 -0.00087 0.00019
O16 0.00393 0.00653 -0.00236
O17 0.00263 0.00177 -0.00203
O18 -0.00549 -0.00860 -0.00271
O19 0.00246 0.00401 -0.00540
O20 -0.00320 0.00064 0.00130
O21 0.00960 0.01737 -0.01647
O22 -0.00009 -0.00151 0.00207
O23 0.00249 -0.00127 0.00051
O24 0.00267 -0.00044 -0.00016
Ga1 -0.01045 -0.00330 -0.00288
Ga2 0.01845 -0.01157 0.00095
Ga3 0.02106 -0.00641 0.00455
Ga4 -0.00887 -0.00172 -0.00272
Ga5 0.00913 0.00252 -0.00359
Y1 -0.16881 -0.00189 0.00616
Y2 -0.00114 -0.00111 -0.00065
Y3 0.00123 0.00102 0.00021

Y1 moved by 0.00007 0.01500 0.00000
B1 0.00208 0.00913 0.00072
B2 -0.02675 -0.00806 0.01448
B3 -0.02654 -0.01582 0.01691
B4 -0.00129 0.01208 -0.00198
B5 -0.00152 -0.01147 0.00227
B6 0.00157 0.05557 -0.01394
B7 -0.00571 0.05475 -0.01293
B8 -0.00066 -0.01463 0.00045
O1 -0.00204 -0.00834 0.00776
O2 0.01212 0.02528 0.00392
O3 0.00100 -0.00514 -0.00095
O4 -0.01785 0.03946 0.03225
O5 0.00100 -0.00407 -0.00578
O6 0.01836 0.04602 -0.03535
O7 -0.02240 0.04209 0.03338
O8 -0.00164 -0.00550 -0.00008
O9 0.00083 -0.01684 -0.00776
O10 0.00065 0.00464 0.00388
O11 0.01441 0.02900 0.00355
O12 0.00049 -0.00663 0.00851
O13 -0.00203 0.00501 -0.00876
O14 -0.00603 -0.03136 0.00174
O15 0.00196 0.00665 0.00054
O16 0.00815 -0.01838 0.00629
O17 0.00064 0.00580 0.00377
O18 0.00100 -0.01777 -0.00805
O19 0.00640 -0.02083 0.00305
O20 -0.00089 0.00818 0.00164
O21 0.02140 0.03881 -0.03312
O22 0.00378 -0.00847 -0.00448
O23 -0.00335 -0.02786 0.00206
O24 -0.00140 0.00692 -0.00886
Ga1 0.00090 0.02734 0.02371
Ga2 0.01038 -0.02035 -0.02556
Ga3 0.01274 -0.01438 -0.02227
Ga4 0.00244 0.02894 0.02348
Ga5 0.00033 0.04567 0.00383
Y1 -0.00269 -0.23529 -0.00915
Y2 -0.00104 0.00362 -0.00752
Y3 0.00118 -0.00378 0.00834

Y1 moved by 0.00005 0.00401 0.01446
B1 -0.00018 0.00049 0.00505
B2 -0.02271 0.03508 -0.00127
B3 -0.02266 0.02811 0.00080
B4 -0.00350 0.00336 0.00243
B5 0.00085 -0.00080 0.02276
B6 0.01590 -0.01937 -0.01131
B7 0.00873 -0.01952 -0.01093
B8 0.00169 -0.00385 0.02053
O1 -0.00312 0.00199 -0.00811
O2 0.04719 0.00820 0.03903
O3 0.00308 -0.00378 -0.00851
O4 -0.02851 0.03630 0.04436
O5 0.00270 -0.00055 -0.01320
O6 -0.01926 -0.01188 0.02999
O7 -0.03369 0.04055 0.04562
O8 0.00043 -0.00410 -0.00774
O9 0.00518 -0.02626 0.00964
O10 0.00145 0.00730 -0.01348
O11 0.05241 0.01213 0.04021
O12 -0.00061 0.00369 -0.00744
O13 -0.00638 -0.00333 -0.01839
O14 0.00111 -0.00319 0.00890
O15 0.00297 -0.00278 -0.01721
O16 -0.00544 0.00890 0.01568
O17 0.00141 0.00862 -0.01361
O18 0.00518 -0.02696 0.00902
O19 -0.00697 0.00624 0.01269
O20 0.00010 -0.00134 -0.01607
O21 -0.01511 -0.01738 0.02959
O22 0.00546 -0.00483 -0.01197
O23 0.00379 0.00014 0.00933
O24 -0.00572 -0.00134 -0.01842
Ga1 0.00467 0.03068 0.02742
Ga2 -0.00328 -0.03080 0.02307
Ga3 -0.00082 -0.02545 0.02605
Ga4 0.00618 0.03184 0.02748
Ga5 0.00238 0.01594 -0.04529
Y1 0.00498 -0.07171 -0.29956
Y2 -0.00076 -0.00751 0.03082
Y3 0.00084 0.00716 0.04201

Y2 moved by 0.01500 0.00000 0.00000
B1 0.05171 0.01379 -0.00028
B2 0.00139 0.00358 -0.00003
B3 0.00162 -0.00341 0.00225
B4 0.04886 0.01757 -0.00238
B5 -0.02063 0.01062 0.00205
B6 0.00079 0.00096 -0.00115
B7 -0.00629 0.00053 -0.00056
B8 -0.01992 0.00775 0.00002
O1 0.01641 -0.00091 0.03381
O2 -0.00242 -0.00273 0.00126
O3 0.00103 -0.02033 -0.01645
O4 0.00144 -0.00064 -0.00032
O5 -0.00637 -0.00710 -0.00363
O6 0.00069 0.00353 -0.00156
O7 -0.00141 0.00017 -0.00161
O8 -0.00177 -0.02016 -0.01512
O9 -0.00139 0.00094 0.00145
O10 0.00853 0.01440 -0.01134
O11 0.00039 0.00108 0.00121
O12 0.02204 0.00096 0.03684
O13 0.00201 -0.00409 0.00039
O14 0.00051 -0.00275 -0.00068
O15 0.00489 0.00684 -0.00570
O16 -0.00098 0.00085 0.00189
O17 0.00841 0.01604 -0.01181
O18 -0.00148 0.00013 0.00093
O19 -0.00255 -0.00171 -0.00115
O20 0.00219 0.00841 -0.00456
O21 0.00509 -0.00118 -0.00205
O22 -0.00361 -0.01168 -0.00235
O23 0.00316 0.00075 -0.00026
O24 0.00266 -0.00218 0.00031
Ga1 -0.00998 -0.00279 -0.00267
Ga2 0.01727 -0.01225 0.00177
Ga3 0.01949 -0.00635 0.00478
Ga4 -0.00859 -0.00129 -0.00271
Ga5 0.00121 0.00090 0.00027
Y1 -0.00114 -0.00103 -0.00050
Y2 -0.14337 -0.00905 0.00187
Y3 0.01008 0.00183 -0.00227

Y2 moved by 0.00007 0.01500 0.00000
B1 -0.02105 -0.01558 0.01574
B2 0.00079 0.01370 -0.00158
B3 0.00100 0.00675 0.00065
B4 -0.02441 -0.01338 0.01316
B5 -0.00149 0.05181 -0.01447
B6 0.00318 -0.01059 0.00160
B7 -0.00393 -0.01104 0.00224
B8 -0.00079 0.04836 -0.01601
O1 0.00785 0.02495 0.00147
O2 -0.00194 -0.00964 0.00828
O3 -0.01020 0.03023 0.02044
O4 0.00115 -0.00545 0.00018
O5 -0.00165 -0.01244 -0.00932
O6 -0.00183 0.00761 0.00458
O7 -0.00169 -0.00466 -0.00105
O8 -0.01407 0.03128 0.02314
O9 0.00184 -0.00487 -0.00438
O10 0.01540 0.02942 -0.02009
O11 0.00087 -0.00581 0.00829
O12 0.00993 0.02660 0.00193
O13 -0.00493 -0.03049 0.00175
O14 -0.00261 0.00327 -0.00689
O15 0.00966 -0.02012 0.00762
O16 0.00082 0.00742 0.00095
O17 0.01658 0.03261 -0.02235
O18 0.00176 -0.00563 -0.00495
O19 -0.00078 0.00485 -0.00213
O20 0.00667 -0.01857 0.00851
O21 0.00264 0.00301 0.00400
O22 0.00088 -0.01664 -0.00829
O23 0.00006 0.00671 -0.00652
O24 -0.00429 -0.02851 0.00159
Ga1 0.00060 0.02404 0.02216
Ga2 0.00844 -0.02066 -0.02455
Ga3 0.01087 -0.01551 -0.02123
Ga4 0.00204 0.02549 0.02245
Ga5 0.00289 -0.00299 0.00643
Y1 -0.00112 0.00362 -0.00879
Y2 -0.00973 -0.18202 -0.00940
Y3 0.00058 0.05285 0.00486

Y2 moved by 0.00005 0.00401 0.01446
B1 -0.01912 0.02761 0.00667
B2 -0.00129 0.00498 0.00392
B3 -0.00104 -0.00208 0.00623
B4 -0.02266 0.03053 0.00390
B5 0.01166 -0.01753 -0.00342
B6 0.00439 -0.00032 0.01872
B7 -0.00273 -0.00070 0.01907
B8 0.01250 -0.02045 -0.00555
O1 0.03872 0.00761 0.03361
O2 -0.00329 0.00104 -0.00808
O3 -0.01951 0.02278 0.03426
O4 0.00317 -0.00467 -0.00851
O5 0.00331 -0.02670 0.00498
O6 0.00001 0.00974 -0.01355
O7 0.00032 -0.00383 -0.00983
O8 -0.02405 0.02529 0.03760
O9 0.00345 -0.00184 -0.01354
O10 -0.01511 -0.00725 0.02619
O11 -0.00049 0.00487 -0.00816
O12 0.04345 0.00942 0.03566
O13 0.00236 -0.00157 0.00607
O14 -0.00674 -0.00373 -0.01701
O15 -0.00507 0.01103 0.01163
O16 0.00131 -0.00077 -0.01493
O17 -0.01476 -0.00532 0.02578
O18 0.00338 -0.00270 -0.01404
O19 -0.00031 -0.00338 -0.01795
O20 -0.00785 0.01245 0.01286
O21 0.00450 0.00497 -0.01410
O22 0.00602 -0.03116 0.00629
O23 -0.00403 -0.00024 -0.01659
O24 0.00299 0.00023 0.00604
Ga1 0.00429 0.02704 0.03179
Ga2 -0.00221 -0.02894 0.02641
Ga3 0.00013 -0.02318 0.02997
Ga4 0.00576 0.02893 0.03192
Ga5 0.00151 0.00592 0.03589
Y1 -0.00093 -0.00628 0.03048
Y2 -0.00099 -0.05771 -0.26711
Y3 -0.00106 0.01590 -0.05357

Y3 moved by 0.01500 0.00000 0.00000
B1 -0.01623 0.00660 0.00213
B2 -0.00310 0.00362 -0.00216
B3 -0.00281 -0.00334 0.00018
B4 -0.01975 0.00984 -0.00062
B5 0.05337 0.01998 -0.00025
B6 0.00499 -0.00004 0.00045
B7 -0.00214 -0.00048 0.00100
B8 0.05466 0.01769 -0.00165
O1 0.00095 -0.00385 0.00011
O2 0.00078 -0.00338 -0.00061
O3 0.00475 0.00557 -0.00433
O4 -0.00126 -0.00044 0.00087
O5 0.00669 0.01909 -0.01410
O6 -0.00390 0.00313 0.00178
O7 -0.00408 0.00035 -0.00043
O8 0.00219 0.00531 -0.00353
O9 0.00195 0.00149 -0.00083
O10 -0.00508 -0.01052 -0.00288
O11 0.00354 0.00045 -0.00058
O12 0.00347 -0.00222 0.00085
O13 0.01956 -0.00299 0.03593
O14 -0.00215 -0.00210 0.00079
O15 0.00179 -0.02539 -0.01674
O16 0.00083 0.00137 0.00086
O17 -0.00511 -0.00908 -0.00303
O18 0.00192 0.00073 -0.00140
O19 -0.00075 -0.00119 -0.00217
O20 -0.00123 -0.02320 -0.01502
O21 0.00057 -0.00154 0.00120
O22 0.00966 0.01438 -0.01255
O23 0.00054 0.00139 0.00116
O24 0.02334 -0.00086 0.03827
Ga1 0.01645 -0.00953 0.00319
Ga2 -0.01094 -0.00507 -0.00512
Ga3 -0.00846 0.00049 -0.00173
Ga4 0.01815 -0.00832 0.00350
Ga5 -0.00124 -0.00127 -0.00031
Y1 0.00123 0.00117 0.00054
Y2 0.01008 0.00053 -0.00128
Y3 -0.15324 0.00166 -0.00151

Y3 moved by 0.00007 0.01500 0.00000
B1 -0.00274 0.04949 -0.01463
B2 -0.00173 -0.00835 -0.00132
B3 -0.00148 -0.01536 0.00108
B4 -0.00621 0.05216 -0.01688
B5 -0.02357 -0.01524 0.01754
B6 0.00411 0.00985 -0.00147
B7 -0.00303 0.00942 -0.00096
B8 -0.02276 -0.01912 0.01568
O1 -0.00499 -0.03048 0.00113
O2 -0.00242 0.00445 -0.00796
O3 0.00852 -0.01547 0.00647
O4 0.00138 0.00706 0.00209
O5 0.01585 0.03632 -0.02687
O6 -0.00053 -0.00376 -0.00478
O7 -0.00151 0.00787 0.00076
O8 0.00573 -0.01578 0.00706
O9 0.00021 0.00470 0.00447
O10 0.00036 -0.01686 -0.01060
O11 0.00038 0.00819 -0.00800
O12 -0.00249 -0.02880 0.00179
O13 0.01016 0.02626 0.00180
O14 -0.00177 -0.00816 0.00684
O15 -0.01260 0.03356 0.02111
O16 0.00071 -0.00317 0.00177
O17 0.00058 -0.01576 -0.01048
O18 0.00014 0.00382 0.00395
O19 -0.00088 -0.00574 -0.00122
O20 -0.01690 0.03676 0.02424
O21 0.00394 -0.00847 -0.00530
O22 0.01737 0.02985 -0.02319
O23 0.00093 -0.00464 0.00724
O24 0.01035 0.02822 0.00141
Ga1 0.01001 -0.01719 -0.02286
Ga2 -0.00012 0.02236 0.02140
Ga3 0.00233 0.02797 0.02445
Ga4 0.01147 -0.01529 -0.02283
Ga5 -0.00263 0.00337 -0.00630
Y1 0.00103 -0.00378 0.00848
Y2 0.00188 0.05285 0.00183
Y3 0.00093 -0.20307 0.00301

Y3 moved by 0.00005 0.00401 0.01446
B1 0.01333 -0.02187 -0.00265
B2 0.00247 -0.00020 0.01859
B3 0.00270 -0.00706 0.02065
B4 0.00996 -0.01873 -0.00549
B5 -0.01705 0.03041 0.00700
B6 0.00119 0.00266 0.00530
B7 -0.00594 0.00218 0.00587
B8 -0.01631 0.02726 0.00489
O1 0.00170 -0.00024 0.00544
O2 -0.00683 -0.00384 -0.01772
O3 -0.00445 0.01143 0.00979
O4 0.00165 -0.00306 -0.01623
O5 -0.01534 -0.00758 0.02714
O6 0.00214 -0.00072 -0.01229
O7 -0.00125 -0.00233 -0.01751
O8 -0.00707 0.01102 0.01068
O9 0.00046 0.00774 -0.01228
O10 0.00402 -0.02963 0.00401
O11 -0.00401 -0.00002 -0.01769
O12 0.00421 0.00131 0.00621
O13 0.04135 0.00652 0.03551
O14 -0.00297 0.00116 -0.00938
O15 -0.02287 0.02492 0.03555
O16 0.00272 -0.00162 -0.00792
O17 0.00411 -0.02829 0.00381
O18 0.00037 0.00702 -0.01281
O19 0.00114 -0.00415 -0.01098
O20 -0.02765 0.02926 0.03872
O21 0.00659 -0.00534 -0.01288
O22 -0.01292 -0.01276 0.02875
O23 -0.00029 0.00465 -0.00905
O24 0.04432 0.00852 0.03683
Ga1 -0.00231 -0.02596 0.02835
Ga2 0.00264 0.02436 0.02852
Ga3 0.00507 0.02956 0.03180
Ga4 -0.00078 -0.02463 0.02815
Ga5 -0.00150 -0.00648 0.02614
Y1 0.00048 0.00703 0.04205
Y2 -0.00167 0.01881 -0.05437
Y3 -0.00143 -0.05133 -0.27047
```

### The stretched cell

Its vectors, as rows in Å, are:

```
 4.7059   0.0016   0.0004
 0.0416   8.1816   0.0026
 0.0343   2.7971  10.1652
```

It returned this stress in GPa, positive in tension:

```
 2.1066  -0.0006  -0.0016
-0.0006   2.1077  -0.0015
-0.0016  -0.0015   2.1102
```

So its pressure is -2.1105 GPa from the relaxed cell's 0.0023, at a volume +1.20% from it. The largest force left on an atom is 3.6 meV/Å. Its displaced cells returned these forces in eV/Å, with the shifts in Å:

```
at rest
B1 0.00169 -0.00148 0.00131
B2 -0.00004 0.00345 -0.00111
B3 0.00004 -0.00345 0.00111
B4 -0.00169 0.00148 -0.00131
B5 -0.00039 0.00159 0.00096
B6 0.00352 0.00024 -0.00030
B7 -0.00352 -0.00024 0.00030
B8 0.00039 -0.00159 -0.00096
O1 -0.00120 -0.00077 -0.00029
O2 -0.00135 -0.00186 0.00003
O3 0.00119 0.00018 -0.00037
O4 0.00127 -0.00038 0.00063
O5 -0.00135 0.00210 -0.00058
O6 -0.00222 0.00225 0.00026
O7 -0.00127 0.00038 -0.00063
O8 -0.00119 -0.00018 0.00037
O9 0.00003 0.00038 0.00026
O10 -0.00002 -0.00057 0.00003
O11 0.00135 0.00186 -0.00003
O12 0.00120 0.00077 0.00029
O13 -0.00032 -0.00096 0.00009
O14 -0.00132 -0.00171 -0.00016
O15 0.00131 -0.00073 -0.00049
O16 0.00071 0.00117 0.00146
O17 0.00002 0.00057 -0.00003
O18 -0.00003 -0.00038 -0.00026
O19 -0.00071 -0.00117 -0.00146
O20 -0.00131 0.00073 0.00049
O21 0.00222 -0.00225 -0.00026
O22 0.00135 -0.00210 0.00058
O23 0.00132 0.00171 0.00016
O24 0.00032 0.00096 -0.00009
Ga1 -0.00074 -0.00076 -0.00001
Ga2 -0.00113 -0.00269 -0.00157
Ga3 0.00113 0.00269 0.00157
Ga4 0.00074 0.00076 0.00001
Ga5 0.00000 0.00000 0.00000
Y1 0.00000 0.00000 0.00000
Y2 0.00000 0.00000 0.00000
Y3 0.00000 0.00000 0.00000

B1 moved by 0.01500 0.00001 0.00000
B1 -0.70693 0.01198 -0.01506
B2 -0.00003 0.00317 -0.00086
B3 -0.00788 0.00166 -0.00562
B4 0.00012 -0.00037 0.00081
B5 0.01077 0.00391 0.00102
B6 0.00338 0.00034 -0.00028
B7 0.00848 -0.00505 0.00690
B8 0.00747 0.00043 -0.00267
O1 0.12602 0.11898 0.01245
O2 -0.00079 -0.00193 0.00059
O3 0.31638 0.01949 0.00368
O4 0.00071 -0.00025 0.00034
O5 0.16819 -0.14521 0.00096
O6 -0.00267 0.00184 0.00025
O7 -0.00064 0.00343 0.00648
O8 -0.00409 0.00374 0.00298
O9 0.00925 -0.00837 -0.00652
O10 -0.00371 -0.00182 -0.00275
O11 0.00234 -0.00022 0.00116
O12 0.00386 0.00347 -0.00096
O13 -0.00429 -0.01521 0.00256
O14 -0.00172 -0.00136 -0.00079
O15 -0.00422 -0.00455 -0.00124
O16 0.00134 0.00073 0.00092
O17 0.00503 0.00057 -0.00136
O18 0.00020 0.00037 -0.00095
O19 0.00109 0.00523 -0.00606
O20 -0.00022 -0.00385 0.00667
O21 -0.00319 -0.00205 0.00545
O22 0.00205 0.00234 -0.00318
O23 -0.01048 0.00160 -0.00103
O24 -0.00219 0.00051 -0.00256
Ga1 0.07233 0.02510 0.01405
Ga2 -0.00280 -0.00332 -0.00187
Ga3 -0.01274 0.01157 -0.01365
Ga4 -0.00011 -0.00015 0.00145
Ga5 -0.00265 -0.00083 0.00259
Y1 0.00146 0.00044 -0.00200
Y2 0.04846 -0.02225 -0.01505
Y3 -0.01757 -0.00413 0.01314

B1 moved by -0.01500 -0.00001 0.00000
B1 0.75058 -0.00506 0.01608
B2 -0.00005 0.00373 -0.00138
B3 0.00801 -0.00858 0.00791
B4 -0.00352 0.00330 -0.00347
B5 -0.01172 -0.00077 0.00089
B6 0.00367 0.00013 -0.00033
B7 -0.01553 0.00473 -0.00639
B8 -0.00673 -0.00362 0.00077
O1 -0.12809 -0.11461 -0.01234
O2 -0.00192 -0.00178 -0.00053
O3 -0.35914 -0.02266 -0.00410
O4 0.00184 -0.00051 0.00091
O5 -0.16590 0.13724 -0.00126
O6 -0.00178 0.00265 0.00027
O7 -0.00190 -0.00269 -0.00780
O8 0.00175 -0.00411 -0.00225
O9 -0.00929 0.00922 0.00713
O10 0.00369 0.00070 0.00281
O11 0.00036 0.00393 -0.00123
O12 -0.00148 -0.00192 0.00161
O13 0.00385 0.01346 -0.00239
O14 -0.00092 -0.00205 0.00051
O15 0.00693 0.00319 0.00027
O16 0.00008 0.00163 0.00203
O17 -0.00494 0.00048 0.00130
O18 -0.00026 -0.00115 0.00044
O19 -0.00258 -0.00766 0.00319
O20 -0.00244 0.00536 -0.00575
O21 0.00770 -0.00247 -0.00605
O22 0.00066 -0.00654 0.00435
O23 0.01313 0.00180 0.00138
O24 0.00283 0.00141 0.00240
Ga1 -0.07434 -0.02750 -0.01479
Ga2 0.00054 -0.00205 -0.00131
Ga3 0.01517 -0.00632 0.01687
Ga4 0.00159 0.00168 -0.00147
Ga5 0.00262 0.00083 -0.00258
Y1 -0.00147 -0.00044 0.00201
Y2 -0.04869 0.02275 0.01554
Y3 0.01771 0.00429 -0.01325

B1 moved by 0.00008 0.01500 0.00000
B1 -0.01384 -0.77794 -0.00726
B2 -0.00023 0.00627 -0.00305
B3 0.00615 0.01153 0.00953
B4 -0.00351 0.01361 0.00291
B5 0.00120 0.03149 0.00007
B6 0.00298 -0.00233 0.00178
B7 -0.00815 -0.01274 -0.00540
B8 0.00309 -0.00512 -0.00569
O1 0.11984 0.34396 0.00916
O2 -0.00138 -0.00333 0.00130
O3 0.03038 0.09971 0.01347
O4 0.00191 -0.00204 0.00251
O5 -0.13109 0.27978 -0.01169
O6 -0.00212 0.00332 -0.00091
O7 -0.00174 -0.01100 -0.01316
O8 -0.00246 -0.00507 -0.00389
O9 -0.00300 0.00031 -0.00954
O10 -0.00080 0.01027 0.00273
O11 -0.00104 -0.00907 0.00170
O12 -0.00243 -0.00086 -0.01478
O13 -0.00191 -0.02389 0.00106
O14 -0.00109 -0.00002 -0.00108
O15 -0.00004 -0.02268 -0.00484
O16 0.00084 0.00247 -0.00093
O17 0.00994 -0.02293 0.00005
O18 -0.00011 -0.00159 0.00134
O19 0.00730 0.00479 0.00905
O20 -0.00447 0.00464 0.00701
O21 -0.00427 -0.00735 0.01314
O22 0.00108 -0.01281 0.00480
O23 0.00299 0.01957 -0.00475
O24 0.00258 -0.00175 0.00608
Ga1 -0.02534 -0.00118 0.03311
Ga2 -0.00053 -0.01121 -0.00035
Ga3 -0.00707 0.06305 -0.03154
Ga4 0.00156 0.00659 -0.00111
Ga5 0.00139 -0.01109 0.00078
Y1 -0.00008 0.01030 -0.00092
Y2 0.01551 -0.01483 0.03330
Y3 0.00794 0.04915 -0.03402

B1 moved by -0.00008 -0.01500 0.00000
B1 -0.02395 0.76441 0.00543
B2 0.00016 0.00063 0.00081
B3 -0.00608 -0.01845 -0.00739
B4 0.00016 -0.01064 -0.00553
B5 -0.00199 -0.02824 0.00184
B6 0.00405 0.00280 -0.00238
B7 0.00107 0.01210 0.00605
B8 -0.00230 0.00200 0.00372
O1 -0.10420 -0.31225 -0.00702
O2 -0.00132 -0.00038 -0.00121
O3 -0.02510 -0.09864 -0.01401
O4 0.00063 0.00128 -0.00125
O5 0.14793 -0.29919 0.01231
O6 -0.00232 0.00117 0.00145
O7 -0.00083 0.01175 0.01191
O8 0.00005 0.00474 0.00465
O9 0.00313 0.00040 0.01011
O10 0.00074 -0.01142 -0.00263
O11 0.00375 0.01277 -0.00174
O12 0.00485 0.00243 0.01532
O13 0.00145 0.02184 -0.00087
O14 -0.00154 -0.00340 0.00076
O15 0.00268 0.02134 0.00387
O16 0.00058 -0.00013 0.00386
O17 -0.00974 0.02394 -0.00013
O18 0.00004 0.00082 -0.00187
O19 -0.00864 -0.00705 -0.01194
O20 0.00187 -0.00322 -0.00600
O21 0.00869 0.00288 -0.01363
O22 0.00164 0.00863 -0.00368
O23 -0.00040 -0.01611 0.00497
O24 -0.00197 0.00363 -0.00625
Ga1 0.02406 -0.00008 -0.03334
Ga2 -0.00171 0.00579 -0.00285
Ga3 0.00940 -0.05685 0.03418
Ga4 -0.00010 -0.00506 0.00112
Ga5 -0.00135 0.01110 -0.00071
Y1 0.00008 -0.01030 0.00087
Y2 -0.01554 0.01441 -0.03325
Y3 -0.00791 -0.04946 0.03443

B1 moved by 0.00005 0.00398 0.01446
B1 -0.01469 -0.21340 -0.24023
B2 0.00004 0.00219 -0.00007
B3 -0.00375 0.00824 0.00278
B4 -0.00009 0.00883 0.00074
B5 0.00054 0.00941 -0.00008
B6 0.00324 0.00160 0.00222
B7 0.00028 -0.01189 -0.00116
B8 -0.00146 -0.00684 -0.00168
O1 0.04611 0.09704 0.08120
O2 -0.00159 -0.00095 -0.00186
O3 0.01046 0.03778 0.08409
O4 0.00139 -0.00019 -0.00130
O5 -0.03919 0.06393 0.07533
O6 -0.00145 0.00139 -0.00308
O7 0.00044 -0.00262 -0.00028
O8 -0.00313 -0.00224 -0.00143
O9 -0.00147 -0.00597 -0.00359
O10 -0.00164 0.00338 -0.00223
O11 0.00078 -0.00304 0.00132
O12 -0.00024 -0.00356 -0.00627
O13 -0.00135 -0.00632 0.00114
O14 -0.00194 -0.00179 -0.00367
O15 0.00020 -0.00681 -0.00132
O16 0.00092 -0.00015 -0.00208
O17 0.00267 -0.00647 0.00183
O18 0.00036 0.00079 -0.00231
O19 -0.00145 0.00562 0.00027
O20 0.00040 0.00394 -0.00066
O21 -0.00399 0.00061 0.00784
O22 0.00165 -0.00633 0.00132
O23 0.00702 0.00628 -0.00046
O24 0.00201 0.00340 0.00092
Ga1 -0.00064 0.00883 -0.00332
Ga2 -0.00091 -0.00371 0.00847
Ga3 -0.00671 0.01007 -0.01730
Ga4 0.00091 0.00120 0.00422
Ga5 -0.00024 -0.00240 0.01615
Y1 0.00088 0.00214 0.00339
Y2 0.00277 0.00932 0.01006
Y3 0.00288 -0.00131 -0.00891

B1 moved by -0.00005 -0.00398 -0.01446
B1 0.01537 0.20720 0.24276
B2 -0.00012 0.00473 -0.00219
B3 0.00403 -0.01550 -0.00046
B4 -0.00324 -0.00571 -0.00340
B5 -0.00132 -0.00620 0.00205
B6 0.00381 -0.00113 -0.00286
B7 -0.00744 0.01168 0.00194
B8 0.00219 0.00356 -0.00032
O1 -0.04775 -0.09720 -0.08361
O2 -0.00111 -0.00275 0.00194
O3 -0.00520 -0.03701 -0.08456
O4 0.00116 -0.00057 0.00259
O5 0.03550 -0.05844 -0.07521
O6 -0.00300 0.00313 0.00364
O7 -0.00308 0.00344 -0.00107
O8 0.00070 0.00190 0.00226
O9 0.00159 0.00707 0.00417
O10 0.00151 -0.00446 0.00237
O11 0.00191 0.00688 -0.00149
O12 0.00267 0.00498 0.00691
O13 0.00081 0.00424 -0.00103
O14 -0.00069 -0.00164 0.00343
O15 0.00243 0.00543 0.00033
O16 0.00049 0.00252 0.00505
O17 -0.00263 0.00765 -0.00192
O18 -0.00044 -0.00159 0.00184
O19 0.00015 -0.00818 -0.00324
O20 -0.00298 -0.00237 0.00173
O21 0.00857 -0.00523 -0.00853
O22 0.00103 0.00201 -0.00004
O23 -0.00461 -0.00295 0.00073
O24 -0.00132 -0.00144 -0.00098
Ga1 -0.00099 -0.01040 0.00424
Ga2 -0.00134 -0.00172 -0.01163
Ga3 0.00907 -0.00477 0.02099
Ga4 0.00056 0.00035 -0.00435
Ga5 0.00025 0.00248 -0.01652
Y1 -0.00091 -0.00218 -0.00337
Y2 -0.00283 -0.00930 -0.01063
Y3 -0.00282 0.00149 0.00844

B2 moved by 0.01500 0.00001 0.00000
B1 0.00170 -0.00168 0.00146
B2 -0.72279 0.01201 -0.02618
B3 0.00076 -0.00477 0.00436
B4 -0.00962 0.00763 -0.00699
B5 -0.00051 0.00194 0.00108
B6 0.01721 0.00179 0.00003
B7 0.00547 0.00403 -0.00299
B8 0.01070 -0.00894 0.00599
O1 -0.00077 -0.00101 0.00008
O2 0.11964 0.10353 0.00281
O3 0.00035 0.00021 -0.00075
O4 0.34494 0.01814 0.01639
O5 -0.00101 0.00314 -0.00129
O6 0.00143 0.00313 -0.00117
O7 -0.00455 0.00545 0.00231
O8 0.00021 0.00162 0.00689
O9 -0.00010 0.00163 -0.00082
O10 -0.00527 0.00031 0.00655
O11 0.00473 0.00446 -0.00149
O12 0.00218 -0.00213 0.00171
O13 -0.00071 -0.00074 -0.00055
O14 -0.00038 -0.01338 0.00436
O15 0.00169 -0.00130 -0.00086
O16 -0.00461 0.00327 0.00163
O17 -0.00031 -0.00005 -0.00031
O18 0.15463 -0.12697 0.00856
O19 0.00301 -0.00754 0.00286
O20 0.00164 0.00722 -0.00310
O21 -0.00210 -0.00465 -0.00205
O22 0.01112 -0.01193 -0.00749
O23 -0.00379 0.00289 -0.00653
O24 -0.01215 0.00410 -0.00577
Ga1 -0.00068 -0.00339 0.00177
Ga2 -0.01536 0.00652 -0.01844
Ga3 -0.00061 0.00293 0.00148
Ga4 0.07213 0.03079 0.01407
Ga5 -0.02055 -0.01144 0.01676
Y1 0.05360 -0.02613 -0.01619
Y2 0.00145 0.00091 -0.00138
Y3 -0.00273 -0.00159 0.00320

B2 moved by -0.01500 -0.00001 0.00000
B1 0.00168 -0.00129 0.00118
B2 0.76697 0.00179 0.02414
B3 -0.00069 -0.00218 -0.00218
B4 0.00628 -0.00469 0.00441
B5 -0.00026 0.00123 0.00082
B6 -0.01036 -0.00137 -0.00063
B7 -0.01258 -0.00456 0.00362
B8 -0.00996 0.00597 -0.00798
O1 -0.00164 -0.00052 -0.00068
O2 -0.12192 -0.10153 -0.00252
O3 0.00203 0.00015 0.00002
O4 -0.39045 -0.02126 -0.01681
O5 -0.00170 0.00106 0.00014
O6 -0.00583 0.00132 0.00169
O7 0.00204 -0.00473 -0.00358
O8 -0.00258 -0.00199 -0.00622
O9 0.00016 -0.00084 0.00135
O10 0.00529 -0.00147 -0.00659
O11 -0.00206 -0.00073 0.00149
O12 0.00022 0.00367 -0.00112
O13 0.00008 -0.00118 0.00074
O14 -0.00209 0.01019 -0.00468
O15 0.00094 -0.00016 -0.00011
O16 0.00612 -0.00086 0.00130
O17 0.00035 0.00118 0.00025
O18 -0.15092 0.11607 -0.00767
O19 -0.00446 0.00524 -0.00588
O20 -0.00434 -0.00582 0.00413
O21 0.00657 0.00017 0.00152
O22 -0.00855 0.00782 0.00875
O23 0.00649 0.00053 0.00691
O24 0.01284 -0.00222 0.00564
Ga1 -0.00079 0.00187 -0.00180
Ga2 0.01331 -0.01200 0.01540
Ga3 0.00286 0.00249 0.00163
Ga4 -0.07119 -0.03016 -0.01480
Ga5 0.02072 0.01143 -0.01674
Y1 -0.05383 0.02673 0.01666
Y2 -0.00145 -0.00091 0.00139
Y3 0.00272 0.00158 -0.00319

B2 moved by 0.00008 0.01500 0.00000
B1 0.00142 0.00133 -0.00077
B2 -0.01775 -0.70986 0.02139
B3 -0.00124 0.00967 0.00540
B4 0.00337 0.01646 0.00679
B5 -0.00059 -0.00148 0.00265
B6 0.00369 0.02982 0.00056
B7 0.00020 -0.00538 -0.00728
B8 -0.00248 -0.01267 -0.00780
O1 -0.00096 -0.00190 0.00155
O2 0.10445 0.31108 -0.01216
O3 0.00204 -0.00162 0.00219
O4 0.02263 0.09627 0.01343
O5 -0.00096 0.00043 0.00084
O6 0.00687 -0.02176 0.00003
O7 -0.00307 -0.00562 -0.00498
O8 -0.00202 -0.01042 -0.01240
O9 0.00174 -0.00809 0.00149
O10 -0.00504 -0.00663 0.01321
O11 -0.00196 0.00010 -0.01559
O12 -0.00101 -0.01033 0.00186
O13 0.00001 -0.00009 -0.00125
O14 -0.00468 -0.02264 0.00079
O15 0.00052 0.00128 -0.00186
O16 0.00123 -0.02087 -0.00379
O17 -0.00029 0.00229 -0.00098
O18 -0.10198 0.25103 -0.03145
O19 -0.00780 0.00251 0.00860
O20 0.00751 0.00507 0.01179
O21 0.00049 0.01155 0.00272
O22 -0.00204 -0.00243 -0.00945
O23 0.00455 -0.00497 0.00968
O24 0.00116 0.01923 -0.00137
Ga1 -0.00087 0.00804 -0.00179
Ga2 -0.00993 0.05558 -0.03086
Ga3 0.00144 -0.00848 0.00126
Ga4 -0.02225 -0.00443 0.03347
Ga5 0.00799 0.05166 -0.02930
Y1 0.01538 -0.01230 0.03522
Y2 0.00004 0.00994 -0.00135
Y3 0.00019 -0.01137 -0.00051

B2 moved by -0.00008 -0.01500 0.00000
B1 0.00198 -0.00431 0.00340
B2 -0.02078 0.70698 -0.02717
B3 0.00136 -0.01653 -0.00315
B4 -0.00677 -0.01353 -0.00951
B5 -0.00019 0.00466 -0.00074
B6 0.00334 -0.02932 -0.00114
B7 -0.00727 0.00496 0.00782
B8 0.00321 0.00934 0.00594
O1 -0.00145 0.00036 -0.00213
O2 -0.09045 -0.28285 0.01181
O3 0.00033 0.00198 -0.00292
O4 -0.01642 -0.09647 -0.01180
O5 -0.00175 0.00378 -0.00200
O6 -0.01119 0.02618 0.00048
O7 0.00049 0.00641 0.00375
O8 -0.00038 0.01006 0.01317
O9 -0.00168 0.00886 -0.00099
O10 0.00499 0.00554 -0.01319
O11 0.00467 0.00363 0.01543
O12 0.00342 0.01186 -0.00124
O13 -0.00065 -0.00183 0.00140
O14 0.00221 0.01917 -0.00107
O15 0.00210 -0.00276 0.00088
O16 0.00021 0.02328 0.00672
O17 0.00035 -0.00115 0.00093
O18 0.11924 -0.27437 0.03459
O19 0.00645 -0.00492 -0.01152
O20 -0.01003 -0.00351 -0.01076
O21 0.00395 -0.01607 -0.00320
O22 0.00482 -0.00186 0.01066
O23 -0.00189 0.00834 -0.00933
O24 -0.00060 -0.01723 0.00108
Ga1 -0.00062 -0.00956 0.00179
Ga2 0.00779 -0.06028 0.02731
Ga3 0.00084 0.01384 0.00184
Ga4 0.02392 0.00628 -0.03369
Ga5 -0.00794 -0.05223 0.02984
Y1 -0.01542 0.01185 -0.03519
Y2 -0.00005 -0.00996 0.00131
Y3 -0.00016 0.01139 0.00059

B2 moved by 0.00005 0.00398 0.01446
B1 0.00187 -0.00260 0.00233
B2 -0.02617 -0.16186 -0.23377
B3 0.00290 0.00422 0.00245
B4 -0.00677 0.01348 0.00026
B5 -0.00057 0.00257 0.00311
B6 0.00375 0.00607 -0.00080
B7 -0.00661 -0.00648 -0.00092
B8 0.00407 -0.01235 -0.00196
O1 -0.00158 0.00014 -0.00242
O2 0.03246 0.06723 0.07306
O3 0.00152 0.00025 -0.00218
O4 0.01687 0.03626 0.07961
O5 -0.00084 0.00349 -0.00269
O6 -0.00065 -0.00345 0.00228
O7 -0.00404 -0.00149 -0.00167
O8 0.00081 -0.00302 0.00075
O9 0.00063 -0.00216 0.00025
O10 -0.00513 0.00132 0.00704
O11 0.00023 -0.00343 -0.00533
O12 0.00085 -0.00453 0.00128
O13 -0.00120 -0.00133 -0.00349
O14 -0.00282 -0.00564 0.00160
O15 0.00140 -0.00224 -0.00402
O16 0.00065 -0.00335 0.00051
O17 0.00061 0.00021 -0.00351
O18 -0.02753 0.03821 0.07324
O19 0.00043 0.00264 -0.00061
O20 -0.00002 0.00700 0.00266
O21 0.00019 0.00182 -0.00217
O22 0.00015 -0.00933 -0.00393
O23 0.00450 0.00286 0.00385
O24 0.00499 0.00592 0.00108
Ga1 -0.00109 0.00039 0.00359
Ga2 -0.00841 0.00489 -0.01652
Ga3 0.00134 0.00139 0.01357
Ga4 0.00522 0.01107 -0.00454
Ga5 0.00568 0.00152 -0.00946
Y1 0.00213 0.01118 0.00475
Y2 0.00104 0.00216 0.00453
Y3 -0.00086 -0.00303 0.01816

B2 moved by -0.00005 -0.00398 -0.01446
B1 0.00152 -0.00037 0.00029
B2 0.02422 0.16650 0.23154
B3 -0.00272 -0.01094 -0.00028
B4 0.00363 -0.01088 -0.00282
B5 -0.00021 0.00060 -0.00122
B6 0.00326 -0.00558 0.00023
B7 -0.00054 0.00588 0.00140
B8 -0.00338 0.00944 0.00022
O1 -0.00083 -0.00166 0.00183
O2 -0.03518 -0.07096 -0.07432
O3 0.00087 0.00011 0.00147
O4 -0.01124 -0.03660 -0.07786
O5 -0.00188 0.00069 0.00157
O6 -0.00380 0.00800 -0.00179
O7 0.00141 0.00227 0.00052
O8 -0.00327 0.00272 -0.00011
O9 -0.00057 0.00288 0.00036
O10 0.00520 -0.00253 -0.00716
O11 0.00249 0.00696 0.00532
O12 0.00153 0.00624 -0.00079
O13 0.00059 -0.00062 0.00371
O14 0.00022 0.00208 -0.00194
O15 0.00121 0.00078 0.00307
O16 0.00079 0.00569 0.00241
O17 -0.00056 0.00094 0.00347
O18 0.02616 -0.03727 -0.07315
O19 -0.00177 -0.00486 -0.00222
O20 -0.00259 -0.00571 -0.00181
O21 0.00415 -0.00627 0.00174
O22 0.00261 0.00548 0.00518
O23 -0.00175 0.00059 -0.00338
O24 -0.00454 -0.00411 -0.00133
Ga1 -0.00040 -0.00188 -0.00372
Ga2 0.00628 -0.01042 0.01393
Ga3 0.00094 0.00395 -0.01035
Ga4 -0.00394 -0.00953 0.00550
Ga5 -0.00553 -0.00136 0.00896
Y1 -0.00222 -0.01117 -0.00544
Y2 -0.00108 -0.00223 -0.00452
Y3 0.00090 0.00316 -0.01851

B5 moved by 0.01500 0.00001 0.00000
B1 0.01286 0.00006 0.00182
B2 -0.00016 0.00324 -0.00125
B3 0.01037 -0.00626 0.00569
B4 0.00539 0.00413 -0.00396
B5 -0.71058 -0.00557 0.01501
B6 0.00329 0.00017 -0.00045
B7 -0.01029 0.00508 -0.00353
B8 0.00144 -0.00413 0.00110
O1 -0.00775 -0.01406 0.00002
O2 -0.00154 -0.00132 -0.00010
O3 -0.00415 -0.00374 -0.00138
O4 0.00168 -0.00061 0.00071
O5 0.00251 0.00293 -0.00213
O6 -0.00206 0.00282 0.00004
O7 0.00173 0.00631 -0.00332
O8 -0.00021 -0.00436 0.00705
O9 -0.00350 -0.00004 0.00462
O10 0.00053 0.00388 -0.00331
O11 -0.01038 0.00213 -0.00158
O12 -0.00126 0.00012 -0.00203
O13 0.12104 0.10711 0.00531
O14 -0.00053 -0.00185 0.00106
O15 0.33301 0.03232 -0.01441
O16 0.00011 0.00114 0.00170
O17 0.16204 -0.13151 -0.00542
O18 -0.00063 -0.00056 0.00007
O19 0.00078 0.00038 0.00321
O20 -0.00443 0.00509 0.00273
O21 0.01190 -0.01133 -0.00729
O22 -0.00303 -0.00331 -0.00116
O23 0.00197 -0.00029 0.00098
O24 0.00306 0.00461 -0.00020
Ga1 -0.01482 0.00806 -0.01534
Ga2 -0.00181 -0.00343 -0.00090
Ga3 0.07377 0.02636 0.01689
Ga4 -0.00088 0.00018 -0.00178
Ga5 0.00148 0.00073 -0.00218
Y1 -0.00346 -0.00109 0.00163
Y2 -0.01972 -0.00072 0.01270
Y3 0.05221 -0.02268 -0.01062

B5 moved by -0.01500 -0.00001 0.00000
B1 -0.00963 -0.00304 0.00081
B2 0.00008 0.00364 -0.00099
B3 -0.01030 -0.00045 -0.00355
B4 -0.00881 -0.00118 0.00133
B5 0.75018 0.02164 -0.01750
B6 0.00376 0.00032 -0.00015
B7 0.00329 -0.00560 0.00417
B8 -0.00068 0.00093 -0.00305
O1 0.00556 0.01264 -0.00057
O2 -0.00116 -0.00238 0.00020
O3 0.00660 0.00420 0.00065
O4 0.00086 -0.00015 0.00055
O5 -0.00517 0.00119 0.00097
O6 -0.00239 0.00166 0.00049
O7 -0.00438 -0.00562 0.00213
O8 -0.00219 0.00404 -0.00636
O9 0.00362 0.00079 -0.00415
O10 -0.00058 -0.00501 0.00338
O11 0.01313 0.00156 0.00158
O12 0.00368 0.00142 0.00264
O13 -0.12152 -0.10392 -0.00479
O14 -0.00212 -0.00156 -0.00138
O15 -0.37603 -0.03983 0.01714
O16 0.00131 0.00121 0.00123
O17 -0.15659 0.12083 0.00577
O18 0.00057 -0.00021 -0.00060
O19 -0.00220 -0.00275 -0.00619
O20 0.00184 -0.00365 -0.00176
O21 -0.00755 0.00692 0.00686
O22 0.00575 -0.00087 0.00233
O23 0.00067 0.00371 -0.00067
O24 -0.00246 -0.00269 0.00008
Ga1 0.01352 -0.00968 0.01540
Ga2 -0.00044 -0.00196 -0.00227
Ga3 -0.07202 -0.02191 -0.01443
Ga4 0.00236 0.00137 0.00176
Ga5 -0.00149 -0.00073 0.00218
Y1 0.00345 0.00108 -0.00159
Y2 0.01987 0.00083 -0.01279
Y3 -0.05242 0.02323 0.01113

B5 moved by 0.00008 0.01500 0.00000
B1 0.00409 0.02842 0.00119
B2 0.00032 0.00038 0.00075
B3 -0.00738 -0.01449 -0.00709
B4 0.00037 -0.00204 -0.00577
B5 -0.03681 -0.74051 0.00324
B6 0.00431 0.00270 -0.00227
B7 -0.00077 0.01421 0.00556
B8 -0.00213 0.01008 0.00365
O1 -0.00118 -0.02446 0.00160
O2 -0.00127 -0.00085 -0.00125
O3 -0.00068 -0.02181 -0.00524
O4 0.00007 0.00128 -0.00096
O5 0.00650 -0.02088 0.00001
O6 -0.00215 0.00146 0.00106
O7 0.01134 0.00613 0.01282
O8 -0.00342 0.00323 0.00657
O9 -0.00316 -0.00552 0.01104
O10 -0.00020 -0.01089 0.00376
O11 0.00366 0.02493 -0.00484
O12 0.00367 -0.00177 0.00651
O13 0.10939 0.33576 -0.00336
O14 -0.00146 -0.00375 0.00079
O15 0.04577 0.10094 0.00991
O16 0.00004 -0.00020 0.00436
O17 -0.11814 0.25126 -0.00626
O18 0.00007 0.00119 -0.00230
O19 -0.00045 -0.01080 -0.01075
O20 -0.00271 -0.00455 -0.00408
O21 -0.00042 -0.00453 -0.01053
O22 0.00114 0.00811 0.00296
O23 -0.00052 -0.00856 0.00218
O24 -0.00297 0.00004 -0.01455
Ga1 -0.01048 0.05627 -0.03261
Ga2 -0.00039 0.00326 -0.00261
Ga3 -0.02276 0.00470 0.03367
Ga4 0.00116 -0.00736 0.00101
Ga5 -0.00098 0.00996 -0.00061
Y1 0.00082 -0.01250 0.00120
Y2 0.00882 0.04836 -0.03268
Y3 0.01887 -0.01719 0.03391

B5 moved by -0.00008 -0.01500 0.00000
B1 -0.00069 -0.03130 0.00144
B2 -0.00040 0.00652 -0.00299
B3 0.00741 0.00747 0.00937
B4 -0.00375 0.00507 0.00309
B5 -0.00272 0.73077 -0.00309
B6 0.00274 -0.00221 0.00166
B7 -0.00627 -0.01471 -0.00501
B8 0.00293 -0.01325 -0.00555
O1 -0.00105 0.02276 -0.00217
O2 -0.00143 -0.00286 0.00131
O3 0.00305 0.02228 0.00452
O4 0.00248 -0.00204 0.00222
O5 -0.00905 0.02498 -0.00119
O6 -0.00230 0.00304 -0.00054
O7 -0.01376 -0.00527 -0.01398
O8 0.00106 -0.00363 -0.00578
O9 0.00321 0.00633 -0.01052
O10 0.00017 0.00978 -0.00373
O11 -0.00101 -0.02115 0.00472
O12 -0.00128 0.00326 -0.00592
O13 -0.09285 -0.30413 0.00439
O14 -0.00118 0.00033 -0.00109
O15 -0.04057 -0.10132 -0.01088
O16 0.00138 0.00255 -0.00142
O17 0.13641 -0.27195 0.00717
O18 -0.00013 -0.00196 0.00179
O19 -0.00099 0.00843 0.00782
O20 0.00006 0.00604 0.00508
O21 0.00495 -0.00003 0.01006
O22 0.00155 -0.01233 -0.00175
O23 0.00317 0.01197 -0.00184
O24 0.00361 0.00193 0.01432
Ga1 0.00905 -0.05704 0.03209
Ga2 -0.00189 -0.00863 -0.00053
Ga3 0.02523 0.00088 -0.03069
Ga4 0.00033 0.00885 -0.00105
Ga5 0.00097 -0.00996 0.00056
Y1 -0.00080 0.01250 -0.00110
Y2 -0.00880 -0.04867 0.03308
Y3 -0.01885 0.01672 -0.03385

B5 moved by 0.00005 0.00398 0.01446
B1 0.00241 0.00561 0.00048
B2 0.00018 0.00426 0.00108
B3 0.00474 -0.01292 -0.00027
B4 -0.00280 -0.00404 -0.00197
B5 0.00788 -0.19124 -0.24405
B6 0.00354 -0.00073 0.00075
B7 -0.00815 0.00995 0.00232
B8 0.00175 0.00601 0.00095
O1 -0.00208 -0.00486 0.00026
O2 -0.00234 -0.00232 -0.00344
O3 0.00016 -0.00593 -0.00140
O4 0.00107 -0.00198 -0.00293
O5 -0.00004 -0.00418 0.00193
O6 -0.00154 0.00359 -0.00200
O7 0.00009 0.00787 0.00285
O8 -0.00012 0.00268 -0.00051
O9 -0.00452 0.00214 0.00514
O10 0.00028 -0.00483 0.00079
O11 0.00601 0.00662 0.00091
O12 0.00278 0.00306 0.00141
O13 0.03762 0.08106 0.07959
O14 -0.00158 -0.00112 -0.00195
O15 -0.00338 0.03379 0.08429
O16 0.00044 0.00146 -0.00007
O17 -0.03886 0.06085 0.07869
O18 0.00036 -0.00063 -0.00348
O19 0.00124 -0.00388 -0.00227
O20 -0.00307 -0.00175 -0.00118
O21 0.00129 -0.00883 -0.00298
O22 -0.00045 0.00220 -0.00184
O23 0.00099 -0.00253 0.00087
O24 -0.00077 -0.00337 -0.00651
Ga1 -0.00947 0.00609 -0.01824
Ga2 -0.00103 -0.00196 0.00245
Ga3 -0.00078 0.01086 -0.00410
Ga4 0.00087 -0.00059 0.00980
Ga5 0.00050 0.00191 0.00334
Y1 -0.00082 -0.00203 0.02011
Y2 0.00345 -0.00101 -0.00922
Y3 0.00415 0.01073 0.01041

B5 moved by -0.00005 -0.00398 -0.01446
B1 0.00097 -0.00853 0.00220
B2 -0.00026 0.00263 -0.00334
B3 -0.00484 0.00624 0.00264
B4 -0.00061 0.00689 -0.00075
B5 -0.01155 0.19260 0.24626
B6 0.00350 0.00122 -0.00137
B7 0.00134 -0.01075 -0.00167
B8 -0.00091 -0.00902 -0.00290
O1 -0.00022 0.00315 -0.00093
O2 -0.00033 -0.00141 0.00357
O3 0.00222 0.00639 0.00064
O4 0.00147 0.00125 0.00423
O5 -0.00265 0.00843 -0.00314
O6 -0.00292 0.00086 0.00258
O7 -0.00255 -0.00735 -0.00416
O8 -0.00223 -0.00295 0.00136
O9 0.00471 -0.00145 -0.00473
O10 -0.00035 0.00360 -0.00062
O11 -0.00348 -0.00297 -0.00104
O12 -0.00031 -0.00149 -0.00072
O13 -0.03798 -0.08252 -0.08101
O14 -0.00106 -0.00229 0.00166
O15 0.00909 -0.03478 -0.08546
O16 0.00099 0.00089 0.00303
O17 0.03828 -0.05897 -0.07747
O18 -0.00043 -0.00012 0.00299
O19 -0.00274 0.00159 -0.00071
O20 0.00038 0.00323 0.00225
O21 0.00317 0.00467 0.00250
O22 0.00306 -0.00635 0.00308
O23 0.00163 0.00607 -0.00064
O24 0.00144 0.00516 0.00638
Ga1 0.00814 -0.00768 0.01881
Ga2 -0.00123 -0.00339 -0.00573
Ga3 0.00286 -0.00555 0.00815
Ga4 0.00061 0.00206 -0.00981
Ga5 -0.00052 -0.00195 -0.00335
Y1 0.00085 0.00210 -0.02056
Y2 -0.00338 0.00122 0.00876
Y3 -0.00415 -0.01073 -0.01098

B6 moved by 0.01500 0.00001 0.00000
B1 0.00155 -0.00202 0.00117
B2 0.01366 0.00358 -0.00094
B3 0.00906 0.00020 -0.00306
B4 0.01030 -0.00312 0.00389
B5 -0.00062 0.00237 0.00076
B6 -0.65921 -0.00554 0.02333
B7 -0.00850 -0.00703 0.00438
B8 -0.00636 0.00120 -0.00659
O1 -0.00150 0.00008 -0.00064
O2 -0.00558 -0.01144 0.00024
O3 0.00201 0.00039 0.00029
O4 -0.00468 -0.00611 -0.00028
O5 -0.00213 0.00186 0.00031
O6 0.13983 -0.11770 -0.02281
O7 -0.00063 -0.00480 0.00628
O8 0.00125 0.00547 -0.00447
O9 -0.01033 -0.00053 0.00140
O10 0.00745 -0.00734 -0.00397
O11 -0.00149 0.00041 -0.00224
O12 -0.00928 0.00138 -0.00143
O13 0.00030 -0.00175 0.00148
O14 0.14038 0.12039 0.01461
O15 0.00080 -0.00083 -0.00038
O16 0.28701 0.00769 -0.01371
O17 0.00045 0.00055 -0.00059
O18 0.00136 0.00812 -0.00324
O19 -0.00024 -0.00232 -0.00626
O20 -0.00065 0.00278 0.00625
O21 0.00343 0.00332 -0.00345
O22 -0.00356 -0.00254 0.00697
O23 0.01009 0.01022 0.00625
O24 0.00158 -0.00020 0.00092
Ga1 -0.00303 -0.00048 -0.00328
Ga2 0.06138 0.01870 0.01347
Ga3 0.00172 0.00284 0.00326
Ga4 -0.01929 0.00994 -0.01550
Ga5 0.06298 -0.02615 -0.01388
Y1 -0.01832 -0.00171 0.01334
Y2 -0.00254 -0.00042 0.00081
Y3 0.00137 0.00057 -0.00268

B6 moved by -0.01500 -0.00001 0.00000
B1 0.00184 -0.00095 0.00146
B2 -0.01391 0.00335 -0.00130
B3 -0.00900 -0.00718 0.00533
B4 -0.01372 0.00623 -0.00660
B5 -0.00015 0.00080 0.00115
B6 0.70333 0.00863 -0.02628
B7 0.00151 0.00658 -0.00383
B8 0.00722 -0.00438 0.00473
O1 -0.00090 -0.00162 0.00007
O2 0.00304 0.00777 -0.00014
O3 0.00036 -0.00003 -0.00103
O4 0.00730 0.00539 0.00153
O5 -0.00058 0.00235 -0.00148
O6 -0.14129 0.11291 0.02234
O7 -0.00197 0.00562 -0.00760
O8 -0.00369 -0.00589 0.00530
O9 0.01039 0.00129 -0.00085
O10 -0.00758 0.00627 0.00409
O11 0.00421 0.00331 0.00219
O12 0.01175 0.00017 0.00204
O13 -0.00093 -0.00017 -0.00132
O14 -0.14056 -0.11527 -0.01452
O15 0.00183 -0.00064 -0.00059
O16 -0.32742 -0.00722 0.01960
O17 -0.00041 0.00058 0.00054
O18 -0.00129 -0.00905 0.00270
O19 -0.00118 0.00002 0.00342
O20 -0.00198 -0.00135 -0.00539
O21 0.00101 -0.00783 0.00295
O22 0.00631 -0.00168 -0.00587
O23 -0.00755 -0.00688 -0.00601
O24 -0.00096 0.00212 -0.00110
Ga1 0.00155 -0.00105 0.00325
Ga2 -0.06417 -0.02492 -0.01726
Ga3 0.00052 0.00254 -0.00014
Ga4 0.02093 -0.00852 0.01553
Ga5 -0.06352 0.02693 0.01465
Y1 0.01848 0.00193 -0.01349
Y2 0.00254 0.00041 -0.00079
Y3 -0.00138 -0.00056 0.00270

B6 moved by 0.00008 0.01500 0.00000
B1 0.00179 -0.00406 0.00343
B2 0.00164 0.03304 -0.00322
B3 0.00438 -0.00857 -0.00393
B4 -0.00653 -0.01100 -0.01005
B5 -0.00046 0.00405 -0.00073
B6 -0.02685 -0.73871 -0.02959
B7 -0.01036 0.01090 0.00857
B8 0.00569 0.01285 0.00573
O1 -0.00162 0.00006 -0.00225
O2 -0.00170 -0.02555 0.00214
O3 0.00051 0.00171 -0.00223
O4 -0.00029 -0.02139 -0.00362
O5 -0.00171 0.00353 -0.00180
O6 -0.11406 0.27421 0.02319
O7 -0.00536 0.00459 0.00560
O8 0.00805 0.00502 0.01109
O9 -0.00192 0.01476 -0.00014
O10 -0.00384 -0.00147 -0.00902
O11 0.00374 -0.00083 0.00626
O12 0.00504 0.02143 -0.00496
O13 -0.00030 -0.00199 0.00103
O14 0.12030 0.30268 0.00338
O15 0.00178 -0.00248 0.00109
O16 0.01532 0.10486 0.02042
O17 0.00070 -0.00073 0.00020
O18 0.00261 -0.02099 0.00178
O19 0.00001 -0.01095 -0.01350
O20 -0.00244 -0.00965 -0.01171
O21 0.00283 -0.01445 0.00386
O22 -0.00281 -0.00635 0.01262
O23 0.00553 0.00330 -0.00835
O24 -0.00155 -0.00969 0.00184
Ga1 -0.00096 -0.00949 0.00124
Ga2 -0.03212 -0.00615 0.02599
Ga3 0.00323 0.01044 0.00265
Ga4 -0.00912 0.05759 -0.03454
Ga5 0.03102 -0.01278 0.02961
Y1 0.00936 0.05326 -0.03447
Y2 0.00076 -0.01035 0.00245
Y3 -0.00030 0.00934 -0.00008

B6 moved by -0.00008 -0.01500 0.00000
B1 0.00159 0.00108 -0.00081
B2 -0.00165 -0.02609 0.00098
B3 -0.00431 0.00178 0.00610
B4 0.00312 0.01383 0.00749
B5 -0.00031 -0.00087 0.00264
B6 -0.00634 0.73818 0.03100
B7 0.00331 -0.01139 -0.00791
B8 -0.00491 -0.01604 -0.00770
O1 -0.00079 -0.00159 0.00165
O2 -0.00086 0.02169 -0.00204
O3 0.00187 -0.00135 0.00150
O4 0.00280 0.02065 0.00488
O5 -0.00099 0.00068 0.00065
O6 0.12808 -0.29583 -0.02597
O7 0.00285 -0.00390 -0.00683
O8 -0.01034 -0.00528 -0.01032
O9 0.00189 -0.01403 0.00076
O10 0.00386 0.00028 0.00912
O11 -0.00107 0.00447 -0.00633
O12 -0.00269 -0.01987 0.00549
O13 -0.00033 0.00005 -0.00083
O14 -0.10467 -0.27944 -0.00211
O15 0.00084 0.00100 -0.00206
O16 -0.01131 -0.10220 -0.01772
O17 -0.00066 0.00186 -0.00026
O18 -0.00248 0.02027 -0.00237
O19 -0.00144 0.00864 0.01057
O20 -0.00020 0.01109 0.01265
O21 0.00165 0.01000 -0.00443
O22 0.00548 0.00217 -0.01144
O23 -0.00281 0.00020 0.00863
O24 0.00220 0.01159 -0.00198
Ga1 -0.00048 0.00794 -0.00134
Ga2 0.03012 0.00091 -0.02928
Ga3 -0.00098 -0.00504 0.00051
Ga4 0.01056 -0.05528 0.03392
Ga5 -0.03076 0.01251 -0.02934
Y1 -0.00935 -0.05369 0.03487
Y2 -0.00075 0.01035 -0.00239
Y3 0.00029 -0.00933 0.00003

B6 moved by 0.00005 0.00398 0.01446
B1 0.00174 -0.00016 0.00387
B2 0.00075 0.01212 -0.00240
B3 -0.00199 -0.01219 0.00057
B4 0.00337 -0.00730 -0.00360
B5 -0.00055 0.00034 0.00209
B6 0.02123 -0.22400 -0.24875
B7 -0.00132 0.01078 0.00371
B8 -0.00187 0.00727 0.00145
O1 -0.00237 -0.00169 -0.00396
O2 -0.00093 -0.00851 0.00175
O3 0.00096 -0.00147 -0.00432
O4 0.00022 -0.00735 0.00031
O5 -0.00070 0.00206 -0.00449
O6 -0.05465 0.09341 0.08515
O7 -0.00037 0.00524 -0.00089
O8 -0.00210 0.00598 0.00180
O9 -0.00440 0.00559 -0.00001
O10 -0.00131 -0.00512 -0.00324
O11 0.00402 0.00557 0.00178
O12 0.00530 0.00527 -0.00039
O13 -0.00084 0.00018 -0.00235
O14 0.04936 0.07999 0.07837
O15 0.00172 -0.00067 -0.00271
O16 -0.00689 0.04366 0.08806
O17 0.00070 0.00173 -0.00233
O18 0.00117 -0.00667 0.00221
O19 -0.00198 -0.00447 -0.00301
O20 -0.00018 -0.00254 -0.00125
O21 0.00248 -0.00936 0.00152
O22 -0.00343 0.00041 0.00654
O23 0.00233 -0.00356 -0.00454
O24 -0.00019 -0.00275 0.00040
Ga1 -0.00034 -0.00289 0.01457
Ga2 -0.01082 0.00301 -0.00210
Ga3 0.00138 0.00412 0.00571
Ga4 -0.00756 0.00420 -0.01789
Ga5 0.00338 0.00750 0.00174
Y1 0.00469 0.00191 -0.01663
Y2 -0.00058 -0.00102 0.01770
Y3 0.00059 0.00138 0.00557

B6 moved by -0.00005 -0.00398 -0.01446
B1 0.00164 -0.00281 -0.00122
B2 -0.00081 -0.00520 0.00019
B3 0.00203 0.00506 0.00155
B4 -0.00693 0.01041 0.00113
B5 -0.00022 0.00283 -0.00018
B6 -0.01851 0.22580 0.24861
B7 -0.00558 -0.01096 -0.00313
B8 0.00277 -0.01063 -0.00329
O1 -0.00002 0.00013 0.00338
O2 -0.00166 0.00464 -0.00172
O3 0.00140 0.00183 0.00358
O4 0.00232 0.00670 0.00095
O5 -0.00200 0.00217 0.00330
O6 0.05144 -0.09086 -0.08294
O7 -0.00215 -0.00433 -0.00025
O8 -0.00015 -0.00652 -0.00112
O9 0.00428 -0.00472 0.00061
O10 0.00128 0.00416 0.00324
O11 -0.00124 -0.00179 -0.00175
O12 -0.00302 -0.00373 0.00085
O13 0.00020 -0.00209 0.00251
O14 -0.05163 -0.08279 -0.08042
O15 0.00092 -0.00080 0.00174
O16 0.01086 -0.04130 -0.08545
O17 -0.00066 -0.00062 0.00229
O18 -0.00118 0.00602 -0.00274
O19 0.00049 0.00207 0.00016
O20 -0.00249 0.00404 0.00213
O21 0.00195 0.00469 -0.00193
O22 0.00626 -0.00469 -0.00555
O23 0.00035 0.00673 0.00482
O24 0.00081 0.00474 -0.00066
Ga1 -0.00113 0.00128 -0.01437
Ga2 0.00849 -0.00846 -0.00028
Ga3 0.00087 0.00131 -0.00264
Ga4 0.00919 -0.00282 0.01847
Ga5 -0.00349 -0.00746 -0.00252
Y1 -0.00463 -0.00168 0.01608
Y2 0.00061 0.00104 -0.01793
Y3 -0.00062 -0.00140 -0.00549

O1 moved by 0.01500 0.00001 0.00000
B1 0.12866 0.10637 0.01885
B2 0.00040 0.00370 -0.00158
B3 0.00101 -0.00567 0.00136
B4 0.00101 -0.00220 -0.00183
B5 -0.00699 0.00152 0.00003
B6 0.00322 -0.00018 -0.00142
B7 -0.01403 0.00367 0.00360
B8 -0.00210 0.00094 -0.00003
O1 -0.26923 -0.14611 -0.06583
O2 -0.00145 -0.00227 0.00072
O3 0.08762 0.05945 0.00718
O4 0.00118 -0.00036 0.00165
O5 -0.01507 -0.01072 -0.00485
O6 -0.00232 0.00228 0.00128
O7 -0.00164 0.00162 0.00014
O8 -0.00146 0.00341 0.00359
O9 -0.00186 0.00224 0.00308
O10 0.00003 -0.00529 0.00241
O11 0.00149 0.00273 0.00029
O12 0.00997 0.00107 0.00432
O13 0.00101 0.00423 -0.00140
O14 -0.00035 -0.00123 0.00171
O15 0.00554 0.01004 -0.00078
O16 0.00075 0.00150 0.00320
O17 0.02458 -0.01539 -0.00363
O18 -0.00074 -0.00056 0.00105
O19 0.00733 -0.00121 0.00858
O20 -0.00074 -0.00006 -0.00138
O21 0.00699 -0.00012 -0.01062
O22 0.00048 0.00009 0.00021
O23 0.00479 -0.00127 -0.00220
O24 0.00028 0.00063 -0.00065
Ga1 -0.00840 -0.00708 -0.00955
Ga2 -0.00024 -0.00038 -0.00457
Ga3 0.02223 -0.00681 0.01717
Ga4 -0.00007 -0.00112 -0.00286
Ga5 0.00200 -0.00118 -0.00497
Y1 -0.00085 -0.00077 -0.00169
Y2 0.01483 0.00827 0.03539
Y3 0.00215 -0.00376 0.00405

O1 moved by -0.01500 -0.00001 0.00000
B1 -0.12547 -0.11600 -0.01655
B2 -0.00047 0.00321 -0.00067
B3 -0.00095 -0.00122 0.00085
B4 -0.00434 0.00510 -0.00080
B5 0.00632 0.00159 0.00189
B6 0.00382 0.00064 0.00079
B7 0.00700 -0.00418 -0.00294
B8 0.00284 -0.00403 -0.00189
O1 0.26565 0.15118 0.06406
O2 -0.00124 -0.00145 -0.00062
O3 -0.08652 -0.06118 -0.00816
O4 0.00136 -0.00039 -0.00036
O5 0.01225 0.01579 0.00351
O6 -0.00213 0.00220 -0.00073
O7 -0.00091 -0.00083 -0.00136
O8 -0.00097 -0.00366 -0.00275
O9 0.00195 -0.00147 -0.00256
O10 -0.00012 0.00404 -0.00227
O11 0.00123 0.00097 -0.00035
O12 -0.00729 0.00048 -0.00358
O13 -0.00168 -0.00616 0.00157
O14 -0.00228 -0.00218 -0.00197
O15 -0.00306 -0.01145 -0.00026
O16 0.00068 0.00086 -0.00022
O17 -0.02460 0.01708 0.00342
O18 0.00066 -0.00021 -0.00153
O19 -0.00872 -0.00111 -0.01154
O20 -0.00186 0.00148 0.00235
O21 -0.00266 -0.00437 0.01008
O22 0.00221 -0.00422 0.00093
O23 -0.00222 0.00470 0.00251
O24 0.00034 0.00127 0.00046
Ga1 0.00711 0.00557 0.00956
Ga2 -0.00200 -0.00496 0.00134
Ga3 -0.01952 0.01272 -0.01430
Ga4 0.00153 0.00259 0.00278
Ga5 -0.00200 0.00114 0.00484
Y1 0.00086 0.00082 0.00160
Y2 -0.01257 -0.00805 -0.03327
Y3 -0.00222 0.00369 -0.00387

O1 moved by 0.00008 0.01500 0.00000
B1 0.11025 0.31032 0.01051
B2 -0.00029 0.00233 0.00012
B3 -0.00282 -0.01453 -0.00136
B4 0.00104 -0.00006 -0.00532
B5 -0.01386 -0.02191 0.00334
B6 0.00437 0.00105 -0.00147
B7 -0.00299 0.02044 -0.00073
B8 -0.00026 -0.00413 0.00208
O1 -0.14075 -0.55246 0.02795
O2 -0.00162 -0.00064 -0.00186
O3 0.05881 0.01834 0.00448
O4 0.00138 0.00005 -0.00064
O5 -0.00794 0.12230 -0.00168
O6 -0.00217 0.00267 -0.00035
O7 -0.00127 0.00794 0.00458
O8 -0.00045 0.00025 0.00329
O9 -0.00096 0.00383 0.00573
O10 -0.00082 -0.00266 -0.00350
O11 0.00216 0.00928 -0.00323
O12 0.00148 -0.00112 0.00526
O13 0.00546 0.02080 -0.00160
O14 -0.00176 -0.00289 0.00076
O15 0.00921 0.04400 0.00520
O16 0.00040 0.00084 0.00274
O17 -0.01919 0.02394 0.00319
O18 0.00000 -0.00074 -0.00081
O19 -0.00349 -0.01054 -0.00673
O20 -0.00108 0.00138 -0.00273
O21 0.01617 -0.00215 -0.02248
O22 0.00171 0.00195 0.00009
O23 -0.00140 -0.00785 0.01156
O24 0.00014 0.00443 -0.00208
Ga1 0.00934 -0.01807 -0.02388
Ga2 -0.00235 0.00032 0.00098
Ga3 -0.01005 0.04924 -0.02276
Ga4 0.00050 -0.00164 -0.00019
Ga5 -0.00290 0.00516 -0.00318
Y1 -0.00051 -0.00729 0.00489
Y2 -0.00058 0.02678 0.00126
Y3 -0.00289 -0.02899 0.00856

O1 moved by -0.00008 -0.01500 0.00000
B1 -0.12504 -0.34586 -0.01054
B2 0.00020 0.00459 -0.00236
B3 0.00296 0.00765 0.00369
B4 -0.00438 0.00330 0.00265
B5 0.01290 0.02518 -0.00139
B6 0.00268 -0.00059 0.00089
B7 -0.00408 -0.02089 0.00127
B8 0.00106 0.00086 -0.00404
O1 0.15943 0.58142 -0.02101
O2 -0.00108 -0.00307 0.00192
O3 -0.05711 -0.01756 -0.00517
O4 0.00118 -0.00083 0.00190
O5 0.00548 -0.12195 0.00051
O6 -0.00227 0.00185 0.00084
O7 -0.00126 -0.00723 -0.00597
O8 -0.00193 -0.00068 -0.00253
O9 0.00101 -0.00300 -0.00526
O10 0.00075 0.00166 0.00354
O11 0.00054 -0.00566 0.00316
O12 0.00080 0.00255 -0.00500
O13 -0.00602 -0.02271 0.00175
O14 -0.00088 -0.00052 -0.00107
O15 -0.00632 -0.04447 -0.00608
O16 0.00101 0.00152 0.00016
O17 0.01887 -0.02274 -0.00314
O18 -0.00007 -0.00006 0.00030
O19 0.00221 0.00816 0.00390
O20 -0.00158 0.00018 0.00376
O21 -0.01158 -0.00249 0.02180
O22 0.00100 -0.00631 0.00115
O23 0.00402 0.01139 -0.01121
O24 0.00053 -0.00249 0.00198
Ga1 -0.01100 0.01639 0.02403
Ga2 0.00010 -0.00583 -0.00407
Ga3 0.01038 -0.03931 0.02156
Ga4 0.00098 0.00323 0.00017
Ga5 0.00289 -0.00522 0.00318
Y1 0.00051 0.00734 -0.00484
Y2 0.00011 -0.02684 -0.00157
Y3 0.00301 0.02910 -0.00890

O1 moved by 0.00005 0.00398 0.01446
B1 0.04464 0.09303 0.08547
B2 0.00027 0.00492 -0.00340
B3 0.00063 -0.00491 0.00104
B4 -0.00220 -0.01356 -0.00496
B5 -0.00365 -0.00284 0.00166
B6 0.00341 -0.00142 -0.00378
B7 -0.00504 0.00021 0.00075
B8 -0.00207 0.00380 -0.00071
O1 -0.10475 -0.12795 -0.13551
O2 -0.00089 -0.00378 0.00304
O3 0.02274 0.00405 -0.02864
O4 0.00077 0.00006 0.00453
O5 -0.00219 0.02874 -0.02704
O6 -0.00399 0.00068 0.00513
O7 -0.00152 0.00206 -0.00047
O8 0.00069 0.00612 0.00619
O9 -0.00019 0.00286 0.00087
O10 0.00126 -0.00846 0.00439
O11 0.00185 0.00129 -0.00098
O12 0.00508 0.00523 0.02444
O13 0.00032 0.00406 -0.00163
O14 -0.00029 -0.00007 0.00602
O15 0.00348 0.01013 -0.00660
O16 0.00172 0.00299 0.00676
O17 0.00041 0.00654 -0.01251
O18 -0.00092 -0.00075 0.00496
O19 0.00964 -0.00034 0.01080
O20 -0.00037 -0.00215 -0.00067
O21 -0.00578 -0.01391 0.01252
O22 -0.00015 0.00517 0.00032
O23 -0.00285 0.00934 0.01234
O24 -0.00034 -0.00030 0.00001
Ga1 0.00334 -0.01044 0.00214
Ga2 -0.00155 0.00497 -0.01323
Ga3 0.00944 -0.00342 0.03925
Ga4 0.00022 -0.00355 -0.00952
Ga5 -0.00116 -0.00585 -0.01405
Y1 0.00102 0.00568 -0.00851
Y2 0.02931 0.00814 0.03177
Y3 -0.00036 -0.00637 0.00781

O1 moved by -0.00005 -0.00398 -0.01446
B1 -0.04195 -0.09654 -0.08067
B2 -0.00034 0.00197 0.00117
B3 -0.00057 -0.00200 0.00115
B4 -0.00118 0.01635 0.00234
B5 0.00290 0.00602 0.00022
B6 0.00364 0.00191 0.00315
B7 -0.00194 -0.00071 -0.00027
B8 0.00280 -0.00689 -0.00118
O1 0.10095 0.12517 0.13197
O2 -0.00181 0.00007 -0.00295
O3 -0.02000 -0.00330 0.02825
O4 0.00177 -0.00081 -0.00327
O5 -0.00039 -0.02408 0.02609
O6 -0.00046 0.00379 -0.00457
O7 -0.00103 -0.00128 -0.00072
O8 -0.00305 -0.00639 -0.00540
O9 0.00025 -0.00211 -0.00026
O10 -0.00127 0.00721 -0.00427
O11 0.00087 0.00242 0.00096
O12 -0.00273 -0.00363 -0.02340
O13 -0.00097 -0.00594 0.00179
O14 -0.00235 -0.00335 -0.00630
O15 -0.00085 -0.01161 0.00553
O16 -0.00029 -0.00064 -0.00379
O17 -0.00022 -0.00552 0.01233
O18 0.00085 -0.00001 -0.00547
O19 -0.01132 -0.00199 -0.01398
O20 -0.00223 0.00356 0.00160
O21 0.01034 0.00960 -0.01317
O22 0.00285 -0.00927 0.00079
O23 0.00569 -0.00611 -0.01228
O24 0.00095 0.00221 -0.00023
Ga1 -0.00482 0.00884 -0.00244
Ga2 -0.00071 -0.01026 0.01001
Ga3 -0.00752 0.00996 -0.03643
Ga4 0.00124 0.00502 0.00951
Ga5 0.00116 0.00588 0.01401
Y1 -0.00102 -0.00570 0.00843
Y2 -0.02758 -0.00813 -0.03065
Y3 0.00033 0.00631 -0.00755

O2 moved by 0.01500 0.00001 0.00000
B1 0.00226 -0.00152 0.00107
B2 0.12064 0.09693 0.00707
B3 0.00348 -0.00682 0.00085
B4 -0.00071 -0.00091 -0.00126
B5 -0.00058 0.00167 -0.00012
B6 -0.00073 -0.00021 0.00020
B7 -0.00639 0.00223 0.00238
B8 -0.01136 0.00080 0.00340
O1 -0.00131 -0.00104 0.00027
O2 -0.28047 -0.14458 -0.05973
O3 0.00105 0.00030 0.00054
O4 0.09568 0.06177 0.00614
O5 -0.00200 0.00213 0.00048
O6 0.01804 -0.00802 -0.00351
O7 -0.00175 0.00435 0.00259
O8 -0.00169 0.00095 0.00125
O9 -0.00091 0.00259 -0.00035
O10 0.00477 0.00118 -0.01009
O11 0.01157 0.00159 0.00235
O12 0.00134 0.00157 0.00058
O13 0.00051 -0.00081 0.00146
O14 -0.00115 0.00386 -0.00240
O15 0.00127 -0.00031 0.00130
O16 0.00399 0.00727 0.00122
O17 0.00005 0.00036 0.00091
O18 -0.01235 -0.00854 -0.00203
O19 -0.00002 -0.00159 -0.00392
O20 0.00836 0.00069 0.01270
O21 0.00246 -0.00749 0.00196
O22 -0.00048 -0.00035 0.00368
O23 0.00139 0.00190 -0.00061
O24 0.00550 -0.00398 -0.00520
Ga1 -0.00164 -0.00312 -0.00232
Ga2 0.01979 -0.00903 0.01052
Ga3 0.00215 0.00514 -0.00074
Ga4 -0.00674 -0.00608 -0.00986
Ga5 0.00181 -0.00368 0.00292
Y1 0.02310 0.01229 0.04334
Y2 -0.00097 -0.00054 -0.00179
Y3 0.00204 -0.00096 -0.00524

O2 moved by -0.01500 -0.00001 0.00000
B1 0.00113 -0.00145 0.00155
B2 -0.12094 -0.09638 -0.00916
B3 -0.00333 -0.00015 0.00140
B4 -0.00269 0.00389 -0.00139
B5 -0.00021 0.00150 0.00201
B6 0.00789 0.00060 -0.00080
B7 -0.00069 -0.00261 -0.00177
B8 0.01215 -0.00400 -0.00520
O1 -0.00110 -0.00051 -0.00083
O2 0.27615 0.14728 0.05775
O3 0.00132 0.00006 -0.00125
O4 -0.09457 -0.06472 -0.00508
O5 -0.00071 0.00208 -0.00160
O6 -0.02243 0.01297 0.00387
O7 -0.00085 -0.00347 -0.00374
O8 -0.00069 -0.00129 -0.00047
O9 0.00095 -0.00176 0.00087
O10 -0.00492 -0.00231 0.01013
O11 -0.00855 0.00212 -0.00227
O12 0.00108 -0.00005 0.00001
O13 -0.00112 -0.00110 -0.00124
O14 -0.00150 -0.00728 0.00210
O15 0.00135 -0.00115 -0.00223
O16 -0.00266 -0.00484 0.00167
O17 -0.00001 0.00076 -0.00094
O18 0.01222 0.00849 0.00132
O19 -0.00136 -0.00079 0.00097
O20 -0.01096 0.00081 -0.01179
O21 0.00195 0.00286 -0.00240
O22 0.00321 -0.00387 -0.00253
O23 0.00123 0.00152 0.00088
O24 -0.00496 0.00589 0.00497
Ga1 0.00015 0.00153 0.00223
Ga2 -0.02170 0.00429 -0.01396
Ga3 0.00013 0.00029 0.00381
Ga4 0.00838 0.00760 0.00991
Ga5 -0.00191 0.00356 -0.00275
Y1 -0.02036 -0.01191 -0.04084
Y2 0.00098 0.00059 0.00171
Y3 -0.00204 0.00091 0.00511

O2 moved by 0.00008 0.01500 0.00000
B1 0.00162 -0.00296 0.00265
B2 0.09478 0.28479 -0.01101
B3 0.00269 -0.00510 -0.00384
B4 -0.00373 -0.00943 -0.00341
B5 0.00014 0.00258 0.00021
B6 -0.00618 -0.02330 -0.00059
B7 -0.00498 -0.00293 0.00483
B8 0.00060 0.02151 -0.00235
O1 -0.00162 0.00045 -0.00263
O2 -0.13887 -0.48477 0.04124
O3 0.00112 0.00083 -0.00207
O4 0.06627 0.01858 0.00324
O5 -0.00160 0.00229 -0.00139
O6 -0.01764 0.02451 0.00394
O7 -0.00001 0.00124 0.00243
O8 -0.00084 0.00676 0.00528
O9 -0.00105 0.00306 0.00200
O10 0.01342 0.00022 -0.02337
O11 0.00106 -0.00103 0.00635
O12 0.00208 0.00820 -0.00234
O13 -0.00024 -0.00177 0.00187
O14 0.00467 0.01789 -0.00127
O15 0.00149 -0.00162 -0.00016
O16 0.00332 0.03629 0.00943
O17 0.00026 0.00066 -0.00079
O18 -0.00434 0.10913 -0.01200
O19 0.00152 -0.00078 -0.00694
O20 -0.00748 -0.00948 -0.00694
O21 0.00208 -0.00538 -0.00393
O22 -0.00017 0.00216 0.00626
O23 0.00060 0.00765 -0.00340
O24 -0.00393 -0.01095 0.01414
Ga1 -0.00046 -0.00474 -0.00004
Ga2 -0.00770 0.02836 -0.01174
Ga3 -0.00008 0.00712 0.00555
Ga4 0.00850 -0.01665 -0.02300
Ga5 -0.00400 -0.02988 0.00975
Y1 0.00090 0.02792 0.00247
Y2 -0.00078 -0.00752 0.00505
Y3 -0.00143 0.00610 -0.00351

O2 moved by -0.00008 -0.01500 0.00000
B1 0.00176 0.00000 -0.00003
B2 -0.11190 -0.30911 0.00910
B3 -0.00254 -0.00150 0.00598
B4 0.00040 0.01241 0.00086
B5 -0.00091 0.00057 0.00172
B6 0.01305 0.02384 0.00001
B7 -0.00205 0.00233 -0.00429
B8 0.00016 -0.02459 0.00034
O1 -0.00079 -0.00198 0.00203
O2 0.15601 0.51037 -0.03773
O3 0.00127 -0.00049 0.00136
O4 -0.06437 -0.01886 -0.00190
O5 -0.00111 0.00190 0.00024
O6 0.01292 -0.01998 -0.00332
O7 -0.00254 -0.00056 -0.00363
O8 -0.00153 -0.00714 -0.00466
O9 0.00112 -0.00240 -0.00141
O10 -0.01327 -0.00149 0.02316
O11 0.00149 0.00458 -0.00679
O12 0.00033 -0.00674 0.00294
O13 -0.00038 -0.00016 -0.00171
O14 -0.00732 -0.02130 0.00094
O15 0.00112 0.00016 -0.00084
O16 -0.00173 -0.03342 -0.00640
O17 -0.00021 0.00050 0.00070
O18 0.00443 -0.11314 0.01180
O19 -0.00298 -0.00150 0.00409
O20 0.00499 0.01088 0.00802
O21 0.00233 0.00103 0.00339
O22 0.00285 -0.00632 -0.00515
O23 0.00211 -0.00423 0.00384
O24 0.00453 0.01302 -0.01422
Ga1 -0.00103 0.00330 -0.00001
Ga2 0.00374 -0.02949 0.00514
Ga3 0.00234 -0.00188 -0.00235
Ga4 -0.00718 0.01800 0.02317
Ga5 0.00416 0.03000 -0.01003
Y1 -0.00148 -0.02801 -0.00285
Y2 0.00078 0.00755 -0.00500
Y3 0.00142 -0.00615 0.00349

O2 moved by 0.00005 0.00398 0.01446
B1 0.00222 -0.00068 -0.00056
B2 0.03017 0.07109 0.07390
B3 -0.00069 -0.01896 -0.00138
B4 -0.00110 0.00023 -0.00095
B5 -0.00039 0.00063 -0.00242
B6 0.00115 -0.00400 0.00080
B7 -0.00608 0.00519 0.00164
B8 -0.00106 -0.00007 0.00088
O1 -0.00066 -0.00228 0.00259
O2 -0.09882 -0.09686 -0.13876
O3 0.00064 0.00074 0.00329
O4 0.02509 0.00182 -0.02836
O5 -0.00228 0.00202 0.00411
O6 -0.00177 0.00810 -0.01044
O7 0.00101 0.00688 0.00475
O8 -0.00148 0.00141 0.00036
O9 -0.00170 0.00655 -0.00008
O10 -0.00610 -0.01206 0.01185
O11 0.00347 0.00747 0.02592
O12 0.00176 -0.00032 -0.00051
O13 0.00091 0.00034 0.00697
O14 -0.00058 0.00270 -0.00226
O15 0.00186 0.00105 0.00495
O16 0.00208 0.00903 -0.00196
O17 -0.00143 -0.00135 0.00473
O18 0.00074 0.01649 -0.02337
O19 0.00081 -0.00330 -0.00375
O20 0.01011 0.00012 0.01361
O21 0.00376 -0.01043 0.00370
O22 0.00074 0.00003 0.00056
O23 0.00044 0.00141 -0.00095
O24 -0.00657 0.01046 0.01554
Ga1 -0.00124 -0.00581 -0.00852
Ga2 0.00443 -0.00239 0.03073
Ga3 0.00067 0.01107 -0.00946
Ga4 0.00365 -0.00924 0.00419
Ga5 -0.00175 -0.00730 0.00694
Y1 0.03793 0.01024 0.03678
Y2 0.00094 0.00577 -0.00888
Y3 -0.00090 -0.00582 -0.01617

O2 moved by -0.00005 -0.00398 -0.01446
B1 0.00117 -0.00230 0.00319
B2 -0.03007 -0.06339 -0.07453
B3 0.00078 0.01190 0.00364
B4 -0.00230 0.00272 -0.00171
B5 -0.00038 0.00256 0.00431
B6 0.00590 0.00447 -0.00140
B7 -0.00101 -0.00558 -0.00099
B8 0.00191 -0.00310 -0.00292
O1 -0.00174 0.00074 -0.00317
O2 0.09353 0.09069 0.13647
O3 0.00173 -0.00038 -0.00403
O4 -0.02208 -0.00216 0.02994
O5 -0.00043 0.00219 -0.00525
O6 -0.00258 -0.00368 0.01085
O7 -0.00354 -0.00604 -0.00594
O8 -0.00090 -0.00175 0.00043
O9 0.00175 -0.00570 0.00055
O10 0.00614 0.01110 -0.01191
O11 -0.00090 -0.00367 -0.02545
O12 0.00067 0.00187 0.00113
O13 -0.00154 -0.00225 -0.00677
O14 -0.00206 -0.00605 0.00193
O15 0.00077 -0.00252 -0.00589
O16 -0.00063 -0.00661 0.00484
O17 0.00148 0.00246 -0.00476
O18 -0.00075 -0.01681 0.02287
O19 -0.00220 0.00091 0.00076
O20 -0.01304 0.00143 -0.01291
O21 0.00073 0.00581 -0.00417
O22 0.00195 -0.00425 0.00068
O23 0.00218 0.00201 0.00121
O24 0.00752 -0.00878 -0.01606
Ga1 -0.00025 0.00421 0.00850
Ga2 -0.00687 -0.00221 -0.03400
Ga3 0.00159 -0.00559 0.01255
Ga4 -0.00217 0.01066 -0.00446
Ga5 0.00170 0.00719 -0.00671
Y1 -0.03599 -0.01016 -0.03576
Y2 -0.00094 -0.00579 0.00882
Y3 0.00090 0.00584 0.01612

O3 moved by 0.01500 0.00001 0.00000
B1 0.36158 0.02648 0.00114
B2 -0.00087 0.00431 -0.00101
B3 0.00150 -0.00435 0.00350
B4 -0.00463 0.00023 -0.00297
B5 -0.00583 -0.00030 0.00041
B6 0.00434 -0.00045 -0.00034
B7 -0.00114 0.00896 -0.00323
B8 0.00129 -0.00382 0.00074
O1 0.08662 0.05773 0.00581
O2 -0.00149 -0.00193 -0.00051
O3 -0.59857 -0.04999 -0.01268
O4 0.00173 -0.00077 0.00029
O5 0.12692 -0.04014 -0.00905
O6 -0.00244 0.00285 -0.00008
O7 -0.00141 -0.00135 -0.00463
O8 0.00406 -0.00383 -0.00343
O9 -0.00348 0.00116 -0.00061
O10 0.00161 0.00127 -0.00118
O11 0.00085 0.00223 -0.00044
O12 0.00097 0.00150 0.00206
O13 0.00258 0.00718 -0.00144
O14 -0.00178 -0.00170 0.00002
O15 0.00308 0.00188 0.00013
O16 0.00052 0.00207 0.00210
O17 -0.00226 0.00079 0.00168
O18 0.00046 -0.00183 0.00043
O19 -0.00480 -0.00213 -0.00396
O20 -0.00407 0.00145 0.00084
O21 0.00468 -0.00345 -0.00422
O22 0.00177 -0.00352 0.00191
O23 0.01249 -0.00261 0.01298
O24 0.00073 0.00082 0.00091
Ga1 0.00974 0.01314 0.02801
Ga2 -0.00214 -0.00282 -0.00215
Ga3 0.00677 -0.00855 0.01121
Ga4 0.00178 0.00200 -0.00002
Ga5 -0.00384 -0.00023 -0.00011
Y1 -0.00012 -0.00032 0.00188
Y2 -0.00077 -0.00879 -0.01618
Y3 0.00361 0.00681 -0.00782

O3 moved by -0.01500 -0.00001 0.00000
B1 -0.31398 -0.02581 0.00149
B2 0.00081 0.00259 -0.00122
B3 -0.00130 -0.00268 -0.00118
B4 0.00120 0.00271 0.00031
B5 0.00493 0.00338 0.00150
B6 0.00270 0.00093 -0.00026
B7 -0.00608 -0.00941 0.00386
B8 -0.00068 0.00067 -0.00267
O1 -0.08751 -0.05734 -0.00628
O2 -0.00123 -0.00179 0.00057
O3 0.55503 0.04806 0.01339
O4 0.00082 0.00001 0.00096
O5 -0.12817 0.04264 0.00792
O6 -0.00199 0.00164 0.00060
O7 -0.00116 0.00209 0.00331
O8 -0.00643 0.00342 0.00411
O9 0.00333 -0.00020 0.00134
O10 -0.00166 -0.00243 0.00134
O11 0.00184 0.00153 0.00036
O12 0.00146 0.00002 -0.00141
O13 -0.00299 -0.00887 0.00162
O14 -0.00085 -0.00172 -0.00031
O15 -0.00041 -0.00328 -0.00110
O16 0.00089 0.00028 0.00084
O17 0.00231 0.00037 -0.00176
O18 -0.00053 0.00106 -0.00096
O19 0.00336 -0.00036 0.00120
O20 0.00145 0.00009 -0.00006
O21 -0.00017 -0.00101 0.00359
O22 0.00093 -0.00069 -0.00072
O23 -0.00990 0.00606 -0.01295
O24 -0.00006 0.00110 -0.00106
Ga1 -0.01255 -0.01679 -0.02987
Ga2 -0.00007 -0.00252 -0.00100
Ga3 -0.00432 0.01375 -0.00788
Ga4 -0.00030 -0.00048 0.00001
Ga5 0.00391 0.00027 0.00007
Y1 0.00009 0.00030 -0.00186
Y2 0.00070 0.00921 0.01643
Y3 -0.00341 -0.00682 0.00773

O3 moved by 0.00008 0.01500 0.00000
B1 0.02312 0.09748 0.01275
B2 -0.00001 0.00166 -0.00055
B3 0.00185 -0.01372 0.00096
B4 0.00223 -0.00345 -0.00213
B5 -0.00431 -0.02045 0.00066
B6 0.00374 0.00176 -0.00244
B7 0.00215 0.00495 0.00533
B8 -0.00384 0.00186 0.00103
O1 0.05994 0.01713 -0.00159
O2 -0.00123 -0.00120 0.00043
O3 -0.04785 -0.22339 -0.07404
O4 0.00086 0.00092 0.00034
O5 -0.04287 0.00079 -0.00140
O6 -0.00225 0.00148 0.00213
O7 -0.00248 0.00378 0.00214
O8 -0.00480 0.00890 0.00889
O9 -0.00812 0.00714 0.01564
O10 -0.00007 -0.00730 0.00230
O11 0.00247 0.00881 -0.00033
O12 0.00475 0.00121 0.00667
O13 0.00824 0.04314 -0.00399
O14 -0.00099 -0.00310 0.00177
O15 0.00381 0.00836 -0.00006
O16 0.00006 0.00077 0.00439
O17 -0.00285 0.02466 -0.00220
O18 -0.00019 0.00032 0.00031
O19 -0.00064 -0.00024 -0.01274
O20 -0.00043 -0.00185 -0.00581
O21 0.00280 -0.00117 -0.00348
O22 0.00003 0.00326 -0.00086
O23 0.00168 -0.00645 0.00324
O24 -0.00034 0.00164 -0.00307
Ga1 0.01908 0.04212 0.02027
Ga2 -0.00017 0.00180 -0.00516
Ga3 0.00036 -0.01321 0.01144
Ga4 -0.00075 -0.00318 -0.00252
Ga5 -0.00064 0.00753 -0.00380
Y1 -0.00019 -0.00510 -0.00256
Y2 -0.01743 0.02751 0.01248
Y3 0.00528 -0.01518 0.01557

O3 moved by -0.00008 -0.01500 0.00000
B1 -0.02224 -0.10093 -0.01022
B2 -0.00006 0.00524 -0.00168
B3 -0.00179 0.00679 0.00126
B4 -0.00559 0.00641 -0.00051
B5 0.00366 0.02361 0.00130
B6 0.00331 -0.00129 0.00183
B7 -0.00923 -0.00538 -0.00475
B8 0.00456 -0.00502 -0.00295
O1 -0.06154 -0.01876 0.00086
O2 -0.00147 -0.00252 -0.00036
O3 0.05576 0.22553 0.07504
O4 0.00168 -0.00168 0.00093
O5 0.04005 0.00380 0.00038
O6 -0.00220 0.00301 -0.00159
O7 -0.00005 -0.00295 -0.00334
O8 0.00240 -0.00916 -0.00807
O9 0.00828 -0.00634 -0.01529
O10 0.00001 0.00611 -0.00221
O11 0.00024 -0.00509 0.00023
O12 -0.00232 0.00031 -0.00606
O13 -0.00912 -0.04600 0.00420
O14 -0.00165 -0.00031 -0.00205
O15 -0.00126 -0.00987 -0.00093
O16 0.00136 0.00159 -0.00144
O17 0.00290 -0.02331 0.00211
O18 0.00012 -0.00109 -0.00081
O19 -0.00073 -0.00215 0.00976
O20 -0.00217 0.00337 0.00677
O21 0.00165 -0.00337 0.00296
O22 0.00268 -0.00745 0.00203
O23 0.00095 0.00988 -0.00293
O24 0.00098 0.00029 0.00291
Ga1 -0.02300 -0.04559 -0.02330
Ga2 -0.00207 -0.00717 0.00200
Ga3 0.00183 0.01875 -0.00826
Ga4 0.00222 0.00469 0.00249
Ga5 0.00063 -0.00755 0.00372
Y1 0.00020 0.00511 0.00254
Y2 0.01644 -0.02663 -0.01096
Y3 -0.00542 0.01512 -0.01559

O3 moved by 0.00005 0.00398 0.01446
B1 0.01041 0.03793 0.08504
B2 -0.00040 0.00544 -0.00347
B3 0.00679 -0.01848 0.00483
B4 0.00189 -0.00400 -0.00224
B5 -0.00246 -0.00902 0.00115
B6 0.00421 -0.00116 -0.00433
B7 -0.00672 0.01148 0.00023
B8 0.00575 0.00529 -0.00300
O1 0.02211 0.00850 -0.03067
O2 -0.00045 -0.00334 0.00426
O3 -0.02137 -0.13015 -0.16091
O4 0.00107 -0.00046 0.00503
O5 -0.00782 0.00138 -0.03266
O6 -0.00359 0.00324 0.00582
O7 -0.00538 0.00379 -0.00108
O8 -0.00581 0.01050 0.01261
O9 -0.01354 0.01889 0.02083
O10 -0.00267 -0.00511 0.00546
O11 0.00248 0.00847 -0.00144
O12 0.00522 0.00371 0.00704
O13 0.00159 0.01654 -0.00906
O14 0.00005 -0.00199 0.00550
O15 0.00270 0.00255 -0.00350
O16 -0.00033 0.00315 0.00803
O17 0.00096 0.01163 -0.00695
O18 -0.00083 -0.00224 0.00516
O19 -0.00230 -0.01293 0.00881
O20 -0.00093 -0.00681 0.01199
O21 0.00466 -0.00675 -0.00373
O22 -0.00052 0.00220 0.00062
O23 0.01265 -0.00530 0.01392
O24 -0.00176 -0.00215 -0.00083
Ga1 0.01477 0.03161 0.04773
Ga2 -0.00183 -0.00328 -0.01544
Ga3 0.00365 -0.00024 0.01650
Ga4 -0.00083 -0.00107 -0.00975
Ga5 -0.00081 0.00282 -0.01619
Y1 -0.00084 -0.00183 -0.00853
Y2 -0.01740 0.02473 0.03072
Y3 -0.00235 0.00245 0.01248

O3 moved by -0.00005 -0.00398 -0.01446
B1 -0.01041 -0.04120 -0.08240
B2 0.00033 0.00146 0.00123
B3 -0.00682 0.01168 -0.00272
B4 -0.00522 0.00688 -0.00037
B5 0.00163 0.01208 0.00077
B6 0.00283 0.00163 0.00371
B7 -0.00033 -0.01199 0.00031
B8 -0.00496 -0.00837 0.00111
O1 -0.02522 -0.01048 0.02944
O2 -0.00224 -0.00038 -0.00417
O3 0.03338 0.13269 0.16205
O4 0.00147 -0.00030 -0.00376
O5 0.00443 0.00316 0.03176
O6 -0.00086 0.00123 -0.00528
O7 0.00292 -0.00295 -0.00003
O8 0.00337 -0.01067 -0.01168
O9 0.01391 -0.01854 -0.02082
O10 0.00259 0.00389 -0.00536
O11 0.00024 -0.00479 0.00142
O12 -0.00276 -0.00211 -0.00639
O13 -0.00218 -0.01828 0.00931
O14 -0.00268 -0.00141 -0.00579
O15 -0.00005 -0.00401 0.00250
O16 0.00176 -0.00081 -0.00509
O17 -0.00086 -0.01048 0.00679
O18 0.00076 0.00149 -0.00567
O19 0.00092 0.01081 -0.01188
O20 -0.00165 0.00810 -0.01086
O21 -0.00024 0.00225 0.00327
O22 0.00321 -0.00632 0.00049
O23 -0.01026 0.00878 -0.01382
O24 0.00236 0.00405 0.00060
Ga1 -0.01960 -0.03727 -0.05099
Ga2 -0.00043 -0.00206 0.01223
Ga3 -0.00142 0.00577 -0.01354
Ga4 0.00228 0.00254 0.00973
Ga5 0.00082 -0.00286 0.01615
Y1 0.00086 0.00184 0.00843
Y2 0.01580 -0.02244 -0.02858
Y3 0.00234 -0.00262 -0.01212

O4 moved by 0.01500 0.00001 0.00000
B1 0.00114 -0.00084 0.00126
B2 0.39125 0.02239 0.00838
B3 -0.00327 -0.00523 -0.00124
B4 -0.00099 0.00095 0.00068
B5 0.00002 0.00038 0.00107
B6 -0.00255 -0.00132 -0.00095
B7 -0.00294 -0.00433 0.00233
B8 0.00335 0.01098 -0.00304
O1 -0.00130 -0.00067 -0.00084
O2 0.09465 0.06407 0.00639
O3 0.00164 -0.00023 -0.00046
O4 -0.63508 -0.04249 -0.03301
O5 -0.00111 0.00106 -0.00047
O6 -0.00384 0.00225 0.00226
O7 0.00571 -0.00459 -0.00520
O8 -0.00133 -0.00139 -0.00363
O9 0.00059 -0.00045 0.00105
O10 0.00248 -0.00275 -0.00455
O11 0.00092 0.00312 0.00201
O12 0.00084 0.00080 0.00003
O13 -0.00014 -0.00066 0.00117
O14 -0.00026 0.00603 -0.00216
O15 0.00142 -0.00020 -0.00052
O16 0.00224 0.00219 0.00209
O17 -0.00020 0.00126 -0.00039
O18 0.11391 -0.04308 -0.00370
O19 -0.00455 -0.00082 -0.00092
O20 -0.00612 -0.00087 -0.00191
O21 0.00441 0.00036 -0.00221
O22 -0.00248 -0.00206 -0.00136
O23 0.00255 0.00103 0.00270
O24 0.01315 -0.00825 0.02176
Ga1 -0.00003 0.00146 -0.00029
Ga2 0.00505 -0.01447 0.00846
Ga3 -0.00008 0.00244 0.00076
Ga4 0.01717 0.02319 0.03243
Ga5 0.00611 0.00718 -0.00665
Y1 0.00024 -0.01613 -0.02316
Y2 -0.00002 -0.00027 0.00180
Y3 -0.00256 -0.00003 0.00003

O4 moved by -0.01500 -0.00001 0.00000
B1 0.00226 -0.00213 0.00137
B2 -0.34417 -0.01309 -0.00868
B3 0.00331 -0.00171 0.00343
B4 -0.00226 0.00188 -0.00322
B5 -0.00080 0.00280 0.00083
B6 0.00944 0.00173 0.00034
B7 -0.00428 0.00388 -0.00177
B8 -0.00276 -0.01410 0.00113
O1 -0.00112 -0.00087 0.00025
O2 -0.09560 -0.06563 -0.00621
O3 0.00074 0.00059 -0.00027
O4 0.58868 0.04043 0.03368
O5 -0.00161 0.00314 -0.00069
O6 -0.00058 0.00229 -0.00176
O7 -0.00826 0.00527 0.00388
O8 -0.00108 0.00103 0.00431
O9 -0.00053 0.00124 -0.00051
O10 -0.00248 0.00164 0.00451
O11 0.00181 0.00058 -0.00202
O12 0.00156 0.00080 0.00054
O13 -0.00048 -0.00126 -0.00099
O14 -0.00220 -0.00921 0.00183
O15 0.00120 -0.00127 -0.00044
O16 -0.00078 0.00018 0.00084
O17 0.00026 -0.00013 0.00035
O18 -0.11269 0.04063 0.00341
O19 0.00310 -0.00139 -0.00222
O20 0.00346 0.00220 0.00305
O21 0.00002 -0.00487 0.00182
O22 0.00494 -0.00192 0.00276
O23 0.00014 0.00236 -0.00233
O24 -0.01251 0.01023 -0.02231
Ga1 -0.00144 -0.00298 0.00025
Ga2 -0.00710 0.00892 -0.01140
Ga3 0.00239 0.00299 0.00235
Ga4 -0.01700 -0.02415 -0.03432
Ga5 -0.00591 -0.00710 0.00654
Y1 -0.00024 0.01669 0.02354
Y2 -0.00001 0.00025 -0.00180
Y3 0.00262 0.00006 -0.00008

O4 moved by 0.00008 0.01500 0.00000
B1 0.00183 -0.00315 0.00197
B2 0.01989 0.09966 0.01004
B3 0.00513 -0.00950 0.00080
B4 0.00137 -0.00992 -0.00133
B5 -0.00062 0.00324 -0.00118
B6 -0.00218 -0.02078 -0.00177
B7 -0.00877 0.00403 0.00411
B8 0.00635 0.00419 0.00533
O1 -0.00119 -0.00033 0.00004
O2 0.06276 0.01680 -0.00327
O3 0.00080 0.00148 -0.00081
O4 -0.03969 -0.25327 -0.08334
O5 -0.00217 0.00281 0.00075
O6 -0.00449 0.02581 -0.00173
O7 -0.00620 0.01217 0.00916
O8 -0.00290 0.00322 0.00295
O9 -0.00203 0.00626 -0.00178
O10 0.00033 0.00014 -0.00306
O11 0.00527 0.00273 0.00644
O12 0.00243 0.00836 -0.00008
O13 0.00021 -0.00172 0.00242
O14 0.00570 0.04070 -0.00703
O15 0.00145 -0.00128 0.00194
O16 0.00165 0.00932 0.00204
O17 0.00021 -0.00053 0.00205
O18 -0.04306 0.00212 -0.00485
O19 0.00019 -0.00239 -0.01115
O20 -0.00193 0.00265 -0.01077
O21 0.00235 -0.01046 0.00212
O22 -0.00852 0.00771 0.01929
O23 0.00131 0.00319 -0.00295
O24 0.00088 -0.01000 0.00262
Ga1 -0.00244 -0.00589 -0.00249
Ga2 -0.00206 -0.01898 0.00775
Ga3 0.00231 0.00831 -0.00170
Ga4 0.02811 0.05570 0.02784
Ga5 0.00449 -0.01165 0.01298
Y1 -0.02649 0.03697 0.02437
Y2 -0.00021 -0.00488 -0.00295
Y3 -0.00009 0.00717 -0.00476

O4 moved by -0.00008 -0.01500 0.00000
B1 0.00157 0.00017 0.00066
B2 -0.02308 -0.09306 -0.01255
B3 -0.00502 0.00260 0.00143
B4 -0.00478 0.01287 -0.00131
B5 -0.00016 -0.00007 0.00308
B6 0.00937 0.02121 0.00121
B7 0.00165 -0.00447 -0.00352
B8 -0.00560 -0.00729 -0.00726
O1 -0.00122 -0.00121 -0.00062
O2 -0.06467 -0.02066 0.00312
O3 0.00158 -0.00112 0.00008
O4 0.04919 0.25479 0.08658
O5 -0.00054 0.00141 -0.00189
O6 0.00003 -0.02113 0.00221
O7 0.00361 -0.01126 -0.01031
O8 0.00055 -0.00352 -0.00215
O9 0.00209 -0.00546 0.00232
O10 -0.00038 -0.00132 0.00313
O11 -0.00254 0.00096 -0.00648
O12 -0.00001 -0.00681 0.00064
O13 -0.00084 -0.00020 -0.00222
O14 -0.00850 -0.04509 0.00686
O15 0.00118 -0.00018 -0.00289
O16 -0.00028 -0.00697 0.00087
O17 -0.00016 0.00165 -0.00210
O18 0.04299 -0.00258 0.00455
O19 -0.00154 0.00011 0.00822
O20 -0.00065 -0.00119 0.01165
O21 0.00208 0.00589 -0.00260
O22 0.01135 -0.01193 -0.01838
O23 0.00133 0.00025 0.00324
O24 -0.00023 0.01194 -0.00278
Ga1 0.00095 0.00433 0.00243
Ga2 -0.00028 0.01375 -0.01086
Ga3 -0.00004 -0.00289 0.00484
Ga4 -0.02978 -0.05687 -0.03143
Ga5 -0.00459 0.01148 -0.01295
Y1 0.02507 -0.03580 -0.02242
Y2 0.00022 0.00489 0.00292
Y3 0.00008 -0.00719 0.00468

O4 moved by 0.00005 0.00398 0.01446
B1 0.00146 -0.00011 -0.00096
B2 0.02052 0.04096 0.07712
B3 0.00425 -0.00933 0.00111
B4 0.00596 -0.01362 0.00234
B5 -0.00037 0.00050 -0.00278
B6 0.00108 -0.00948 0.00012
B7 0.00178 0.00688 -0.00063
B8 -0.00067 0.01288 0.00062
O1 -0.00023 -0.00188 0.00403
O2 0.02075 0.00543 -0.03095
O3 0.00075 0.00024 0.00400
O4 -0.03841 -0.14841 -0.18046
O5 -0.00265 0.00053 0.00464
O6 -0.00060 0.01297 -0.00693
O7 -0.00698 0.01300 0.01235
O8 -0.00543 0.00340 -0.00014
O9 -0.00204 0.00425 -0.00076
O10 0.00211 -0.00567 -0.00312
O11 0.00546 0.00503 0.00625
O12 0.00226 0.00784 -0.00105
O13 0.00174 -0.00095 0.00650
O14 -0.00006 0.01398 -0.01003
O15 0.00091 0.00139 0.00552
O16 0.00108 0.00406 -0.00122
O17 -0.00095 0.00081 0.00545
O18 -0.00420 -0.00189 -0.02928
O19 0.00130 -0.01246 0.01058
O20 -0.00433 -0.00969 0.00775
O21 -0.00072 -0.00742 0.00555
O22 -0.01381 0.01954 0.02428
O23 -0.00030 -0.00050 -0.00153
O24 0.01592 -0.01097 0.02123
Ga1 -0.00245 -0.00311 -0.00903
Ga2 0.00085 -0.00582 0.01323
Ga3 0.00099 0.00288 -0.01177
Ga4 0.02373 0.04481 0.05271
Ga5 -0.00095 0.00055 0.01270
Y1 -0.02692 0.03789 0.04040
Y2 -0.00094 -0.00167 -0.00967
Y3 0.00013 0.00318 -0.01815

O4 moved by -0.00005 -0.00398 -0.01446
B1 0.00194 -0.00286 0.00358
B2 -0.02420 -0.03434 -0.07964
B3 -0.00411 0.00233 0.00117
B4 -0.00945 0.01668 -0.00508
B5 -0.00041 0.00268 0.00467
B6 0.00591 0.00985 -0.00071
B7 -0.00884 -0.00727 0.00130
B8 0.00142 -0.01608 -0.00262
O1 -0.00217 0.00034 -0.00461
O2 -0.02423 -0.00967 0.03040
O3 0.00161 0.00012 -0.00472
O4 0.05163 0.14996 0.18389
O5 -0.00006 0.00370 -0.00578
O6 -0.00379 -0.00843 0.00736
O7 0.00436 -0.01202 -0.01340
O8 0.00315 -0.00370 0.00101
O9 0.00208 -0.00340 0.00124
O10 -0.00218 0.00454 0.00324
O11 -0.00270 -0.00125 -0.00626
O12 0.00017 -0.00635 0.00169
O13 -0.00237 -0.00097 -0.00631
O14 -0.00252 -0.01720 0.00977
O15 0.00172 -0.00286 -0.00647
O16 0.00034 -0.00167 0.00414
O17 0.00099 0.00030 -0.00549
O18 0.00349 0.00146 0.02888
O19 -0.00265 0.00985 -0.01334
O20 0.00171 0.01135 -0.00685
O21 0.00513 0.00282 -0.00602
O22 0.01686 -0.02428 -0.02374
O23 0.00292 0.00392 0.00176
O24 -0.01566 0.01305 -0.02179
Ga1 0.00095 0.00151 0.00900
Ga2 -0.00314 0.00059 -0.01654
Ga3 0.00127 0.00257 0.01486
Ga4 -0.02585 -0.04789 -0.05567
Ga5 0.00093 -0.00073 -0.01240
Y1 0.02494 -0.03510 -0.03822
Y2 0.00096 0.00169 0.00960
Y3 -0.00013 -0.00323 0.01810

O5 moved by 0.01500 0.00001 0.00000
B1 0.16627 -0.13532 0.00011
B2 0.00031 0.00384 -0.00068
B3 0.00987 -0.00697 0.00071
B4 -0.00097 0.00119 -0.00092
B5 0.00351 0.00943 0.00017
B6 0.00274 -0.00012 0.00047
B7 -0.00845 -0.00437 -0.00355
B8 -0.00399 -0.00178 -0.00275
O1 -0.01472 -0.00784 0.00070
O2 -0.00200 -0.00210 -0.00085
O3 0.12800 -0.04085 0.00440
O4 0.00152 -0.00120 -0.00049
O5 -0.33561 0.19077 0.05068
O6 -0.00153 0.00266 -0.00045
O7 -0.00505 -0.00956 -0.01382
O8 -0.00079 -0.00149 -0.00119
O9 0.00147 0.00442 0.00731
O10 0.00015 0.00093 0.00345
O11 -0.00049 0.00035 -0.00024
O12 0.00035 0.00114 -0.00136
O13 0.02345 -0.01447 0.00397
O14 -0.00098 -0.00148 -0.00113
O15 -0.00022 -0.00327 0.00154
O16 0.00053 0.00142 0.00036
O17 0.00006 -0.00550 0.00093
O18 -0.00017 -0.00026 -0.00120
O19 0.00044 -0.00115 0.00053
O20 0.00118 0.00076 -0.00258
O21 0.00154 -0.00165 0.00152
O22 0.00443 -0.00024 -0.00252
O23 0.00436 0.01164 -0.00858
O24 0.00038 0.00018 0.00109
Ga1 0.01857 -0.01258 -0.02976
Ga2 0.00051 -0.00301 0.00121
Ga3 0.00039 0.00839 -0.00177
Ga4 -0.00006 0.00209 0.00222
Ga5 0.00286 0.00039 0.00083
Y1 -0.00145 0.00233 0.00351
Y2 -0.00483 -0.00037 0.00492
Y3 0.00844 0.01363 -0.01679

O5 moved by -0.01500 -0.00001 0.00000
B1 -0.16786 0.14481 0.00164
B2 -0.00038 0.00306 -0.00155
B3 -0.00979 0.00000 0.00141
B4 -0.00237 0.00176 -0.00171
B5 -0.00416 -0.00607 0.00176
B6 0.00429 0.00059 -0.00107
B7 0.00141 0.00386 0.00420
B8 0.00479 -0.00143 0.00076
O1 0.01261 0.00535 -0.00116
O2 -0.00071 -0.00161 0.00092
O3 -0.12710 0.04340 -0.00520
O4 0.00102 0.00043 0.00174
O5 0.33428 -0.19858 -0.04689
O6 -0.00291 0.00183 0.00097
O7 0.00235 0.01026 0.01249
O8 -0.00162 0.00116 0.00195
O9 -0.00140 -0.00365 -0.00680
O10 -0.00029 -0.00207 -0.00340
O11 0.00319 0.00335 0.00017
O12 0.00207 0.00042 0.00195
O13 -0.02368 0.01180 -0.00370
O14 -0.00166 -0.00194 0.00082
O15 0.00275 0.00173 -0.00253
O16 0.00089 0.00093 0.00256
O17 0.00003 0.00655 -0.00100
O18 0.00010 -0.00051 0.00067
O19 -0.00184 -0.00118 -0.00348
O20 -0.00379 0.00070 0.00358
O21 0.00288 -0.00284 -0.00201
O22 -0.00171 -0.00385 0.00359
O23 -0.00184 -0.00817 0.00875
O24 0.00025 0.00172 -0.00121
Ga1 -0.01581 0.01036 0.02599
Ga2 -0.00277 -0.00238 -0.00435
Ga3 0.00180 -0.00291 0.00482
Ga4 0.00151 -0.00055 -0.00221
Ga5 -0.00284 -0.00037 -0.00083
Y1 0.00145 -0.00233 -0.00350
Y2 0.00496 0.00019 -0.00504
Y3 -0.00811 -0.01383 0.01689

O5 moved by 0.00008 0.01500 0.00000
B1 -0.14899 0.29953 -0.01517
B2 0.00100 0.00177 0.00079
B3 -0.00982 -0.00379 -0.00643
B4 0.00274 -0.00923 -0.00272
B5 0.00044 -0.02133 0.00074
B6 0.00328 0.00167 -0.00076
B7 -0.00393 -0.00440 0.00412
B8 -0.00083 0.00856 0.00067
O1 -0.01489 0.12325 -0.00652
O2 -0.00133 -0.00165 -0.00011
O3 -0.03981 -0.00168 -0.00088
O4 0.00024 0.00033 -0.00120
O5 0.20290 -0.49705 0.04300
O6 -0.00192 0.00136 0.00076
O7 -0.00132 0.01021 0.01926
O8 -0.00259 0.00517 0.00333
O9 0.00366 -0.00701 0.00340
O10 0.00149 -0.00794 0.00485
O11 0.00312 0.00613 0.00099
O12 0.00336 0.00486 0.00666
O13 -0.01028 0.01936 0.00149
O14 -0.00116 -0.00185 -0.00193
O15 0.00108 0.02173 0.00375
O16 0.00091 -0.00020 0.00183
O17 -0.00721 0.01853 0.00080
O18 -0.00025 0.00147 -0.00318
O19 -0.00176 -0.00099 -0.00663
O20 0.00078 -0.00653 -0.00221
O21 0.00427 0.00472 -0.00566
O22 0.00316 0.01291 -0.00942
O23 0.00237 0.00196 -0.01026
O24 -0.00431 -0.00086 -0.00751
Ga1 0.00400 0.03684 0.00219
Ga2 0.00017 0.00105 -0.00286
Ga3 0.00607 -0.02638 0.01436
Ga4 -0.00146 -0.00316 0.00510
Ga5 0.00195 0.00477 0.00594
Y1 0.00066 -0.00615 -0.00100
Y2 -0.00912 -0.01386 -0.02545
Y3 0.01334 0.02790 -0.01412

O5 moved by -0.00008 -0.01500 0.00000
B1 0.13237 -0.27948 0.01648
B2 -0.00109 0.00512 -0.00304
B3 0.00984 -0.00328 0.00873
B4 -0.00615 0.01225 0.00005
B5 -0.00136 0.02445 0.00122
B6 0.00378 -0.00118 0.00014
B7 -0.00304 0.00415 -0.00347
B8 0.00166 -0.01188 -0.00256
O1 0.01186 -0.12108 0.00584
O2 -0.00137 -0.00204 0.00018
O3 0.04167 0.00134 -0.00005
O4 0.00231 -0.00108 0.00248
O5 -0.18373 0.47727 -0.04462
O6 -0.00253 0.00314 -0.00022
O7 -0.00112 -0.00933 -0.02066
O8 0.00024 -0.00554 -0.00256
O9 -0.00355 0.00788 -0.00276
O10 -0.00158 0.00678 -0.00492
O11 -0.00039 -0.00233 -0.00111
O12 -0.00094 -0.00338 -0.00602
O13 0.00985 -0.02132 -0.00143
O14 -0.00149 -0.00159 0.00167
O15 0.00165 -0.02333 -0.00473
O16 0.00050 0.00255 0.00113
O17 0.00720 -0.01737 -0.00086
O18 0.00019 -0.00227 0.00269
O19 0.00029 -0.00145 0.00365
O20 -0.00343 0.00810 0.00322
O21 0.00026 -0.00927 0.00502
O22 -0.00047 -0.01727 0.01070
O23 0.00023 0.00118 0.01072
O24 0.00500 0.00284 0.00741
Ga1 -0.00530 -0.03855 -0.00232
Ga2 -0.00248 -0.00642 -0.00031
Ga3 -0.00371 0.03170 -0.01094
Ga4 0.00295 0.00469 -0.00519
Ga5 -0.00200 -0.00470 -0.00605
Y1 -0.00065 0.00607 0.00098
Y2 0.00903 0.01411 0.02539
Y3 -0.01449 -0.02951 0.01610

O5 moved by 0.00005 0.00398 0.01446
B1 -0.03343 0.06237 0.07511
B2 -0.00045 0.00439 -0.00312
B3 -0.01031 -0.01316 -0.00278
B4 -0.00415 0.00275 -0.00211
B5 -0.00166 -0.00390 0.00326
B6 0.00432 -0.00059 -0.00398
B7 0.00251 0.01017 0.00410
B8 -0.00163 0.00344 -0.00359
O1 -0.00880 0.03040 -0.02839
O2 -0.00035 -0.00260 0.00489
O3 -0.01733 -0.00136 -0.03258
O4 0.00111 0.00106 0.00500
O5 0.09401 -0.08258 -0.12487
O6 -0.00312 0.00312 0.00593
O7 -0.00324 0.02084 0.02333
O8 -0.00028 -0.00018 0.00157
O9 0.00814 0.00164 0.01294
O10 0.00286 0.00310 0.01414
O11 0.00479 0.00843 -0.00131
O12 0.00141 0.00137 0.00184
O13 -0.00544 0.00710 -0.01209
O14 -0.00099 -0.00281 0.00411
O15 0.00349 0.00201 -0.00584
O16 0.00012 0.00241 0.00683
O17 -0.00071 0.00538 -0.00266
O18 -0.00013 -0.00223 0.00324
O19 -0.00347 -0.00399 -0.00403
O20 -0.00355 0.00131 0.00494
O21 0.00420 -0.00505 -0.00328
O22 -0.00110 -0.00779 0.00755
O23 -0.00600 -0.01578 0.01448
O24 0.00130 -0.00309 0.00335
Ga1 -0.01450 0.00657 0.03721
Ga2 0.00120 -0.00600 -0.01418
Ga3 0.00279 -0.00450 0.01275
Ga4 0.00115 0.00318 -0.00836
Ga5 -0.00206 0.00501 -0.01091
Y1 0.00154 -0.00636 -0.01128
Y2 -0.00535 -0.01215 0.00126
Y3 -0.00689 -0.01192 0.02751

O5 moved by -0.00005 -0.00398 -0.01446
B1 0.03826 -0.06739 -0.07341
B2 0.00037 0.00253 0.00088
B3 0.01051 0.00629 0.00499
B4 0.00076 0.00023 -0.00050
B5 0.00083 0.00705 -0.00137
B6 0.00273 0.00103 0.00340
B7 -0.00960 -0.01068 -0.00359
B8 0.00241 -0.00655 0.00172
O1 0.00639 -0.03232 0.02742
O2 -0.00236 -0.00113 -0.00482
O3 0.02016 0.00121 0.03154
O4 0.00145 -0.00185 -0.00375
O5 -0.10114 0.09097 0.12754
O6 -0.00132 0.00139 -0.00541
O7 0.00082 -0.02064 -0.02524
O8 -0.00208 -0.00021 -0.00088
O9 -0.00839 -0.00088 -0.01272
O10 -0.00281 -0.00412 -0.01380
O11 -0.00212 -0.00478 0.00129
O12 0.00097 0.00019 -0.00132
O13 0.00482 -0.00891 0.01230
O14 -0.00165 -0.00059 -0.00443
O15 -0.00083 -0.00354 0.00486
O16 0.00129 -0.00003 -0.00390
O17 0.00079 -0.00429 0.00261
O18 0.00006 0.00144 -0.00376
O19 0.00207 0.00165 0.00117
O20 0.00085 0.00015 -0.00393
O21 0.00024 0.00055 0.00282
O22 0.00381 0.00357 -0.00637
O23 0.00878 0.01948 -0.01441
O24 -0.00068 0.00496 -0.00353
Ga1 0.01580 -0.00846 -0.03901
Ga2 -0.00343 0.00056 0.01102
Ga3 -0.00054 0.01003 -0.00981
Ga4 0.00033 -0.00162 0.00839
Ga5 0.00207 -0.00507 0.01090
Y1 -0.00156 0.00644 0.01127
Y2 0.00529 0.01213 -0.00094
Y3 0.00666 0.01117 -0.02722

O6 moved by 0.01500 0.00001 0.00000
B1 0.00125 -0.00138 0.00209
B2 0.00366 0.01255 -0.00197
B3 -0.00428 -0.00518 -0.00049
B4 -0.00714 -0.00499 -0.00603
B5 -0.00022 0.00167 0.00166
B6 0.14266 -0.11634 -0.02190
B7 -0.00230 0.00032 0.00041
B8 0.01012 -0.00436 -0.00128
O1 -0.00130 -0.00072 -0.00215
O2 0.01907 -0.01760 0.00468
O3 0.00096 0.00016 -0.00178
O4 -0.00041 -0.00267 0.00290
O5 -0.00066 0.00241 -0.00160
O6 -0.31992 0.15923 0.09377
O7 0.00093 0.00050 -0.00370
O8 0.00125 0.00039 0.00274
O9 0.00169 0.00392 0.00271
O10 0.00213 0.00424 0.01062
O11 0.00161 0.00172 0.00160
O12 0.00598 0.01470 -0.01200
O13 -0.00096 -0.00087 -0.00134
O14 -0.01343 -0.00151 0.00213
O15 0.00168 -0.00138 -0.00179
O16 0.11321 -0.04595 -0.00723
O17 0.00004 0.00060 -0.00096
O18 -0.00013 -0.00927 0.00224
O19 -0.00136 -0.00199 -0.00218
O20 -0.00499 -0.00752 -0.01147
O21 0.00585 -0.00026 -0.00371
O22 0.00067 -0.00009 0.00210
O23 -0.00002 0.00104 -0.00199
O24 -0.00141 -0.00019 -0.00035
Ga1 0.00054 -0.00069 0.00400
Ga2 0.03975 -0.01574 -0.04312
Ga3 0.00022 0.00386 0.00414
Ga4 0.00080 0.00568 -0.00388
Ga5 -0.00442 0.00682 0.00782
Y1 0.00773 0.01687 -0.02099
Y2 0.00278 0.00037 0.00229
Y3 -0.00161 0.00165 0.00403

O6 moved by -0.01500 -0.00001 0.00000
B1 0.00213 -0.00159 0.00054
B2 -0.00360 -0.00545 -0.00025
B3 0.00438 -0.00177 0.00265
B4 0.00374 0.00792 0.00341
B5 -0.00055 0.00151 0.00026
B6 -0.13849 0.12655 0.02223
B7 -0.00472 -0.00084 0.00019
B8 -0.00931 0.00111 -0.00076
O1 -0.00111 -0.00081 0.00154
O2 -0.02140 0.01315 -0.00449
O3 0.00142 0.00020 0.00104
O4 0.00285 0.00182 -0.00166
O5 -0.00204 0.00180 0.00044
O6 0.31344 -0.16354 -0.08948
O7 -0.00347 0.00026 0.00245
O8 -0.00360 -0.00074 -0.00201
O9 -0.00177 -0.00315 -0.00219
O10 -0.00220 -0.00537 -0.01057
O11 0.00109 0.00197 -0.00161
O12 -0.00367 -0.01301 0.01237
O13 0.00032 -0.00105 0.00151
O14 0.01087 -0.00294 -0.00242
O15 0.00095 -0.00010 0.00081
O16 -0.11318 0.05046 0.01068
O17 0.00000 0.00053 0.00090
O18 0.00008 0.00845 -0.00277
O19 -0.00007 -0.00037 -0.00077
O20 0.00223 0.00889 0.01229
O21 -0.00139 -0.00410 0.00310
O22 0.00201 -0.00411 -0.00090
O23 0.00271 0.00242 0.00233
O24 0.00204 0.00210 0.00018
Ga1 -0.00202 -0.00083 -0.00400
Ga2 -0.03648 0.00913 0.03531
Ga3 0.00202 0.00155 -0.00098
Ga4 0.00059 -0.00404 0.00379
Ga5 0.00460 -0.00693 -0.00789
Y1 -0.00728 -0.01707 0.02101
Y2 -0.00276 -0.00036 -0.00229
Y3 0.00161 -0.00164 -0.00401

O6 moved by 0.00008 0.01500 0.00000
B1 0.00129 -0.00040 0.00011
B2 0.00080 -0.02051 -0.00045
B3 -0.00236 0.01028 0.00153
B4 -0.00147 -0.00354 0.00315
B5 0.00019 0.00079 0.00258
B6 -0.12075 0.29790 0.01893
B7 0.00207 -0.01246 -0.00366
B8 -0.00871 -0.00389 -0.00727
O1 -0.00116 -0.00037 -0.00200
O2 -0.01165 0.02037 0.00000
O3 0.00179 -0.00059 0.00089
O4 0.00129 0.02300 0.00526
O5 -0.00094 0.00121 0.00057
O6 0.16828 -0.51071 -0.00816
O7 0.00134 -0.00775 -0.00368
O8 -0.00243 0.00089 -0.00462
O9 0.00184 -0.00837 0.01009
O10 0.00480 -0.00770 0.00504
O11 -0.00379 -0.00129 -0.00752
O12 0.00332 0.00081 -0.01192
O13 -0.00024 -0.00127 0.00043
O14 -0.00437 0.11942 0.00292
O15 0.00053 -0.00005 -0.00208
O16 -0.04748 0.00661 0.00898
O17 -0.00029 0.00188 -0.00195
O18 -0.00414 0.01795 -0.00136
O19 -0.00149 0.00538 0.00349
O20 -0.00019 0.00952 0.01879
O21 0.00415 0.01534 -0.01047
O22 0.00198 0.00486 -0.00430
O23 0.00211 0.00627 0.00593
O24 0.00203 0.00572 0.00076
Ga1 0.00145 0.00294 -0.00336
Ga2 -0.00071 0.03545 0.00434
Ga3 -0.00158 -0.00202 0.00562
Ga4 0.00666 -0.02725 0.01288
Ga5 -0.01040 -0.01428 -0.02301
Y1 0.01637 0.03664 -0.02076
Y2 0.00110 0.00520 0.00574
Y3 0.00078 -0.00600 -0.00146

O6 moved by -0.00008 -0.01500 0.00000
B1 0.00211 -0.00256 0.00250
B2 -0.00106 0.02735 -0.00176
B3 0.00252 -0.01734 0.00075
B4 -0.00184 0.00675 -0.00568
B5 -0.00097 0.00237 -0.00069
B6 0.10912 -0.27211 -0.01593
B7 -0.00910 0.01204 0.00420
B8 0.00944 0.00054 0.00545
O1 -0.00124 -0.00119 0.00147
O2 0.00915 -0.02408 -0.00005
O3 0.00059 0.00094 -0.00160
O4 0.00137 -0.02391 -0.00404
O5 -0.00177 0.00300 -0.00171
O6 -0.15205 0.48913 0.00235
O7 -0.00392 0.00862 0.00248
O8 -0.00002 -0.00133 0.00529
O9 -0.00185 0.00906 -0.00974
O10 -0.00477 0.00670 -0.00486
O11 0.00655 0.00507 0.00752
O12 -0.00097 0.00036 0.01268
O13 -0.00038 -0.00063 -0.00024
O14 0.00157 -0.11919 -0.00298
O15 0.00209 -0.00141 0.00114
O16 0.04815 -0.00479 -0.00619
O17 0.00033 -0.00076 0.00193
O18 0.00407 -0.01870 0.00083
O19 0.00009 -0.00772 -0.00634
O20 -0.00235 -0.00793 -0.01793
O21 0.00028 -0.02001 0.01006
O22 0.00079 -0.00914 0.00534
O23 0.00050 -0.00294 -0.00560
O24 -0.00138 -0.00370 -0.00098
Ga1 -0.00298 -0.00447 0.00332
Ga2 -0.00146 -0.04090 -0.00750
Ga3 0.00385 0.00741 -0.00258
Ga4 -0.00506 0.02870 -0.01257
Ga5 0.01025 0.01452 0.02297
Y1 -0.01774 -0.03856 0.02316
Y2 -0.00113 -0.00513 -0.00588
Y3 -0.00077 0.00592 0.00142

O6 moved by 0.00005 0.00398 0.01446
B1 0.00158 -0.00235 -0.00204
B2 -0.00121 -0.00309 0.00114
B3 -0.00232 0.00309 -0.00148
B4 0.00387 0.01297 0.00443
B5 -0.00045 0.00216 -0.00111
B6 -0.04884 0.09975 0.08104
B7 -0.00513 0.00054 -0.00010
B8 -0.00877 -0.01205 -0.00267
O1 -0.00023 -0.00124 0.00424
O2 -0.00760 0.00755 -0.01152
O3 0.00101 0.00177 0.00501
O4 0.00322 0.00390 -0.00475
O5 -0.00192 0.00235 0.00525
O6 0.12668 -0.13503 -0.15951
O7 -0.00256 0.00049 0.00373
O8 -0.00525 -0.00296 -0.00355
O9 0.00647 0.00571 0.01708
O10 0.01074 0.00192 0.01378
O11 0.00208 -0.00254 0.00287
O12 -0.00811 -0.02029 0.01563
O13 0.00088 -0.00147 0.00502
O14 -0.00752 0.03462 -0.02404
O15 0.00081 0.00060 0.00368
O16 -0.02821 0.00886 -0.02193
O17 -0.00084 -0.00108 0.00373
O18 -0.00062 0.00557 -0.00322
O19 0.00006 -0.00013 -0.00049
O20 -0.00115 0.01891 0.02268
O21 -0.00054 -0.00744 0.00645
O22 0.00320 -0.00540 -0.00231
O23 0.00145 0.00252 0.00108
O24 0.00335 0.00779 -0.00165
Ga1 0.00148 -0.00381 -0.01268
Ga2 -0.02756 0.00848 0.04403
Ga3 0.00158 0.00476 -0.00647
Ga4 0.00324 -0.00691 0.01302
Ga5 -0.00410 -0.00942 0.00007
Y1 -0.00899 -0.01818 0.03003
Y2 -0.00142 0.00531 -0.01305
Y3 0.00162 -0.00624 -0.01141

O6 moved by -0.00005 -0.00398 -0.01446
B1 0.00181 -0.00065 0.00469
B2 0.00105 0.00999 -0.00340
B3 0.00243 -0.00996 0.00379
B4 -0.00729 -0.01003 -0.00714
B5 -0.00032 0.00104 0.00302
B6 0.05498 -0.09828 -0.08327
B7 -0.00192 -0.00098 0.00072
B8 0.00965 0.00891 0.00070
O1 -0.00218 -0.00029 -0.00485
O2 0.00496 -0.01122 0.01165
O3 0.00135 -0.00141 -0.00576
O4 -0.00064 -0.00473 0.00602
O5 -0.00077 0.00187 -0.00643
O6 -0.13353 0.14025 0.16482
O7 -0.00007 0.00027 -0.00494
O8 0.00291 0.00262 0.00435
O9 -0.00619 -0.00474 -0.01623
O10 -0.01119 -0.00312 -0.01406
O11 0.00062 0.00622 -0.00294
O12 0.01069 0.02215 -0.01528
O13 -0.00152 -0.00046 -0.00486
O14 0.00486 -0.03826 0.02329
O15 0.00182 -0.00209 -0.00467
O16 0.02988 -0.00685 0.02432
O17 0.00089 0.00221 -0.00380
O18 0.00057 -0.00641 0.00272
O19 -0.00148 -0.00224 -0.00248
O20 -0.00141 -0.01793 -0.02232
O21 0.00498 0.00294 -0.00696
O22 -0.00051 0.00119 0.00352
O23 0.00118 0.00090 -0.00085
O24 -0.00274 -0.00592 0.00153
Ga1 -0.00295 0.00224 0.01268
Ga2 0.02853 -0.01430 -0.04877
Ga3 0.00068 0.00066 0.00966
Ga4 -0.00176 0.00855 -0.01319
Ga5 0.00408 0.00951 0.00021
Y1 0.00879 0.01740 -0.02996
Y2 0.00142 -0.00537 0.01306
Y3 -0.00164 0.00631 0.01143

O9 moved by 0.01500 0.00001 0.00000
B1 0.01095 -0.00458 0.00060
B2 -0.00018 0.00516 -0.00097
B3 0.15462 -0.11967 0.00408
B4 -0.00146 0.00141 -0.00088
B5 -0.00394 -0.00153 -0.00296
B6 -0.00684 -0.00163 -0.00418
B7 -0.00228 0.00223 0.00082
B8 -0.00021 -0.00149 -0.00058
O1 -0.00310 -0.00174 -0.00025
O2 -0.00229 -0.00293 -0.00146
O3 -0.00215 -0.00795 -0.01228
O4 0.00184 -0.00246 -0.00095
O5 0.00008 0.00570 0.00700
O6 -0.00044 0.00408 0.00630
O7 0.11274 -0.04427 0.00714
O8 -0.00069 -0.00033 -0.00041
O9 -0.31203 0.17940 0.00948
O10 0.00070 -0.00055 -0.00069
O11 -0.01104 -0.00214 0.00187
O12 0.00051 0.00081 -0.00062
O13 0.00364 0.00750 -0.00480
O14 0.00216 -0.00363 0.00643
O15 0.00263 -0.00075 0.00156
O16 0.01045 0.00194 -0.00844
O17 -0.00047 0.00087 0.00132
O18 0.00052 -0.00124 0.00009
O19 0.00058 -0.00673 -0.00183
O20 -0.00140 0.00099 -0.00026
O21 0.00212 -0.00634 0.00025
O22 0.00122 -0.00232 0.00055
O23 0.02854 0.00158 0.00583
O24 0.00036 0.00083 -0.00076
Ga1 -0.00152 -0.00930 -0.01283
Ga2 0.00142 -0.00187 0.00174
Ga3 0.00112 0.00753 -0.00066
Ga4 0.00032 0.00226 0.00043
Ga5 0.01850 -0.00180 -0.00828
Y1 -0.00540 0.00106 0.00524
Y2 -0.00140 0.00177 0.00298
Y3 0.00185 0.00012 0.00037

O9 moved by -0.01500 -0.00001 0.00000
B1 -0.00759 0.00164 0.00212
B2 0.00009 0.00175 -0.00128
B3 -0.15094 0.10254 -0.00035
B4 -0.00193 0.00157 -0.00176
B5 0.00318 0.00480 0.00484
B6 0.01388 0.00206 0.00373
B7 -0.00493 -0.00283 -0.00022
B8 0.00099 -0.00169 -0.00134
O1 0.00070 0.00021 -0.00035
O2 -0.00043 -0.00078 0.00152
O3 0.00465 0.00840 0.01165
O4 0.00072 0.00166 0.00219
O5 -0.00279 -0.00149 -0.00815
O6 -0.00390 0.00042 -0.00582
O7 -0.11386 0.04296 -0.00810
O8 -0.00168 -0.00002 0.00116
O9 0.31009 -0.16865 -0.01300
O10 -0.00075 -0.00058 0.00076
O11 0.01354 0.00644 -0.00213
O12 0.00191 0.00073 0.00122
O13 -0.00422 -0.00955 0.00517
O14 -0.00470 0.00024 -0.00673
O15 -0.00004 -0.00075 -0.00253
O16 -0.00906 0.00043 0.01126
O17 0.00055 0.00023 -0.00141
O18 -0.00058 0.00045 -0.00062
O19 -0.00185 0.00429 -0.00113
O20 -0.00122 0.00049 0.00124
O21 0.00234 0.00187 -0.00077
O22 0.00149 -0.00189 0.00062
O23 -0.02613 0.00251 -0.00566
O24 0.00027 0.00109 0.00060
Ga1 -0.00288 0.00812 0.01549
Ga2 -0.00368 -0.00354 -0.00492
Ga3 0.00121 -0.00218 0.00391
Ga4 0.00116 -0.00069 -0.00046
Ga5 -0.01843 0.00251 0.00777
Y1 0.00530 -0.00087 -0.00511
Y2 0.00140 -0.00178 -0.00300
Y3 -0.00186 -0.00013 -0.00040

O9 moved by 0.00008 0.01500 0.00000
B1 -0.00702 -0.00143 -0.00547
B2 0.00119 -0.00502 -0.00137
B3 -0.11212 0.24836 -0.03007
B4 -0.00093 0.00029 0.00025
B5 -0.00084 -0.00445 0.00440
B6 0.00257 0.01469 0.00104
B7 0.00516 -0.02084 -0.00063
B8 0.00021 -0.00002 -0.00164
O1 0.00062 0.00258 0.00137
O2 0.00081 0.00088 0.00559
O3 0.00179 0.00679 0.01715
O4 0.00042 0.00547 0.00296
O5 0.00267 -0.00539 0.00276
O6 0.00134 -0.00643 0.00816
O7 -0.04226 0.00304 -0.00281
O8 -0.00264 0.00053 -0.00177
O9 0.16314 -0.43496 0.05437
O10 0.00054 -0.00180 0.00062
O11 -0.00704 0.11133 -0.01311
O12 0.00102 0.00042 0.00001
O13 0.00062 0.00073 -0.01085
O14 -0.00958 0.00128 -0.01575
O15 0.00046 0.00091 -0.00523
O16 0.00469 -0.00598 -0.00317
O17 0.00110 0.00784 -0.00459
O18 -0.00088 0.00543 -0.00303
O19 -0.00521 0.03337 0.00504
O20 -0.00081 -0.00050 0.00112
O21 -0.00663 0.01608 0.00092
O22 0.00148 -0.00023 -0.00185
O23 0.00017 0.02026 0.00067
O24 -0.00020 0.00101 -0.00151
Ga1 0.00603 0.04134 -0.00201
Ga2 0.00074 0.00221 -0.00320
Ga3 0.00441 -0.02783 0.00911
Ga4 0.00096 -0.00662 0.00501
Ga5 0.00042 0.01451 0.00440
Y1 -0.00804 -0.01685 -0.02244
Y2 0.00051 -0.00512 -0.00078
Y3 0.00109 0.00414 0.00634

O9 moved by -0.00008 -0.01500 0.00000
B1 0.01048 -0.00140 0.00800
B2 -0.00129 0.01193 -0.00081
B3 0.12993 -0.27717 0.03562
B4 -0.00245 0.00270 -0.00288
B5 0.00002 0.00742 -0.00255
B6 0.00450 -0.01408 -0.00169
B7 -0.01204 0.02047 0.00121
B8 0.00056 -0.00317 -0.00026
O1 -0.00306 -0.00422 -0.00190
O2 -0.00352 -0.00455 -0.00559
O3 0.00048 -0.00660 -0.01784
O4 0.00211 -0.00623 -0.00175
O5 -0.00543 0.00950 -0.00401
O6 -0.00576 0.01101 -0.00753
O7 0.04029 -0.00164 0.00174
O8 0.00025 -0.00090 0.00249
O9 -0.18237 0.45702 -0.05556
O10 -0.00058 0.00067 -0.00056
O11 0.01020 -0.11098 0.01346
O12 0.00139 0.00110 0.00059
O13 -0.00121 -0.00237 0.01091
O14 0.00678 -0.00472 0.01520
O15 0.00223 -0.00231 0.00433
O16 -0.00335 0.00827 0.00614
O17 -0.00114 -0.00667 0.00468
O18 0.00081 -0.00623 0.00250
O19 0.00361 -0.03513 -0.00789
O20 -0.00182 0.00198 -0.00015
O21 0.01111 -0.02061 -0.00145
O22 0.00123 -0.00397 0.00299
O23 0.00249 -0.01685 -0.00028
O24 0.00083 0.00092 0.00131
Ga1 -0.00792 -0.04267 0.00217
Ga2 -0.00297 -0.00763 0.00005
Ga3 -0.00229 0.03335 -0.00625
Ga4 0.00052 0.00814 -0.00495
Ga5 0.00080 -0.01204 -0.00661
Y1 0.00817 0.01668 0.02261
Y2 -0.00052 0.00520 0.00078
Y3 -0.00106 -0.00422 -0.00628

O9 moved by 0.00005 0.00398 0.01446
B1 -0.00725 -0.01097 -0.00173
B2 -0.00075 0.00241 -0.00159
B3 -0.02474 0.03535 0.07456
B4 -0.00216 0.00270 -0.00339
B5 0.00374 0.01041 0.00398
B6 0.00431 0.00359 -0.00019
B7 -0.00411 -0.00369 0.00199
B8 0.00067 -0.00312 -0.00384
O1 0.00201 0.00545 -0.00079
O2 -0.00136 0.00050 0.00078
O3 0.00037 0.01707 0.02126
O4 0.00180 -0.00079 0.00082
O5 0.00669 0.00308 0.01248
O6 0.00099 0.00939 0.01615
O7 -0.01567 -0.00334 -0.02898
O8 -0.00090 0.00056 0.00507
O9 0.05800 -0.06669 -0.11906
O10 -0.00076 0.00044 0.00567
O11 -0.00259 0.02011 -0.02349
O12 0.00240 0.00015 0.00557
O13 -0.00544 -0.01531 0.00927
O14 0.00310 -0.01126 0.00892
O15 -0.00189 -0.00277 -0.00243
O16 -0.01041 0.00080 0.01150
O17 0.00151 -0.00143 -0.00193
O18 0.00008 -0.00150 -0.00077
O19 -0.00115 0.00294 -0.00644
O20 -0.00176 0.00254 0.00560
O21 0.00228 0.00156 -0.00263
O22 0.00048 -0.00443 0.00422
O23 -0.00410 0.00596 -0.01114
O24 0.00127 0.00078 0.00328
Ga1 -0.00364 0.00481 0.02614
Ga2 0.00106 -0.00793 -0.01437
Ga3 0.00262 -0.00358 0.00938
Ga4 -0.00070 0.00653 -0.00720
Ga5 0.00006 0.01239 0.02239
Y1 -0.00452 -0.01194 0.00514
Y2 0.00129 -0.00576 -0.01249
Y3 -0.00079 0.00503 -0.01173

O9 moved by -0.00005 -0.00398 -0.01446
B1 0.01051 0.00793 0.00437
B2 0.00069 0.00449 -0.00067
B3 0.02309 -0.03981 -0.07191
B4 -0.00123 0.00024 0.00077
B5 -0.00447 -0.00717 -0.00198
B6 0.00270 -0.00316 -0.00052
B7 -0.00294 0.00323 -0.00138
B8 0.00011 -0.00002 0.00191
O1 -0.00440 -0.00692 0.00014
O2 -0.00132 -0.00423 -0.00065
O3 0.00193 -0.01627 -0.02144
O4 0.00074 0.00007 0.00049
O5 -0.00907 0.00115 -0.01334
O6 -0.00562 -0.00509 -0.01606
O7 0.01265 0.00458 0.02785
O8 -0.00148 -0.00089 -0.00433
O9 -0.05398 0.06332 0.11797
O10 0.00071 -0.00158 -0.00560
O11 0.00524 -0.01593 0.02347
O12 0.00002 0.00141 -0.00499
O13 0.00469 0.01314 -0.00893
O14 -0.00583 0.00801 -0.00934
O15 0.00448 0.00127 0.00138
O16 0.01210 0.00157 -0.00880
O17 -0.00143 0.00257 0.00180
O18 -0.00016 0.00074 0.00029
O19 -0.00028 -0.00528 0.00349
O20 -0.00086 -0.00109 -0.00462
O21 0.00216 -0.00603 0.00210
O22 0.00222 0.00023 -0.00306
O23 0.00667 -0.00264 0.01139
O24 -0.00064 0.00112 -0.00343
Ga1 0.00029 -0.00613 -0.02474
Ga2 -0.00334 0.00259 0.01124
Ga3 -0.00034 0.00884 -0.00601
Ga4 0.00218 -0.00506 0.00718
Ga5 0.00015 -0.01183 -0.02282
Y1 0.00456 0.01192 -0.00545
Y2 -0.00127 0.00568 0.01249
Y3 0.00079 -0.00497 0.01173

O10 moved by 0.01500 0.00001 0.00000
B1 -0.00202 -0.00220 -0.00007
B2 -0.00531 -0.00152 -0.00510
B3 -0.00029 -0.00377 0.00181
B4 0.00321 0.01119 -0.00130
B5 0.00015 0.00140 0.00134
B6 0.01103 -0.00363 -0.00056
B7 -0.00310 0.00044 0.00082
B8 0.16237 -0.13549 -0.00610
O1 -0.00113 -0.00155 0.00121
O2 0.00355 0.01140 -0.00990
O3 0.00282 0.00013 -0.00310
O4 0.00373 -0.00005 0.00275
O5 -0.00109 0.00364 0.00196
O6 -0.00006 0.00702 0.01033
O7 -0.00150 0.00057 -0.00168
O8 -0.00342 -0.00301 0.00212
O9 0.00076 0.00095 -0.00065
O10 -0.35529 0.19290 0.06002
O11 0.00138 0.00209 -0.00160
O12 0.02554 -0.01797 0.00574
O13 -0.00119 -0.00071 -0.00172
O14 -0.00228 -0.00198 -0.00061
O15 0.00193 -0.00241 -0.00216
O16 -0.00166 -0.00450 -0.00629
O17 0.00337 0.00234 -0.00305
O18 -0.00053 0.00073 0.00094
O19 -0.00072 -0.00155 -0.00219
O20 0.13599 -0.04401 0.00031
O21 0.00224 -0.00255 -0.00107
O22 0.00135 -0.00925 0.00179
O23 0.00049 0.00115 -0.00123
O24 -0.01298 -0.00706 0.00162
Ga1 0.00061 -0.00115 0.00308
Ga2 0.02801 -0.01785 -0.03954
Ga3 0.00036 0.00406 0.00395
Ga4 -0.00001 0.00612 -0.00319
Ga5 -0.00194 0.00183 0.00314
Y1 0.00250 0.00060 0.00131
Y2 0.00818 0.01291 -0.01738
Y3 -0.00505 0.00076 0.00425

O10 moved by -0.01500 -0.00001 0.00000
B1 0.00538 -0.00072 0.00276
B2 0.00525 0.00846 0.00283
B3 0.00037 -0.00313 0.00042
B4 -0.00675 -0.00842 -0.00136
B5 -0.00097 0.00179 0.00058
B6 -0.00400 0.00416 0.00003
B7 -0.00395 -0.00092 -0.00022
B8 -0.15630 0.12017 0.00465
O1 -0.00128 0.00002 -0.00185
O2 -0.00613 -0.01524 0.01016
O3 -0.00046 0.00023 0.00235
O4 -0.00122 -0.00073 -0.00149
O5 -0.00153 0.00057 -0.00308
O6 -0.00439 -0.00251 -0.00979
O7 -0.00105 0.00020 0.00043
O8 0.00115 0.00269 -0.00136
O9 -0.00070 -0.00017 0.00118
O10 0.35417 -0.18272 -0.06493
O11 0.00132 0.00162 0.00154
O12 -0.02364 0.02034 -0.00529
O13 0.00055 -0.00123 0.00189
O14 -0.00036 -0.00143 0.00030
O15 0.00073 0.00091 0.00117
O16 0.00315 0.00692 0.00929
O17 -0.00333 -0.00132 0.00307
O18 0.00049 -0.00151 -0.00149
O19 -0.00070 -0.00080 -0.00074
O20 -0.13690 0.04322 0.00046
O21 0.00220 -0.00194 0.00056
O22 0.00132 0.00514 -0.00062
O23 0.00215 0.00227 0.00155
O24 0.01330 0.00990 -0.00190
Ga1 -0.00208 -0.00037 -0.00311
Ga2 -0.03519 0.01358 0.04095
Ga3 0.00193 0.00131 -0.00082
Ga4 0.00156 -0.00469 0.00330
Ga5 0.00194 -0.00184 -0.00315
Y1 -0.00251 -0.00061 -0.00131
Y2 -0.00843 -0.01257 0.01718
Y3 0.00489 -0.00061 -0.00416

O10 moved by 0.00008 0.01500 0.00000
B1 0.00038 0.00943 0.00238
B2 0.00078 -0.00277 0.00250
B3 -0.00058 -0.00173 0.00027
B4 -0.00153 -0.02187 -0.00220
B5 0.00407 -0.00879 -0.00056
B6 -0.00324 -0.00054 -0.00488
B7 -0.00353 -0.00152 0.00189
B8 -0.11588 0.24947 -0.01024
O1 -0.00589 -0.00293 -0.00784
O2 0.00044 -0.00076 -0.01233
O3 0.00306 -0.00658 -0.00323
O4 -0.00087 0.00041 -0.00482
O5 0.00017 -0.00525 0.00526
O6 0.00256 -0.00501 0.00484
O7 -0.00058 -0.00071 -0.00008
O8 -0.00105 0.02388 0.00525
O9 0.00006 -0.00085 0.00164
O10 0.17603 -0.43937 0.03622
O11 0.00115 0.00194 -0.00206
O12 -0.01508 0.02413 0.00025
O13 0.00189 0.00303 0.00621
O14 0.00008 0.00184 0.00049
O15 -0.00030 0.00521 0.00262
O16 0.00170 0.00773 0.01284
O17 0.00187 0.01486 -0.00924
O18 0.00026 0.00690 -0.00428
O19 -0.00066 -0.00076 -0.00364
O20 -0.04315 -0.00179 0.00266
O21 0.00226 -0.00092 -0.00235
O22 -0.00466 0.01583 0.00068
O23 0.00149 0.00245 0.00039
O24 -0.01294 0.11561 -0.00788
Ga1 0.00080 0.00278 -0.00179
Ga2 0.00062 0.03492 0.00347
Ga3 -0.00092 -0.00129 0.00648
Ga4 0.00562 -0.02763 0.01168
Ga5 0.00100 -0.00593 -0.00067
Y1 0.00110 0.00504 0.00661
Y2 0.01289 0.02732 -0.01157
Y3 -0.00942 -0.01574 -0.02495

O10 moved by -0.00008 -0.01500 0.00000
B1 0.00295 -0.01226 0.00023
B2 -0.00095 0.00944 -0.00480
B3 0.00065 -0.00518 0.00198
B4 -0.00169 0.02490 -0.00045
B5 -0.00483 0.01192 0.00251
B6 0.01030 0.00118 0.00424
B7 -0.00350 0.00106 -0.00127
B8 0.13538 -0.27375 0.00883
O1 0.00343 0.00134 0.00718
O2 -0.00309 -0.00259 0.01225
O3 -0.00066 0.00685 0.00245
O4 0.00350 -0.00108 0.00615
O5 -0.00283 0.00947 -0.00630
O6 -0.00708 0.00938 -0.00444
O7 -0.00197 0.00147 -0.00119
O8 -0.00144 -0.02405 -0.00449
O9 0.00002 0.00162 -0.00113
O10 -0.19660 0.46007 -0.03509
O11 0.00155 0.00178 0.00194
O12 0.01716 -0.02251 0.00046
O13 -0.00252 -0.00489 -0.00609
O14 -0.00274 -0.00534 -0.00076
O15 0.00290 -0.00666 -0.00363
O16 -0.00032 -0.00545 -0.00987
O17 -0.00181 -0.01359 0.00909
O18 -0.00038 -0.00762 0.00385
O19 -0.00076 -0.00160 0.00069
O20 0.04105 0.00400 -0.00147
O21 0.00219 -0.00355 0.00179
O22 0.00740 -0.02006 0.00049
O23 0.00114 0.00094 -0.00009
O24 0.01420 -0.11717 0.00786
Ga1 -0.00223 -0.00431 0.00181
Ga2 -0.00299 -0.04020 -0.00656
Ga3 0.00316 0.00667 -0.00324
Ga4 -0.00425 0.02923 -0.01196
Ga5 -0.00103 0.00600 0.00070
Y1 -0.00106 -0.00511 -0.00649
Y2 -0.01178 -0.02588 0.00981
Y3 0.00954 0.01551 0.02503

O10 moved by 0.00005 0.00398 0.01446
B1 -0.00133 0.00396 -0.00143
B2 0.00653 0.01452 0.00348
B3 -0.00039 -0.00389 -0.00235
B4 -0.00291 -0.00459 0.00032
B5 -0.00243 0.00246 0.00026
B6 -0.00219 -0.00874 -0.00230
B7 -0.00408 -0.00037 -0.00165
B8 -0.03851 0.06180 0.07687
O1 -0.00018 -0.00472 0.00297
O2 -0.01070 -0.02415 0.01495
O3 0.00049 0.00058 0.00367
O4 -0.00369 -0.00315 -0.00321
O5 0.00229 0.00479 0.01349
O6 0.00949 0.00510 0.01425
O7 -0.00144 0.00208 0.00444
O8 0.00050 0.00412 -0.00464
O9 -0.00067 0.00062 0.00611
O10 0.11109 -0.08710 -0.12991
O11 0.00218 0.00115 0.00438
O12 -0.00643 0.00995 -0.01300
O13 0.00010 -0.00033 0.00191
O14 0.00072 0.00379 -0.00088
O15 0.00196 -0.00044 0.00058
O16 0.00037 0.01407 0.01580
O17 -0.00242 -0.00448 0.00619
O18 0.00137 -0.00293 -0.00200
O19 -0.00031 -0.00050 0.00169
O20 -0.02575 0.00365 -0.03135
O21 0.00133 -0.00376 0.00348
O22 0.00067 0.00345 -0.00225
O23 0.00282 0.00201 0.00549
O24 -0.00642 0.03075 -0.02753
Ga1 0.00157 -0.00346 -0.01242
Ga2 -0.02846 0.00844 0.04677
Ga3 0.00172 0.00499 -0.00652
Ga4 0.00258 -0.00659 0.01114
Ga5 0.00275 -0.00553 -0.00973
Y1 -0.00154 0.00489 -0.01245
Y2 -0.00542 -0.00832 0.02570
Y3 -0.00530 -0.01414 -0.00031

O10 moved by -0.00005 -0.00398 -0.01446
B1 0.00473 -0.00699 0.00401
B2 -0.00656 -0.00760 -0.00563
B3 0.00047 -0.00297 0.00457
B4 -0.00041 0.00758 -0.00292
B5 0.00166 0.00070 0.00164
B6 0.00915 0.00918 0.00176
B7 -0.00297 -0.00014 0.00225
B8 0.03817 -0.06345 -0.07781
O1 -0.00222 0.00323 -0.00357
O2 0.00783 0.02009 -0.01463
O3 0.00193 -0.00022 -0.00443
O4 0.00620 0.00238 0.00439
O5 -0.00511 -0.00069 -0.01493
O6 -0.01351 -0.00054 -0.01342
O7 -0.00110 -0.00134 -0.00569
O8 -0.00291 -0.00441 0.00537
O9 0.00072 0.00014 -0.00557
O10 -0.10667 0.08246 0.12596
O11 0.00051 0.00255 -0.00443
O12 0.00883 -0.00850 0.01354
O13 -0.00071 -0.00162 -0.00167
O14 -0.00336 -0.00716 0.00052
O15 0.00065 -0.00100 -0.00150
O16 0.00104 -0.01141 -0.01254
O17 0.00247 0.00562 -0.00626
O18 -0.00143 0.00217 0.00143
O19 -0.00111 -0.00184 -0.00463
O20 0.02269 -0.00167 0.03277
O21 0.00311 -0.00072 -0.00399
O22 0.00201 -0.00763 0.00340
O23 -0.00016 0.00143 -0.00518
O24 0.00704 -0.02843 0.02768
Ga1 -0.00307 0.00198 0.01242
Ga2 0.02283 -0.01330 -0.04789
Ga3 0.00054 0.00036 0.00963
Ga4 -0.00110 0.00798 -0.01093
Ga5 -0.00270 0.00546 0.00973
Y1 0.00154 -0.00484 0.01246
Y2 0.00562 0.00898 -0.02593
Y3 0.00538 0.01416 0.00001

O13 moved by 0.01500 0.00001 0.00000
B1 -0.00232 -0.00320 0.00067
B2 -0.00044 0.00378 -0.00215
B3 -0.01246 -0.00249 0.00590
B4 -0.00422 0.00381 -0.00021
B5 0.12093 0.09899 0.01221
B6 0.00414 0.00025 -0.00086
B7 -0.00225 -0.00212 0.00028
B8 0.00317 -0.00493 -0.00120
O1 0.00011 0.00498 -0.00122
O2 -0.00053 -0.00178 0.00131
O3 0.00389 0.00886 -0.00083
O4 0.00145 0.00015 0.00264
O5 0.02219 -0.00779 -0.00325
O6 -0.00287 0.00232 0.00151
O7 0.01159 0.00087 0.01551
O8 -0.00078 -0.00086 -0.00159
O9 0.00395 0.00128 -0.00527
O10 -0.00091 0.00169 -0.00016
O11 0.00654 -0.00242 -0.00620
O12 0.00117 0.00057 -0.00033
O13 -0.26116 -0.13867 -0.06056
O14 -0.00151 -0.00188 0.00037
O15 0.07889 0.05860 -0.00043
O16 0.00086 0.00102 0.00241
O17 -0.01317 -0.01250 -0.00336
O18 0.00001 -0.00091 0.00088
O19 -0.00120 -0.00020 -0.00062
O20 -0.00189 0.00458 0.00366
O21 0.00050 -0.00054 0.00243
O22 0.00140 -0.00682 0.00293
O23 0.00160 0.00187 0.00077
O24 0.01010 0.00120 0.00427
Ga1 0.01874 -0.00573 0.01171
Ga2 -0.00187 -0.00486 -0.00431
Ga3 -0.00673 -0.00293 -0.00847
Ga4 0.00158 0.00314 -0.00271
Ga5 -0.00078 -0.00083 -0.00154
Y1 0.00223 -0.00164 -0.00572
Y2 0.00225 -0.00459 0.00404
Y3 0.01779 0.00971 0.03748

O13 moved by -0.01500 -0.00001 0.00000
B1 0.00583 0.00013 0.00197
B2 0.00035 0.00312 -0.00012
B3 0.01252 -0.00439 -0.00356
B4 0.00081 -0.00076 -0.00243
B5 -0.12165 -0.10163 -0.01027
B6 0.00291 0.00022 0.00024
B7 -0.00480 0.00165 0.00029
B8 -0.00234 0.00169 -0.00071
O1 -0.00257 -0.00651 0.00061
O2 -0.00216 -0.00192 -0.00120
O3 -0.00167 -0.00849 0.00003
O4 0.00110 -0.00090 -0.00134
O5 -0.02493 0.01257 0.00194
O6 -0.00159 0.00218 -0.00095
O7 -0.01408 -0.00008 -0.01689
O8 -0.00157 0.00047 0.00233
O9 -0.00392 -0.00051 0.00577
O10 0.00084 -0.00274 0.00021
O11 -0.00392 0.00610 0.00609
O12 0.00122 0.00095 0.00091
O13 0.25890 0.14242 0.05902
O14 -0.00113 -0.00155 -0.00065
O15 -0.07735 -0.06204 -0.00055
O16 0.00055 0.00133 0.00054
O17 0.01312 0.01441 0.00310
O18 -0.00008 0.00012 -0.00138
O19 -0.00022 -0.00214 -0.00228
O20 -0.00080 -0.00300 -0.00260
O21 0.00396 -0.00396 -0.00295
O22 0.00127 0.00250 -0.00169
O23 0.00105 0.00153 -0.00045
O24 -0.00920 0.00074 -0.00429
Ga1 -0.01992 0.00485 -0.01211
Ga2 -0.00040 -0.00057 0.00109
Ga3 0.00918 0.00831 0.01163
Ga4 -0.00009 -0.00157 0.00263
Ga5 0.00078 0.00086 0.00147
Y1 -0.00223 0.00159 0.00559
Y2 -0.00233 0.00452 -0.00387
Y3 -0.01546 -0.00950 -0.03519

O13 moved by 0.00008 0.01500 0.00000
B1 -0.01274 -0.02422 0.00216
B2 0.00018 0.00431 -0.00172
B3 0.00309 0.01479 0.00129
B4 -0.00215 -0.00124 0.00192
B5 0.09729 0.30505 -0.00263
B6 0.00274 -0.00077 0.00115
B7 -0.00465 -0.01087 -0.00061
B8 0.00407 -0.00243 -0.00515
O1 0.00403 0.02098 -0.00111
O2 -0.00120 -0.00266 0.00161
O3 0.00933 0.04522 0.00544
O4 0.00156 -0.00114 0.00084
O5 -0.01450 0.02246 0.00219
O6 -0.00214 0.00192 -0.00016
O7 -0.01033 -0.01057 -0.00987
O8 -0.00134 0.00054 -0.00301
O9 0.00864 0.00186 -0.01502
O10 0.00023 0.00333 -0.00035
O11 -0.00357 -0.01002 0.01326
O12 0.00090 0.00424 -0.00192
O13 -0.13235 -0.51774 0.02751
O14 -0.00156 -0.00001 -0.00213
O15 0.06031 0.02053 0.00019
O16 0.00182 0.00145 -0.00090
O17 -0.00841 0.11508 -0.00133
O18 -0.00017 -0.00033 -0.00046
O19 -0.00088 0.00553 0.00187
O20 -0.00038 0.00137 0.00450
O21 0.00106 0.00250 0.00553
O22 0.00057 -0.00391 -0.00308
O23 0.00172 0.00851 -0.00317
O24 0.00052 -0.00114 0.00406
Ga1 -0.00452 0.02679 -0.00720
Ga2 -0.00150 -0.00514 -0.00163
Ga3 0.01079 -0.01512 -0.02301
Ga4 -0.00019 0.00339 0.00315
Ga5 0.00025 -0.00741 0.00412
Y1 -0.00141 0.00575 -0.00387
Y2 -0.00298 -0.02877 0.00741
Y3 -0.00219 0.02791 0.00016

O13 moved by -0.00008 -0.01500 0.00000
B1 0.01596 0.02137 0.00049
B2 -0.00025 0.00256 -0.00049
B3 -0.00308 -0.02163 0.00088
B4 -0.00121 0.00411 -0.00459
B5 -0.11535 -0.33482 0.00369
B6 0.00431 0.00126 -0.00176
B7 -0.00235 0.01042 0.00129
B8 -0.00326 -0.00046 0.00320
O1 -0.00635 -0.02254 0.00052
O2 -0.00150 -0.00106 -0.00154
O3 -0.00672 -0.04392 -0.00611
O4 0.00096 0.00038 0.00038
O5 0.01155 -0.01824 -0.00324
O6 -0.00231 0.00256 0.00069
O7 0.00799 0.01127 0.00878
O8 -0.00106 -0.00081 0.00381
O9 -0.00845 -0.00117 0.01541
O10 -0.00028 -0.00462 0.00049
O11 0.00625 0.01394 -0.01325
O12 0.00155 -0.00269 0.00259
O13 0.15160 0.54755 -0.02281
O14 -0.00109 -0.00341 0.00181
O15 -0.05852 -0.02169 -0.00108
O16 -0.00039 0.00088 0.00384
O17 0.00877 -0.11763 0.00133
O18 0.00010 -0.00041 -0.00010
O19 -0.00053 -0.00792 -0.00490
O20 -0.00224 0.00002 -0.00348
O21 0.00337 -0.00694 -0.00612
O22 0.00211 -0.00016 0.00422
O23 0.00092 -0.00517 0.00348
O24 -0.00004 0.00296 -0.00458
Ga1 0.00145 -0.02472 0.00386
Ga2 -0.00076 -0.00018 -0.00155
Ga3 -0.00874 0.02037 0.02637
Ga4 0.00167 -0.00200 -0.00307
Ga5 -0.00026 0.00746 -0.00408
Y1 0.00140 -0.00582 0.00388
Y2 0.00311 0.02890 -0.00776
Y3 0.00170 -0.02800 -0.00051

O13 moved by 0.00005 0.00398 0.01446
B1 0.00029 -0.00663 0.00235
B2 -0.00060 0.00242 -0.00454
B3 -0.00463 0.00022 0.00266
B4 -0.00423 0.00678 -0.00112
B5 0.03276 0.08292 0.08242
B6 0.00467 0.00085 -0.00259
B7 -0.00285 -0.00124 0.00005
B8 0.00125 -0.01585 -0.00467
O1 -0.00127 0.00343 -0.00178
O2 -0.00001 -0.00035 0.00686
O3 0.00184 0.00806 -0.00697
O4 0.00239 0.00165 0.00650
O5 -0.00101 0.00883 -0.01251
O6 -0.00358 0.00250 0.00501
O7 0.01735 0.00002 0.01749
O8 -0.00027 -0.00291 -0.00049
O9 -0.00248 -0.00962 0.00818
O10 -0.00170 0.00647 0.00006
O11 -0.00470 0.01223 0.01535
O12 0.00057 -0.00027 0.00033
O13 -0.09703 -0.11878 -0.13322
O14 -0.00069 -0.00352 0.00326
O15 0.01786 -0.00084 -0.03060
O16 -0.00038 0.00112 0.00566
O17 -0.00052 0.02403 -0.02582
O18 -0.00072 -0.00175 0.00344
O19 -0.00109 -0.00047 -0.00095
O20 0.00033 0.00789 0.00702
O21 0.00165 -0.00016 -0.00049
O22 0.00227 -0.00986 0.00506
O23 0.00131 0.00004 0.00013
O24 0.00451 0.00458 0.02256
Ga1 0.00391 0.00198 0.03109
Ga2 -0.00196 -0.00732 -0.01128
Ga3 0.00520 -0.00655 0.00599
Ga4 0.00003 0.00833 -0.01131
Ga5 0.00135 0.00605 -0.00763
Y1 -0.00046 -0.00664 -0.01672
Y2 -0.00053 -0.00617 0.00776
Y3 0.03117 0.00854 0.03348

O13 moved by -0.00005 -0.00398 -0.01446
B1 0.00314 0.00364 0.00026
B2 0.00052 0.00450 0.00228
B3 0.00478 -0.00713 -0.00055
B4 0.00081 -0.00373 -0.00149
B5 -0.03366 -0.07933 -0.07860
B6 0.00238 -0.00039 0.00199
B7 -0.00419 0.00075 0.00051
B8 -0.00045 0.01252 0.00276
O1 -0.00117 -0.00492 0.00118
O2 -0.00269 -0.00335 -0.00676
O3 0.00053 -0.00774 0.00616
O4 0.00016 -0.00241 -0.00521
O5 -0.00159 -0.00470 0.01123
O6 -0.00087 0.00201 -0.00447
O7 -0.02033 0.00084 -0.01912
O8 -0.00209 0.00251 0.00118
O9 0.00258 0.01051 -0.00772
O10 0.00165 -0.00751 -0.00005
O11 0.00771 -0.00879 -0.01576
O12 0.00182 0.00180 0.00021
O13 0.09437 0.11491 0.13095
O14 -0.00195 0.00011 -0.00355
O15 -0.01483 -0.00020 0.02983
O16 0.00180 0.00124 -0.00272
O17 0.00069 -0.02247 0.02595
O18 0.00066 0.00095 -0.00393
O19 -0.00034 -0.00186 -0.00192
O20 -0.00292 -0.00632 -0.00596
O21 0.00278 -0.00435 0.00005
O22 0.00046 0.00555 -0.00385
O23 0.00136 0.00338 0.00023
O24 -0.00392 -0.00261 -0.02233
Ga1 -0.00569 -0.00255 -0.03148
Ga2 -0.00032 0.00186 0.00811
Ga3 -0.00293 0.01186 -0.00315
Ga4 0.00145 -0.00671 0.01124
Ga5 -0.00135 -0.00608 0.00757
Y1 0.00046 0.00666 0.01667
Y2 0.00051 0.00609 -0.00750
Y3 -0.02930 -0.00854 -0.03225

O14 moved by 0.01500 0.00001 0.00000
B1 0.00129 -0.00126 0.00060
B2 0.00091 -0.00007 -0.00174
B3 -0.00512 -0.00018 0.00347
B4 -0.01350 0.00322 0.00437
B5 0.00041 0.00145 0.00072
B6 0.14284 0.10740 0.02082
B7 0.00533 0.00390 0.00020
B8 0.00103 -0.00343 -0.00080
O1 -0.00023 -0.00121 0.00090
O2 -0.00120 0.00414 -0.00085
O3 0.00073 0.00051 0.00097
O4 0.00214 0.00667 -0.00008
O5 -0.00101 0.00227 -0.00028
O6 -0.01435 -0.00019 -0.00538
O7 -0.00005 0.00035 -0.00229
O8 0.01001 0.00014 0.01206
O9 0.00343 -0.00789 0.00723
O10 -0.00097 0.00084 0.00175
O11 0.00142 0.00109 -0.00073
O12 0.00467 -0.00197 -0.00343
O13 -0.00051 -0.00120 0.00081
O14 -0.28291 -0.15424 -0.04322
O15 0.00109 -0.00066 0.00061
O16 0.09170 0.04532 0.00167
O17 -0.00081 0.00075 0.00148
O18 0.02737 -0.00131 -0.00565
O19 -0.00280 0.00604 0.00887
O20 -0.00162 0.00186 0.00128
O21 0.00085 -0.00142 -0.00034
O22 0.00438 -0.00103 -0.00739
O23 0.00206 -0.00146 -0.00953
O24 0.00060 0.00135 -0.00022
Ga1 0.00192 -0.00188 -0.00079
Ga2 -0.00518 -0.00809 -0.00913
Ga3 -0.00120 0.00054 -0.00195
Ga4 0.02047 0.00022 0.01321
Ga5 0.00471 0.00574 0.01570
Y1 0.00112 -0.00467 0.00384
Y2 0.00173 -0.00122 -0.00514
Y3 -0.00076 -0.00040 -0.00160

O14 moved by -0.01500 -0.00001 0.00000
B1 0.00209 -0.00171 0.00202
B2 -0.00080 0.00684 -0.00047
B3 0.00516 -0.00666 -0.00126
B4 0.01011 -0.00031 -0.00681
B5 -0.00118 0.00173 0.00119
B6 -0.13811 -0.11582 -0.02167
B7 -0.01231 -0.00434 0.00048
B8 -0.00027 0.00027 -0.00114
O1 -0.00217 -0.00032 -0.00148
O2 -0.00156 -0.00785 0.00091
O3 0.00165 -0.00015 -0.00169
O4 0.00020 -0.00755 0.00127
O5 -0.00170 0.00194 -0.00087
O6 0.00995 0.00554 0.00578
O7 -0.00247 0.00039 0.00105
O8 -0.01237 -0.00046 -0.01145
O9 -0.00343 0.00852 -0.00652
O10 0.00095 -0.00199 -0.00171
O11 0.00127 0.00260 0.00065
O12 -0.00234 0.00349 0.00394
O13 -0.00012 -0.00073 -0.00062
O14 0.28055 0.15924 0.04085
O15 0.00153 -0.00081 -0.00157
O16 -0.09133 -0.04492 0.00118
O17 0.00085 0.00039 -0.00152
O18 -0.02730 0.00127 0.00499
O19 0.00127 -0.00826 -0.01164
O20 -0.00101 -0.00038 -0.00028
O21 0.00358 -0.00304 -0.00019
O22 -0.00182 -0.00314 0.00856
O23 0.00059 0.00488 0.00984
O24 0.00005 0.00055 0.00005
Ga1 -0.00337 0.00034 0.00075
Ga2 0.00309 0.00280 0.00607
Ga3 0.00344 0.00483 0.00506
Ga4 -0.01896 0.00206 -0.01377
Ga5 -0.00157 -0.00546 -0.01289
Y1 -0.00118 0.00465 -0.00373
Y2 -0.00173 0.00120 0.00508
Y3 0.00076 0.00042 0.00154

O14 moved by 0.00008 0.01500 0.00000
B1 0.00204 0.00020 0.00078
B2 -0.01189 -0.01734 0.00065
B3 0.00124 -0.01016 0.00411
B4 -0.00185 0.01935 -0.00146
B5 -0.00053 -0.00044 0.00212
B6 0.11309 0.27835 0.00323
B7 0.00503 0.00135 -0.00550
B8 -0.00157 -0.01183 -0.00254
O1 -0.00072 -0.00196 0.00174
O2 0.00424 0.01772 -0.00084
O3 0.00120 -0.00122 -0.00029
O4 0.00901 0.04299 0.00499
O5 -0.00112 0.00198 -0.00171
O6 -0.00164 0.11956 0.00507
O7 -0.00196 0.00189 -0.00331
O8 -0.00542 -0.00832 -0.00458
O9 -0.00191 0.00347 -0.01055
O10 -0.00032 0.00305 0.00470
O11 0.00155 0.00781 -0.00195
O12 -0.00177 -0.00877 0.01098
O13 -0.00048 0.00074 -0.00227
O14 -0.14947 -0.50546 0.01563
O15 0.00149 0.00002 -0.00163
O16 0.04263 0.01012 0.00387
O17 -0.00054 0.00132 0.00007
O18 -0.00039 0.01816 -0.00091
O19 -0.00091 0.00554 0.01405
O20 -0.00087 0.00701 0.00457
O21 0.00153 0.00230 -0.00065
O22 0.01132 -0.00180 -0.01793
O23 -0.00179 -0.00593 0.00273
O24 0.00048 0.00776 -0.00371
Ga1 -0.00292 0.00289 0.00480
Ga2 0.00963 -0.01779 -0.02207
Ga3 -0.00075 -0.00225 -0.00053
Ga4 -0.00476 0.02917 -0.00806
Ga5 -0.00671 0.04075 -0.00145
Y1 -0.00286 -0.02886 0.00647
Y2 -0.00099 0.00482 -0.00324
Y3 -0.00032 -0.00620 0.00463

O14 moved by -0.00008 -0.01500 0.00000
B1 0.00135 -0.00318 0.00188
B2 0.01166 0.02438 -0.00289
B3 -0.00106 0.00312 -0.00193
B4 -0.00152 -0.01635 -0.00126
B5 -0.00025 0.00363 -0.00021
B6 -0.12432 -0.30372 -0.00550
B7 -0.01216 -0.00171 0.00605
B8 0.00240 0.00870 0.00072
O1 -0.00169 0.00042 -0.00233
O2 -0.00688 -0.02147 0.00091
O3 0.00118 0.00157 -0.00047
O4 -0.00622 -0.04278 -0.00370
O5 -0.00159 0.00224 0.00052
O6 -0.00288 -0.11902 -0.00482
O7 -0.00063 -0.00105 0.00211
O8 0.00313 0.00796 0.00538
O9 0.00192 -0.00246 0.01100
O10 0.00025 -0.00415 -0.00470
O11 0.00118 -0.00406 0.00195
O12 0.00417 0.01045 -0.01032
O13 -0.00015 -0.00266 0.00242
O14 0.16699 0.52749 -0.01099
O15 0.00114 -0.00151 0.00066
O16 -0.04211 -0.00742 -0.00080
O17 0.00059 -0.00020 -0.00013
O18 0.00027 -0.01894 0.00045
O19 -0.00042 -0.00800 -0.01693
O20 -0.00174 -0.00559 -0.00371
O21 0.00293 -0.00693 0.00020
O22 -0.00852 -0.00249 0.01896
O23 0.00454 0.00926 -0.00254
O24 0.00014 -0.00592 0.00353
Ga1 0.00141 -0.00448 -0.00476
Ga2 -0.01207 0.01227 0.01908
Ga3 0.00304 0.00769 0.00369
Ga4 0.00461 -0.02485 0.00509
Ga5 0.00704 -0.04065 0.00153
Y1 0.00298 0.02901 -0.00679
Y2 0.00098 -0.00487 0.00326
Y3 0.00032 0.00625 -0.00458

O14 moved by 0.00005 0.00398 0.01446
B1 0.00116 -0.00191 -0.00215
B2 0.00120 -0.00121 0.00086
B3 -0.00618 0.00402 0.00305
B4 -0.00289 0.00155 -0.00069
B5 0.00076 0.00194 -0.00079
B6 0.04914 0.08024 0.08037
B7 0.00473 -0.00805 -0.00366
B8 0.00065 -0.00239 -0.00119
O1 0.00070 -0.00022 0.00617
O2 -0.00205 0.00231 -0.00200
O3 0.00135 0.00164 0.00481
O4 0.00137 0.00430 -0.00630
O5 -0.00223 0.00032 0.00389
O6 0.00018 0.03684 -0.02271
O7 0.00099 -0.00224 -0.00221
O8 0.01005 0.00059 0.01196
O9 0.00593 -0.01393 0.01075
O10 -0.00054 0.00099 0.00046
O11 0.00068 -0.00006 -0.00069
O12 -0.00176 0.00908 0.01227
O13 0.00014 -0.00241 0.00339
O14 -0.08515 -0.12671 -0.13754
O15 0.00042 -0.00006 0.00342
O16 0.02053 0.00345 -0.02306
O17 -0.00148 0.00101 0.00528
O18 0.00553 0.00492 -0.01188
O19 0.00105 0.01434 0.01745
O20 -0.00159 0.00218 0.00137
O21 -0.00005 0.00457 -0.00096
O22 -0.00431 -0.01200 0.01283
O23 -0.00905 0.00227 0.01590
O24 0.00096 -0.00043 -0.00019
Ga1 0.00059 0.00392 -0.01000
Ga2 0.00398 -0.01085 0.00126
Ga3 -0.00218 -0.00326 -0.00897
Ga4 0.00577 0.00521 0.02815
Ga5 0.00196 0.00597 0.02624
Y1 -0.00052 -0.00593 0.01042
Y2 -0.00066 -0.00496 -0.01557
Y3 0.00082 0.00494 -0.00971

O14 moved by -0.00005 -0.00398 -0.01446
B1 0.00223 -0.00104 0.00475
B2 -0.00127 0.00812 -0.00311
B3 0.00619 -0.01087 -0.00077
B4 -0.00044 0.00142 -0.00205
B5 -0.00153 0.00121 0.00271
B6 -0.04226 -0.07945 -0.07932
B7 -0.01169 0.00754 0.00429
B8 0.00012 -0.00080 -0.00076
O1 -0.00310 -0.00133 -0.00674
O2 -0.00067 -0.00600 0.00206
O3 0.00103 -0.00130 -0.00553
O4 0.00117 -0.00512 0.00751
O5 -0.00047 0.00386 -0.00503
O6 -0.00449 -0.03210 0.02359
O7 -0.00351 0.00297 0.00090
O8 -0.01273 -0.00091 -0.01149
O9 -0.00577 0.01444 -0.01001
O10 0.00049 -0.00214 -0.00032
O11 0.00201 0.00376 0.00058
O12 0.00436 -0.00778 -0.01196
O13 -0.00077 0.00049 -0.00321
O14 0.08070 0.12152 0.13401
O15 0.00220 -0.00140 -0.00440
O16 -0.01879 -0.00072 0.02628
O17 0.00151 0.00014 -0.00533
O18 -0.00547 -0.00578 0.01129
O19 -0.00238 -0.01628 -0.01991
O20 -0.00104 -0.00069 -0.00033
O21 0.00449 -0.00901 0.00039
O22 0.00712 0.00797 -0.01184
O23 0.01131 0.00115 -0.01520
O24 -0.00031 0.00236 0.00007
Ga1 -0.00206 -0.00539 0.00997
Ga2 -0.00625 0.00541 -0.00470
Ga3 0.00438 0.00857 0.01210
Ga4 -0.00467 -0.00282 -0.02866
Ga5 0.00000 -0.00589 -0.02486
Y1 0.00052 0.00586 -0.01018
Y2 0.00066 0.00501 0.01555
Y3 -0.00083 -0.00499 0.00966

O15 moved by 0.01500 0.00001 0.00000
B1 -0.00393 -0.00286 0.00054
B2 0.00034 0.00267 -0.00081
B3 0.00295 0.00532 0.00004
B4 -0.00067 -0.00168 0.00130
B5 0.37661 0.04624 -0.01982
B6 0.00301 0.00070 -0.00001
B7 -0.00281 -0.00143 0.00183
B8 -0.00275 -0.00297 -0.00237
O1 0.00323 0.00708 -0.00017
O2 -0.00139 -0.00167 0.00056
O3 0.00295 0.00274 0.00036
O4 0.00139 -0.00024 0.00018
O5 -0.00283 0.00185 0.00173
O6 -0.00186 0.00146 -0.00005
O7 -0.00608 -0.00029 -0.00352
O8 -0.00395 0.00074 0.00040
O9 0.00139 -0.00049 -0.00284
O10 0.00057 -0.00217 0.00116
O11 0.01102 -0.00440 0.01353
O12 0.00178 0.00101 0.00120
O13 0.07842 0.05897 0.00048
O14 -0.00155 -0.00153 -0.00113
O15 -0.60833 -0.05274 0.03021
O16 0.00108 0.00095 0.00083
O17 0.13731 -0.04313 -0.01394
O18 -0.00012 0.00012 -0.00087
O19 -0.00060 -0.00168 -0.00371
O20 0.00509 -0.00374 -0.00362
O21 -0.00150 -0.00104 -0.00029
O22 0.00383 -0.00003 -0.00223
O23 0.00101 0.00217 -0.00026
O24 -0.00022 0.00188 0.00137
Ga1 0.00550 -0.01162 0.00886
Ga2 -0.00025 -0.00132 -0.00091
Ga3 0.00038 0.00392 0.01636
Ga4 -0.00044 0.00070 0.00044
Ga5 -0.00027 -0.00056 0.00182
Y1 -0.00170 0.00055 0.00130
Y2 0.00367 0.00772 -0.00880
Y3 -0.00028 -0.01123 -0.01921

O15 moved by -0.01500 -0.00001 0.00000
B1 0.00723 -0.00019 0.00209
B2 -0.00042 0.00425 -0.00143
B3 -0.00302 -0.01219 0.00220
B4 -0.00289 0.00467 -0.00395
B5 -0.33246 -0.03685 0.01842
B6 0.00405 -0.00023 -0.00058
B7 -0.00414 0.00083 -0.00118
B8 0.00351 -0.00023 0.00043
O1 -0.00538 -0.00843 -0.00037
O2 -0.00131 -0.00204 -0.00049
O3 -0.00053 -0.00232 -0.00109
O4 0.00116 -0.00051 0.00109
O5 0.00014 0.00240 -0.00292
O6 -0.00259 0.00303 0.00057
O7 0.00350 0.00093 0.00238
O8 0.00157 -0.00103 0.00013
O9 -0.00128 0.00130 0.00329
O10 -0.00063 0.00104 -0.00108
O11 -0.00830 0.00818 -0.01388
O12 0.00066 0.00052 -0.00059
O13 -0.07782 -0.05910 -0.00041
O14 -0.00111 -0.00189 0.00081
O15 0.56424 0.04592 -0.02652
O16 0.00035 0.00140 0.00209
O17 -0.13557 0.04247 0.01368
O18 0.00006 -0.00090 0.00035
O19 -0.00086 -0.00067 0.00074
O20 -0.00773 0.00515 0.00455
O21 0.00573 -0.00325 0.00001
O22 -0.00114 -0.00421 0.00351
O23 0.00163 0.00129 0.00055
O24 0.00087 0.00001 -0.00150
Ga1 -0.00681 0.00993 -0.00869
Ga2 -0.00201 -0.00408 -0.00225
Ga3 0.00059 -0.00014 -0.01471
Ga4 0.00197 0.00088 -0.00043
Ga5 0.00025 0.00053 -0.00180
Y1 0.00176 -0.00051 -0.00133
Y2 -0.00343 -0.00780 0.00874
Y3 0.00017 0.01183 0.01955

O15 moved by 0.00008 0.01500 0.00000
B1 -0.00214 -0.02349 0.00104
B2 -0.00061 0.00547 -0.00325
B3 0.00656 0.00090 0.00650
B4 -0.00632 0.00543 0.00088
B5 0.03628 0.10229 0.00857
B6 0.00343 -0.00150 0.00025
B7 -0.00145 -0.01065 -0.00025
B8 0.00476 -0.00692 -0.00211
O1 0.00939 0.04300 -0.00124
O2 -0.00093 -0.00274 0.00215
O3 0.00374 0.00927 0.00051
O4 0.00181 -0.00093 0.00299
O5 -0.00387 0.02473 -0.00391
O6 -0.00286 0.00293 0.00148
O7 -0.00281 0.00229 -0.01211
O8 -0.00050 -0.00276 -0.00664
O9 0.00004 0.00197 -0.00229
O10 -0.00169 0.00538 -0.00129
O11 0.00136 -0.00836 0.00219
O12 0.00044 0.00138 -0.00282
O13 0.06082 0.02013 -0.00630
O14 -0.00125 -0.00095 0.00033
O15 -0.04845 -0.21353 -0.06208
O16 0.00068 0.00248 0.00088
O17 -0.04300 -0.00209 0.00359
O18 0.00022 -0.00163 0.00197
O19 -0.00187 0.00283 0.00183
O20 -0.00574 0.01126 0.00906
O21 -0.00597 0.00653 0.01637
O22 0.00138 -0.00944 0.00320
O23 0.00244 0.00801 -0.00011
O24 0.00412 0.00161 0.00711
Ga1 -0.00094 -0.01684 0.00993
Ga2 -0.00254 -0.00725 -0.00433
Ga3 0.00780 0.02948 0.00604
Ga4 0.00181 0.00599 -0.00356
Ga5 0.00020 -0.00437 -0.00251
Y1 -0.00014 0.00710 -0.00411
Y2 0.00735 -0.01879 0.01712
Y3 -0.02156 0.03180 0.01490

O15 moved by -0.00008 -0.01500 0.00000
B1 0.00564 0.02049 0.00163
B2 0.00053 0.00143 0.00100
B3 -0.00651 -0.00771 -0.00428
B4 0.00288 -0.00245 -0.00354
B5 -0.03911 -0.10003 -0.00661
B6 0.00362 0.00198 -0.00085
B7 -0.00560 0.01014 0.00085
B8 -0.00395 0.00373 0.00018
O1 -0.01212 -0.04545 0.00060
O2 -0.00176 -0.00096 -0.00205
O3 -0.00143 -0.00895 -0.00128
O4 0.00074 0.00018 -0.00171
O5 0.00116 -0.02035 0.00270
O6 -0.00159 0.00157 -0.00094
O7 0.00030 -0.00156 0.01078
O8 -0.00184 0.00245 0.00738
O9 0.00003 -0.00124 0.00282
O10 0.00163 -0.00649 0.00137
O11 0.00137 0.01206 -0.00220
O12 0.00198 0.00017 0.00342
O13 -0.06058 -0.02209 0.00624
O14 -0.00139 -0.00247 -0.00063
O15 0.05574 0.21339 0.06196
O16 0.00073 -0.00013 0.00206
O17 0.04282 0.00369 -0.00353
O18 -0.00029 0.00085 -0.00248
O19 0.00046 -0.00514 -0.00472
O20 0.00309 -0.00968 -0.00800
O21 0.01050 -0.01102 -0.01708
O22 0.00130 0.00518 -0.00200
O23 0.00021 -0.00459 0.00040
O24 -0.00346 0.00029 -0.00725
Ga1 -0.00060 0.01547 -0.00989
Ga2 0.00027 0.00185 0.00112
Ga3 -0.00719 -0.02546 -0.00506
Ga4 -0.00032 -0.00444 0.00354
Ga5 -0.00018 0.00438 0.00248
Y1 0.00014 -0.00712 0.00400
Y2 -0.00752 0.01875 -0.01715
Y3 0.02031 -0.03072 -0.01326

O15 moved by 0.00005 0.00398 0.01446
B1 -0.00010 -0.01157 0.00157
B2 -0.00055 0.00267 -0.00487
B3 -0.00172 0.00858 0.00176
B4 0.00308 0.00882 -0.00364
B5 -0.00665 0.03831 0.08531
B6 0.00360 0.00129 -0.00280
B7 0.00260 -0.01472 0.00164
B8 0.00372 -0.00748 -0.00175
O1 0.00142 0.01650 -0.00806
O2 0.00047 -0.00177 0.00593
O3 0.00248 0.00302 -0.00325
O4 0.00138 0.00180 0.00662
O5 -0.00004 0.01217 -0.00798
O6 -0.00365 0.00089 0.00519
O7 -0.00407 -0.00981 0.00658
O8 -0.00056 -0.00702 0.01168
O9 0.00200 -0.00381 -0.00104
O10 -0.00207 0.00407 -0.00014
O11 0.01304 -0.00808 0.01568
O12 -0.00081 -0.00220 -0.00083
O13 0.01559 0.00512 -0.03218
O14 -0.00025 -0.00262 0.00420
O15 0.01824 -0.11661 -0.14890
O16 0.00055 0.00098 0.00554
O17 -0.01148 0.00188 -0.03151
O18 -0.00069 -0.00011 0.00528
O19 -0.00416 0.00320 0.00071
O20 -0.00644 0.01183 0.01159
O21 -0.01129 0.01760 0.02155
O22 -0.00163 -0.00668 0.00646
O23 0.00237 0.00734 -0.00014
O24 0.00436 0.00502 0.00730
Ga1 0.00199 -0.00248 0.01299
Ga2 -0.00252 -0.00452 -0.01081
Ga3 0.00326 0.01669 0.03258
Ga4 0.00010 0.00054 -0.01393
Ga5 -0.00022 -0.00167 -0.00846
Y1 0.00062 0.00286 -0.01762
Y2 -0.00293 0.00272 0.01456
Y3 -0.01902 0.02723 0.03320

O15 moved by -0.00005 -0.00398 -0.01446
B1 0.00344 0.00849 0.00106
B2 0.00047 0.00423 0.00262
B3 0.00178 -0.01551 0.00040
B4 -0.00645 -0.00575 0.00104
B5 0.00227 -0.03565 -0.08295
B6 0.00345 -0.00082 0.00219
B7 -0.00973 0.01434 -0.00113
B8 -0.00291 0.00420 -0.00014
O1 -0.00380 -0.01787 0.00755
O2 -0.00316 -0.00193 -0.00584
O3 -0.00008 -0.00266 0.00250
O4 0.00118 -0.00256 -0.00534
O5 -0.00262 -0.00795 0.00673
O6 -0.00080 0.00362 -0.00465
O7 0.00154 0.01077 -0.00790
O8 -0.00178 0.00651 -0.01079
O9 -0.00195 0.00459 0.00161
O10 0.00201 -0.00511 0.00015
O11 -0.01061 0.01192 -0.01599
O12 0.00319 0.00371 0.00136
O13 -0.01703 -0.00754 0.03190
O14 -0.00238 -0.00080 -0.00448
O15 -0.00648 0.11666 0.14898
O16 0.00086 0.00137 -0.00259
O17 0.01090 -0.00042 0.03187
O18 0.00062 -0.00068 -0.00579
O19 0.00281 -0.00552 -0.00355
O20 0.00376 -0.01019 -0.01046
O21 0.01603 -0.02258 -0.02263
O22 0.00429 0.00240 -0.00524
O23 0.00028 -0.00397 0.00049
O24 -0.00367 -0.00300 -0.00737
Ga1 -0.00351 0.00110 -0.01319
Ga2 0.00024 -0.00092 0.00764
Ga3 -0.00348 -0.01437 -0.03228
Ga4 0.00137 0.00103 0.01386
Ga5 0.00024 0.00169 0.00839
Y1 -0.00062 -0.00291 0.01757
Y2 0.00294 -0.00291 -0.01420
Y3 0.01740 -0.02499 -0.03141

O16 moved by 0.01500 0.00001 0.00000
B1 0.00232 -0.00136 0.00150
B2 -0.00548 0.00397 -0.00132
B3 0.00368 -0.01059 0.00420
B4 0.00007 0.00945 -0.00431
B5 -0.00098 0.00092 0.00086
B6 0.33117 0.01308 -0.01522
B7 -0.00301 0.00054 -0.00122
B8 0.00193 -0.00137 0.00107
O1 -0.00116 -0.00108 0.00083
O2 0.00207 0.00071 0.00075
O3 0.00100 -0.00047 -0.00127
O4 0.00281 0.00060 0.00074
O5 -0.00153 0.00231 -0.00125
O6 0.11185 -0.04709 -0.01711
O7 -0.00510 0.00132 0.00108
O8 -0.00528 -0.00017 -0.00123
O9 0.00976 0.00433 -0.01238
O10 -0.00252 0.00054 -0.00050
O11 0.00204 0.00409 0.00092
O12 0.00924 -0.00211 0.01181
O13 -0.00017 0.00015 -0.00135
O14 0.09077 0.04101 0.00835
O15 0.00168 -0.00076 -0.00065
O16 -0.54348 -0.00372 0.03506
O17 0.00001 0.00062 0.00037
O18 0.00125 -0.00485 0.00050
O19 -0.00046 -0.00016 0.00144
O20 -0.00120 -0.00044 -0.00284
O21 0.00157 -0.00306 0.00077
O22 0.00251 -0.00312 -0.00205
O23 -0.00081 0.00138 0.00192
O24 -0.00018 0.00080 -0.00043
Ga1 -0.00434 0.00021 0.00093
Ga2 -0.01034 -0.01741 -0.00316
Ga3 0.00117 0.00233 0.00048
Ga4 0.00591 -0.00556 0.00548
Ga5 0.00150 0.00787 -0.00693
Y1 0.00333 0.00715 -0.00850
Y2 -0.00162 0.00002 0.00056
Y3 0.00000 -0.00007 0.00206

O16 moved by -0.01500 -0.00001 0.00000
B1 0.00106 -0.00160 0.00112
B2 0.00525 0.00292 -0.00091
B3 -0.00379 0.00370 -0.00200
B4 -0.00360 -0.00648 0.00173
B5 0.00022 0.00225 0.00106
B6 -0.28328 -0.01061 0.01183
B7 -0.00395 -0.00090 0.00175
B8 -0.00104 -0.00188 -0.00291
O1 -0.00124 -0.00047 -0.00143
O2 -0.00459 -0.00433 -0.00066
O3 0.00136 0.00083 0.00053
O4 -0.00021 -0.00132 0.00052
O5 -0.00116 0.00190 0.00008
O6 -0.11454 0.04970 0.01729
O7 0.00255 -0.00045 -0.00255
O8 0.00288 -0.00030 0.00213
O9 -0.00975 -0.00361 0.01321
O10 0.00230 -0.00151 0.00073
O11 0.00070 -0.00039 -0.00095
O12 -0.00680 0.00368 -0.01147
O13 -0.00048 -0.00207 0.00151
O14 -0.09226 -0.04281 -0.00875
O15 0.00095 -0.00071 -0.00033
O16 0.50327 0.00408 -0.02920
O17 0.00003 0.00052 -0.00043
O18 -0.00118 0.00395 -0.00101
O19 -0.00098 -0.00218 -0.00430
O20 -0.00146 0.00189 0.00374
O21 0.00286 -0.00149 -0.00126
O22 0.00023 -0.00105 0.00313
O23 0.00325 0.00186 -0.00179
O24 0.00079 0.00114 0.00025
Ga1 0.00294 -0.00175 -0.00092
Ga2 0.00693 0.01116 -0.00069
Ga3 0.00106 0.00306 0.00264
Ga4 -0.00425 0.00693 -0.00533
Ga5 -0.00264 -0.00660 0.00788
Y1 -0.00310 -0.00710 0.00837
Y2 0.00167 0.00000 -0.00056
Y3 -0.00002 0.00006 -0.00203

O16 moved by 0.00008 0.01500 0.00000
B1 0.00125 -0.00018 -0.00043
B2 0.00208 -0.01862 0.00026
B3 -0.00634 0.00025 0.00401
B4 0.00474 0.00743 0.00419
B5 -0.00042 0.00021 0.00163
B6 0.01125 0.10358 0.01529
B7 -0.00470 -0.01003 -0.00040
B8 0.00195 -0.01121 -0.00115
O1 -0.00088 -0.00111 0.00169
O2 0.00463 0.03273 -0.00147
O3 0.00209 -0.00024 0.00180
O4 0.00225 0.00775 0.00135
O5 -0.00111 0.00073 0.00106
O6 -0.04972 0.00813 0.00684
O7 -0.00099 -0.00084 -0.01180
O8 -0.00207 0.00076 -0.01225
O9 0.00081 -0.00673 0.00178
O10 -0.00570 0.00604 0.01136
O11 0.00096 0.00224 -0.00230
O12 0.00120 -0.00859 0.00379
O13 -0.00047 -0.00067 -0.00006
O14 0.04446 0.00696 -0.00051
O15 0.00109 0.00057 -0.00105
O16 -0.00379 -0.18558 -0.03353
O17 -0.00035 0.00099 0.00055
O18 -0.00559 0.03418 -0.00545
O19 0.00031 0.00242 0.00121
O20 -0.00180 0.00473 0.00391
O21 0.00141 0.00430 -0.00095
O22 0.00138 -0.00190 -0.00242
O23 0.00852 0.00845 0.01427
O24 0.00129 0.00767 -0.00123
Ga1 -0.00002 0.00645 -0.00322
Ga2 -0.00731 0.00516 -0.01500
Ga3 0.00099 -0.00120 -0.00028
Ga4 -0.00251 -0.01222 0.01120
Ga5 -0.00368 0.02514 -0.00017
Y1 0.00515 -0.01931 0.01300
Y2 -0.00044 0.00580 -0.00380
Y3 0.00011 -0.00424 -0.00173

O16 moved by -0.00008 -0.01500 0.00000
B1 0.00214 -0.00279 0.00306
B2 -0.00202 0.02554 -0.00249
B3 0.00641 -0.00717 -0.00179
B4 -0.00816 -0.00443 -0.00681
B5 -0.00035 0.00297 0.00029
B6 -0.00660 -0.10353 -0.01573
B7 -0.00236 0.00955 0.00100
B8 -0.00121 0.00804 -0.00078
O1 -0.00153 -0.00042 -0.00227
O2 -0.00750 -0.03696 0.00150
O3 0.00029 0.00059 -0.00253
O4 0.00023 -0.00855 -0.00011
O5 -0.00160 0.00348 -0.00222
O6 0.04551 -0.00327 -0.00632
O7 -0.00152 0.00166 0.01063
O8 -0.00025 -0.00116 0.01290
O9 -0.00079 0.00750 -0.00123
O10 0.00576 -0.00721 -0.01147
O11 0.00175 0.00149 0.00225
O12 0.00121 0.01014 -0.00319
O13 -0.00016 -0.00126 0.00023
O14 -0.04669 -0.01055 0.00009
O15 0.00154 -0.00204 0.00008
O16 0.00909 0.18735 0.03576
O17 0.00040 0.00014 -0.00061
O18 0.00545 -0.03434 0.00485
O19 -0.00171 -0.00480 -0.00416
O20 -0.00080 -0.00323 -0.00291
O21 0.00304 -0.00879 0.00045
O22 0.00133 -0.00234 0.00359
O23 -0.00576 -0.00501 -0.01376
O24 -0.00065 -0.00577 0.00103
Ga1 -0.00147 -0.00796 0.00323
Ga2 0.00443 -0.01140 0.01078
Ga3 0.00128 0.00659 0.00341
Ga4 0.00390 0.01390 -0.01117
Ga5 0.00235 -0.02371 0.00200
Y1 -0.00533 0.01932 -0.01307
Y2 0.00043 -0.00583 0.00375
Y3 -0.00010 0.00426 0.00173

O16 moved by 0.00005 0.00398 0.01446
B1 0.00104 -0.00345 -0.00208
B2 0.00063 -0.00747 -0.00031
B3 0.00256 0.00723 0.00004
B4 -0.00444 0.01318 -0.00090
B5 -0.00017 0.00401 -0.00119
B6 -0.01115 0.04609 0.08567
B7 -0.00853 -0.01448 0.00176
B8 0.00529 -0.01305 0.00063
O1 0.00053 0.00039 0.00516
O2 0.00005 0.01502 -0.00583
O3 0.00204 0.00287 0.00600
O4 0.00215 0.00233 -0.00202
O5 -0.00235 0.00208 0.00513
O6 -0.02351 0.01116 -0.02285
O7 -0.00056 -0.00940 0.01103
O8 -0.00390 -0.01064 0.01029
O9 -0.00934 -0.00598 0.01213
O10 -0.00896 0.01201 0.01405
O11 -0.00112 -0.00336 -0.00144
O12 0.01080 -0.00685 0.01490
O13 0.00055 -0.00318 0.00487
O14 0.01090 0.00282 -0.02568
O15 0.00064 -0.00096 0.00359
O16 0.03230 -0.08220 -0.13629
O17 -0.00077 -0.00140 0.00385
O18 -0.00182 0.01491 -0.00834
O19 0.00236 0.00235 -0.00114
O20 -0.00356 0.00497 0.00270
O21 0.00132 0.00427 -0.00078
O22 0.00328 -0.00701 -0.00143
O23 0.01324 0.01858 0.01868
O24 0.00137 0.00597 -0.00078
Ga1 -0.00040 0.00071 -0.01511
Ga2 -0.01433 -0.01118 0.00368
Ga3 0.00137 0.00188 -0.00529
Ga4 0.00240 0.00034 0.01334
Ga5 0.00275 0.00800 0.02432
Y1 -0.00232 -0.00070 0.01638
Y2 0.00021 0.00100 -0.01691
Y3 -0.00057 -0.00086 -0.00985

O16 moved by -0.00005 -0.00398 -0.01446
B1 0.00234 0.00048 0.00470
B2 -0.00076 0.01437 -0.00193
B3 -0.00249 -0.01407 0.00223
B4 0.00105 -0.01029 -0.00177
B5 -0.00060 -0.00083 0.00310
B6 0.01496 -0.04578 -0.08597
B7 0.00141 0.01386 -0.00108
B8 -0.00462 0.00999 -0.00263
O1 -0.00294 -0.00191 -0.00576
O2 -0.00274 -0.01874 0.00596
O3 0.00035 -0.00251 -0.00672
O4 0.00041 -0.00311 0.00327
O5 -0.00036 0.00211 -0.00629
O6 0.01858 -0.00642 0.02397
O7 -0.00195 0.00994 -0.01209
O8 0.00157 0.01052 -0.00971
O9 0.00919 0.00667 -0.01142
O10 0.00912 -0.01347 -0.01435
O11 0.00379 0.00704 0.00134
O12 -0.00863 0.00848 -0.01455
O13 -0.00117 0.00124 -0.00468
O14 -0.01411 -0.00650 0.02503
O15 0.00197 -0.00052 -0.00456
O16 -0.02417 0.08383 0.13810
O17 0.00082 0.00254 -0.00393
O18 0.00178 -0.01572 0.00775
O19 -0.00371 -0.00472 -0.00188
O20 0.00100 -0.00347 -0.00163
O21 0.00312 -0.00868 0.00021
O22 -0.00060 0.00282 0.00265
O23 -0.01030 -0.01476 -0.01786
O24 -0.00073 -0.00411 0.00065
Ga1 -0.00107 -0.00219 0.01506
Ga2 0.01123 0.00436 -0.00835
Ga3 0.00090 0.00349 0.00846
Ga4 -0.00095 0.00130 -0.01354
Ga5 -0.00438 -0.00565 -0.02234
Y1 0.00234 0.00056 -0.01614
Y2 -0.00021 -0.00104 0.01692
Y3 0.00058 0.00088 0.00980

Ga1 moved by 0.01500 0.00001 0.00000
B1 0.07481 -0.02619 0.00854
B2 0.00002 0.00332 -0.00144
B3 0.07194 -0.02732 0.01172
B4 -0.00254 0.00233 -0.00136
B5 -0.01447 -0.00799 -0.00549
B6 0.00121 0.00001 0.00019
B7 -0.02371 -0.01006 -0.00560
B8 -0.00122 -0.00118 -0.00094
O1 -0.00891 0.00938 0.00114
O2 -0.00225 -0.00156 -0.00056
O3 0.01279 0.02195 0.01235
O4 0.00198 -0.00208 -0.00067
O5 0.01369 0.00704 -0.01592
O6 -0.00093 0.00447 0.00196
O7 0.01535 0.02830 0.01631
O8 -0.00015 -0.00167 -0.00084
O9 0.00223 0.00715 -0.00485
O10 0.00131 0.00094 0.00200
O11 -0.00627 0.00977 0.00085
O12 0.00041 0.00053 -0.00016
O13 0.01895 -0.00410 0.00595
O14 0.00134 -0.00390 0.00183
O15 0.00743 -0.00093 0.00240
O16 -0.00293 0.00191 0.00161
O17 -0.00075 0.00545 0.00052
O18 -0.00046 -0.00015 -0.00183
O19 0.00439 -0.00443 0.00115
O20 -0.00252 0.00181 -0.00046
O21 0.00232 0.00364 0.00073
O22 0.00057 -0.00430 0.00161
O23 0.02102 -0.00288 0.00660
O24 0.00115 0.00004 -0.00056
Ga1 -0.21196 -0.03615 -0.03688
Ga2 0.00027 -0.00423 -0.00243
Ga3 0.00815 -0.00004 0.00104
Ga4 0.00057 0.00291 0.00084
Ga5 0.01908 0.01463 -0.00502
Y1 -0.00947 0.00174 0.00530
Y2 -0.00907 0.00135 0.00488
Y3 0.01662 0.01049 -0.00452

Ga1 moved by -0.01500 -0.00001 0.00000
B1 -0.07189 0.02395 -0.00513
B2 -0.00009 0.00357 -0.00079
B3 -0.07141 0.01957 -0.01020
B4 -0.00085 0.00065 -0.00127
B5 0.01385 0.01136 0.00735
B6 0.00579 0.00048 -0.00077
B7 0.01650 0.00936 0.00629
B8 0.00202 -0.00202 -0.00099
O1 0.00661 -0.01102 -0.00176
O2 -0.00045 -0.00214 0.00063
O3 -0.00951 -0.02001 -0.01165
O4 0.00056 0.00132 0.00193
O5 -0.02066 -0.00210 0.01818
O6 -0.00349 0.00004 -0.00141
O7 -0.01883 -0.02942 -0.01910
O8 -0.00223 0.00132 0.00158
O9 0.00089 -0.00681 0.00310
O10 -0.00137 -0.00207 -0.00197
O11 0.00887 -0.00597 -0.00090
O12 0.00200 0.00100 0.00076
O13 -0.01972 0.00202 -0.00557
O14 -0.00395 0.00046 -0.00211
O15 -0.00487 -0.00053 -0.00337
O16 0.00435 0.00042 0.00130
O17 0.00082 -0.00441 -0.00060
O18 0.00038 -0.00060 0.00127
O19 -0.00576 0.00203 -0.00407
O20 -0.00010 -0.00034 0.00145
O21 0.00212 -0.00806 -0.00124
O22 0.00214 0.00010 -0.00046
O23 -0.01843 0.00665 -0.00672
O24 -0.00052 0.00190 0.00041
Ga1 0.21182 0.03452 0.03594
Ga2 -0.00252 -0.00116 -0.00072
Ga3 -0.00589 0.00543 0.00212
Ga4 0.00090 -0.00137 -0.00083
Ga5 -0.01889 -0.01438 0.00476
Y1 0.00940 -0.00171 -0.00524
Y2 0.00913 -0.00136 -0.00495
Y3 -0.01672 -0.01066 0.00474

Ga1 moved by 0.00008 0.01500 0.00000
B1 0.02834 -0.00249 0.01151
B2 -0.00267 0.01227 -0.00236
B3 0.03090 -0.00888 0.01317
B4 -0.00262 0.00731 -0.00247
B5 0.00848 0.05790 -0.00731
B6 0.00379 -0.00849 -0.00003
B7 0.00548 0.05636 -0.01192
B8 -0.00021 -0.00967 -0.00012
O1 -0.00749 -0.01783 -0.00560
O2 -0.00367 -0.00587 -0.00405
O3 0.01735 0.04516 0.02473
O4 0.00349 -0.00551 -0.00037
O5 -0.01257 0.03982 -0.00333
O6 -0.00214 0.00595 -0.00390
O7 0.02099 0.05520 0.03031
O8 0.00006 -0.00412 -0.00044
O9 -0.00877 0.04249 -0.00557
O10 -0.00040 0.00300 -0.00375
O11 -0.00561 -0.01548 -0.00549
O12 -0.00065 -0.00165 -0.00349
O13 -0.00492 0.02312 -0.00319
O14 -0.00243 0.00200 0.00367
O15 -0.00939 -0.01681 0.00209
O16 0.00168 0.00837 0.00097
O17 0.00543 -0.02790 0.00019
O18 0.00144 -0.00777 0.00777
O19 -0.00697 -0.01423 0.00172
O20 -0.00141 0.00595 -0.00120
O21 0.00710 -0.03019 -0.00054
O22 0.00266 -0.00605 0.00415
O23 -0.00013 0.03003 -0.00433
O24 0.00267 0.00362 0.00696
Ga1 -0.03677 -0.27032 -0.04671
Ga2 -0.00272 -0.00560 0.00347
Ga3 -0.00199 0.03992 0.00629
Ga4 0.00288 0.00453 -0.00589
Ga5 -0.01583 -0.01959 -0.01936
Y1 -0.00258 0.02733 0.02400
Y2 -0.00207 0.02409 0.02158
Y3 -0.00877 -0.01598 -0.02117

Ga1 moved by -0.00008 -0.01500 0.00000
B1 -0.02500 -0.00088 -0.00870
B2 0.00260 -0.00536 0.00011
B3 -0.03078 0.00237 -0.01113
B4 -0.00078 -0.00435 -0.00015
B5 -0.00907 -0.05520 0.00970
B6 0.00324 0.00894 -0.00052
B7 -0.01271 -0.05629 0.01197
B8 0.00099 0.00653 -0.00183
O1 0.00524 0.01647 0.00487
O2 0.00098 0.00214 0.00414
O3 -0.01269 -0.04261 -0.02265
O4 -0.00095 0.00474 0.00164
O5 0.01021 -0.03575 0.00194
O6 -0.00230 -0.00148 0.00441
O7 -0.02654 -0.05743 -0.03497
O8 -0.00243 0.00378 0.00116
O9 0.00867 -0.04170 0.00620
O10 0.00036 -0.00412 0.00383
O11 0.00814 0.01904 0.00557
O12 0.00306 0.00320 0.00407
O13 0.00551 -0.02840 0.00624
O14 -0.00022 -0.00537 -0.00398
O15 0.01208 0.01539 -0.00316
O16 -0.00023 -0.00602 0.00193
O17 -0.00539 0.02897 -0.00033
O18 -0.00151 0.00701 -0.00828
O19 0.00546 0.01185 -0.00453
O20 -0.00122 -0.00449 0.00220
O21 -0.00264 0.02574 0.00009
O22 0.00003 0.00183 -0.00299
O23 0.00155 -0.02395 0.00215
O24 -0.00204 -0.00173 -0.00713
Ga1 0.03591 0.27032 0.04715
Ga2 0.00046 0.00022 -0.00662
Ga3 0.00424 -0.03454 -0.00312
Ga4 -0.00140 -0.00302 0.00589
Ga5 0.01578 0.01936 0.01929
Y1 0.00254 -0.02731 -0.02422
Y2 0.00211 -0.02414 -0.02140
Y3 0.00876 0.01623 0.02117

Ga1 moved by 0.00005 0.00398 0.01446
B1 0.02279 0.03025 -0.00863
B2 0.00099 0.00403 0.00268
B3 0.02227 0.02727 -0.00955
B4 -0.00053 0.00196 0.00295
B5 -0.01288 -0.01443 -0.01125
B6 0.00045 -0.00080 0.01382
B7 -0.01612 -0.01833 -0.01190
B8 -0.00149 -0.00276 0.00884
O1 -0.01208 -0.02838 0.00698
O2 -0.00416 -0.00290 -0.00957
O3 0.03476 0.03470 0.05100
O4 0.00160 -0.00411 -0.00801
O5 -0.03254 0.01457 0.03706
O6 0.00165 0.00000 -0.01263
O7 0.03549 0.04159 0.05294
O8 -0.00086 -0.00364 -0.00891
O9 -0.01498 0.00952 0.02406
O10 0.00287 -0.00136 -0.01293
O11 -0.01005 -0.02490 0.00896
O12 -0.00201 -0.00005 -0.01016
O13 0.00997 0.00014 0.03177
O14 -0.00236 0.00386 -0.01038
O15 0.00690 0.00449 0.01067
O16 0.00187 -0.00004 -0.01289
O17 -0.00166 0.00439 0.00795
O18 0.00078 0.00247 -0.00667
O19 0.00288 0.00612 0.00982
O20 -0.00093 -0.00128 -0.01293
O21 -0.00019 0.00267 0.00939
O22 0.00383 0.00179 -0.00820
O23 0.01394 0.00284 0.02918
O24 -0.00162 0.00471 -0.01031
Ga1 -0.04540 -0.11742 -0.26303
Ga2 -0.00203 0.00264 0.02579
Ga3 0.00072 0.01787 -0.03599
Ga4 0.00210 -0.00392 0.02027
Ga5 0.00163 -0.02433 0.02264
Y1 -0.00341 0.02913 0.02743
Y2 -0.00312 0.02738 0.03139
Y3 0.00089 -0.02573 0.02832

Ga1 moved by -0.00005 -0.00398 -0.01446
B1 -0.01942 -0.03315 0.01123
B2 -0.00106 0.00283 -0.00491
B3 -0.02217 -0.03428 0.01187
B4 -0.00286 0.00104 -0.00559
B5 0.01213 0.01781 0.01312
B6 0.00660 0.00132 -0.01457
B7 0.00903 0.01764 0.01260
B8 0.00225 -0.00047 -0.01069
O1 0.00974 0.02679 -0.00756
O2 0.00146 -0.00077 0.00961
O3 -0.02908 -0.03038 -0.04867
O4 0.00093 0.00336 0.00925
O5 0.02713 -0.01010 -0.03660
O6 -0.00611 0.00450 0.01318
O7 -0.04154 -0.04519 -0.05698
O8 -0.00151 0.00328 0.00967
O9 0.01692 -0.00894 -0.02484
O10 -0.00290 0.00023 0.01296
O11 0.01267 0.02866 -0.00904
O12 0.00441 0.00155 0.01077
O13 -0.01031 -0.00278 -0.03121
O14 -0.00030 -0.00733 0.01008
O15 -0.00433 -0.00598 -0.01162
O16 -0.00041 0.00236 0.01583
O17 0.00173 -0.00336 -0.00801
O18 -0.00085 -0.00322 0.00609
O19 -0.00426 -0.00845 -0.01277
O20 -0.00172 0.00278 0.01388
O21 0.00463 -0.00708 -0.00992
O22 -0.00113 -0.00601 0.00939
O23 -0.01171 0.00133 -0.02937
O24 0.00227 -0.00274 0.01014
Ga1 0.04502 0.11627 0.26250
Ga2 -0.00022 -0.00803 -0.02894
Ga3 0.00154 -0.01248 0.03913
Ga4 -0.00064 0.00546 -0.02026
Ga5 -0.00156 0.02451 -0.02253
Y1 0.00336 -0.02941 -0.02744
Y2 0.00317 -0.02713 -0.03136
Y3 -0.00091 0.02557 -0.02844

Ga2 moved by 0.01500 0.00001 0.00000
B1 0.00001 -0.00087 0.00138
B2 -0.01428 -0.00522 -0.00629
B3 -0.00169 -0.00316 0.00124
B4 -0.01573 -0.00678 -0.00719
B5 -0.00107 0.00234 0.00085
B6 0.06609 -0.03091 -0.00155
B7 -0.00292 0.00187 -0.00002
B8 0.07349 -0.02625 0.00322
O1 -0.00033 -0.00200 -0.00040
O2 0.01931 -0.00772 0.00750
O3 0.00016 0.00113 -0.00136
O4 0.00731 -0.00129 0.00293
O5 0.00030 0.00342 0.00146
O6 0.03299 0.00303 -0.02682
O7 -0.00251 0.00156 -0.00109
O8 0.00439 -0.00096 0.00320
O9 0.00257 0.00223 0.00200
O10 0.03406 0.00052 -0.02927
O11 0.00235 0.00065 -0.00017
O12 0.02223 -0.00951 0.01180
O13 -0.00105 -0.00133 -0.00067
O14 -0.00544 0.00908 0.00217
O15 0.00219 -0.00215 -0.00154
O16 -0.00761 -0.00445 -0.01000
O17 -0.00076 -0.00147 0.00114
O18 -0.00008 0.00290 0.00035
O19 -0.00066 -0.00133 -0.00118
O20 -0.00182 0.00769 0.00139
O21 0.00132 -0.00495 0.00095
O22 0.00064 0.00283 0.00097
O23 -0.00100 -0.00018 -0.00272
O24 -0.00769 0.01080 0.00147
Ga1 0.00066 -0.00235 -0.00050
Ga2 -0.22990 0.03669 0.04536
Ga3 0.00137 0.00375 0.00188
Ga4 0.00775 -0.00236 0.00042
Ga5 -0.01165 0.00276 0.00457
Y1 0.01890 0.01133 -0.00534
Y2 0.01765 0.00950 -0.00393
Y3 -0.00957 0.00116 0.00377

Ga2 moved by -0.01500 -0.00001 0.00000
B1 0.00336 -0.00207 0.00126
B2 0.01438 0.01232 0.00402
B3 0.00178 -0.00378 0.00098
B4 0.01217 0.00951 0.00460
B5 0.00030 0.00083 0.00106
B6 -0.05948 0.03196 0.00161
B7 -0.00412 -0.00234 0.00062
B8 -0.07233 0.02247 -0.00592
O1 -0.00208 0.00045 -0.00021
O2 -0.02219 0.00387 -0.00727
O3 0.00222 -0.00078 0.00061
O4 -0.00484 0.00055 -0.00168
O5 -0.00299 0.00079 -0.00260
O6 -0.04322 0.00266 0.03178
O7 -0.00004 -0.00080 -0.00016
O8 -0.00669 0.00057 -0.00245
O9 -0.00253 -0.00146 -0.00152
O10 -0.02911 -0.00278 0.02509
O11 0.00034 0.00307 0.00012
O12 -0.01952 0.01106 -0.01131
O13 0.00042 -0.00059 0.00083
O14 0.00285 -0.01264 -0.00249
O15 0.00043 0.00068 0.00056
O16 0.00965 0.00721 0.01327
O17 0.00081 0.00260 -0.00121
O18 0.00002 -0.00378 -0.00087
O19 -0.00077 -0.00103 -0.00176
O20 -0.00162 -0.00731 -0.00144
O21 0.00313 0.00047 -0.00148
O22 0.00205 -0.00694 0.00020
O23 0.00364 0.00359 0.00303
O24 0.00823 -0.00879 -0.00162
Ga1 -0.00214 0.00083 0.00050
Ga2 0.22863 -0.04118 -0.04803
Ga3 0.00089 0.00164 0.00127
Ga4 -0.00628 0.00390 -0.00042
Ga5 0.01168 -0.00272 -0.00459
Y1 -0.01899 -0.01154 0.00562
Y2 -0.01755 -0.00934 0.00369
Y3 0.00952 -0.00115 -0.00372

Ga2 moved by 0.00008 0.01500 0.00000
B1 0.00105 -0.00999 0.00264
B2 0.00924 0.06105 -0.00894
B3 0.00025 -0.01460 0.00284
B4 0.00705 0.06159 -0.01044
B5 -0.00112 0.00754 0.00006
B6 0.02567 -0.00377 0.00661
B7 -0.00338 0.00751 -0.00036
B8 0.02490 0.00028 0.00691
O1 0.00108 0.00230 0.00675
O2 -0.00725 0.02505 -0.00643
O3 0.00103 0.00467 -0.00225
O4 -0.01034 -0.01666 0.00180
O5 -0.00166 0.00584 -0.00501
O6 -0.01424 0.04040 0.00131
O7 -0.00155 0.00598 -0.00201
O8 -0.01234 -0.01613 0.00174
O9 0.00088 0.00532 -0.00654
O10 -0.01581 0.03718 0.00100
O11 0.00378 0.00632 0.00735
O12 -0.00926 0.04719 -0.02071
O13 -0.00246 -0.00343 -0.00399
O14 -0.00673 -0.01660 -0.00448
O15 0.00270 -0.00531 -0.00110
O16 -0.01338 0.01004 -0.00846
O17 0.00140 -0.00342 0.00346
O18 0.00483 -0.03101 0.00167
O19 -0.00107 -0.00507 -0.00125
O20 0.00000 0.02745 0.00809
O21 0.00337 -0.00699 0.00316
O22 0.00701 -0.03110 0.00108
O23 -0.00083 -0.00325 -0.00463
O24 -0.00540 -0.01680 -0.00466
Ga1 -0.00227 -0.00368 0.00634
Ga2 0.03724 -0.22713 0.03368
Ga3 0.00219 0.00760 -0.00405
Ga4 -0.00198 0.03800 0.00549
Ga5 -0.00244 0.02391 0.01794
Y1 -0.00874 -0.01698 -0.02366
Y2 -0.00909 -0.01787 -0.02139
Y3 -0.00235 0.02454 0.02043

Ga2 moved by -0.00008 -0.01500 0.00000
B1 0.00233 0.00700 0.00002
B2 -0.00909 -0.05461 0.00716
B3 -0.00017 0.00772 -0.00065
B4 -0.01065 -0.05811 0.00726
B5 0.00036 -0.00437 0.00185
B6 -0.01859 0.00383 -0.00712
B7 -0.00368 -0.00799 0.00098
B8 -0.02412 -0.00305 -0.00900
O1 -0.00350 -0.00381 -0.00735
O2 0.00592 -0.03280 0.00962
O3 0.00135 -0.00431 0.00150
O4 0.01297 0.01596 -0.00063
O5 -0.00105 -0.00165 0.00383
O6 0.01026 -0.03609 -0.00107
O7 -0.00099 -0.00522 0.00076
O8 0.00989 0.01573 -0.00091
O9 -0.00082 -0.00453 0.00708
O10 0.01533 -0.03812 -0.00069
O11 -0.00108 -0.00264 -0.00743
O12 0.01012 -0.04135 0.01742
O13 0.00183 0.00150 0.00418
O14 0.00420 0.01331 0.00406
O15 -0.00008 0.00383 0.00014
O16 0.01527 -0.00661 0.01229
O17 -0.00135 0.00457 -0.00353
O18 -0.00491 0.03018 -0.00226
O19 -0.00034 0.00272 -0.00172
O20 -0.00406 -0.02754 -0.00902
O21 0.00107 0.00248 -0.00368
O22 -0.00430 0.02698 0.00018
O23 0.00349 0.00669 0.00493
O24 0.00591 0.01855 0.00463
Ga1 0.00079 0.00215 -0.00634
Ga2 -0.03847 0.22183 -0.03488
Ga3 0.00007 -0.00222 0.00721
Ga4 0.00344 -0.03646 -0.00549
Ga5 0.00249 -0.02391 -0.01775
Y1 0.00873 0.01724 0.02366
Y2 0.00910 0.01762 0.02140
Y3 0.00232 -0.02451 -0.02062

Ga2 moved by 0.00005 0.00398 0.01446
B1 0.00125 -0.00251 0.01135
B2 -0.01391 -0.00906 -0.01075
B3 0.00002 -0.00673 0.01367
B4 -0.01410 -0.01438 -0.01405
B5 0.00008 0.00214 0.00509
B6 0.02435 0.02570 -0.00679
B7 -0.00185 0.00286 0.00400
B8 0.02210 0.02976 -0.01351
O1 -0.00345 0.00247 -0.01071
O2 0.00886 -0.00264 0.03258
O3 0.00060 -0.00209 -0.01375
O4 0.00773 0.00419 0.01335
O5 0.00125 0.00186 -0.01400
O6 -0.04471 0.01848 0.04615
O7 -0.00213 -0.00126 -0.01345
O8 0.00510 0.00505 0.01311
O9 0.00349 0.00011 -0.01394
O10 -0.04121 0.01422 0.04535
O11 -0.00018 0.00689 -0.01012
O12 0.01368 -0.00846 0.03879
O13 -0.00349 -0.00162 -0.01069
O14 -0.01010 -0.02550 0.00718
O15 0.00233 -0.00457 -0.00917
O16 -0.00386 -0.00833 0.00887
O17 0.00269 0.00419 -0.00849
O18 -0.00094 -0.00115 0.00592
O19 -0.00185 -0.00399 -0.00778
O20 0.01299 0.01184 0.03234
O21 0.00499 0.00043 -0.00849
O22 -0.00034 0.00247 0.00863
O23 -0.00263 -0.00164 -0.01107
O24 -0.01090 -0.02744 0.00982
Ga1 -0.00198 0.00333 0.02771
Ga2 0.05412 -0.02869 -0.23873
Ga3 0.00171 -0.00144 0.02177
Ga4 -0.00049 0.01519 -0.03735
Ga5 -0.00630 0.02540 0.02519
Y1 0.00020 -0.02694 0.02427
Y2 0.00083 -0.02607 0.02831
Y3 -0.00397 0.02791 0.02939

Ga2 moved by -0.00005 -0.00398 -0.01446
B1 0.00214 -0.00041 -0.00879
B2 0.01388 0.01619 0.00849
B3 0.00006 -0.00024 -0.01133
B4 0.01066 0.01709 0.01146
B5 -0.00085 0.00100 -0.00317
B6 -0.01724 -0.02530 0.00612
B7 -0.00520 -0.00330 -0.00341
B8 -0.02135 -0.03294 0.01163
O1 0.00103 -0.00405 0.01012
O2 -0.01134 -0.00162 -0.03235
O3 0.00179 0.00242 0.01302
O4 -0.00525 -0.00499 -0.01209
O5 -0.00396 0.00235 0.01287
O6 0.03720 -0.01359 -0.04418
O7 -0.00045 0.00205 0.01218
O8 -0.00742 -0.00538 -0.01238
O9 -0.00341 0.00065 0.01442
O10 0.04448 -0.01581 -0.04715
O11 0.00291 -0.00312 0.01005
O12 -0.01162 0.01092 -0.03852
O13 0.00286 -0.00027 0.01084
O14 0.00746 0.02201 -0.00746
O15 0.00029 0.00311 0.00818
O16 0.00613 0.01211 -0.00446
O17 -0.00263 -0.00304 0.00840
O18 0.00089 0.00025 -0.00644
O19 0.00043 0.00162 0.00486
O20 -0.01806 -0.01334 -0.03406
O21 -0.00055 -0.00494 0.00800
O22 0.00302 -0.00656 -0.00747
O23 0.00528 0.00503 0.01142
O24 0.01150 0.02942 -0.01000
Ga1 0.00049 -0.00484 -0.02771
Ga2 -0.05493 0.02467 0.23735
Ga3 0.00056 0.00682 -0.01862
Ga4 0.00196 -0.01365 0.03734
Ga5 0.00634 -0.02514 -0.02513
Y1 -0.00022 0.02676 -0.02445
Y2 -0.00081 0.02624 -0.02817
Y3 0.00393 -0.02817 -0.02943

Ga5 moved by 0.01500 0.00001 0.00000
B1 -0.00097 -0.00011 0.00067
B2 -0.02059 0.01144 0.00258
B3 -0.02070 0.00472 0.00474
B4 -0.00431 0.00287 -0.00192
B5 0.00111 0.00061 0.00176
B6 0.06652 0.03045 -0.00569
B7 0.05993 0.03067 -0.00442
B8 0.00186 -0.00257 -0.00016
O1 0.00081 -0.00368 -0.00073
O2 0.00050 -0.00592 -0.00064
O3 -0.00269 -0.00043 -0.00102
O4 0.00726 0.00409 -0.00161
O5 0.00151 0.00407 -0.00329
O6 -0.00668 -0.00800 -0.00113
O7 0.00476 0.00492 -0.00287
O8 -0.00507 -0.00080 -0.00031
O9 0.01842 -0.00009 0.00043
O10 -0.00196 0.00046 0.00257
O11 0.00322 -0.00228 -0.00070
O12 0.00320 -0.00213 -0.00010
O13 -0.00110 -0.00071 0.00143
O14 0.00009 -0.00875 0.00151
O15 0.00105 -0.00055 -0.00078
O16 0.00315 -0.00222 0.00567
O17 -0.00192 0.00159 0.00253
O18 0.01851 -0.00049 -0.00048
O19 0.00099 -0.00380 0.00341
O20 -0.00157 0.00093 0.00020
O21 -0.00232 -0.01261 -0.00166
O22 0.00418 -0.00015 -0.00209
O23 0.00619 -0.00500 0.00434
O24 -0.00046 0.00123 0.00124
Ga1 0.01835 -0.01679 0.00608
Ga2 -0.01277 -0.00509 -0.00740
Ga3 -0.01056 0.00031 -0.00429
Ga4 0.01964 -0.01503 0.00584
Ga5 -0.15642 -0.00146 -0.00610
Y1 0.00890 0.00007 0.00244
Y2 0.00111 0.00288 0.00070
Y3 -0.00119 -0.00265 -0.00077

Ga5 moved by 0.00008 0.01500 0.00000
B1 0.00086 -0.01256 0.00180
B2 -0.01149 0.05570 -0.01409
B3 -0.01161 0.04837 -0.01143
B4 -0.00252 -0.00960 -0.00075
B5 0.00036 0.01152 0.00023
B6 -0.02270 -0.01189 0.01091
B7 -0.02973 -0.01281 0.01161
B8 0.00112 0.00837 -0.00171
O1 -0.00235 0.00443 -0.00781
O2 -0.00497 -0.03179 0.00080
O3 0.00094 0.00771 0.00051
O4 0.00849 -0.01196 0.00451
O5 -0.00097 0.00682 0.00333
O6 0.00471 -0.01232 -0.00555
O7 0.00586 -0.01119 0.00314
O8 -0.00147 0.00736 0.00121
O9 -0.00249 0.01248 0.01010
O10 0.00182 -0.00655 -0.00403
O11 -0.00224 -0.02810 0.00067
O12 0.00005 0.00594 -0.00723
O13 -0.00117 -0.00840 0.00842
O14 0.00438 0.03894 -0.00514
O15 0.00077 -0.00511 -0.00105
O16 0.00855 0.02467 0.00099
O17 0.00184 -0.00538 -0.00409
O18 -0.00163 0.01410 0.00771
O19 0.00591 0.02409 -0.00026
O20 -0.00185 -0.00364 -0.00004
O21 0.00901 -0.01667 -0.00619
O22 0.00174 0.00267 0.00448
O23 0.00683 0.04234 -0.00494
O24 -0.00053 -0.00647 0.00827
Ga1 0.01384 -0.02026 -0.01995
Ga2 0.00158 0.02120 0.01795
Ga3 0.00377 0.02656 0.02126
Ga4 0.01537 -0.01900 -0.01997
Ga5 -0.00220 -0.17448 -0.00679
Y1 0.00251 0.04458 0.00385
Y2 0.00095 -0.00281 0.00663
Y3 -0.00131 0.00312 -0.00737

Ga5 moved by 0.00005 0.00398 0.01446
B1 0.00395 -0.00376 0.01768
B2 0.01305 -0.01140 -0.00585
B3 0.01306 -0.01813 -0.00370
B4 0.00057 -0.00072 0.01486
B5 -0.00229 0.00369 0.00426
B6 -0.01708 0.02550 -0.00296
B7 -0.02411 0.02504 -0.00241
B8 -0.00152 0.00048 0.00236
O1 -0.00624 -0.00245 -0.01549
O2 0.00042 -0.00024 0.00442
O3 0.00105 -0.00142 -0.01531
O4 -0.00319 0.00909 0.01074
O5 -0.00045 0.00917 -0.01205
O6 0.00720 -0.02379 0.00471
O7 -0.00571 0.00984 0.00953
O8 -0.00137 -0.00182 -0.01457
O9 -0.00835 0.00905 0.02396
O10 0.00349 -0.00281 -0.01062
O11 0.00312 0.00338 0.00436
O12 -0.00382 -0.00089 -0.01486
O13 -0.00200 0.00102 -0.00636
O14 0.01298 0.00747 0.02381
O15 0.00291 -0.00432 -0.00839
O16 -0.00369 0.00547 0.02423
O17 0.00353 -0.00170 -0.01064
O18 -0.00816 0.00872 0.02307
O19 -0.00677 0.00543 0.02324
O20 0.00030 -0.00282 -0.00743
O21 0.01159 -0.02834 0.00420
O22 0.00227 0.00491 -0.01089
O23 0.01751 0.01103 0.02536
O24 -0.00136 0.00296 -0.00658
Ga1 -0.00150 -0.02470 0.02236
Ga2 0.00400 0.02069 0.02403
Ga3 0.00619 0.02632 0.02719
Ga4 -0.00010 -0.02301 0.02252
Ga5 -0.00666 -0.05280 -0.18462
Y1 -0.00269 0.01565 -0.04519
Y2 0.00047 0.00519 0.03542
Y3 -0.00061 -0.00499 0.02560

Y1 moved by 0.01500 0.00001 0.00000
B1 0.00317 -0.00157 0.00226
B2 0.05341 0.01812 -0.00348
B3 0.05398 0.01213 -0.00069
B4 -0.00023 0.00139 -0.00037
B5 -0.00387 0.00241 -0.00016
B6 -0.01480 0.00953 0.00202
B7 -0.02200 0.00939 0.00256
B8 -0.00304 -0.00075 -0.00200
O1 -0.00207 -0.00128 0.00091
O2 0.01872 -0.00092 0.03680
O3 0.00108 -0.00003 -0.00120
O4 0.00158 -0.02645 -0.01943
O5 -0.00281 0.00276 0.00086
O6 0.00516 0.01942 -0.01378
O7 -0.00108 -0.02506 -0.02011
O8 -0.00129 -0.00037 -0.00046
O9 -0.00531 -0.00780 -0.00220
O10 0.00245 0.00049 -0.00184
O11 0.02476 0.00309 0.03918
O12 0.00035 0.00026 0.00148
O13 0.00194 -0.00239 -0.00004
O14 -0.00017 -0.00461 0.00011
O15 -0.00043 -0.00086 0.00020
O16 0.00387 0.00637 -0.00239
O17 0.00256 0.00165 -0.00196
O18 -0.00538 -0.00837 -0.00274
O19 0.00256 0.00407 -0.00533
O20 -0.00303 0.00060 0.00116
O21 0.00985 0.01463 -0.01409
O22 -0.00010 -0.00145 0.00200
O23 0.00247 -0.00125 0.00041
O24 0.00253 -0.00044 -0.00016
Ga1 -0.01022 -0.00328 -0.00283
Ga2 0.01771 -0.01135 0.00087
Ga3 0.02018 -0.00633 0.00430
Ga4 -0.00865 -0.00172 -0.00272
Ga5 0.00890 0.00248 -0.00350
Y1 -0.15281 -0.00242 0.00681
Y2 -0.00109 -0.00112 -0.00062
Y3 0.00114 0.00103 0.00015

Y1 moved by 0.00008 0.01500 0.00000
B1 0.00215 0.00880 0.00075
B2 -0.02618 -0.00803 0.01377
B3 -0.02612 -0.01568 0.01614
B4 -0.00126 0.01179 -0.00193
B5 -0.00149 -0.01090 0.00220
B6 0.00167 0.05394 -0.01336
B7 -0.00553 0.05310 -0.01232
B8 -0.00070 -0.01408 0.00041
O1 -0.00202 -0.00809 0.00761
O2 0.01107 0.02609 0.00323
O3 0.00087 -0.00493 -0.00090
O4 -0.01441 0.03511 0.02730
O5 0.00097 -0.00399 -0.00555
O6 0.01543 0.04104 -0.02993
O7 -0.01848 0.03757 0.02825
O8 -0.00149 -0.00529 -0.00010
O9 0.00086 -0.01637 -0.00763
O10 0.00060 0.00454 0.00365
O11 0.01335 0.02974 0.00289
O12 0.00042 -0.00653 0.00823
O13 -0.00192 0.00485 -0.00840
O14 -0.00597 -0.03064 0.00174
O15 0.00184 0.00636 0.00056
O16 0.00794 -0.01820 0.00620
O17 0.00063 0.00561 0.00362
O18 0.00103 -0.01726 -0.00791
O19 0.00636 -0.02044 0.00307
O20 -0.00081 0.00785 0.00150
O21 0.01858 0.03418 -0.02790
O22 0.00369 -0.00824 -0.00436
O23 -0.00333 -0.02721 0.00198
O24 -0.00129 0.00672 -0.00859
Ga1 0.00090 0.02650 0.02296
Ga2 0.01043 -0.02011 -0.02470
Ga3 0.01265 -0.01431 -0.02157
Ga4 0.00243 0.02810 0.02270
Ga5 0.00010 0.04460 0.00393
Y1 -0.00312 -0.21600 -0.00837
Y2 -0.00105 0.00336 -0.00712
Y3 0.00120 -0.00355 0.00794

Y1 moved by 0.00005 0.00398 0.01446
B1 -0.00012 0.00042 0.00477
B2 -0.02263 0.03435 -0.00127
B3 -0.02274 0.02746 0.00077
B4 -0.00350 0.00334 0.00216
B5 0.00087 -0.00068 0.02146
B6 0.01594 -0.01916 -0.01080
B7 0.00886 -0.01937 -0.01036
B8 0.00164 -0.00375 0.01928
O1 -0.00300 0.00198 -0.00792
O2 0.04138 0.00783 0.03581
O3 0.00291 -0.00366 -0.00829
O4 -0.02457 0.03030 0.03989
O5 0.00265 -0.00052 -0.01289
O6 -0.01779 -0.00842 0.02832
O7 -0.02924 0.03424 0.04107
O8 0.00054 -0.00398 -0.00759
O9 0.00524 -0.02589 0.00949
O10 0.00143 0.00705 -0.01321
O11 0.04632 0.01168 0.03694
O12 -0.00059 0.00353 -0.00738
O13 -0.00620 -0.00315 -0.01785
O14 0.00109 -0.00295 0.00885
O15 0.00274 -0.00273 -0.01674
O16 -0.00555 0.00870 0.01548
O17 0.00144 0.00827 -0.01326
O18 0.00524 -0.02655 0.00890
O19 -0.00692 0.00626 0.01260
O20 0.00007 -0.00132 -0.01575
O21 -0.01365 -0.01369 0.02801
O22 0.00534 -0.00466 -0.01177
O23 0.00373 0.00033 0.00920
O24 -0.00554 -0.00120 -0.01797
Ga1 0.00475 0.02987 0.02708
Ga2 -0.00334 -0.02997 0.02309
Ga3 -0.00103 -0.02478 0.02594
Ga4 0.00624 0.03103 0.02708
Ga5 0.00239 0.01555 -0.04518
Y1 0.00554 -0.06538 -0.27941
Y2 -0.00074 -0.00721 0.03040
Y3 0.00081 0.00685 0.04106

Y2 moved by 0.01500 0.00001 0.00000
B1 0.05001 0.01338 -0.00041
B2 0.00142 0.00349 -0.00003
B3 0.00148 -0.00342 0.00220
B4 0.04710 0.01716 -0.00251
B5 -0.02012 0.01038 0.00215
B6 0.00096 0.00100 -0.00114
B7 -0.00604 0.00053 -0.00050
B8 -0.01948 0.00747 0.00016
O1 0.01109 -0.00126 0.02828
O2 -0.00233 -0.00264 0.00124
O3 0.00056 -0.01697 -0.01314
O4 0.00127 -0.00060 -0.00030
O5 -0.00625 -0.00685 -0.00359
O6 0.00058 0.00337 -0.00155
O7 -0.00128 0.00017 -0.00155
O8 -0.00200 -0.01685 -0.01192
O9 -0.00136 0.00091 0.00143
O10 0.00832 0.01153 -0.00894
O11 0.00038 0.00108 0.00115
O12 0.01633 0.00043 0.03090
O13 0.00197 -0.00400 0.00038
O14 0.00042 -0.00271 -0.00059
O15 0.00480 0.00665 -0.00559
O16 -0.00094 0.00075 0.00181
O17 0.00830 0.01306 -0.00933
O18 -0.00144 0.00013 0.00093
O19 -0.00235 -0.00160 -0.00113
O20 0.00230 0.00818 -0.00460
O21 0.00497 -0.00116 -0.00202
O22 -0.00354 -0.01127 -0.00243
O23 0.00304 0.00072 -0.00025
O24 0.00262 -0.00213 0.00021
Ga1 -0.00979 -0.00278 -0.00262
Ga2 0.01656 -0.01206 0.00188
Ga3 0.01865 -0.00633 0.00475
Ga4 -0.00841 -0.00129 -0.00269
Ga5 0.00111 0.00094 0.00023
Y1 -0.00109 -0.00105 -0.00047
Y2 -0.12762 -0.00807 0.00182
Y3 0.00977 0.00169 -0.00221

Y2 moved by 0.00008 0.01500 0.00000
B1 -0.02055 -0.01555 0.01500
B2 0.00089 0.01338 -0.00155
B3 0.00094 0.00651 0.00064
B4 -0.02396 -0.01329 0.01243
B5 -0.00120 0.05028 -0.01374
B6 0.00309 -0.01010 0.00144
B7 -0.00394 -0.01059 0.00212
B8 -0.00057 0.04683 -0.01526
O1 0.00719 0.02601 0.00101
O2 -0.00193 -0.00941 0.00809
O3 -0.00730 0.02656 0.01575
O4 0.00101 -0.00527 0.00020
O5 -0.00154 -0.01201 -0.00921
O6 -0.00185 0.00738 0.00437
O7 -0.00153 -0.00451 -0.00100
O8 -0.01076 0.02751 0.01819
O9 0.00181 -0.00480 -0.00424
O10 0.01223 0.02514 -0.01538
O11 0.00079 -0.00568 0.00805
O12 0.00926 0.02752 0.00140
O13 -0.00485 -0.02979 0.00172
O14 -0.00252 0.00316 -0.00666
O15 0.00918 -0.01953 0.00768
O16 0.00072 0.00698 0.00094
O17 0.01333 0.02808 -0.01736
O18 0.00173 -0.00553 -0.00479
O19 -0.00072 0.00463 -0.00203
O20 0.00639 -0.01801 0.00841
O21 0.00261 0.00296 0.00383
O22 0.00094 -0.01607 -0.00829
O23 0.00012 0.00653 -0.00636
O24 -0.00421 -0.02786 0.00147
Ga1 0.00059 0.02338 0.02151
Ga2 0.00838 -0.02034 -0.02381
Ga3 0.01066 -0.01534 -0.02065
Ga4 0.00201 0.02481 0.02174
Ga5 0.00289 -0.00282 0.00616
Y1 -0.00113 0.00336 -0.00839
Y2 -0.00867 -0.16584 -0.00823
Y3 0.00048 0.05130 0.00479

Y2 moved by 0.00005 0.00398 0.01446
B1 -0.01877 0.02688 0.00655
B2 -0.00113 0.00485 0.00363
B3 -0.00105 -0.00212 0.00588
B4 -0.02236 0.02984 0.00382
B5 0.01164 -0.01737 -0.00310
B6 0.00417 -0.00021 0.01743
B7 -0.00288 -0.00063 0.01785
B8 0.01241 -0.02033 -0.00518
O1 0.03308 0.00744 0.03020
O2 -0.00319 0.00099 -0.00797
O3 -0.01610 0.01742 0.02950
O4 0.00294 -0.00453 -0.00833
O5 0.00339 -0.02612 0.00491
O6 0.00007 0.00926 -0.01326
O7 0.00039 -0.00374 -0.00961
O8 -0.02017 0.01964 0.03261
O9 0.00338 -0.00172 -0.01324
O10 -0.01345 -0.00404 0.02452
O11 -0.00049 0.00472 -0.00810
O12 0.03752 0.00912 0.03210
O13 0.00230 -0.00125 0.00610
O14 -0.00658 -0.00353 -0.01659
O15 -0.00510 0.01090 0.01144
O16 0.00126 -0.00090 -0.01459
O17 -0.01306 -0.00224 0.02413
O18 0.00332 -0.00255 -0.01373
O19 -0.00019 -0.00329 -0.01752
O20 -0.00768 0.01228 0.01251
O21 0.00455 0.00468 -0.01377
O22 0.00604 -0.03043 0.00610
O23 -0.00391 -0.00011 -0.01624
O24 0.00293 0.00052 0.00597
Ga1 0.00432 0.02614 0.03135
Ga2 -0.00221 -0.02817 0.02634
Ga3 -0.00001 -0.02258 0.02972
Ga4 0.00579 0.02801 0.03144
Ga5 0.00144 0.00563 0.03530
Y1 -0.00090 -0.00598 0.03006
Y2 -0.00070 -0.05192 -0.24497
Y3 -0.00102 0.01542 -0.05325

Y3 moved by 0.01500 0.00001 0.00000
B1 -0.01586 0.00639 0.00217
B2 -0.00278 0.00362 -0.00210
B3 -0.00266 -0.00325 0.00019
B4 -0.01942 0.00965 -0.00055
B5 0.05169 0.01976 -0.00029
B6 0.00491 -0.00006 0.00041
B7 -0.00215 -0.00054 0.00100
B8 0.05290 0.01742 -0.00167
O1 0.00097 -0.00370 0.00015
O2 0.00071 -0.00330 -0.00054
O3 0.00465 0.00546 -0.00427
O4 -0.00133 -0.00044 0.00079
O5 0.00685 0.01615 -0.01159
O6 -0.00384 0.00302 0.00175
O7 -0.00385 0.00031 -0.00047
O8 0.00237 0.00519 -0.00355
O9 0.00187 0.00144 -0.00084
O10 -0.00498 -0.01013 -0.00289
O11 0.00337 0.00043 -0.00056
O12 0.00340 -0.00224 0.00075
O13 0.01487 -0.00306 0.03088
O14 -0.00208 -0.00203 0.00080
O15 0.00122 -0.02197 -0.01387
O16 0.00072 0.00128 0.00084
O17 -0.00495 -0.00879 -0.00295
O18 0.00184 0.00070 -0.00140
O19 -0.00070 -0.00107 -0.00209
O20 -0.00164 -0.01986 -0.01233
O21 0.00062 -0.00147 0.00121
O22 0.00971 0.01160 -0.01016
O23 0.00056 0.00139 0.00109
O24 0.01840 -0.00100 0.03289
Ga1 0.01584 -0.00946 0.00318
Ga2 -0.01071 -0.00497 -0.00504
Ga3 -0.00837 0.00043 -0.00181
Ga4 0.01752 -0.00825 0.00343
Ga5 -0.00119 -0.00131 -0.00027
Y1 0.00114 0.00119 0.00051
Y2 0.00977 0.00044 -0.00121
Y3 -0.13935 0.00102 -0.00159

Y3 moved by 0.00008 0.01500 0.00000
B1 -0.00255 0.04800 -0.01389
B2 -0.00164 -0.00791 -0.00124
B3 -0.00154 -0.01483 0.00110
B4 -0.00607 0.05072 -0.01613
B5 -0.02305 -0.01479 0.01675
B6 0.00410 0.00957 -0.00140
B7 -0.00296 0.00910 -0.00084
B8 -0.02232 -0.01868 0.01492
O1 -0.00491 -0.02980 0.00117
O2 -0.00227 0.00429 -0.00770
O3 0.00809 -0.01499 0.00651
O4 0.00123 0.00679 0.00199
O5 0.01297 0.03180 -0.02164
O6 -0.00059 -0.00370 -0.00462
O7 -0.00135 0.00756 0.00070
O8 0.00558 -0.01531 0.00702
O9 0.00017 0.00461 0.00428
O10 0.00053 -0.01618 -0.01049
O11 0.00043 0.00795 -0.00778
O12 -0.00250 -0.02827 0.00169
O13 0.00956 0.02694 0.00153
O14 -0.00174 -0.00794 0.00671
O15 -0.00958 0.02969 0.01705
O16 0.00065 -0.00307 0.00170
O17 0.00080 -0.01518 -0.01030
O18 0.00010 0.00377 0.00378
O19 -0.00077 -0.00543 -0.00118
O20 -0.01354 0.03274 0.01984
O21 0.00387 -0.00823 -0.00511
O22 0.01456 0.02562 -0.01829
O23 0.00092 -0.00450 0.00703
O24 0.00982 0.02886 0.00111
Ga1 0.00994 -0.01714 -0.02216
Ga2 -0.00005 0.02178 0.02087
Ga3 0.00225 0.02723 0.02378
Ga4 0.01139 -0.01527 -0.02217
Ga5 -0.00265 0.00313 -0.00602
Y1 0.00104 -0.00355 0.00809
Y2 0.00173 0.05129 0.00186
Y3 0.00037 -0.18667 0.00151

Y3 moved by 0.00005 0.00398 0.01446
B1 0.01326 -0.02153 -0.00220
B2 0.00262 -0.00018 0.01744
B3 0.00268 -0.00696 0.01946
B4 0.00984 -0.01836 -0.00500
B5 -0.01675 0.02989 0.00695
B6 0.00108 0.00270 0.00494
B7 -0.00596 0.00218 0.00556
B8 -0.01608 0.02672 0.00491
O1 0.00163 -0.00001 0.00542
O2 -0.00659 -0.00359 -0.01725
O3 -0.00451 0.01125 0.00956
O4 0.00133 -0.00299 -0.01589
O5 -0.01376 -0.00435 0.02533
O6 0.00209 -0.00077 -0.01206
O7 -0.00126 -0.00230 -0.01714
O8 -0.00686 0.01084 0.01038
O9 0.00045 0.00755 -0.01208
O10 0.00416 -0.02892 0.00376
O11 -0.00387 0.00014 -0.01727
O12 0.00404 0.00138 0.00606
O13 0.03622 0.00654 0.03251
O14 -0.00294 0.00109 -0.00921
O15 -0.01956 0.01989 0.03201
O16 0.00267 -0.00164 -0.00783
O17 0.00430 -0.02767 0.00364
O18 0.00037 0.00685 -0.01260
O19 0.00125 -0.00396 -0.01078
O20 -0.02398 0.02394 0.03493
O21 0.00653 -0.00520 -0.01262
O22 -0.01138 -0.00933 0.02686
O23 -0.00031 0.00452 -0.00895
O24 0.03903 0.00852 0.03373
Ga1 -0.00236 -0.02538 0.02824
Ga2 0.00274 0.02373 0.02831
Ga3 0.00502 0.02879 0.03143
Ga4 -0.00084 -0.02405 0.02801
Ga5 -0.00145 -0.00628 0.02596
Y1 0.00042 0.00670 0.04110
Y2 -0.00165 0.01826 -0.05403
Y3 -0.00162 -0.04802 -0.25160
```

### The modes' shifts

Each relaxed mode's eigenvector was applied to the two cells' dynamical matrices, which gives its frequency in each to first order and keeps the modes paired. The bulk modulus from the two cells is 4.3408/0.02400 = 180.9 GPa. For the highest mode the slope is (1376.69 − 1355.63)/4.3408 = 4.85 cm⁻¹ per GPa, and its Grüneisen parameter, the modulus times the slope over the frequency, is 180.9 × 4.85/1366.2 = 0.64. An error bar is half the difference between the slopes from squeezing and from stretching, so it holds both the noise and the curvature.

| cm⁻¹ | Symmetry | Squeezed | Stretched | Slope (cm⁻¹ per GPa) | Grüneisen parameter | Kinetic energy and motion |
| --- | --- | --- | --- | --- | --- | --- |
| 68.39 | Au | 65.23 | 71.28 | -1.39 ± 0.03 | -3.69 | Y 53%, Ga 26%, O 19% |
| 100.43 | Au | 99.89 | 100.95 | -0.24 ± 0.01 | -0.44 | Y 71%, O 23% |
| 114.01 | Au | 114.87 | 113.18 | 0.39 ± 0.01 | 0.62 | Y 71%, O 18% |
| 118.11 | Ag | 120.92 | 115.36 | 1.28 ± 0.03 | 1.96 | Ga 47%, O 44% |
| 119.28 | Ag | 121.97 | 116.68 | 1.22 ± 0.02 | 1.85 | Ga 50%, O 41% |
| 120.09 | Au | 121.01 | 119.19 | 0.42 ± 0.01 | 0.63 | Y 70%, O 16% |
| 123.16 | Au | 124.03 | 122.33 | 0.39 ± 0.01 | 0.57 | Y 48%, Ga 25%, O 24% |
| 133.24 | Ag | 133.09 | 133.39 | -0.07 ± 0.01 | -0.10 | O 52%, Ga 42% |
| 139.53 | Au | 140.64 | 138.44 | 0.51 ± 0.02 | 0.66 | Y 55%, Ga 24%, O 19% |
| 141.52 | Au | 142.57 | 140.53 | 0.47 ± 0.01 | 0.60 | Y 41%, Ga 30%, O 26% |
| 148.25 | Au | 150.73 | 145.92 | 1.11 ± 0.01 | 1.35 | Ga 36%, O 32%, Y 28% |
| 162.20 | Au | 164.35 | 160.10 | 0.98 ± 0.02 | 1.09 | Ga 44%, O 33%, Y 17% |
| 162.60 | Au | 164.26 | 160.94 | 0.76 ± 0.03 | 0.85 | Y 48%, Ga 32%, O 17% |
| 173.04 | Au | 175.29 | 170.84 | 1.02 ± 0.02 | 1.07 | Ga 43%, O 32%, Y 20% |
| 178.47 | Ag | 181.10 | 175.91 | 1.20 ± 0.02 | 1.21 | Ga 73%, O 23% |
| 190.30 | Au | 190.93 | 189.59 | 0.31 ± 0.03 | 0.29 | O 55%, Y 24%, Ga 15% |
| 193.83 | Ag | 197.12 | 190.64 | 1.49 ± 0.02 | 1.39 | Ga 58%, O 36% |
| 205.12 | Au | 206.41 | 203.81 | 0.60 ± 0.03 | 0.53 | O 56%, Y 33% |
| 210.62 | Ag | 211.39 | 209.83 | 0.36 ± 0.02 | 0.31 | O 78%; shifts BO₃ groups |
| 213.09 | Au | 215.65 | 210.55 | 1.17 ± 0.03 | 1.00 | Y 42%, Ga 36%, O 19% |
| 216.35 | Ag | 220.91 | 212.00 | 2.05 ± 0.01 | 1.71 | O 53%, Ga 41% |
| 220.35 | Au | 223.47 | 217.28 | 1.43 ± 0.04 | 1.17 | Ga 48%, O 33% |
| 223.96 | Au | 227.87 | 220.14 | 1.78 ± 0.03 | 1.44 | O 45%, Ga 36% |
| 226.41 | Au | 229.38 | 223.48 | 1.36 ± 0.03 | 1.09 | O 54%, Ga 31% |
| 231.88 | Ag | 235.12 | 228.72 | 1.47 ± 0.03 | 1.15 | O 49%, Ga 46% |
| 234.54 | Ag | 236.56 | 232.57 | 0.92 ± 0.02 | 0.71 | O 56%, Ga 38% |
| 240.98 | Au | 244.35 | 237.71 | 1.53 ± 0.02 | 1.15 | O 45%, Ga 42% |
| 241.42 | Ag | 244.47 | 238.45 | 1.39 ± 0.03 | 1.04 | O 81%; shifts BO₃ groups |
| 249.79 | Au | 253.20 | 246.48 | 1.55 ± 0.03 | 1.12 | Ga 45%, O 44% |
| 251.99 | Ag | 254.53 | 249.53 | 1.15 ± 0.02 | 0.83 | O 84% |
| 262.22 | Au | 265.18 | 259.31 | 1.35 ± 0.03 | 0.93 | O 51%, Ga 37% |
| 273.82 | Ag | 277.92 | 269.82 | 1.87 ± 0.03 | 1.23 | O 65%, Ga 29% |
| 277.81 | Au | 280.29 | 275.39 | 1.13 ± 0.02 | 0.74 | O 73%, Ga 18% |
| 281.96 | Ag | 285.58 | 278.44 | 1.64 ± 0.03 | 1.05 | O 80%; shifts BO₃ groups |
| 284.77 | Au | 288.90 | 280.73 | 1.88 ± 0.04 | 1.20 | O 46%, Ga 34%, Y 16% |
| 287.36 | Ag | 290.41 | 284.39 | 1.39 ± 0.03 | 0.87 | O 70%, Ga 25% |
| 288.19 | Au | 293.15 | 283.33 | 2.26 ± 0.04 | 1.42 | O 67%; shifts BO₃ groups |
| 291.36 | Au | 293.97 | 288.81 | 1.19 ± 0.02 | 0.74 | O 71%, Ga 18% |
| 303.62 | Au | 305.86 | 301.42 | 1.02 ± 0.02 | 0.61 | O 75% |
| 304.88 | Ag | 308.38 | 301.47 | 1.59 ± 0.03 | 0.95 | O 82% |
| 312.75 | Ag | 314.75 | 310.81 | 0.91 ± 0.02 | 0.53 | O 75%, Ga 16% |
| 319.05 | Au | 326.70 | 311.65 | 3.47 ± 0.04 | 1.96 | O 81%; turns BO₃ groups |
| 324.80 | Ag | 330.27 | 319.52 | 2.48 ± 0.03 | 1.38 | O 91%; turns BO₃ groups |
| 325.65 | Ag | 331.81 | 319.62 | 2.81 ± 0.05 | 1.56 | O 85%; turns BO₃ groups |
| 332.24 | Au | 338.44 | 326.15 | 2.83 ± 0.06 | 1.54 | O 49%, Ga 32%, Y 15% |
| 347.94 | Au | 354.24 | 341.77 | 2.87 ± 0.05 | 1.49 | O 82% |
| 349.31 | Ag | 352.86 | 345.86 | 1.61 ± 0.03 | 0.84 | O 80% |
| 353.71 | Au | 360.10 | 347.43 | 2.92 ± 0.06 | 1.49 | O 76% |
| 355.51 | Au | 364.84 | 346.29 | 4.27 ± 0.10 | 2.17 | O 83%; turns BO₃ groups |
| 358.94 | Au | 366.94 | 351.09 | 3.65 ± 0.07 | 1.84 | O 81%; turns BO₃ groups |
| 359.67 | Ag | 368.73 | 350.78 | 4.14 ± 0.08 | 2.08 | O 83%; stretches Ga–O |
| 363.26 | Au | 372.03 | 354.64 | 4.00 ± 0.08 | 1.99 | O 82%; turns BO₃ groups |
| 377.07 | Au | 386.93 | 367.37 | 4.51 ± 0.10 | 2.16 | O 77%; turns BO₃ groups |
| 380.65 | Ag | 388.97 | 372.49 | 3.80 ± 0.07 | 1.80 | O 85%; turns BO₃ groups |
| 389.40 | Ag | 397.63 | 381.30 | 3.76 ± 0.08 | 1.75 | O 88%; turns BO₃ groups |
| 394.37 | Ag | 402.80 | 386.09 | 3.85 ± 0.08 | 1.76 | O 90%; turns BO₃ groups |
| 395.90 | Au | 404.84 | 387.11 | 4.08 ± 0.08 | 1.87 | O 81%; turns BO₃ groups |
| 404.58 | Ag | 412.21 | 397.13 | 3.47 ± 0.06 | 1.55 | O 86%; turns BO₃ groups |
| 408.53 | Au | 417.48 | 399.68 | 4.10 ± 0.10 | 1.82 | O 67%, Ga 19%; stretches Ga–O |
| 413.11 | Ag | 420.14 | 406.19 | 3.21 ± 0.07 | 1.41 | O 84%; turns BO₃ groups |
| 420.92 | Ag | 429.34 | 412.63 | 3.85 ± 0.08 | 1.65 | O 78% |
| 430.26 | Au | 440.37 | 420.30 | 4.62 ± 0.10 | 1.94 | O 75%; stretches Ga–O |
| 434.79 | Au | 444.87 | 424.88 | 4.61 ± 0.09 | 1.92 | O 75% |
| 443.36 | Ag | 451.54 | 435.35 | 3.73 ± 0.07 | 1.52 | O 77%, B 21% |
| 448.04 | Au | 456.71 | 439.51 | 3.96 ± 0.08 | 1.60 | O 73%, B 19% |
| 452.75 | Ag | 461.23 | 444.41 | 3.87 ± 0.08 | 1.55 | O 74%, B 19%; stretches Ga–O |
| 471.07 | Ag | 479.39 | 462.94 | 3.79 ± 0.07 | 1.45 | O 66%, B 26% |
| 490.48 | Au | 498.28 | 482.84 | 3.56 ± 0.07 | 1.31 | O 59%, B 30% |
| 497.68 | Ag | 505.89 | 489.64 | 3.74 ± 0.07 | 1.36 | O 72%, B 27% |
| 615.32 | Ag | 620.48 | 610.34 | 2.34 ± 0.03 | 0.69 | O 92%; bends BO₃ groups |
| 618.83 | Au | 624.33 | 613.49 | 2.50 ± 0.04 | 0.73 | O 93%; bends BO₃ groups |
| 622.65 | Au | 628.34 | 617.12 | 2.59 ± 0.04 | 0.75 | O 91%; bends BO₃ groups |
| 630.14 | Ag | 636.03 | 624.40 | 2.68 ± 0.04 | 0.77 | O 94%; bends BO₃ groups |
| 643.39 | Au | 648.91 | 638.01 | 2.51 ± 0.04 | 0.71 | O 92%; bends BO₃ groups |
| 648.70 | Au | 653.99 | 643.54 | 2.41 ± 0.04 | 0.67 | O 91%; bends BO₃ groups |
| 650.07 | Ag | 655.63 | 644.64 | 2.53 ± 0.04 | 0.70 | O 93%; bends BO₃ groups |
| 658.13 | Ag | 663.68 | 652.71 | 2.53 ± 0.04 | 0.69 | O 92%; bends BO₃ groups |
| 658.95 | Au | 664.30 | 653.70 | 2.44 ± 0.05 | 0.67 | O 91%; bends BO₃ groups |
| 667.16 | Au | 673.27 | 661.18 | 2.79 ± 0.05 | 0.76 | O 91%; bends BO₃ groups |
| 667.89 | Ag | 674.02 | 661.89 | 2.79 ± 0.05 | 0.76 | O 92%; bends BO₃ groups |
| 672.96 | Au | 679.55 | 666.52 | 3.00 ± 0.05 | 0.81 | O 90%; bends BO₃ groups |
| 678.88 | Ag | 685.88 | 672.03 | 3.19 ± 0.06 | 0.85 | O 91%; bends BO₃ groups |
| 679.21 | Au | 685.59 | 672.95 | 2.91 ± 0.06 | 0.78 | O 89%; bends BO₃ groups |
| 682.22 | Ag | 688.61 | 675.97 | 2.91 ± 0.06 | 0.77 | O 89%; bends BO₃ groups |
| 687.35 | Ag | 694.42 | 680.44 | 3.22 ± 0.06 | 0.85 | O 93%; bends BO₃ groups |
| 715.95 | Au | 715.09 | 716.80 | -0.39 ± 0.01 | -0.10 | B 74%, O 26%; bends BO₃ groups |
| 728.51 | Ag | 728.45 | 728.58 | -0.03 ± 0.01 | -0.01 | B 66%, O 33%; bends BO₃ groups |
| 730.76 | Au | 730.36 | 731.17 | -0.19 ± 0.01 | -0.05 | B 68%, O 32%; bends BO₃ groups |
| 737.60 | Ag | 737.52 | 737.70 | -0.04 ± 0.01 | -0.01 | B 67%, O 32%; bends BO₃ groups |
| 739.80 | Au | 739.58 | 740.03 | -0.10 ± 0.01 | -0.03 | B 69%, O 31%; bends BO₃ groups |
| 751.38 | Ag | 752.49 | 750.32 | 0.50 ± 0.01 | 0.12 | B 56%, O 44%; bends BO₃ groups |
| 772.41 | Au | 774.44 | 770.45 | 0.92 ± 0.01 | 0.22 | B 56%, O 42%; bends BO₃ groups |
| 790.54 | Ag | 792.85 | 788.29 | 1.05 ± 0.02 | 0.24 | B 56%, O 41%; bends BO₃ groups |
| 930.53 | Ag | 936.76 | 924.31 | 2.87 ± 0.08 | 0.56 | O 99%; stretches B–O symmetrically |
| 932.16 | Au | 938.45 | 925.90 | 2.89 ± 0.08 | 0.56 | O 99%; stretches B–O symmetrically |
| 945.36 | Ag | 952.24 | 938.53 | 3.16 ± 0.08 | 0.60 | O 99%; stretches B–O symmetrically |
| 946.40 | Au | 953.32 | 939.53 | 3.18 ± 0.08 | 0.61 | O 99%; stretches B–O symmetrically |
| 954.03 | Ag | 960.68 | 947.41 | 3.06 ± 0.08 | 0.58 | O 99%; stretches B–O symmetrically |
| 954.12 | Au | 960.81 | 947.46 | 3.07 ± 0.08 | 0.58 | O 99%; stretches B–O symmetrically |
| 963.30 | Au | 970.59 | 956.04 | 3.35 ± 0.09 | 0.63 | O 99%; stretches B–O symmetrically |
| 963.51 | Ag | 970.82 | 956.25 | 3.36 ± 0.09 | 0.63 | O 99%; stretches B–O symmetrically |
| 1210.74 | Ag | 1219.73 | 1201.74 | 4.14 ± 0.12 | 0.62 | B 75%, O 25%; stretches B–O out of phase |
| 1217.31 | Au | 1226.68 | 1207.93 | 4.32 ± 0.13 | 0.64 | B 74%, O 26%; stretches B–O out of phase |
| 1221.46 | Au | 1231.50 | 1211.42 | 4.63 ± 0.13 | 0.68 | B 75%, O 25%; stretches B–O out of phase |
| 1231.00 | Ag | 1241.20 | 1220.81 | 4.70 ± 0.13 | 0.69 | B 76%, O 24%; stretches B–O out of phase |
| 1241.11 | Au | 1250.72 | 1231.49 | 4.43 ± 0.13 | 0.65 | B 74%, O 26%; stretches B–O out of phase |
| 1247.84 | Au | 1258.05 | 1237.64 | 4.70 ± 0.13 | 0.68 | B 75%, O 25%; stretches B–O out of phase |
| 1253.65 | Ag | 1263.68 | 1243.63 | 4.62 ± 0.13 | 0.67 | B 74%, O 26%; stretches B–O out of phase |
| 1260.55 | Ag | 1270.85 | 1250.25 | 4.75 ± 0.13 | 0.68 | B 75%, O 25%; stretches B–O out of phase |
| 1266.60 | Au | 1276.35 | 1256.84 | 4.49 ± 0.13 | 0.64 | B 74%, O 25%; stretches B–O out of phase |
| 1273.95 | Ag | 1283.85 | 1264.06 | 4.56 ± 0.13 | 0.65 | B 74%, O 26%; stretches B–O out of phase |
| 1277.97 | Au | 1288.19 | 1267.77 | 4.70 ± 0.13 | 0.67 | B 73%, O 26%; stretches B–O out of phase |
| 1283.99 | Ag | 1294.37 | 1273.61 | 4.78 ± 0.13 | 0.67 | B 74%, O 26%; stretches B–O out of phase |
| 1295.68 | Au | 1305.68 | 1285.69 | 4.61 ± 0.13 | 0.64 | B 75%, O 25%; stretches B–O out of phase |
| 1324.47 | Ag | 1334.95 | 1314.01 | 4.82 ± 0.13 | 0.66 | B 72%, O 27%; stretches B–O out of phase |
| 1349.22 | Au | 1359.39 | 1339.06 | 4.68 ± 0.13 | 0.63 | B 71%, O 28%; stretches B–O out of phase |
| 1366.15 | Ag | 1376.69 | 1355.63 | 4.85 ± 0.13 | 0.64 | B 72%, O 28%; stretches B–O out of phase |

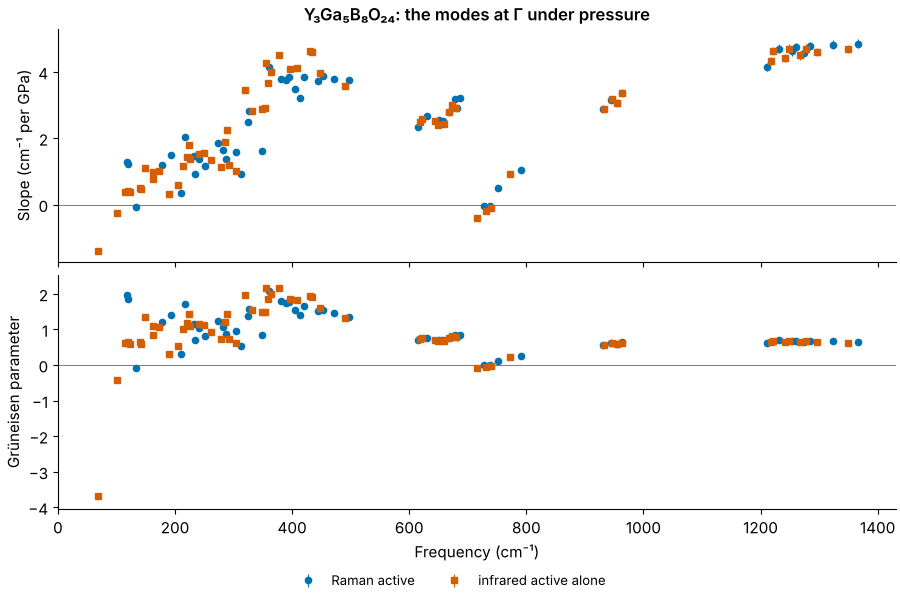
The slope with pressure (top) and the Grüneisen parameter (bottom) of each mode at Γ of polymorph F1 of Y3Ga5B8O24. An error bar is half the difference between the slopes from squeezing and from stretching.

The error bars are numerical, and rounded up. They leave out the functional's own error, which is usually the larger, and all effects of temperature.

```
Our DFT code, r²SCAN+rVV10, the forces in the squeezed cell: 40 atoms (P-1 at rest), 5×3×3 k-points, 500 eV, 4 s (median of 121 runs) on one NVIDIA H100 GPU
Our DFT code, r²SCAN+rVV10, the forces in the stretched cell: 40 atoms (P-1 at rest), 5×3×3 k-points, 500 eV, 4 s (median of 121 runs) on one NVIDIA H100 GPU
```

## The gap against temperature of Y3Ga5B8O24 in polymorph F1

Structure: F1-1 (P-1), 40 atoms; these results are for that ordering alone

Atoms move even at 0 K, and that moves the band edges. The shift is found here by freezing the motion. In a supercell every phonon is given its root mean square amplitude at a temperature, with a random sign, and DFT gives the levels of that one arrangement. Each pattern of signs is calculated forward and reversed, which cancels every term that is odd in the displacements, and several patterns show how much is left of the cross terms between modes. The same signs serve at every temperature. Freezing the atoms is sound between levels that lie far more than a phonon's energy apart, and is rough for closer ones.

The levels are from VASP with r²SCAN+rVV10 at a cutoff of 500 eV. The density is summed at the one wave vector (¼, ¼, ¼) of the supercell, which can split degenerate levels a little, and the wave vectors of the band edges are added with no weight. The weighted point alone sets the Fermi level, so the occupations that VASP prints at the others mean nothing, and the edges are found by counting bands. Only differences from the same supercell at rest are used. A single edge's shift is measured from the cell's mean electrostatic potential, and only the gap's is free of that reference.

### The supercells and their phonons

A displaced supercell samples only the phonons whose waves fit it, so it should be wide in every direction. Among the multiples of the cell of its size, the roundest was taken, and a smaller one to show how much the size matters.

| Supercell | Atoms | Rows, in the cell's vectors | Lengths (Å) | Volume (Å³) |
| --- | --- | --- | --- | --- |
| Main | 160 | −1 0 −1; −1 −1 1; −2 1 0 | 11.50, 12.38, 12.42 | 1550 |
| Small | 80 | 2 0 0; −1 1 0; 0 0 1 | 9.39, 9.40, 10.49 | 775 |

The phonons come from PET-MAD, a potential learned from r²SCAN, which is the one meant here unless another is named, by displacements of 0.02 Å at DFT's lattice. Its atoms were first relaxed, and moved by at most 0.009 Å. The modes are then laid on DFT's own positions. The main supercell has 477 modes besides the translations, all real. Their frequencies in THz are:

```
2.04 2.32 2.32 2.64 2.64 2.83 2.86 2.86 2.94 2.94 2.95 3.04 3.05 3.20 3.20 3.24
3.29 3.29 3.32 3.36 3.36 3.52 3.53 3.53 3.59 3.65 3.66 3.68 3.68 3.89 3.89 3.92
4.07 4.07 4.08 4.12 4.12 4.13 4.18 4.19 4.19 4.23 4.25 4.35 4.35 4.35 4.59 4.65
4.65 4.72 4.82 4.84 4.89 4.89 4.92 4.92 4.96 4.97 4.97 5.04 5.15 5.20 5.27 5.29
5.29 5.30 5.62 5.63 5.63 5.69 5.73 5.82 5.82 5.84 5.87 5.97 5.97 6.04 6.05 6.07
6.08 6.08 6.18 6.18 6.24 6.25 6.27 6.30 6.30 6.39 6.46 6.46 6.47 6.49 6.54 6.54
6.55 6.57 6.63 6.64 6.67 6.67 6.70 6.72 6.72 6.78 6.79 6.79 6.85 6.89 6.95 6.95
6.96 7.00 7.13 7.14 7.22 7.25 7.25 7.29 7.38 7.39 7.39 7.46 7.61 7.61 7.69 7.69
7.73 7.80 7.80 7.89 7.91 7.98 7.98 8.09 8.13 8.15 8.15 8.20 8.20 8.23 8.23 8.32
8.35 8.36 8.37 8.37 8.38 8.43 8.54 8.55 8.55 8.59 8.60 8.64 8.64 8.78 8.78 8.78
8.87 8.88 8.88 8.90 8.91 8.95 8.95 8.97 9.03 9.06 9.06 9.13 9.15 9.22 9.22 9.23
9.29 9.36 9.37 9.42 9.43 9.43 9.48 9.48 9.51 9.62 9.63 9.63 9.72 9.75 9.82 9.82
9.88 9.94 9.94 10.10 10.13 10.13 10.13 10.15 10.29 10.29 10.29 10.29 10.34 10.38 10.51 10.57
10.88 10.88 10.95 10.95 10.95 11.03 11.10 11.10 11.13 11.13 11.13 11.15 11.16 11.22 11.38 11.38
11.38 11.40 11.51 11.53 11.53 11.53 11.55 11.61 11.65 11.70 11.70 11.78 11.92 11.92 11.95 11.97
12.02 12.03 12.03 12.08 12.08 12.09 12.32 12.32 12.32 12.38 12.42 12.42 12.44 12.53 12.58 12.59
12.62 12.62 12.70 12.70 12.70 12.77 12.87 12.92 12.92 12.97 12.98 12.98 13.10 13.13 13.21 13.26
13.52 13.52 13.60 13.60 13.72 13.74 13.85 13.87 13.87 13.99 13.99 14.44 14.45 18.08 18.11 18.11
18.14 18.14 18.16 18.18 18.21 18.36 18.38 18.41 18.51 18.58 18.58 18.59 18.69 18.69 18.72 18.72
18.73 18.89 18.89 18.91 18.91 18.91 18.94 18.97 19.08 19.13 19.14 19.14 19.15 19.32 19.32 19.37
19.38 19.39 19.42 19.42 19.48 19.53 19.53 19.58 19.62 19.64 19.77 19.77 19.79 19.84 19.87 19.89
19.89 19.95 19.95 19.97 19.98 20.02 20.02 20.04 20.06 20.25 20.32 20.32 20.37 21.01 21.25 21.25
21.28 21.32 21.34 21.35 21.37 21.39 21.39 21.50 21.54 21.54 21.61 21.64 21.67 21.70 21.70 21.72
21.75 21.75 21.75 21.78 21.80 21.80 21.95 21.95 21.98 22.01 22.01 22.73 23.24 27.40 27.45 27.52
27.52 27.54 27.54 27.54 27.57 27.87 27.89 27.93 27.93 27.93 27.96 27.96 27.98 28.12 28.14 28.18
28.21 28.21 28.21 28.23 28.23 28.42 28.43 28.43 28.44 28.45 28.45 28.48 28.48 35.34 35.57 35.63
35.63 35.77 35.86 35.86 36.04 36.05 36.16 36.34 36.38 36.38 36.52 36.53 36.68 36.68 36.69 36.72
36.80 36.80 36.80 36.90 36.95 36.95 36.97 37.05 37.19 37.19 37.22 37.31 37.38 37.45 37.45 37.48
37.48 37.57 37.61 37.63 37.63 37.70 37.86 38.00 38.01 38.01 38.04 38.04 38.28 38.51 38.72 38.86
38.86 38.87 39.16 39.18 39.27 39.27 39.62 39.75 39.82 39.82 39.82 40.97 40.97
```

A mode of angular frequency ω has the mean square amplitude σ² = (ħ/2ω) coth(ħω/2kT), in coordinates weighted by the square root of the mass. Summed over the modes, that gives each element's root mean square displacement along one axis, in pm:

| T (K) | B | O | Ga | Y |
| --- | --- | --- | --- | --- |
| 0 | 5.0 | 5.3 | 3.6 | 3.6 |
| 75 | 5.1 | 5.5 | 3.8 | 4.0 |
| 150 | 5.5 | 5.9 | 4.5 | 5.0 |
| 300 | 6.4 | 7.3 | 6.0 | 6.8 |
| 600 | 8.2 | 9.7 | 8.3 | 9.5 |

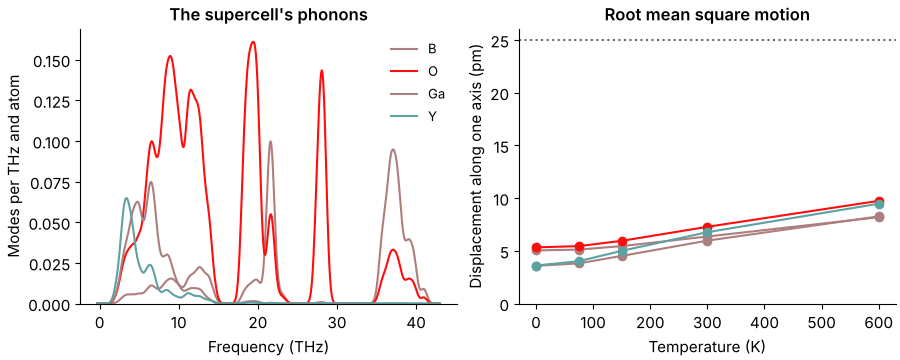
The phonons from which the supercell of 160 atoms is displaced, divided among the elements by their shares of each mode's kinetic energy (left), and each element's harmonic motion (right). Temperatures at which any element passes the dotted line aren't used.

Harmonic motion is taken as a guide only up to 25 pm, and the supercells are displaced as at 0, 300 and 600 K.

### The main supercell, of 160 atoms

At rest its 1064 electrons fill 532 bands. VASP's settings, its cycles and its levels round the gap were:

```
ENCUT = 500
EDIFF = 4.8e-05
NBANDS = 676
ISMEAR = 0
SIGMA = 0.02
METAGGA = R2SCAN
LUSE_VDW = True
BPARAM = 11.95
CPARAM = 0.0093
ISYM = -1
```

```
       N       E                     dE             d eps       ncg     rms          rms(c)
DAV:   1    -0.168851143910E+04   -0.16885E+04   -0.33743E+01  5100   0.169E+01    0.656E+00
DAV:   2    -0.168803556633E+04    0.47587E+00   -0.33925E+00  6120   0.619E+00    0.550E+00
DAV:   3    -0.168806539360E+04   -0.29827E-01   -0.66581E-01  6970   0.203E+00    0.544E+00
DAV:   4    -0.168810544818E+04   -0.40055E-01   -0.23460E-01  7130   0.214E+00    0.392E+00
DAV:   5    -0.168806734401E+04    0.38104E-01   -0.17731E-01  6850   0.970E-01    0.298E+00
DAV:   6    -0.168806278471E+04    0.45593E-02   -0.98222E-02  6980   0.164E+00    0.104E+00
DAV:   7    -0.168806179853E+04    0.98617E-03   -0.19722E-02  6110   0.451E-01    0.557E-01
DAV:   8    -0.168806293989E+04   -0.11414E-02   -0.38190E-03  7060   0.300E-01    0.691E-01
DAV:   9    -0.168806130646E+04    0.16334E-02   -0.95405E-04  6430   0.154E-01    0.367E-01
DAV:  10    -0.168806024891E+04    0.10575E-02   -0.51107E-04  4830   0.562E-02    0.189E-01
DAV:  11    -0.168805973122E+04    0.51769E-03   -0.92418E-05  3660   0.276E-02    0.829E-02
DAV:  12    -0.168805961047E+04    0.12074E-03   -0.35392E-05  3360   0.344E-02    0.517E-02
DAV:  13    -0.168805943533E+04    0.17514E-03   -0.23566E-05  3390   0.203E-02    0.232E-02
DAV:  14    -0.168805936341E+04    0.71921E-04   -0.21394E-05  3280   0.122E-02    0.157E-02
DAV:  15    -0.168805939114E+04   -0.27729E-04   -0.15239E-05  3070   0.110E-02
   1 F= -.16880594E+04 E0= -.16880594E+04  d E =-.227439E-17
```

```
 k-point     1 :       0.2500    0.2500    0.2500
  band No.  band energies     occupation
    527       3.3581      2.00000
    528       3.3811      2.00000
    529       3.4086      2.00000
    530       3.4370      2.00000
    531       3.4528      2.00000
    532       3.5032      2.00000
    533       9.0154      0.00000
    534       9.1030      0.00000
    535       9.4314      0.00000
    536       9.6485      0.00000
    537       9.6605      0.00000
    538       9.6739      0.00000
 k-point     3 :       0.0000    0.0000    0.0000
  band No.  band energies     occupation
    527       3.3222      2.00000
    528       3.3464      2.00000
    529       3.3520      2.00000
    530       3.3913      2.00000
    531       3.4799      2.00000
    532       3.4924      2.00000
    533       8.5692      0.00000
    534       9.5587      0.00000
    535       9.5587      0.00000
    536       9.5879      0.00000
    537       9.6294      0.00000
    538       9.7165      0.00000
```
The first 20 valence levels, from the gap outwards: 3.5032 3.4528 3.4370 3.4086 3.3811 3.3581 3.3376 3.3321 3.2974 3.2851 3.2817 3.2799 3.2735 3.2729 3.2400 3.2237 3.2077 3.1797 3.1603 3.1583

In the supercell's zone the valence edge lies at (0.25, 0.25, 0.25), and the conduction edge at Γ. The gap at rest is 8.5692 − 3.5032 = 5.0660 eV, the energy is −1688.0594 eV, and the root mean square force 0.012 eV/Å.

Vibrations mix levels that are closer than a phonon's energy, which here reaches 169 meV. So each edge is followed as the mean of a group of levels, cut off at the widest spacing that starts within 100 meV of the edge and ends beyond 35 meV. That is one level for the valence edge, at 3.5032 eV, and one level for the conduction edge, at 8.5692 eV. Their separation at rest is 5.0660 eV, and its change is taken as the gap's shift.

#### Main supercell at 0 K

Pattern 1, forward: 12 cycles, energy −1680.1313 eV, root mean square force 1.112 eV/Å.

```
 k-point     1 :       0.2500    0.2500    0.2500
  band No.  band energies     occupation
    527       3.5429      2.00000
    528       3.5719      2.00000
    529       3.5868      2.00000
    530       3.6321      2.00000
    531       3.6620      2.00000
    532       3.6899      2.00000
    533       8.9012      0.00000
    534       9.0417      0.00000
    535       9.2550      0.00000
    536       9.3800      0.00000
    537       9.3954      0.00000
    538       9.4614      0.00000
 k-point     3 :       0.0000    0.0000    0.0000
  band No.  band energies     occupation
    527       3.5327      2.00000
    528       3.5649      2.00000
    529       3.5888      2.00000
    530       3.6167      2.00000
    531       3.6411      2.00000
    532       3.6972      2.00000
    533       8.4963      0.00000
    534       9.2493      0.00000
    535       9.3669      0.00000
    536       9.3910      0.00000
    537       9.4293      0.00000
    538       9.4471      0.00000
```
The first 20 valence levels, from the gap outwards: 3.6899 3.6620 3.6321 3.5868 3.5719 3.5429 3.5269 3.5012 3.4858 3.4572 3.4224 3.4042 3.3930 3.3585 3.3409 3.3176 3.2812 3.2764 3.2666 3.2317

Pattern 1, reversed: 13 cycles, energy −1679.7509 eV, root mean square force 1.228 eV/Å.

```
 k-point     1 :       0.2500    0.2500    0.2500
  band No.  band energies     occupation
    527       3.5854      2.00000
    528       3.6721      2.00000
    529       3.6854      2.00000
    530       3.7362      2.00000
    531       3.8258      2.00000
    532       3.9062      2.00000
    533       8.7336      0.00000
    534       8.9800      0.00000
    535       9.2271      0.00000
    536       9.4026      0.00000
    537       9.4508      0.00000
    538       9.4998      0.00000
 k-point     3 :       0.0000    0.0000    0.0000
  band No.  band energies     occupation
    527       3.6139      2.00000
    528       3.6325      2.00000
    529       3.6725      2.00000
    530       3.7179      2.00000
    531       3.8243      2.00000
    532       3.9068      2.00000
    533       8.4131      0.00000
    534       9.1463      0.00000
    535       9.3562      0.00000
    536       9.4125      0.00000
    537       9.4469      0.00000
    538       9.5180      0.00000
```
The first 20 valence levels, from the gap outwards: 3.9062 3.8258 3.7362 3.6854 3.6721 3.5854 3.5384 3.5225 3.4949 3.4802 3.4537 3.4134 3.3778 3.3476 3.3385 3.3222 3.3016 3.2878 3.2497 3.2419

Pattern 2, forward: 12 cycles, energy −1679.8297 eV, root mean square force 1.185 eV/Å.

```
 k-point     1 :       0.2500    0.2500    0.2500
  band No.  band energies     occupation
    527       3.5691      2.00000
    528       3.5796      2.00000
    529       3.6205      2.00000
    530       3.6474      2.00000
    531       3.6940      2.00000
    532       3.7018      2.00000
    533       8.6718      0.00000
    534       9.0203      0.00000
    535       9.2332      0.00000
    536       9.3747      0.00000
    537       9.5036      0.00000
    538       9.5415      0.00000
 k-point     3 :       0.0000    0.0000    0.0000
  band No.  band energies     occupation
    527       3.5651      2.00000
    528       3.5891      2.00000
    529       3.6038      2.00000
    530       3.6089      2.00000
    531       3.6619      2.00000
    532       3.6887      2.00000
    533       8.3701      0.00000
    534       9.2022      0.00000
    535       9.3495      0.00000
    536       9.4287      0.00000
    537       9.5429      0.00000
    538       9.5679      0.00000
```
The first 20 valence levels, from the gap outwards: 3.7018 3.6940 3.6474 3.6205 3.5796 3.5691 3.4933 3.4589 3.4471 3.4140 3.4023 3.3797 3.3661 3.3312 3.3218 3.3047 3.2977 3.2753 3.2407 3.2218

Pattern 2, reversed: 15 cycles, energy −1680.0775 eV, root mean square force 1.164 eV/Å.

```
 k-point     1 :       0.2500    0.2500    0.2500
  band No.  band energies     occupation
    527       3.5655      2.00000
    528       3.5985      2.00000
    529       3.6479      2.00000
    530       3.6566      2.00000
    531       3.7342      2.00000
    532       3.9291      2.00000
    533       8.8385      0.00000
    534       9.0882      0.00000
    535       9.2259      0.00000
    536       9.3827      0.00000
    537       9.4782      0.00000
    538       9.5547      0.00000
 k-point     3 :       0.0000    0.0000    0.0000
  band No.  band energies     occupation
    527       3.5328      2.00000
    528       3.5783      2.00000
    529       3.6254      2.00000
    530       3.6739      2.00000
    531       3.7191      2.00000
    532       3.9318      2.00000
    533       8.4799      0.00000
    534       9.1836      0.00000
    535       9.4012      0.00000
    536       9.4743      0.00000
    537       9.5097      0.00000
    538       9.5863      0.00000
```
The first 20 valence levels, from the gap outwards: 3.9291 3.7342 3.6566 3.6479 3.5985 3.5655 3.5050 3.4791 3.4444 3.4146 3.3893 3.3698 3.3508 3.3352 3.3176 3.3053 3.2740 3.2640 3.2380 3.2214

Pattern 3, forward: 15 cycles, energy −1679.9311 eV, root mean square force 1.158 eV/Å.

```
 k-point     1 :       0.2500    0.2500    0.2500
  band No.  band energies     occupation
    527       3.5584      2.00000
    528       3.5645      2.00000
    529       3.6245      2.00000
    530       3.6566      2.00000
    531       3.7261      2.00000
    532       3.8188      2.00000
    533       8.5001      0.00000
    534       9.0723      0.00000
    535       9.2811      0.00000
    536       9.4802      0.00000
    537       9.5298      0.00000
    538       9.5557      0.00000
 k-point     3 :       0.0000    0.0000    0.0000
  band No.  band energies     occupation
    527       3.5511      2.00000
    528       3.5597      2.00000
    529       3.5967      2.00000
    530       3.6489      2.00000
    531       3.6971      2.00000
    532       3.8345      2.00000
    533       8.2985      0.00000
    534       9.0410      0.00000
    535       9.4189      0.00000
    536       9.5111      0.00000
    537       9.5649      0.00000
    538       9.6082      0.00000
```
The first 20 valence levels, from the gap outwards: 3.8188 3.7261 3.6566 3.6245 3.5645 3.5584 3.5283 3.5012 3.4868 3.4397 3.4042 3.3896 3.3605 3.3438 3.3186 3.3072 3.2839 3.2578 3.2415 3.2317

Pattern 3, reversed: 13 cycles, energy −1679.9248 eV, root mean square force 1.203 eV/Å.

```
 k-point     1 :       0.2500    0.2500    0.2500
  band No.  band energies     occupation
    527       3.5107      2.00000
    528       3.5453      2.00000
    529       3.6047      2.00000
    530       3.6442      2.00000
    531       3.6711      2.00000
    532       3.6968      2.00000
    533       8.8190      0.00000
    534       8.9714      0.00000
    535       9.3271      0.00000
    536       9.4177      0.00000
    537       9.5218      0.00000
    538       9.5877      0.00000
 k-point     3 :       0.0000    0.0000    0.0000
  band No.  band energies     occupation
    527       3.5237      2.00000
    528       3.5486      2.00000
    529       3.6001      2.00000
    530       3.6111      2.00000
    531       3.6595      2.00000
    532       3.6933      2.00000
    533       8.4582      0.00000
    534       9.2062      0.00000
    535       9.4029      0.00000
    536       9.4557      0.00000
    537       9.5306      0.00000
    538       9.5767      0.00000
```
The first 20 valence levels, from the gap outwards: 3.6968 3.6711 3.6442 3.6047 3.5453 3.5107 3.4979 3.4711 3.4388 3.4245 3.4077 3.3794 3.3633 3.3403 3.3319 3.3098 3.2863 3.2518 3.2304 3.2144

| Pattern | Separation, forward (eV) | Reversed (eV) | Their mean (eV) | Less that at rest (meV) | Valence edge's shift (meV) | Conduction edge's shift (meV) |
| --- | --- | --- | --- | --- | --- | --- |
| 1 | 4.8064 | 4.5069 | 4.6566 | −409.4 | +294.8 | −114.5 |
| 2 | 4.6683 | 4.5508 | 4.6096 | −456.5 | +312.3 | −144.2 |
| 3 | 4.4797 | 4.7614 | 4.6206 | −445.5 | +254.6 | −190.8 |

The mean shift of the gap is −437.1 meV, with a standard error of 14.2 meV over the 3 patterns.

#### Main supercell at 300 K

Pattern 1, forward: 14 cycles, energy −1678.0362 eV, root mean square force 1.145 eV/Å.

```
 k-point     1 :       0.2500    0.2500    0.2500
  band No.  band energies     occupation
    527       3.5885      2.00000
    528       3.6018      2.00000
    529       3.6280      2.00000
    530       3.7007      2.00000
    531       3.7176      2.00000
    532       3.7844      2.00000
    533       8.8507      0.00000
    534       8.9973      0.00000
    535       9.2101      0.00000
    536       9.3266      0.00000
    537       9.3589      0.00000
    538       9.4240      0.00000
 k-point     3 :       0.0000    0.0000    0.0000
  band No.  band energies     occupation
    527       3.5839      2.00000
    528       3.6049      2.00000
    529       3.6259      2.00000
    530       3.6726      2.00000
    531       3.7098      2.00000
    532       3.7859      2.00000
    533       8.4570      0.00000
    534       9.1883      0.00000
    535       9.2814      0.00000
    536       9.3540      0.00000
    537       9.3838      0.00000
    538       9.4388      0.00000
```
The first 20 valence levels, from the gap outwards: 3.7844 3.7176 3.7007 3.6280 3.6018 3.5885 3.5533 3.5324 3.5025 3.4888 3.4577 3.4428 3.4280 3.3912 3.3729 3.3541 3.3203 3.3058 3.2889 3.2561

Pattern 1, reversed: 16 cycles, energy −1677.5004 eV, root mean square force 1.271 eV/Å.

```
 k-point     1 :       0.2500    0.2500    0.2500
  band No.  band energies     occupation
    527       3.6409      2.00000
    528       3.7071      2.00000
    529       3.7336      2.00000
    530       3.7832      2.00000
    531       3.8583      2.00000
    532       4.0018      2.00000
    533       8.6521      0.00000
    534       8.9241      0.00000
    535       9.1625      0.00000
    536       9.3427      0.00000
    537       9.4117      0.00000
    538       9.4465      0.00000
 k-point     3 :       0.0000    0.0000    0.0000
  band No.  band energies     occupation
    527       3.6388      2.00000
    528       3.6780      2.00000
    529       3.7194      2.00000
    530       3.7764      2.00000
    531       3.8532      2.00000
    532       4.0029      2.00000
    533       8.3597      0.00000
    534       9.0402      0.00000
    535       9.2873      0.00000
    536       9.3600      0.00000
    537       9.4006      0.00000
    538       9.4873      0.00000
```
The first 20 valence levels, from the gap outwards: 4.0018 3.8583 3.7832 3.7336 3.7071 3.6409 3.5877 3.5799 3.5546 3.5311 3.4984 3.4630 3.4309 3.3924 3.3799 3.3540 3.3325 3.3106 3.2746 3.2571

Pattern 2, forward: 18 cycles, energy −1677.4988 eV, root mean square force 1.237 eV/Å.

```
 k-point     1 :       0.2500    0.2500    0.2500
  band No.  band energies     occupation
    527       3.5955      2.00000
    528       3.6243      2.00000
    529       3.6437      2.00000
    530       3.6820      2.00000
    531       3.7251      2.00000
    532       3.7453      2.00000
    533       8.6422      0.00000
    534       8.9980      0.00000
    535       9.1863      0.00000
    536       9.2828      0.00000
    537       9.4594      0.00000
    538       9.5222      0.00000
 k-point     3 :       0.0000    0.0000    0.0000
  band No.  band energies     occupation
    527       3.6095      2.00000
    528       3.6205      2.00000
    529       3.6345      2.00000
    530       3.6478      2.00000
    531       3.6868      2.00000
    532       3.7234      2.00000
    533       8.3422      0.00000
    534       9.1631      0.00000
    535       9.2800      0.00000
    536       9.4011      0.00000
    537       9.4503      0.00000
    538       9.5233      0.00000
```
The first 20 valence levels, from the gap outwards: 3.7453 3.7251 3.6820 3.6437 3.6243 3.5955 3.5389 3.5171 3.4789 3.4489 3.4389 3.3978 3.3844 3.3661 3.3534 3.3406 3.3137 3.3073 3.2606 3.2436

Pattern 2, reversed: 12 cycles, energy −1678.0772 eV, root mean square force 1.183 eV/Å.

```
 k-point     1 :       0.2500    0.2500    0.2500
  band No.  band energies     occupation
    527       3.5926      2.00000
    528       3.6271      2.00000
    529       3.6887      2.00000
    530       3.7217      2.00000
    531       3.7763      2.00000
    532       3.9501      2.00000
    533       8.7781      0.00000
    534       9.0215      0.00000
    535       9.1623      0.00000
    536       9.3268      0.00000
    537       9.4455      0.00000
    538       9.5215      0.00000
 k-point     3 :       0.0000    0.0000    0.0000
  band No.  band energies     occupation
    527       3.5663      2.00000
    528       3.6082      2.00000
    529       3.6775      2.00000
    530       3.7289      2.00000
    531       3.7690      2.00000
    532       3.9509      2.00000
    533       8.4312      0.00000
    534       9.0781      0.00000
    535       9.3356      0.00000
    536       9.4401      0.00000
    537       9.4890      0.00000
    538       9.5446      0.00000
```
The first 20 valence levels, from the gap outwards: 3.9501 3.7763 3.7217 3.6887 3.6271 3.5926 3.5239 3.5080 3.4612 3.4393 3.4112 3.3869 3.3704 3.3577 3.3383 3.3261 3.2982 3.2877 3.2567 3.2366

Pattern 3, forward: 16 cycles, energy −1677.7394 eV, root mean square force 1.202 eV/Å.

```
 k-point     1 :       0.2500    0.2500    0.2500
  band No.  band energies     occupation
    527       3.5836      2.00000
    528       3.6151      2.00000
    529       3.6662      2.00000
    530       3.7228      2.00000
    531       3.7529      2.00000
    532       3.8862      2.00000
    533       8.3997      0.00000
    534       9.0217      0.00000
    535       9.2432      0.00000
    536       9.4562      0.00000
    537       9.5011      0.00000
    538       9.5432      0.00000
 k-point     3 :       0.0000    0.0000    0.0000
  band No.  band energies     occupation
    527       3.5808      2.00000
    528       3.6028      2.00000
    529       3.6401      2.00000
    530       3.7121      2.00000
    531       3.7470      2.00000
    532       3.8932      2.00000
    533       8.2202      0.00000
    534       8.9672      0.00000
    535       9.3672      0.00000
    536       9.5129      0.00000
    537       9.5361      0.00000
    538       9.5792      0.00000
```
The first 20 valence levels, from the gap outwards: 3.8862 3.7529 3.7228 3.6662 3.6151 3.5836 3.5501 3.5206 3.5017 3.4602 3.4210 3.4099 3.3828 3.3694 3.3371 3.3153 3.2993 3.2821 3.2641 3.2502

Pattern 3, reversed: 14 cycles, energy −1677.8264 eV, root mean square force 1.235 eV/Å.

```
 k-point     1 :       0.2500    0.2500    0.2500
  band No.  band energies     occupation
    527       3.5471      2.00000
    528       3.5820      2.00000
    529       3.6319      2.00000
    530       3.6777      2.00000
    531       3.7197      2.00000
    532       3.7754      2.00000
    533       8.7570      0.00000
    534       8.9286      0.00000
    535       9.2877      0.00000
    536       9.3967      0.00000
    537       9.4872      0.00000
    538       9.5436      0.00000
 k-point     3 :       0.0000    0.0000    0.0000
  band No.  band energies     occupation
    527       3.5745      2.00000
    528       3.5796      2.00000
    529       3.6335      2.00000
    530       3.6484      2.00000
    531       3.7191      2.00000
    532       3.7597      2.00000
    533       8.4157      0.00000
    534       9.1385      0.00000
    535       9.3652      0.00000
    536       9.4185      0.00000
    537       9.4853      0.00000
    538       9.5332      0.00000
```
The first 20 valence levels, from the gap outwards: 3.7754 3.7197 3.6777 3.6319 3.5820 3.5471 3.5322 3.4906 3.4654 3.4483 3.4265 3.4089 3.3833 3.3565 3.3443 3.3188 3.3078 3.2701 3.2414 3.2270

| Pattern | Separation, forward (eV) | Reversed (eV) | Their mean (eV) | Less that at rest (meV) | Valence edge's shift (meV) | Conduction edge's shift (meV) |
| --- | --- | --- | --- | --- | --- | --- |
| 1 | 4.6726 | 4.3579 | 4.5152 | −550.8 | +389.9 | −160.8 |
| 2 | 4.5969 | 4.4811 | 4.5390 | −527.0 | +344.5 | −182.5 |
| 3 | 4.3340 | 4.6403 | 4.4871 | −578.9 | +327.6 | −251.3 |

The mean shift of the gap is −552.2 meV, with a standard error of 15.0 meV over the 3 patterns.

#### Main supercell at 600 K

Pattern 1, forward: 14 cycles, energy −1673.1847 eV, root mean square force 1.285 eV/Å.

```
 k-point     1 :       0.2500    0.2500    0.2500
  band No.  band energies     occupation
    527       3.6660      2.00000
    528       3.7000      2.00000
    529       3.7103      2.00000
    530       3.7915      2.00000
    531       3.8412      2.00000
    532       3.9244      2.00000
    533       8.7497      0.00000
    534       8.9128      0.00000
    535       9.0990      0.00000
    536       9.2155      0.00000
    537       9.2670      0.00000
    538       9.3452      0.00000
 k-point     3 :       0.0000    0.0000    0.0000
  band No.  band energies     occupation
    527       3.6618      2.00000
    528       3.6951      2.00000
    529       3.7200      2.00000
    530       3.7777      2.00000
    531       3.8272      2.00000
    532       3.9230      2.00000
    533       8.3796      0.00000
    534       9.0599      0.00000
    535       9.1464      0.00000
    536       9.2369      0.00000
    537       9.3067      0.00000
    538       9.3685      0.00000
```
The first 20 valence levels, from the gap outwards: 3.9244 3.8412 3.7915 3.7103 3.7000 3.6660 3.6190 3.6066 3.5710 3.5475 3.5377 3.5178 3.4933 3.4560 3.4434 3.4201 3.3929 3.3602 3.3482 3.3243

Pattern 1, reversed: 14 cycles, energy −1672.2734 eV, root mean square force 1.435 eV/Å.

```
 k-point     1 :       0.2500    0.2500    0.2500
  band No.  band energies     occupation
    527       3.7559      2.00000
    528       3.8067      2.00000
    529       3.8359      2.00000
    530       3.8849      2.00000
    531       3.9591      2.00000
    532       4.1646      2.00000
    533       8.4942      0.00000
    534       8.8141      0.00000
    535       9.0479      0.00000
    536       9.2496      0.00000
    537       9.3066      0.00000
    538       9.3560      0.00000
 k-point     3 :       0.0000    0.0000    0.0000
  band No.  band energies     occupation
    527       3.7598      2.00000
    528       3.7826      2.00000
    529       3.8241      2.00000
    530       3.8899      2.00000
    531       3.9516      2.00000
    532       4.1646      2.00000
    533       8.2484      0.00000
    534       8.8637      0.00000
    535       9.1581      0.00000
    536       9.2530      0.00000
    537       9.3192      0.00000
    538       9.4023      0.00000
```
The first 20 valence levels, from the gap outwards: 4.1646 3.9591 3.8849 3.8359 3.8067 3.7559 3.7068 3.6870 3.6717 3.6120 3.5899 3.5570 3.5349 3.4642 3.4519 3.4286 3.4063 3.3682 3.3253 3.3065

Pattern 2, forward: 15 cycles, energy −1672.0972 eV, root mean square force 1.416 eV/Å.

```
 k-point     1 :       0.2500    0.2500    0.2500
  band No.  band energies     occupation
    527       3.6587      2.00000
    528       3.6942      2.00000
    529       3.7101      2.00000
    530       3.7611      2.00000
    531       3.8081      2.00000
    532       3.8523      2.00000
    533       8.5246      0.00000
    534       8.9209      0.00000
    535       9.0616      0.00000
    536       9.1544      0.00000
    537       9.3729      0.00000
    538       9.4288      0.00000
 k-point     3 :       0.0000    0.0000    0.0000
  band No.  band energies     occupation
    527       3.6785      2.00000
    528       3.6952      2.00000
    529       3.7137      2.00000
    530       3.7422      2.00000
    531       3.7791      2.00000
    532       3.8191      2.00000
    533       8.2486      0.00000
    534       9.0133      0.00000
    535       9.1614      0.00000
    536       9.3036      0.00000
    537       9.3485      0.00000
    538       9.4154      0.00000
```
The first 20 valence levels, from the gap outwards: 3.8523 3.8081 3.7611 3.7101 3.6942 3.6587 3.6254 3.5936 3.5478 3.5258 3.5057 3.4706 3.4475 3.4335 3.4102 3.3893 3.3718 3.3597 3.3088 3.2910

Pattern 2, reversed: 16 cycles, energy −1673.4256 eV, root mean square force 1.300 eV/Å.

```
 k-point     1 :       0.2500    0.2500    0.2500
  band No.  band energies     occupation
    527       3.6468      2.00000
    528       3.7028      2.00000
    529       3.7689      2.00000
    530       3.8370      2.00000
    531       3.8680      2.00000
    532       4.0270      2.00000
    533       8.6526      0.00000
    534       8.9185      0.00000
    535       9.0536      0.00000
    536       9.2248      0.00000
    537       9.3655      0.00000
    538       9.4440      0.00000
 k-point     3 :       0.0000    0.0000    0.0000
  band No.  band energies     occupation
    527       3.6241      2.00000
    528       3.6913      2.00000
    529       3.7702      2.00000
    530       3.8337      2.00000
    531       3.8683      2.00000
    532       4.0255      2.00000
    533       8.3410      0.00000
    534       8.9111      0.00000
    535       9.2170      0.00000
    536       9.3398      0.00000
    537       9.4214      0.00000
    538       9.4781      0.00000
```
The first 20 valence levels, from the gap outwards: 4.0270 3.8680 3.8370 3.7689 3.7028 3.6468 3.5900 3.5500 3.5158 3.4956 3.4656 3.4358 3.4159 3.4055 3.3877 3.3778 3.3447 3.3292 3.2950 3.2759

Pattern 3, forward: 13 cycles, energy −1672.6705 eV, root mean square force 1.361 eV/Å.

```
 k-point     1 :       0.2500    0.2500    0.2500
  band No.  band energies     occupation
    527       3.6550      2.00000
    528       3.7171      2.00000
    529       3.7653      2.00000
    530       3.8425      2.00000
    531       3.8872      2.00000
    532       4.0031      2.00000
    533       8.1663      0.00000
    534       8.9286      0.00000
    535       9.1664      0.00000
    536       9.3846      0.00000
    537       9.4363      0.00000
    538       9.4957      0.00000
 k-point     3 :       0.0000    0.0000    0.0000
  band No.  band energies     occupation
    527       3.6508      2.00000
    528       3.7029      2.00000
    529       3.7464      2.00000
    530       3.8469      2.00000
    531       3.8797      2.00000
    532       4.0080      2.00000
    533       8.0321      0.00000
    534       8.8260      0.00000
    535       9.2734      0.00000
    536       9.4544      0.00000
    537       9.4630      0.00000
    538       9.5221      0.00000
```
The first 20 valence levels, from the gap outwards: 4.0031 3.8872 3.8425 3.7653 3.7171 3.6550 3.6170 3.5802 3.5536 3.5226 3.4884 3.4595 3.4452 3.4240 3.4124 3.3672 3.3461 3.3342 3.3174 3.2938

Pattern 3, reversed: 14 cycles, energy −1672.9568 eV, root mean square force 1.371 eV/Å.

```
 k-point     1 :       0.2500    0.2500    0.2500
  band No.  band energies     occupation
    527       3.6384      2.00000
    528       3.6833      2.00000
    529       3.7174      2.00000
    530       3.7670      2.00000
    531       3.8309      2.00000
    532       3.9184      2.00000
    533       8.6485      0.00000
    534       8.8402      0.00000
    535       9.2019      0.00000
    536       9.3223      0.00000
    537       9.4092      0.00000
    538       9.4597      0.00000
 k-point     3 :       0.0000    0.0000    0.0000
  band No.  band energies     occupation
    527       3.6660      2.00000
    528       3.6819      2.00000
    529       3.7176      2.00000
    530       3.7525      2.00000
    531       3.8291      2.00000
    532       3.9039      2.00000
    533       8.3318      0.00000
    534       9.0160      0.00000
    535       9.2702      0.00000
    536       9.3397      0.00000
    537       9.4058      0.00000
    538       9.4542      0.00000
```
The first 20 valence levels, from the gap outwards: 3.9184 3.8309 3.7670 3.7174 3.6833 3.6384 3.6047 3.5651 3.5255 3.4931 3.4771 3.4704 3.4414 3.4049 3.3802 3.3661 3.3530 3.3153 3.2828 3.2752

| Pattern | Separation, forward (eV) | Reversed (eV) | Their mean (eV) | Less that at rest (meV) | Valence edge's shift (meV) | Conduction edge's shift (meV) |
| --- | --- | --- | --- | --- | --- | --- |
| 1 | 4.4552 | 4.0838 | 4.2695 | −796.5 | +541.3 | −255.2 |
| 2 | 4.3963 | 4.3140 | 4.3552 | −710.9 | +436.5 | −274.4 |
| 3 | 4.0290 | 4.4134 | 4.2212 | −844.8 | +457.5 | −387.2 |

The mean shift of the gap is −784.1 meV, with a standard error of 39.2 meV over the 3 patterns.

### The small supercell, of 80 atoms

At rest its 532 electrons fill 266 bands. VASP's settings, its cycles and its levels round the gap were:

```
ENCUT = 500
EDIFF = 2.4e-05
NBANDS = 338
ISMEAR = 0
SIGMA = 0.02
METAGGA = R2SCAN
LUSE_VDW = True
BPARAM = 11.95
CPARAM = 0.0093
ISYM = -1
```

```
       N       E                     dE             d eps       ncg     rms          rms(c)
DAV:   1    -0.844377595236E+03   -0.84438E+03   -0.16228E+01  2715   0.165E+01    0.456E+00
DAV:   2    -0.844147151763E+03    0.23044E+00   -0.16631E+00  3255   0.573E+00    0.428E+00
DAV:   3    -0.844160117073E+03   -0.12965E-01   -0.25067E-01  3675   0.159E+00    0.427E+00
DAV:   4    -0.844181555889E+03   -0.21439E-01   -0.11228E-01  3735   0.235E+00    0.198E+00
DAV:   5    -0.844149446942E+03    0.32109E-01   -0.76388E-02  3135   0.866E-01    0.170E+00
DAV:   6    -0.844154849419E+03   -0.54025E-02   -0.21180E-02  3435   0.879E-01    0.480E-01
DAV:   7    -0.844154896840E+03   -0.47421E-04   -0.34914E-03  3225   0.213E-01    0.450E-01
DAV:   8    -0.844154600137E+03    0.29670E-03   -0.64854E-04  3690   0.105E-01    0.369E-01
DAV:   9    -0.844153146403E+03    0.14537E-02   -0.33562E-04  3315   0.111E-01    0.776E-02
DAV:  10    -0.844153159664E+03   -0.13260E-04   -0.60955E-05  2010   0.641E-02    0.607E-02
DAV:  11    -0.844153191532E+03   -0.31868E-04   -0.40183E-05  1950   0.417E-02    0.262E-02
DAV:  12    -0.844153212885E+03   -0.21353E-04   -0.23991E-05  1800   0.222E-02
   1 F= -.84415321E+03 E0= -.84415321E+03  d E =-.680078E-45
```

```
 k-point     3 :       0.0000    0.0000    0.0000
  band No.  band energies     occupation
    261       3.3323      2.00000
    262       3.3428      2.00000
    263       3.3675      2.00000
    264       3.3807      2.00000
    265       3.4770      2.00000
    266       3.5312      2.00000
    267       8.5673      0.00000
    268       9.5873      0.00000
    269       9.6299      0.00000
    270       9.6322      0.00000
    271       9.6713      0.00000
    272       9.8063      0.00000
```

In the supercell's zone the valence edge lies at Γ, and the conduction edge at Γ. The gap at rest is 8.5673 − 3.5312 = 5.0361 eV, the energy is −844.1532 eV, and the root mean square force 0.013 eV/Å.

Vibrations mix levels that are closer than a phonon's energy, which here reaches 164 meV. So each edge is followed as the mean of a group of levels, cut off at the widest spacing that starts within 100 meV of the edge and ends beyond 35 meV. That is the mean of 2 levels within 0.054 eV for the valence edge, at 3.5041 eV, and one level for the conduction edge, at 8.5673 eV. Their separation at rest is 5.0632 eV, and its change is taken as the gap's shift.

#### Small supercell at 300 K

Pattern 1, forward: 12 cycles, energy −839.0025 eV, root mean square force 1.173 eV/Å.

```
 k-point     3 :       0.0000    0.0000    0.0000
  band No.  band energies     occupation
    261       3.4410      2.00000
    262       3.5074      2.00000
    263       3.5674      2.00000
    264       3.5980      2.00000
    265       3.6316      2.00000
    266       3.7259      2.00000
    267       8.4076      0.00000
    268       9.3378      0.00000
    269       9.5178      0.00000
    270       9.5700      0.00000
    271       9.6165      0.00000
    272       9.6271      0.00000
```

Pattern 1, reversed: 13 cycles, energy −839.0236 eV, root mean square force 1.236 eV/Å.

```
 k-point     3 :       0.0000    0.0000    0.0000
  band No.  band energies     occupation
    261       3.5088      2.00000
    262       3.5302      2.00000
    263       3.5717      2.00000
    264       3.6450      2.00000
    265       3.7672      2.00000
    266       3.8572      1.99950
    267       8.4784      0.00000
    268       9.3623      0.00000
    269       9.5147      0.00000
    270       9.5454      0.00000
    271       9.6575      0.00000
    272       9.7003      0.00000
```

Pattern 2, forward: 14 cycles, energy −839.1607 eV, root mean square force 1.130 eV/Å.

```
 k-point     3 :       0.0000    0.0000    0.0000
  band No.  band energies     occupation
    261       3.4768      2.00000
    262       3.5093      2.00000
    263       3.5459      2.00000
    264       3.5557      2.00000
    265       3.6576      2.00000
    266       3.8614      2.00000
    267       8.3524      0.00000
    268       9.3099      0.00000
    269       9.4905      0.00000
    270       9.5821      0.00000
    271       9.6276      0.00000
    272       9.6701      0.00000
```

Pattern 2, reversed: 14 cycles, energy −838.9115 eV, root mean square force 1.270 eV/Å.

```
 k-point     3 :       0.0000    0.0000    0.0000
  band No.  band energies     occupation
    261       3.4466      2.00000
    262       3.5078      2.00000
    263       3.6152      2.00000
    264       3.6319      2.00000
    265       3.6803      2.00000
    266       3.7692      1.99997
    267       8.3887      0.00000
    268       9.2494      0.00000
    269       9.4623      0.00000
    270       9.5932      0.00000
    271       9.6542      0.00000
    272       9.7414      0.00000
```

| Pattern | Separation, forward (eV) | Reversed (eV) | Their mean (eV) | Less that at rest (meV) | Valence edge's shift (meV) | Conduction edge's shift (meV) |
| --- | --- | --- | --- | --- | --- | --- |
| 1 | 4.7289 | 4.6662 | 4.6975 | −365.7 | +241.4 | −124.3 |
| 2 | 4.5929 | 4.6639 | 4.6284 | −434.8 | +238.0 | −196.7 |

The mean shift of the gap is −400.2 meV, with a standard error of 34.6 meV over the 2 patterns.

### Wider groups of levels

Displacements also make the edge's levels repel those a little further out. That narrows the gap in the real crystal too, but a supercell holds only a few of those levels, and one that happens to lie close can push far too hard. In a flat band the outermost level is also just that of the site which the displacements favour most. The mean of a wider group, cut off at the widest spacing between 0.15 and 0.35 eV from the edge, has none of these effects among its own levels, real or not, though it keeps those with deeper ones, and may take in other bands that move differently. Its difference from the edge's own shift is counted as an error. In the main supercell the wide groups have 20 and 1 of the valence and conduction levels, whose means lie 5.2657 eV apart at rest. In the small supercell the wide groups have 2 and 1 of the valence and conduction levels, whose means lie 5.0632 eV apart at rest.

| Supercell | T (K) | Pattern | Separation, forward (eV) | Reversed (eV) | Their mean less that at rest (meV) |
| --- | --- | --- | --- | --- | --- |
| Main | 0 | 1 | 5.0488 | 4.9240 | −279.2 |
| Main | 0 | 2 | 4.9318 | 5.0279 | −285.8 |
| Main | 0 | 3 | 4.8463 | 5.0272 | −328.9 |
| Main | 300 | 1 | 4.9712 | 4.8261 | −367.0 |
| Main | 300 | 2 | 4.8719 | 4.9533 | −353.1 |
| Main | 300 | 3 | 4.7407 | 4.9580 | −416.4 |
| Main | 600 | 1 | 4.8160 | 4.6225 | −546.4 |
| Main | 600 | 2 | 4.7103 | 4.8042 | −508.4 |
| Main | 600 | 3 | 4.4805 | 4.8063 | −622.3 |
| Small | 300 | 1 | 4.7289 | 4.6662 | −365.7 |
| Small | 300 | 2 | 4.5929 | 4.6639 | −434.8 |

### The amplitudes against DFT's forces

The displaced supercells also test the amplitudes. DFT's forces F do the work W = −F·u against the displacements u, which for harmonic motion is twice the energy E above rest. So 2E − W/2 is the quadratic part of DFT's energy, which should equal the potential's harmonic energy, and W/2 − E is the quartic part.

| T (K) | Pattern | Potential's harmonic energy (eV) | E, mean of the pair (eV) | W, mean of the pair (eV) | Quadratic part (eV) | Quartic part (eV) |
| --- | --- | --- | --- | --- | --- | --- |
| 0 | 1 | 7.823 | 8.118 | 16.223 | 8.125 | −0.007 |
| 0 | 2 | 7.823 | 8.106 | 16.205 | 8.109 | −0.003 |
| 0 | 3 | 7.823 | 8.131 | 16.250 | 8.138 | −0.006 |
| 300 | 1 | 9.872 | 10.291 | 20.661 | 10.252 | 0.040 |
| 300 | 2 | 9.872 | 10.271 | 20.596 | 10.245 | 0.027 |
| 300 | 3 | 9.872 | 10.276 | 20.585 | 10.261 | 0.016 |
| 600 | 1 | 14.556 | 15.330 | 31.049 | 15.136 | 0.194 |
| 600 | 2 | 14.556 | 15.298 | 30.968 | 15.112 | 0.186 |
| 600 | 3 | 14.556 | 15.246 | 30.699 | 15.142 | 0.104 |

The mean work over twice the potential's mean harmonic energy is r = 1.037 at 0 K, r = 1.044 at 300 K and r = 1.062 at 600 K. A ratio above 1, from either part, means that DFT's own amplitudes would be smaller. Their squares, and with them the shift, go as 1/√r at 0 K and nearer to 1/r when warm.

### Polar waves longer than the supercell

A periodic supercell holds no wave longer than itself, and so misses the long-range field of those longitudinal optical phonons, which binds a free electron and a free hole. That part is added by Fröhlich's model, to lowest order, over a sphere of wave vectors with the volume of the supercell's zone. Its radius is q = (6π²/1550)^(1/3) = 0.3368 Å⁻¹. A phonon of energy ħω and strength s moves an edge of mass m into the gap by s (e²k/π) [(n + 1) arctan(q/k) + (n/2) ln|(q − k)/(q + k)|], where k = √(2mω/ħ), n is its Bose occupation and e² = 14.400 eV Å. The second term, for absorption, works against the first, so this part need not grow on warming. Its singularity at q = k is rounded off over a tenth of k.

The phonons and strengths are the poles of the inverse of the direction-averaged permittivity, from this structure's Born charges, modes at Γ and electronic permittivity, ε∞ = 3.378. Those three are taken from the calculation of the permittivity and Born charges, by perturbation theory and finite displacements. The strengths add up to 0.2163, which is 1/ε∞ less the inverse of the static permittivity. The bands' curvatures are second differences of VASP's r²SCAN levels in the relaxed structure, at each edge and 0.05 Å⁻¹ to either side of it:

| Inverse mass (1/mₑ) | Along x | Along y | Along z |
| --- | --- | --- | --- |
| Holes | 0.593 | 0.168 | 0.142 |
| Electrons | 1.900 | 1.974 | 0.483 |

The masses are the inverses of these. The formula is averaged over 400 directions d, along each of which the inverse mass is the sum of d²/m over x, y and z.

| Phonon (meV) | Strength s | Hole at 0 K (meV) | Electron at 0 K (meV) | Hole at 300 K (meV) | Electron at 300 K (meV) | Hole at 600 K (meV) | Electron at 600 K (meV) |
| --- | --- | --- | --- | --- | --- | --- | --- |
| 8.65 | 0.0029 | 1.6 | 0.8 | 4.7 | 2.6 | 8.4 | 4.8 |
| 12.51 | 0.0006 | 0.4 | 0.2 | 0.8 | 0.5 | 1.3 | 0.8 |
| 14.19 | 0.0004 | 0.2 | 0.1 | 0.5 | 0.3 | 0.8 | 0.5 |
| 15.53 | 0.0018 | 1.2 | 0.6 | 2.2 | 1.3 | 3.6 | 2.2 |
| 17.37 | 0.0002 | 0.1 | 0.1 | 0.2 | 0.1 | 0.3 | 0.2 |
| 17.74 | 0.0009 | 0.6 | 0.3 | 1.0 | 0.6 | 1.6 | 1.0 |
| 19.00 | 0.0039 | 2.9 | 1.5 | 4.5 | 2.7 | 6.8 | 4.4 |
| 20.47 | 0.0026 | 2.0 | 1.1 | 2.9 | 1.8 | 4.4 | 2.9 |
| 21.59 | 0.0010 | 0.8 | 0.4 | 1.1 | 0.7 | 1.6 | 1.1 |
| 24.95 | 0.0055 | 4.4 | 2.4 | 5.9 | 3.6 | 8.2 | 5.6 |
| 25.60 | 0.0022 | 1.8 | 1.0 | 2.3 | 1.4 | 3.2 | 2.2 |
| 26.51 | 0.0006 | 0.5 | 0.3 | 0.6 | 0.4 | 0.8 | 0.6 |
| 27.62 | 0.0006 | 0.5 | 0.3 | 0.6 | 0.4 | 0.9 | 0.6 |
| 27.95 | 0.0006 | 0.5 | 0.3 | 0.7 | 0.4 | 0.9 | 0.6 |
| 28.43 | 0.0038 | 3.2 | 1.8 | 4.0 | 2.5 | 5.3 | 3.7 |
| 30.34 | 0.0019 | 1.7 | 0.9 | 2.0 | 1.2 | 2.6 | 1.8 |
| 31.53 | 0.0033 | 2.9 | 1.6 | 3.4 | 2.1 | 4.3 | 3.1 |
| 33.35 | 0.0055 | 4.9 | 2.7 | 5.6 | 3.6 | 7.0 | 5.2 |
| 34.78 | 0.0020 | 1.8 | 1.0 | 2.0 | 1.3 | 2.4 | 1.8 |
| 35.63 | 0.0010 | 0.9 | 0.5 | 1.0 | 0.7 | 1.3 | 0.9 |
| 35.95 | 0.0027 | 2.4 | 1.4 | 2.7 | 1.7 | 3.3 | 2.5 |
| 36.25 | 0.0030 | 2.7 | 1.5 | 3.0 | 1.9 | 3.6 | 2.7 |
| 37.74 | 0.0008 | 0.7 | 0.4 | 0.8 | 0.5 | 0.9 | 0.7 |
| 40.10 | 0.0025 | 2.3 | 1.3 | 2.5 | 1.6 | 2.9 | 2.2 |
| 41.43 | 0.0012 | 1.2 | 0.7 | 1.2 | 0.8 | 1.4 | 1.1 |
| 43.32 | 0.0003 | 0.3 | 0.2 | 0.3 | 0.2 | 0.3 | 0.3 |
| 44.33 | 0.0003 | 0.3 | 0.1 | 0.3 | 0.2 | 0.3 | 0.2 |
| 44.82 | 0.0003 | 0.3 | 0.2 | 0.3 | 0.2 | 0.4 | 0.3 |
| 46.49 | 0.0016 | 1.6 | 0.9 | 1.6 | 1.1 | 1.8 | 1.4 |
| 48.13 | 0.0077 | 7.6 | 4.4 | 7.8 | 5.0 | 8.3 | 6.6 |
| 49.76 | 0.0038 | 3.8 | 2.2 | 3.9 | 2.5 | 4.0 | 3.3 |
| 52.41 | 0.0095 | 9.5 | 5.6 | 9.6 | 6.2 | 9.8 | 8.0 |
| 53.61 | 0.0011 | 1.1 | 0.6 | 1.1 | 0.7 | 1.1 | 0.9 |
| 55.00 | 0.0057 | 5.8 | 3.4 | 5.8 | 3.8 | 5.8 | 4.8 |
| 58.09 | 0.0536 | 55.4 | 33.0 | 55.0 | 35.8 | 53.8 | 44.5 |
| 60.85 | 0.0010 | 1.0 | 0.6 | 1.0 | 0.7 | 1.0 | 0.8 |
| 80.46 | 0.0001 | 0.1 | 0.1 | 0.1 | 0.1 | 0.1 | 0.1 |
| 81.79 | 0.0003 | 0.4 | 0.2 | 0.4 | 0.2 | 0.3 | 0.3 |
| 82.78 | 0.0002 | 0.2 | 0.1 | 0.2 | 0.1 | 0.2 | 0.2 |
| 83.70 | 0.0007 | 0.8 | 0.5 | 0.8 | 0.5 | 0.7 | 0.6 |
| 84.65 | 0.0024 | 2.7 | 1.7 | 2.7 | 1.7 | 2.4 | 2.0 |
| 90.51 | 0.0007 | 0.8 | 0.5 | 0.8 | 0.5 | 0.8 | 0.6 |
| 91.49 | 0.0037 | 4.3 | 2.7 | 4.2 | 2.8 | 3.9 | 3.1 |
| 92.56 | 0.0189 | 21.7 | 13.8 | 21.4 | 14.0 | 19.8 | 15.5 |
| 152.21 | 0.0005 | 0.7 | 0.5 | 0.7 | 0.5 | 0.7 | 0.5 |
| 156.46 | 0.0006 | 0.7 | 0.5 | 0.7 | 0.5 | 0.7 | 0.5 |
| 160.30 | 0.0009 | 1.2 | 0.8 | 1.2 | 0.8 | 1.2 | 0.8 |
| 166.36 | 0.0129 | 16.4 | 11.4 | 16.4 | 11.4 | 16.1 | 11.6 |
| 169.44 | 0.0380 | 48.5 | 33.9 | 48.5 | 33.9 | 47.5 | 34.4 |
| Sum | 0.2163 | 227.6 | 141.2 | 241.1 | 158.3 | 258.6 | 194.5 |

Both edges move into the gap, so its shift is minus their sum. A band isn't parabolic over the whole sphere, so the sum is repeated with every mass halved and doubled, and the larger change is its error bar.

| T (K) | Shift of the gap (meV) | With the masses halved | Doubled | Error bar |
| --- | --- | --- | --- | --- |
| 0 | −368.8 | −298.9 | −438.9 | 70.1 |
| 300 | −399.5 | −331.9 | −456.1 | 67.6 |
| 600 | −453.1 | −397.9 | −476.3 | 55.1 |

Fröhlich's coupling constant, the sum of s e²k/2ħω averaged over directions, is 6.51 for holes and 2.90 for electrons with these masses. The carriers' calculation uses its own bands' thermally averaged masses and one effective phonon, so its constants differ.

### Thermal expansion

The supercells keep the static lattice. In the calculation of compression and biaxial strain, VASP's relaxations under pressure changed this polymorph's gap by dE/d ln V = −10.36 eV. The calculation of thermal expansion and heat capacity works to first order in the phonons' Grüneisen tensors, in the structure search's learned potential, which isn't PET-MAD. It gave the volume's expansion coefficient, in 10⁻⁶/K, as 3.7 at 100 K, 10.0 at 200 K, 13.5 at 300 K, 15.5 at 400 K and 17.7 at 600 K. That is joined by straight lines from zero at 0 K and integrated. This leaves out the expansion by zero-point motion, and takes the cell to swell in the shape in which it shrinks under pressure.

| T (K) | ΔV/V | Shift of the gap (meV) |
| --- | --- | --- |
| 300 | 0.00204 | −10.36 eV × 0.00204 = −21.2 |
| 600 | 0.00681 | −10.36 eV × 0.00681 = −70.6 |

### Error bars and the sum

The sampling error is the standard error over the patterns. The error from the choice of levels is the difference from the wide groups' mean shifts, of −298.0 meV at 0 K, −378.8 meV at 300 K and −559.0 meV at 600 K. The error from the size is the difference between the two supercells' wide groups at 300 K, |−378.8 − (−400.2)| = 21.4 meV, or that difference's standard error of 39.5 meV if it is more. It includes the smaller supercell's sampling noise and its coarser sum over the electrons' wave vectors, and tests no direction in which the two are equally long. At another temperature it is multiplied by the ratio of the wide groups' shifts, capped at 2. The error from the amplitudes is the shift times |1/√r − 1| at 0 K, and times |1/r − 1| above.

| T (K) | Sampling (meV) | Choice of levels (meV) | Supercell's size, by the wider groups (meV) | Amplitudes (meV) | In quadrature (meV) | DFT's restoring work over the harmonic one |
| --- | --- | --- | --- | --- | --- | --- |
| 0 | 14.2 | 139.1 | 31.1 | 7.9 | 143.4 | 1.04 |
| 300 | 15.0 | 173.4 | 39.5 | 23.3 | 180.0 | 1.04 |
| 600 | 39.2 | 225.0 | 58.3 | 45.5 | 240.1 | 1.06 |

The parts add up as follows, and their bars in quadrature.

| T (K) | In the supercell (meV) | By longer polar waves (meV) | By expansion (meV) | In all (meV) |
| --- | --- | --- | --- | --- |
| 0 | −437 ± 143 | −369 ± 70 | 0 | −806 ± 160 |
| 300 | −552 ± 180 | −399 ± 68 | −21 | −972 ± 192 |
| 600 | −784 ± 240 | −453 ± 55 | −71 | −1308 ± 246 |

Between 300 and 600 K the slope is (−1308 − (−972))/300 = −1.120 meV/K. The patterns' own slopes in the supercell are −0.819, −0.613 and −0.887 meV/K, with a standard error of 0.082. The errors from the levels, the size and the amplitudes change between those temperatures by 0.172, 0.063 and 0.074 meV/K, and all four in quadrature give ±0.214 meV/K.

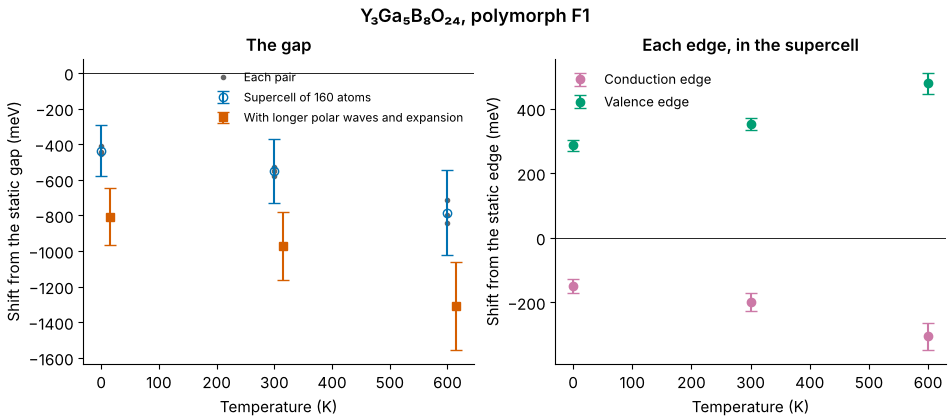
The gap's shift from its value with the atoms at rest, with its error bars (left), and each edge's shift in the main supercell, with its standard error (right). Points of one temperature are set a little apart.

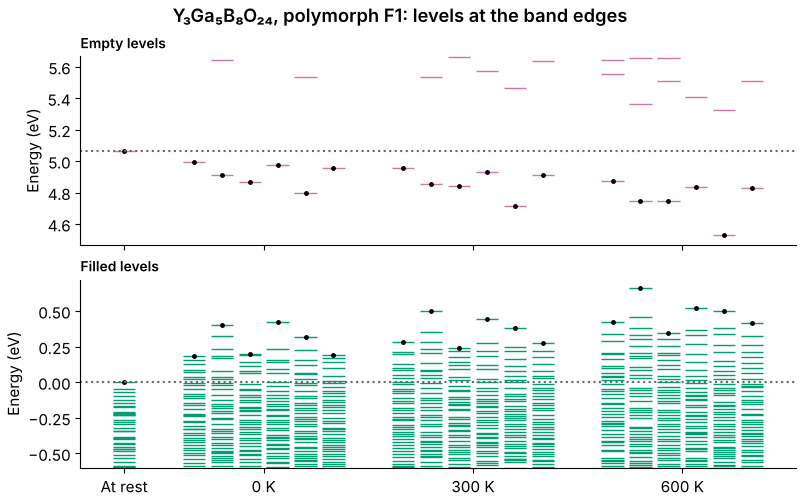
The levels at each band edge's wave vector in the main supercell, at rest and in each displaced arrangement that is used, measured from the highest filled level at rest. Black dots are the means that stand for the edges, and the dotted lines are those at rest.

### Limits

No bar covers the functional's error in the coupling, or the error of the expansion's part. Self-trapping and spin–orbit coupling are left out. Each edge is followed at one wave vector, and another may pass it.

The valence edge lies among many close levels, so its outermost ones pick out whichever sites the displacements favour. Reversal doesn't cancel that, and it grows with the supercell. Its wider group moves by +148, +181 and +253 meV, which that edge's standard errors don't cover, and the error from the choice of levels is one-sided, towards a smaller shift.

Fröhlich's coupling constant is 6.5 for holes, from the masses at the very edges and summed over all polar phonons (thermally averaged masses and one effective phonon, as used for mobility, give other values). The longer polar waves are taken only to lowest order, which no bar covers.

The longer polar waves' part is for a free electron and a free hole, and would be smaller for a bound pair. Its bar is from halving and doubling the masses.

The expansion by zero-point motion is left out.

### Wall time and hardware

Phonons by finite displacements in PET-MAD, supercells of 160 and 80 atoms: 140 s of wall time on 16 virtual x86-64 CPUs (Intel(R) Xeon(R) Processor @ 2.80GHz), loading included

## Molecular dynamics of Y3Ga5B8O24, polymorph F1

Classical molecular dynamics in a learned interatomic potential, by velocity Verlet with stochastic rescaling of the velocities and of the cell, which sample the constant-temperature, constant-pressure ensemble. It asks whether the structure survives heat, where it melts, and how its atoms move. The nuclei are classical, which overstates the heat capacity and the expansion of light or stiffly bound atoms near room temperature, and understates their motion. The potential has no explicit electrons. The runs last tens of picoseconds in small boxes, so surviving them shows that nothing happens quickly, and says nothing of slow decomposition.

Polymorph F1 has several orderings. Only F1-1 was run, and it stands for orderings that have 100% of the weight at 300 K. No run is long enough for the orderings to come to equilibrium, so each keeps the one that it began with unless atoms are seen to move.

### The box

Relaxed again in the learned potential, the cell has 40 atoms, with a = 4.684, b = 8.143 and c = 10.466 Å, α = 74.6°, β = 89.8° and γ = 89.7°. Its volume is 9.620 Å³ per atom, 0.7% less than in r²SCAN+rVV10. This is the smallest cell with its shortest edges, and all directions below refer to it.

| Atom | Element | x | y | z |
| --- | --- | --- | --- | --- |
| 1 | B | 0.9955 | 0.3824 | 0.3519 |
| 2 | B | 0.9940 | 0.8702 | 0.8669 |
| 3 | B | 0.0060 | 0.1298 | 0.1331 |
| 4 | B | 0.0045 | 0.6176 | 0.6481 |
| 5 | B | 0.5050 | 0.8823 | 0.3556 |
| 6 | B | 0.5043 | 0.3828 | 0.8755 |
| 7 | B | 0.4957 | 0.6172 | 0.1245 |
| 8 | B | 0.4950 | 0.1177 | 0.6444 |
| 9 | O | 0.1193 | 0.5309 | 0.3607 |
| 10 | O | 0.1180 | 0.0238 | 0.8664 |
| 11 | O | 0.7024 | 0.3705 | 0.3534 |
| 12 | O | 0.7031 | 0.8650 | 0.8635 |
| 13 | O | 0.1624 | 0.2424 | 0.3583 |
| 14 | O | 0.6558 | 0.2429 | 0.8635 |
| 15 | O | 0.2969 | 0.1350 | 0.1365 |
| 16 | O | 0.2976 | 0.6295 | 0.6466 |
| 17 | O | 0.8432 | 0.2759 | 0.1182 |
| 18 | O | 0.3240 | 0.2572 | 0.6402 |
| 19 | O | 0.8820 | 0.9762 | 0.1336 |
| 20 | O | 0.8807 | 0.4691 | 0.6393 |
| 21 | O | 0.6246 | 0.0349 | 0.3590 |
| 22 | O | 0.6516 | 0.5270 | 0.8812 |
| 23 | O | 0.2156 | 0.8593 | 0.3654 |
| 24 | O | 0.2084 | 0.3724 | 0.8836 |
| 25 | O | 0.6760 | 0.7428 | 0.3598 |
| 26 | O | 0.1568 | 0.7241 | 0.8818 |
| 27 | O | 0.7916 | 0.6276 | 0.1164 |
| 28 | O | 0.7844 | 0.1407 | 0.6346 |
| 29 | O | 0.3442 | 0.7571 | 0.1365 |
| 30 | O | 0.8376 | 0.7576 | 0.6417 |
| 31 | O | 0.3484 | 0.4730 | 0.1188 |
| 32 | O | 0.3754 | 0.9651 | 0.6410 |
| 33 | Ga | 0.4983 | 0.2573 | 0.2406 |
| 34 | Ga | 0.9953 | 0.2501 | 0.7556 |
| 35 | Ga | 0.0047 | 0.7499 | 0.2444 |
| 36 | Ga | 0.5017 | 0.7427 | 0.7594 |
| 37 | Ga | 0.0000 | 0.5000 | 0.0000 |
| 38 | Y | 0.5000 | 0.0000 | 0.0000 |
| 39 | Y | 0.5000 | 0.5000 | 0.5000 |
| 40 | Y | 0.0000 | 0.0000 | 0.5000 |

It was repeated 3×2×2 times, which gives 480 atoms and a box 14.1 Å wide at its narrowest. The time step was 2 fs, set by the lightest atom.

### Heating until it flows

Three independent runs began at 100 K and were heated at 20 K/ps at zero pressure, with the cell free to change size and shape. The first run's table has every element. Each row is a mean over 2 ps. An element's order is the projection of its 20 strongest Bragg amplitudes on those of the crystal at rest, Re Σ F(hkl) F₀(hkl)* / Σ |F₀(hkl)|². Vibration lowers it gently, and melting takes it to 0. Its move is the mean squared shift, in Å², of its atoms' mean positions since two rows before. The order counts as lost from where its mean over the atoms stays under 0.25, which sliding layers or turning groups can bring about too. The box flows from where every element's move stays over 1.5 Å².

| T (K) | Enthalpy (meV/atom) | V (Å³/atom) | B order | O order | Ga order | Y order | Mean order | B move | O move | Ga move | Y move |
| --- | --- | --- | --- | --- | --- | --- | --- | --- | --- | --- | --- |
| 120 | 0.0 | 9.644 | 1.00 | 0.99 | 1.00 | 1.00 | 0.99 | 0.00 | 0.00 | 0.00 | 0.00 |
| 160 | 10.3 | 9.638 | 0.99 | 0.98 | 0.99 | 0.99 | 0.99 | 0.00 | 0.00 | 0.00 | 0.00 |
| 200 | 21.1 | 9.657 | 0.99 | 0.98 | 0.99 | 0.99 | 0.98 | 0.00 | 0.00 | 0.00 | 0.00 |
| 240 | 31.6 | 9.683 | 0.99 | 0.97 | 0.99 | 0.99 | 0.98 | 0.00 | 0.00 | 0.00 | 0.00 |
| 280 | 42.6 | 9.683 | 0.99 | 0.97 | 0.99 | 0.99 | 0.98 | 0.00 | 0.00 | 0.00 | 0.00 |
| 320 | 53.2 | 9.689 | 0.99 | 0.96 | 0.99 | 0.99 | 0.97 | 0.00 | 0.00 | 0.00 | 0.00 |
| 360 | 61.2 | 9.695 | 0.99 | 0.96 | 0.99 | 0.99 | 0.97 | 0.00 | 0.00 | 0.00 | 0.00 |
| 400 | 71.7 | 9.699 | 0.99 | 0.95 | 0.98 | 0.98 | 0.97 | 0.00 | 0.00 | 0.00 | 0.00 |
| 440 | 81.3 | 9.707 | 0.98 | 0.95 | 0.98 | 0.98 | 0.96 | 0.00 | 0.00 | 0.00 | 0.00 |
| 480 | 95.1 | 9.712 | 0.98 | 0.95 | 0.98 | 0.98 | 0.96 | 0.00 | 0.00 | 0.00 | 0.00 |
| 520 | 107.2 | 9.723 | 0.98 | 0.94 | 0.98 | 0.98 | 0.95 | 0.00 | 0.00 | 0.00 | 0.00 |
| 560 | 117.3 | 9.740 | 0.98 | 0.93 | 0.98 | 0.98 | 0.95 | 0.00 | 0.00 | 0.00 | 0.00 |
| 600 | 127.0 | 9.750 | 0.97 | 0.92 | 0.97 | 0.97 | 0.94 | 0.00 | 0.00 | 0.00 | 0.00 |
| 640 | 133.6 | 9.744 | 0.97 | 0.93 | 0.97 | 0.97 | 0.95 | 0.00 | 0.00 | 0.00 | 0.00 |
| 680 | 152.8 | 9.811 | 0.97 | 0.92 | 0.97 | 0.97 | 0.94 | 0.00 | 0.00 | 0.00 | 0.00 |
| 720 | 160.5 | 9.782 | 0.97 | 0.92 | 0.97 | 0.97 | 0.94 | 0.00 | 0.00 | 0.00 | 0.00 |
| 760 | 169.0 | 9.784 | 0.97 | 0.91 | 0.97 | 0.97 | 0.93 | 0.00 | 0.00 | 0.00 | 0.00 |
| 800 | 187.3 | 9.803 | 0.96 | 0.90 | 0.96 | 0.97 | 0.93 | 0.00 | 0.00 | 0.00 | 0.00 |
| 840 | 186.4 | 9.824 | 0.96 | 0.90 | 0.96 | 0.96 | 0.93 | 0.00 | 0.00 | 0.00 | 0.00 |
| 880 | 197.7 | 9.818 | 0.96 | 0.90 | 0.96 | 0.96 | 0.92 | 0.00 | 0.00 | 0.00 | 0.00 |
| 920 | 213.9 | 9.840 | 0.96 | 0.89 | 0.96 | 0.96 | 0.92 | 0.00 | 0.00 | 0.00 | 0.00 |
| 960 | 220.6 | 9.841 | 0.96 | 0.89 | 0.96 | 0.96 | 0.92 | 0.00 | 0.00 | 0.00 | 0.00 |
| 1000 | 229.8 | 9.858 | 0.96 | 0.88 | 0.96 | 0.96 | 0.91 | 0.00 | 0.00 | 0.00 | 0.00 |
| 1040 | 244.5 | 9.861 | 0.95 | 0.87 | 0.95 | 0.95 | 0.90 | 0.00 | 0.00 | 0.00 | 0.00 |
| 1080 | 255.4 | 9.872 | 0.95 | 0.86 | 0.95 | 0.95 | 0.90 | 0.00 | 0.00 | 0.00 | 0.00 |
| 1120 | 262.2 | 9.867 | 0.95 | 0.87 | 0.95 | 0.95 | 0.90 | 0.00 | 0.00 | 0.00 | 0.00 |
| 1160 | 276.7 | 9.905 | 0.95 | 0.86 | 0.94 | 0.95 | 0.89 | 0.00 | 0.00 | 0.00 | 0.00 |
| 1200 | 293.0 | 9.893 | 0.94 | 0.85 | 0.94 | 0.95 | 0.88 | 0.00 | 0.00 | 0.00 | 0.00 |
| 1240 | 305.0 | 9.930 | 0.94 | 0.84 | 0.94 | 0.94 | 0.88 | 0.00 | 0.00 | 0.00 | 0.00 |
| 1280 | 318.1 | 9.931 | 0.94 | 0.83 | 0.93 | 0.94 | 0.87 | 0.00 | 0.00 | 0.00 | 0.00 |
| 1320 | 319.1 | 9.948 | 0.93 | 0.83 | 0.93 | 0.93 | 0.87 | 0.00 | 0.00 | 0.00 | 0.00 |
| 1360 | 340.6 | 10.009 | 0.93 | 0.82 | 0.92 | 0.93 | 0.86 | 0.00 | 0.00 | 0.00 | 0.00 |
| 1400 | 349.4 | 9.965 | 0.93 | 0.83 | 0.93 | 0.94 | 0.87 | 0.00 | 0.00 | 0.00 | 0.00 |
| 1440 | 366.2 | 9.985 | 0.93 | 0.81 | 0.92 | 0.93 | 0.86 | 0.00 | 0.00 | 0.00 | 0.00 |
| 1480 | 371.4 | 10.015 | 0.93 | 0.80 | 0.92 | 0.93 | 0.85 | 0.00 | 0.00 | 0.00 | 0.00 |
| 1520 | 385.9 | 10.016 | 0.93 | 0.81 | 0.92 | 0.93 | 0.85 | 0.00 | 0.00 | 0.00 | 0.00 |
| 1560 | 383.4 | 9.996 | 0.93 | 0.82 | 0.92 | 0.93 | 0.86 | 0.00 | 0.00 | 0.00 | 0.00 |
| 1600 | 389.6 | 10.061 | 0.92 | 0.80 | 0.92 | 0.92 | 0.85 | 0.00 | 0.00 | 0.00 | 0.00 |
| 1640 | 428.0 | 10.082 | 0.92 | 0.79 | 0.91 | 0.92 | 0.84 | 0.00 | 0.00 | 0.00 | 0.00 |
| 1680 | 432.3 | 10.069 | 0.92 | 0.79 | 0.91 | 0.93 | 0.84 | 0.00 | 0.00 | 0.00 | 0.00 |
| 1720 | 441.4 | 10.111 | 0.91 | 0.77 | 0.91 | 0.91 | 0.83 | 0.00 | 0.00 | 0.00 | 0.00 |
| 1760 | 448.3 | 10.074 | 0.92 | 0.78 | 0.91 | 0.93 | 0.83 | 0.00 | 0.00 | 0.00 | 0.00 |
| 1800 | 455.0 | 10.131 | 0.91 | 0.78 | 0.90 | 0.92 | 0.83 | 0.00 | 0.00 | 0.00 | 0.00 |
| 1840 | 468.8 | 10.114 | 0.91 | 0.77 | 0.90 | 0.92 | 0.82 | 0.00 | 0.00 | 0.00 | 0.00 |
| 1880 | 473.2 | 10.125 | 0.90 | 0.75 | 0.88 | 0.90 | 0.81 | 0.00 | 0.00 | 0.00 | 0.00 |
| 1920 | 504.4 | 10.158 | 0.89 | 0.74 | 0.88 | 0.90 | 0.80 | 0.00 | 0.00 | 0.00 | 0.00 |
| 1960 | 508.2 | 10.160 | 0.90 | 0.75 | 0.88 | 0.89 | 0.80 | 0.00 | 0.01 | 0.01 | 0.00 |
| 2000 | 518.3 | 10.205 | 0.90 | 0.73 | 0.88 | 0.91 | 0.80 | 0.00 | 0.01 | 0.01 | 0.00 |
| 2040 | 527.0 | 10.211 | 0.88 | 0.72 | 0.87 | 0.89 | 0.79 | 0.00 | 0.01 | 0.00 | 0.00 |
| 2080 | 562.5 | 10.272 | 0.88 | 0.70 | 0.86 | 0.89 | 0.77 | 0.00 | 0.01 | 0.01 | 0.00 |
| 2120 | 564.2 | 10.271 | 0.89 | 0.71 | 0.88 | 0.89 | 0.78 | 0.00 | 0.01 | 0.01 | 0.01 |
| 2160 | 563.9 | 10.235 | 0.89 | 0.72 | 0.88 | 0.91 | 0.79 | 0.00 | 0.01 | 0.01 | 0.00 |
| 2200 | 581.2 | 10.282 | 0.88 | 0.69 | 0.87 | 0.89 | 0.77 | 0.00 | 0.01 | 0.01 | 0.01 |
| 2240 | 588.3 | 10.210 | 0.88 | 0.70 | 0.87 | 0.89 | 0.77 | 0.00 | 0.01 | 0.01 | 0.00 |
| 2280 | 596.7 | 10.305 | 0.86 | 0.68 | 0.85 | 0.88 | 0.75 | 0.01 | 0.01 | 0.01 | 0.01 |
| 2320 | 609.1 | 10.344 | 0.86 | 0.68 | 0.85 | 0.86 | 0.75 | 0.00 | 0.01 | 0.01 | 0.00 |
| 2360 | 633.0 | 10.377 | 0.86 | 0.67 | 0.85 | 0.88 | 0.75 | 0.01 | 0.01 | 0.01 | 0.01 |
| 2400 | 661.7 | 10.387 | 0.85 | 0.65 | 0.83 | 0.87 | 0.73 | 0.00 | 0.01 | 0.01 | 0.01 |
| 2440 | 654.3 | 10.403 | 0.86 | 0.65 | 0.84 | 0.87 | 0.73 | 0.01 | 0.01 | 0.01 | 0.01 |
| 2480 | 666.5 | 10.481 | 0.86 | 0.66 | 0.83 | 0.87 | 0.74 | 0.01 | 0.01 | 0.01 | 0.01 |
| 2520 | 691.5 | 10.539 | 0.84 | 0.62 | 0.82 | 0.86 | 0.71 | 0.01 | 0.01 | 0.01 | 0.01 |
| 2560 | 692.5 | 10.485 | 0.85 | 0.63 | 0.81 | 0.85 | 0.72 | 0.01 | 0.01 | 0.01 | 0.01 |
| 2600 | 715.5 | 10.617 | 0.81 | 0.58 | 0.78 | 0.84 | 0.67 | 0.02 | 0.03 | 0.03 | 0.02 |
| 2640 | 766.9 | 10.925 | 0.72 | 0.46 | 0.67 | 0.78 | 0.56 | 0.07 | 0.08 | 0.07 | 0.05 |
| 2680 | 832.1 | 11.452 | 0.45 | 0.21 | 0.43 | 0.53 | 0.31 | 0.55 | 1.08 | 0.69 | 0.50 |
| 2720 | 884.4 | 12.406 | 0.08 | 0.01 | 0.12 | 0.11 | 0.04 | 3.07 | 5.00 | 3.13 | 3.67 |
| 2760 | 934.9 | 13.287 | 0.01 | 0.00 | 0.02 | 0.01 | 0.00 | 6.11 | 8.36 | 6.91 | 7.74 |
| 2800 | 956.8 | 13.375 | -0.02 | 0.00 | 0.00 | -0.03 | 0.00 | 7.37 | 8.66 | 8.68 | 6.52 |
| 2840 | 974.7 | 13.719 | -0.01 | 0.00 | 0.01 | -0.01 | 0.00 | 6.68 | 8.14 | 7.26 | 6.59 |
| 2880 | 1032.3 | 14.278 | -0.02 | 0.00 | -0.01 | -0.02 | 0.00 | 9.50 | 10.03 | 6.80 | 8.01 |

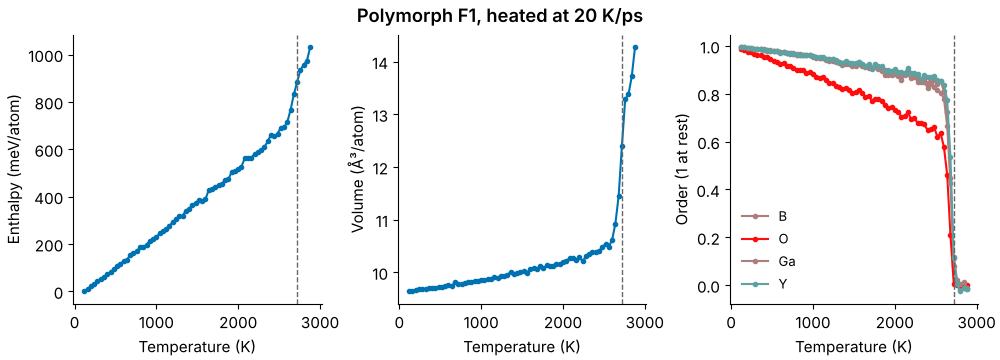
The enthalpy (from the first point), volume and each element's order as polymorph F1 is heated at 20 K/ps in the learned potential. The dashed line, at 2720 K, is where the order's mean over the atoms falls under 0.25 for good.

Heated at 20 K/ps, the crystal lost its order at about 2720 K and flowed from there. A perfect crystal with no surface superheats at this rate, so it would melt below where it flowed.

Another run, with the order's mean over the atoms, and the least move among the elements:

| T (K) | Enthalpy (meV/atom) | V (Å³/atom) | Mean order | Move |
| --- | --- | --- | --- | --- |
| 120 | 0.0 | 9.645 | 0.99 | 0.00 |
| 160 | 10.1 | 9.653 | 0.99 | 0.00 |
| 200 | 20.9 | 9.658 | 0.98 | 0.00 |
| 240 | 31.9 | 9.671 | 0.98 | 0.00 |
| 280 | 42.6 | 9.676 | 0.98 | 0.00 |
| 320 | 53.1 | 9.673 | 0.97 | 0.00 |
| 360 | 62.2 | 9.711 | 0.97 | 0.00 |
| 400 | 72.1 | 9.694 | 0.97 | 0.00 |
| 440 | 82.9 | 9.711 | 0.97 | 0.00 |
| 480 | 97.6 | 9.724 | 0.96 | 0.00 |
| 520 | 102.6 | 9.729 | 0.96 | 0.00 |
| 560 | 116.5 | 9.730 | 0.95 | 0.00 |
| 600 | 118.8 | 9.742 | 0.95 | 0.00 |
| 640 | 136.7 | 9.761 | 0.94 | 0.00 |
| 680 | 145.8 | 9.778 | 0.94 | 0.00 |
| 720 | 158.2 | 9.765 | 0.94 | 0.00 |
| 760 | 169.2 | 9.797 | 0.93 | 0.00 |
| 800 | 179.4 | 9.802 | 0.93 | 0.00 |
| 840 | 195.5 | 9.814 | 0.92 | 0.00 |
| 880 | 204.5 | 9.841 | 0.92 | 0.00 |
| 920 | 217.8 | 9.852 | 0.91 | 0.00 |
| 960 | 222.2 | 9.848 | 0.91 | 0.00 |
| 1000 | 235.5 | 9.841 | 0.91 | 0.00 |
| 1040 | 242.9 | 9.861 | 0.91 | 0.00 |
| 1080 | 258.3 | 9.867 | 0.90 | 0.00 |
| 1120 | 263.8 | 9.882 | 0.90 | 0.00 |
| 1160 | 277.5 | 9.884 | 0.89 | 0.00 |
| 1200 | 294.7 | 9.931 | 0.89 | 0.00 |
| 1240 | 306.5 | 9.932 | 0.88 | 0.00 |
| 1280 | 319.5 | 9.970 | 0.87 | 0.00 |
| 1320 | 328.1 | 9.943 | 0.87 | 0.00 |
| 1360 | 332.0 | 9.955 | 0.88 | 0.00 |
| 1400 | 351.3 | 9.956 | 0.87 | 0.00 |
| 1440 | 354.4 | 9.959 | 0.86 | 0.00 |
| 1480 | 382.4 | 10.001 | 0.85 | 0.00 |
| 1520 | 393.7 | 10.049 | 0.84 | 0.00 |
| 1560 | 397.2 | 10.040 | 0.84 | 0.00 |
| 1600 | 407.2 | 10.040 | 0.84 | 0.00 |
| 1640 | 423.6 | 10.037 | 0.83 | 0.00 |
| 1680 | 425.2 | 10.035 | 0.84 | 0.00 |
| 1720 | 440.1 | 10.088 | 0.83 | 0.00 |
| 1760 | 449.6 | 10.099 | 0.83 | 0.00 |
| 1800 | 466.4 | 10.099 | 0.82 | 0.00 |
| 1840 | 478.1 | 10.119 | 0.81 | 0.00 |
| 1880 | 475.4 | 10.130 | 0.82 | 0.00 |
| 1920 | 497.5 | 10.125 | 0.80 | 0.00 |
| 1960 | 510.3 | 10.181 | 0.80 | 0.00 |
| 2000 | 521.0 | 10.187 | 0.79 | 0.00 |
| 2040 | 537.5 | 10.204 | 0.79 | 0.00 |
| 2080 | 538.3 | 10.216 | 0.78 | 0.00 |
| 2120 | 542.3 | 10.155 | 0.78 | 0.00 |
| 2160 | 574.6 | 10.323 | 0.78 | 0.00 |
| 2200 | 584.6 | 10.282 | 0.77 | 0.01 |
| 2240 | 599.1 | 10.260 | 0.76 | 0.01 |
| 2280 | 618.7 | 10.401 | 0.74 | 0.01 |
| 2320 | 609.3 | 10.376 | 0.74 | 0.01 |
| 2360 | 614.4 | 10.292 | 0.75 | 0.01 |
| 2400 | 646.5 | 10.377 | 0.73 | 0.01 |
| 2440 | 688.2 | 10.523 | 0.68 | 0.01 |
| 2480 | 692.9 | 10.604 | 0.69 | 0.01 |
| 2520 | 692.6 | 10.537 | 0.68 | 0.01 |
| 2560 | 723.9 | 10.532 | 0.69 | 0.02 |
| 2600 | 743.2 | 10.723 | 0.62 | 0.04 |
| 2640 | 795.9 | 11.255 | 0.42 | 0.26 |
| 2680 | 874.0 | 12.084 | 0.15 | 1.45 |
| 2720 | 915.0 | 12.911 | 0.01 | 5.30 |
| 2760 | 922.1 | 13.350 | -0.01 | 7.90 |
| 2800 | 970.0 | 13.857 | 0.01 | 7.48 |
| 2840 | 997.1 | 13.978 | 0.00 | 6.83 |
| 2880 | 992.9 | 13.865 | 0.00 | 8.03 |

Another run, with the order's mean over the atoms, and the least move among the elements:

| T (K) | Enthalpy (meV/atom) | V (Å³/atom) | Mean order | Move |
| --- | --- | --- | --- | --- |
| 120 | 0.0 | 9.634 | 0.99 | 0.00 |
| 160 | 10.1 | 9.655 | 0.99 | 0.00 |
| 200 | 19.3 | 9.654 | 0.98 | 0.00 |
| 240 | 31.7 | 9.676 | 0.98 | 0.00 |
| 280 | 41.3 | 9.680 | 0.97 | 0.00 |
| 320 | 53.5 | 9.692 | 0.97 | 0.00 |
| 360 | 64.4 | 9.701 | 0.97 | 0.00 |
| 400 | 74.2 | 9.703 | 0.97 | 0.00 |
| 440 | 83.9 | 9.708 | 0.96 | 0.00 |
| 480 | 91.5 | 9.720 | 0.96 | 0.00 |
| 520 | 103.2 | 9.723 | 0.95 | 0.00 |
| 560 | 113.5 | 9.741 | 0.95 | 0.00 |
| 600 | 126.5 | 9.759 | 0.95 | 0.00 |
| 640 | 139.7 | 9.773 | 0.94 | 0.00 |
| 680 | 147.0 | 9.779 | 0.94 | 0.00 |
| 720 | 158.8 | 9.778 | 0.94 | 0.00 |
| 760 | 171.9 | 9.784 | 0.93 | 0.00 |
| 800 | 181.7 | 9.794 | 0.93 | 0.00 |
| 840 | 187.9 | 9.816 | 0.93 | 0.00 |
| 880 | 202.9 | 9.806 | 0.92 | 0.00 |
| 920 | 211.4 | 9.865 | 0.92 | 0.00 |
| 960 | 226.6 | 9.841 | 0.91 | 0.00 |
| 1000 | 240.6 | 9.857 | 0.91 | 0.00 |
| 1040 | 246.9 | 9.859 | 0.90 | 0.00 |
| 1080 | 266.0 | 9.889 | 0.90 | 0.00 |
| 1120 | 278.3 | 9.902 | 0.89 | 0.00 |
| 1160 | 274.7 | 9.892 | 0.89 | 0.00 |
| 1200 | 307.6 | 9.942 | 0.88 | 0.00 |
| 1240 | 302.3 | 9.923 | 0.89 | 0.00 |
| 1280 | 317.5 | 9.929 | 0.88 | 0.00 |
| 1320 | 326.4 | 9.957 | 0.87 | 0.00 |
| 1360 | 332.1 | 9.956 | 0.87 | 0.00 |
| 1400 | 351.3 | 9.956 | 0.86 | 0.00 |
| 1440 | 352.1 | 9.977 | 0.87 | 0.00 |
| 1480 | 365.8 | 9.990 | 0.86 | 0.00 |
| 1520 | 383.6 | 10.045 | 0.86 | 0.00 |
| 1560 | 389.1 | 10.044 | 0.85 | 0.00 |
| 1600 | 397.2 | 10.067 | 0.85 | 0.00 |
| 1640 | 401.5 | 10.018 | 0.85 | 0.00 |
| 1680 | 421.7 | 10.059 | 0.84 | 0.00 |
| 1720 | 436.4 | 10.096 | 0.83 | 0.00 |
| 1760 | 456.4 | 10.100 | 0.82 | 0.00 |
| 1800 | 456.5 | 10.108 | 0.83 | 0.00 |
| 1840 | 472.7 | 10.169 | 0.82 | 0.00 |
| 1880 | 479.4 | 10.159 | 0.82 | 0.00 |
| 1920 | 500.0 | 10.171 | 0.80 | 0.00 |
| 1960 | 500.9 | 10.198 | 0.80 | 0.00 |
| 2000 | 513.8 | 10.177 | 0.79 | 0.00 |
| 2040 | 544.7 | 10.247 | 0.79 | 0.00 |
| 2080 | 540.8 | 10.247 | 0.78 | 0.00 |
| 2120 | 575.4 | 10.262 | 0.78 | 0.01 |
| 2160 | 578.6 | 10.293 | 0.77 | 0.00 |
| 2200 | 573.6 | 10.230 | 0.77 | 0.01 |
| 2240 | 604.7 | 10.235 | 0.76 | 0.01 |
| 2280 | 602.4 | 10.289 | 0.75 | 0.01 |
| 2320 | 607.4 | 10.296 | 0.75 | 0.01 |
| 2360 | 635.0 | 10.386 | 0.74 | 0.01 |
| 2400 | 649.4 | 10.364 | 0.74 | 0.01 |
| 2440 | 647.9 | 10.400 | 0.72 | 0.01 |
| 2480 | 658.8 | 10.417 | 0.74 | 0.01 |
| 2520 | 667.4 | 10.456 | 0.71 | 0.01 |
| 2560 | 684.8 | 10.443 | 0.72 | 0.01 |
| 2600 | 746.4 | 10.716 | 0.64 | 0.02 |
| 2640 | 748.0 | 10.800 | 0.59 | 0.05 |
| 2680 | 784.7 | 11.177 | 0.42 | 0.27 |
| 2720 | 839.5 | 12.150 | 0.11 | 1.40 |
| 2760 | 926.6 | 13.098 | 0.02 | 4.17 |
| 2800 | 946.7 | 13.679 | 0.01 | 7.19 |
| 2840 | 962.0 | 13.758 | 0.01 | 8.13 |
| 2880 | 974.1 | 13.550 | 0.01 | 7.46 |
| 2920 | 1002.5 | 13.912 | 0.00 | 8.00 |

Read in the same way, the runs give:

| Run | Order lost (K) | Flows (K) |
| --- | --- | --- |
| 1 | 2720 | 2720 |
| 2 | 2680 | 2720 |
| 3 | 2720 | 2760 |

Over 3 independent heating runs the order was lost at 2707 ± 20 K. That error is the runs' scatter, and leaves out the potential's own. It is the standard error of the mean, or half the step between rows if that is larger.

### The crystal beside its own melt

A second copy of the box was melted, and cooled to 1920 K. That melt and the crystal were each followed there for 8 ps at zero pressure. The enthalpy is from the crystal at rest. Errors are from five blocks, and are doubled, since blocks so short are correlated.

|  | Enthalpy (meV/atom) | V (Å³/atom) |
| --- | --- | --- |
| Crystal | 520.2 ± 6.1 | 10.151 ± 0.008 |
| Melt | 687.3 ± 11.1 | 12.728 ± 0.067 |

So the heat of melting at that temperature is 687.3 − 520.2 = 167 ± 13 meV per atom, and the volume changes by 12.728/10.151 − 1 = 25%. A melt that is thick at that temperature may not have had time to settle, which those errors leave out.

A surface takes away the barrier to melting, so such a melt was stacked on a slab of the crystal 28.5 Å thick, cut across the a axis where that leaves the least dipole. That gave 1440 atoms, 47.7 Å long, with two interfaces of 343 Å². Copies settled for 4 ps at each temperature and then ran for 40 ps at zero pressure. Melting takes up heat and freezing gives it out, so the enthalpy shows which side grows. The table has it in meV per atom, from the mean of each run's first three values.

| Time (ps) | 1520 K | 1710 K | 1900 K | 2090 K | 2280 K | 2480 K |
| --- | --- | --- | --- | --- | --- | --- |
| 1 | -0.5 | 1.0 | 5.0 | -2.9 | -8.4 | -10.4 |
| 3 | 3.5 | 5.3 | 2.0 | -0.9 | 2.8 | 11.1 |
| 5 | -3.1 | -6.3 | -7.0 | 3.8 | 5.6 | -0.6 |
| 7 | 2.2 | 0.4 | 7.5 | 8.1 | 16.7 | 3.0 |
| 9 | -1.9 | 1.2 | -14.6 | 1.3 | 35.0 | 10.5 |
| 11 | -9.0 | -5.6 | -11.2 | -3.9 | 40.2 | 1.7 |
| 13 | -10.7 | -4.2 | -15.5 | 4.5 | 32.4 | 11.2 |
| 15 | -2.9 | -6.2 | -4.9 | 8.7 | 43.6 | 10.7 |
| 17 | -8.5 | 5.1 | -9.7 | 16.2 | 39.0 | 20.6 |
| 19 | -10.1 | 7.1 | -2.7 | 17.5 | 32.0 | -9.3 |
| 21 | -9.4 | 1.5 | -13.5 | 12.7 | 39.7 | -8.6 |
| 23 | -10.6 | 6.6 | -7.6 | 30.6 | 33.2 | 1.7 |
| 25 | -4.9 | 0.7 | -6.3 | 28.5 | 30.6 | 8.2 |
| 27 | -14.4 | -6.0 | -3.5 | 30.3 | 31.9 | 15.8 |
| 29 | -10.3 | -14.5 | 1.4 | 35.7 | 37.7 | 6.1 |
| 31 | -11.4 | -16.8 | -12.0 | 24.5 | 28.8 | 7.1 |
| 33 | -11.5 | -11.3 | -4.7 | 25.1 | 39.0 | 2.2 |
| 35 | -14.4 | -6.3 | 1.6 | 38.0 | 41.1 | 13.9 |
| 37 | -14.1 | -5.9 | -2.4 | 51.2 | 43.4 | 16.9 |
| 39 | -16.5 | -3.8 | -1.9 | 46.9 | 32.1 | -13.1 |

The mean of the last three values, over the heat of melting of 167 meV per atom, is the run's rise, which is about the share of the box that melted between those times. It misses what melted sooner, so it can be small in a hot run whose slab has gone. Its error is from the scatter between successive values, taken 1.6 times since they are correlated. The table also gives the share of each element's atoms in the slab that ended within 1.5 Å of where they began, and the share of the melt's atoms within 0.7 Å of the crystal's lattice, carried on beyond its faces, at the start and at the end. A run melts if its rise is over 6% and over twice its error. If instead no element kept 30% of its places, its slab counts as gone, by melting while it settled, provided that a colder run melted. Otherwise it has only left its places, as sliding would do too. It grows if half the melt ends on the lattice, or if the enthalpy fell by 6% and the share on the lattice rose by 10 points, since a cold melt also gives out heat by relaxing.

| T (K) | Rise (%) | B kept (%) | O kept (%) | Ga kept (%) | Y kept (%) | Melt on the lattice (%) | Verdict |
| --- | --- | --- | --- | --- | --- | --- | --- |
| 1520 | -9 ± 3 | 96 | 94 | 95 | 100 | 8 to 8 | steady |
| 1710 | -3 ± 3 | 90 | 84 | 91 | 89 | 10 to 7 | steady |
| 1900 | -1 ± 5 | 85 | 77 | 82 | 82 | 8 to 6 | steady |
| 2090 | 27 ± 4 | 44 | 33 | 42 | 44 | 7 to 6 | melts |
| 2280 | 23 ± 4 | 1 | 1 | 3 | 1 | 6 to 7 | melts |
| 2480 | 4 ± 7 | 1 | 1 | 3 | 0 | 6 to 6 | slab gone |

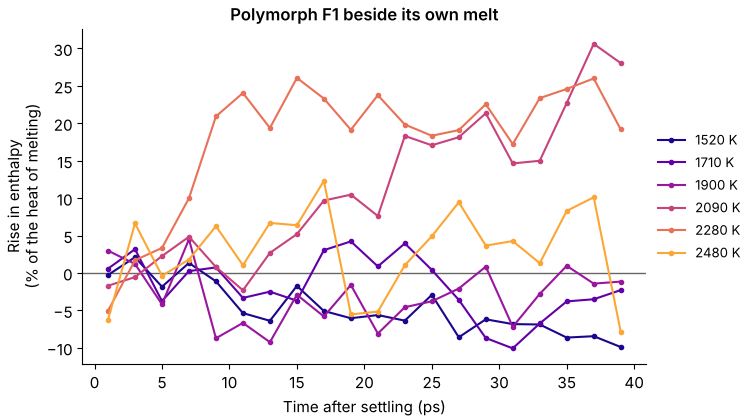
The enthalpy of a box of polymorph F1 and its melt against time, at 6 temperatures, from each run's start and as a share of the heat of melting. A rising line is melting, and a falling one is growth or a relaxing melt. A level line is a slab that neither melts nor grows, or one that has already gone. At 2480 K the slab had gone, but any rise from the run's start to its end is too small or too uncertain to show by itself that it melted.

Beside its own melt it melted from 2090 K, and at 1900 K did not clearly melt in 40 ps. It was never seen to grow, so the melting point may be well below 2090 K, and below runs in which the slab stood. A complex crystal grows far more slowly than it melts, and a slab this thin can melt a little below the bulk. This is melting to a liquid of the same composition, and a real sample may first split into other compounds, which takes longer than any of these runs.

### Runs at fixed temperatures

Independent runs began from the crystal at rest. Each settled for 10 ps and was measured for 20 ps at zero pressure, and then ran for 20 ps in its mean cell with a weak thermostat, so that the vibrations are undisturbed. The temperatures were chosen from the runs above. The enthalpy is measured from the crystal at rest, and errors are from five blocks.

| T set (K) | T found (K) | Enthalpy (meV/atom) | V (Å³/atom) | a (Å) | b (Å) | c (Å) | α (°) | β (°) | γ (°) |
| --- | --- | --- | --- | --- | --- | --- | --- | --- | --- |
| 300 | 300 | 78.7 ± 0.7 | 9.683 ± 0.003 | 4.689 ± 0.001 | 8.160 ± 0.004 | 10.500 ± 0.003 | 74.61 ± 0.05 | 89.77 ± 0.03 | 89.70 ± 0.01 |
| 700 | 701 | 186.1 ± 1.6 | 9.785 ± 0.005 | 4.698 ± 0.001 | 8.182 ± 0.002 | 10.568 ± 0.006 | 74.47 ± 0.07 | 89.86 ± 0.10 | 89.73 ± 0.06 |
| 1100 | 1120 | 300.1 ± 2.0 | 9.889 ± 0.004 | 4.714 ± 0.002 | 8.194 ± 0.003 | 10.636 ± 0.010 | 74.36 ± 0.12 | 89.89 ± 0.12 | 89.48 ± 0.07 |
| 1525 | 1537 | 417.9 ± 3.7 | 10.036 ± 0.008 | 4.719 ± 0.005 | 8.221 ± 0.007 | 10.745 ± 0.016 | 74.40 ± 0.19 | 89.71 ± 0.13 | 89.72 ± 0.06 |
| 1925 | 1920 | 529.0 ± 5.1 | 10.171 ± 0.011 | 4.734 ± 0.005 | 8.259 ± 0.009 | 10.803 ± 0.020 | 74.43 ± 0.20 | 89.55 ± 0.18 | 89.52 ± 0.14 |

A run that is still changing shows a drift. These are successive tenths of each measured stretch, as the enthalpy in meV per atom and V in Å³ per atom.

| Tenth | 300 K | 700 K | 1100 K | 1525 K | 1925 K |
| --- | --- | --- | --- | --- | --- |
| 1 | 78.4, 9.687 | 183.0, 9.776 | 297.8, 9.884 | 393.5, 10.006 | 551.9, 10.210 |
| 2 | 78.2, 9.690 | 183.9, 9.769 | 293.0, 9.884 | 416.0, 10.021 | 528.1, 10.189 |
| 3 | 76.8, 9.675 | 181.7, 9.782 | 304.2, 9.908 | 429.4, 10.055 | 510.3, 10.131 |
| 4 | 76.8, 9.674 | 181.5, 9.776 | 302.4, 9.901 | 416.8, 10.005 | 508.6, 10.132 |
| 5 | 77.1, 9.683 | 189.1, 9.765 | 301.8, 9.895 | 427.0, 10.081 | 524.8, 10.136 |
| 6 | 78.7, 9.683 | 187.5, 9.794 | 305.4, 9.876 | 407.8, 10.042 | 538.3, 10.192 |
| 7 | 79.2, 9.685 | 188.2, 9.815 | 299.2, 9.878 | 411.7, 10.073 | 538.2, 10.171 |
| 8 | 82.6, 9.679 | 192.6, 9.792 | 290.6, 9.884 | 424.0, 10.015 | 527.6, 10.179 |
| 9 | 80.3, 9.688 | 186.1, 9.777 | 301.5, 9.898 | 429.9, 10.022 | 530.7, 10.177 |
| 10 | 79.2, 9.690 | 187.3, 9.802 | 304.8, 9.884 | 423.0, 10.040 | 531.5, 10.191 |

Straight lines were put through the runs at 300, 700, 1100, 1525 and 1925 K. They take the two coldest runs, and further ones for as long as the framework stands, no element diffuses and the relaxed frame stays within 3 meV per atom of the coldest's (below). A line's slope is Σ (T − T̄) y / Σ (T − T̄)², where T is the temperature found and Σ (T − T̄)² = 1661753 K². With y = ln V, the volume's expansion is 50.331/1661753 = 30 ± 1 × 10⁻⁶/K. The same for a, b and c gives 6 ± 1, 7 ± 1 and 18 ± 1 × 10⁻⁶/K. With y the enthalpy in meV, the heat capacity is 461572/1661753 = 0.2778 meV/K per atom, or 3.22 ± 0.03 k. The errors are from the blocks' errors, or from the points' scatter about the line where that is larger. These are means over that range with classical nuclei, and a classical harmonic crystal has exactly 3 k.

### Whether it survives

The last frame of each run was relaxed at 0 K, cell and all. A crystal that only vibrated returns to its starting energy, one that gathered defects ends above it, and an end below it is a lower structure or distortion that this box can hold. The framework counts as standing if the order's mean over the atoms is over 0.2 and some element's is over 0.3.

| T (K) | B order | O order | Ga order | Y order | Mean order | Relaxed energy (meV/atom) | Relaxed V (Å³/atom) | Atoms off their sites |
| --- | --- | --- | --- | --- | --- | --- | --- | --- |
| 300 | 0.99 | 0.96 | 0.99 | 0.99 | 0.97 | 0.0 | 9.620 | 0 |
| 700 | 0.97 | 0.92 | 0.97 | 0.97 | 0.94 | 0.0 | 9.620 | 0 |
| 1100 | 0.95 | 0.86 | 0.94 | 0.95 | 0.89 | 0.0 | 9.620 | 0 |
| 1525 | 0.93 | 0.81 | 0.93 | 0.93 | 0.86 | 0.0 | 9.620 | 0 |
| 1925 | 0.90 | 0.75 | 0.89 | 0.91 | 0.81 | 0.0 | 9.620 | 0 |

The framework stood for 50 ps at 300, 700, 1100, 1525 and 1925 K. Relaxed at 0 K, the last frame from 300, 700, 1100, 1525 and 1925 K returned to the starting structure. No element's own diffusion was resolved while the framework stood.

### Thermal motion

The atoms' paths were followed over the last 40 ps of each run.

The mean squared displacement of B, in Å²:

| Time (ps) | 300 K | 700 K | 1100 K | 1525 K | 1925 K |
| --- | --- | --- | --- | --- | --- |
| 0.05 | 0.018 | 0.043 | 0.072 | 0.101 | 0.131 |
| 0.10 | 0.021 | 0.052 | 0.087 | 0.126 | 0.168 |
| 0.15 | 0.022 | 0.057 | 0.094 | 0.138 | 0.185 |
| 0.25 | 0.020 | 0.055 | 0.091 | 0.136 | 0.189 |
| 0.45 | 0.018 | 0.044 | 0.077 | 0.117 | 0.169 |
| 0.75 | 0.020 | 0.050 | 0.083 | 0.120 | 0.164 |
| 1.35 | 0.020 | 0.051 | 0.082 | 0.120 | 0.166 |
| 2.30 | 0.020 | 0.049 | 0.082 | 0.124 | 0.170 |
| 4.00 | 0.020 | 0.049 | 0.082 | 0.124 | 0.164 |
| 6.00 | 0.018 | 0.048 | 0.082 | 0.121 | 0.171 |
| 8.00 | 0.019 | 0.048 | 0.082 | 0.123 | 0.169 |
| 10.00 | 0.019 | 0.048 | 0.081 | 0.127 | 0.163 |
| 12.00 | 0.019 | 0.049 | 0.084 | 0.122 | 0.169 |
| 14.00 | 0.018 | 0.050 | 0.083 | 0.119 | 0.176 |
| 16.00 | 0.019 | 0.048 | 0.080 | 0.118 | 0.168 |

The mean squared displacement of O, in Å²:

| Time (ps) | 300 K | 700 K | 1100 K | 1525 K | 1925 K |
| --- | --- | --- | --- | --- | --- |
| 0.05 | 0.032 | 0.077 | 0.128 | 0.179 | 0.230 |
| 0.10 | 0.028 | 0.073 | 0.125 | 0.187 | 0.255 |
| 0.15 | 0.030 | 0.078 | 0.131 | 0.195 | 0.266 |
| 0.25 | 0.027 | 0.074 | 0.126 | 0.192 | 0.269 |
| 0.45 | 0.025 | 0.066 | 0.117 | 0.179 | 0.251 |
| 0.75 | 0.028 | 0.072 | 0.121 | 0.178 | 0.246 |
| 1.35 | 0.028 | 0.072 | 0.120 | 0.178 | 0.248 |
| 2.30 | 0.028 | 0.071 | 0.120 | 0.183 | 0.252 |
| 4.00 | 0.028 | 0.071 | 0.120 | 0.183 | 0.244 |
| 6.00 | 0.027 | 0.070 | 0.120 | 0.180 | 0.253 |
| 8.00 | 0.027 | 0.071 | 0.122 | 0.182 | 0.251 |
| 10.00 | 0.027 | 0.071 | 0.118 | 0.184 | 0.247 |
| 12.00 | 0.026 | 0.072 | 0.121 | 0.181 | 0.252 |
| 14.00 | 0.027 | 0.070 | 0.119 | 0.182 | 0.258 |
| 16.00 | 0.027 | 0.071 | 0.116 | 0.179 | 0.253 |

The mean squared displacement of Ga, in Å²:

| Time (ps) | 300 K | 700 K | 1100 K | 1525 K | 1925 K |
| --- | --- | --- | --- | --- | --- |
| 0.05 | 0.018 | 0.044 | 0.071 | 0.097 | 0.123 |
| 0.10 | 0.030 | 0.078 | 0.131 | 0.189 | 0.252 |
| 0.15 | 0.026 | 0.073 | 0.125 | 0.193 | 0.272 |
| 0.25 | 0.021 | 0.059 | 0.103 | 0.162 | 0.241 |
| 0.45 | 0.020 | 0.053 | 0.094 | 0.149 | 0.217 |
| 0.75 | 0.022 | 0.058 | 0.098 | 0.150 | 0.216 |
| 1.35 | 0.022 | 0.060 | 0.100 | 0.151 | 0.216 |
| 2.30 | 0.022 | 0.058 | 0.100 | 0.157 | 0.224 |
| 4.00 | 0.022 | 0.057 | 0.101 | 0.154 | 0.223 |
| 6.00 | 0.020 | 0.056 | 0.101 | 0.155 | 0.226 |
| 8.00 | 0.021 | 0.059 | 0.099 | 0.154 | 0.227 |
| 10.00 | 0.022 | 0.056 | 0.095 | 0.149 | 0.221 |
| 12.00 | 0.021 | 0.056 | 0.100 | 0.150 | 0.237 |
| 14.00 | 0.021 | 0.057 | 0.100 | 0.153 | 0.232 |
| 16.00 | 0.021 | 0.059 | 0.100 | 0.150 | 0.221 |

The mean squared displacement of Y, in Å²:

| Time (ps) | 300 K | 700 K | 1100 K | 1525 K | 1925 K |
| --- | --- | --- | --- | --- | --- |
| 0.05 | 0.016 | 0.039 | 0.062 | 0.086 | 0.107 |
| 0.10 | 0.037 | 0.093 | 0.147 | 0.209 | 0.264 |
| 0.15 | 0.043 | 0.110 | 0.175 | 0.256 | 0.330 |
| 0.25 | 0.024 | 0.071 | 0.121 | 0.191 | 0.261 |
| 0.45 | 0.027 | 0.068 | 0.113 | 0.171 | 0.234 |
| 0.75 | 0.028 | 0.071 | 0.113 | 0.170 | 0.231 |
| 1.35 | 0.028 | 0.071 | 0.115 | 0.175 | 0.233 |
| 2.30 | 0.027 | 0.070 | 0.118 | 0.179 | 0.242 |
| 4.00 | 0.030 | 0.071 | 0.116 | 0.175 | 0.239 |
| 6.00 | 0.025 | 0.068 | 0.119 | 0.181 | 0.241 |
| 8.00 | 0.026 | 0.071 | 0.118 | 0.175 | 0.245 |
| 10.00 | 0.027 | 0.073 | 0.117 | 0.181 | 0.243 |
| 12.00 | 0.026 | 0.070 | 0.116 | 0.165 | 0.243 |
| 14.00 | 0.027 | 0.068 | 0.119 | 0.178 | 0.241 |
| 16.00 | 0.028 | 0.071 | 0.119 | 0.179 | 0.231 |

U is the variance of an atom's position along one direction, for the atoms that kept to one site, with their mean position over each picosecond within 1 Å of it, and B = 8π²U is the thermal factor that diffraction would measure. Their errors are from the scatter among copies of one site, and from how far the run was off its temperature, and are doubled, since the copies don't move independently. The counts and the furthest move compare an atom's mean position in the last picosecond with that in the first, so they leave out vibration and fast turning. D is a sixth of the slope of the mean squared displacement, between a tenth and four tenths of the run. It is resolved if it's over three times its error, from resampling the atoms, and ten atoms went beyond 2 Å, or if it's over twice its error and five went beyond 6 Å. The element then diffuses if two went beyond 6 Å, and otherwise D is an upper limit. Short of that, it changes place if any atom went beyond 2 Å, and strays if over a quarter of its atoms didn't keep to one site. Otherwise it vibrates, off its site if half its atoms ended over 0.5 Å from any.

| T (K) | Element | Atoms | Kept one site | Median from a site (Å) | U (Å²) | B (Å²) | Over 2 Å | Over 6 Å | Furthest (Å) | D (cm²/s) | Verdict |
| --- | --- | --- | --- | --- | --- | --- | --- | --- | --- | --- | --- |
| 300 | B | 96 | 96 | 0.01 | 0.0031 ± 0.0001 | 0.25 ± 0.01 | 0 | 0 | 0.0 | not resolved | vibrates |
| 300 | O | 288 | 288 | 0.01 | 0.0045 ± 0.0001 | 0.36 ± 0.01 | 0 | 0 | 0.1 | not resolved | vibrates |
| 300 | Ga | 60 | 60 | 0.01 | 0.0035 ± 0.0001 | 0.28 ± 0.01 | 0 | 0 | 0.0 | not resolved | vibrates |
| 300 | Y | 36 | 36 | 0.01 | 0.0045 ± 0.0001 | 0.35 ± 0.01 | 0 | 0 | 0.0 | not resolved | vibrates |
| 700 | B | 96 | 96 | 0.02 | 0.0081 ± 0.0001 | 0.64 ± 0.01 | 0 | 0 | 0.1 | not resolved | vibrates |
| 700 | O | 288 | 288 | 0.02 | 0.0117 ± 0.0001 | 0.93 ± 0.01 | 0 | 0 | 0.1 | not resolved | vibrates |
| 700 | Ga | 60 | 60 | 0.02 | 0.0096 ± 0.0001 | 0.76 ± 0.01 | 0 | 0 | 0.0 | not resolved | vibrates |
| 700 | Y | 36 | 36 | 0.02 | 0.0118 ± 0.0002 | 0.93 ± 0.02 | 0 | 0 | 0.1 | not resolved | vibrates |
| 1100 | B | 96 | 96 | 0.03 | 0.0137 ± 0.0005 | 1.08 ± 0.04 | 0 | 0 | 0.1 | not resolved | vibrates |
| 1100 | O | 288 | 288 | 0.04 | 0.0200 ± 0.0007 | 1.58 ± 0.06 | 0 | 0 | 0.1 | not resolved | vibrates |
| 1100 | Ga | 60 | 60 | 0.03 | 0.0166 ± 0.0006 | 1.31 ± 0.05 | 0 | 0 | 0.1 | not resolved | vibrates |
| 1100 | Y | 36 | 36 | 0.03 | 0.0195 ± 0.0008 | 1.54 ± 0.06 | 0 | 0 | 0.1 | not resolved | vibrates |
| 1525 | B | 96 | 96 | 0.04 | 0.0203 ± 0.0003 | 1.60 ± 0.03 | 0 | 0 | 0.1 | not resolved | vibrates |
| 1525 | O | 288 | 288 | 0.05 | 0.0302 ± 0.0005 | 2.38 ± 0.04 | 0 | 0 | 0.2 | not resolved | vibrates |
| 1525 | Ga | 60 | 60 | 0.04 | 0.0256 ± 0.0005 | 2.02 ± 0.04 | 0 | 0 | 0.1 | not resolved | vibrates |
| 1525 | Y | 36 | 36 | 0.03 | 0.0294 ± 0.0006 | 2.33 ± 0.05 | 0 | 0 | 0.1 | not resolved | vibrates |
| 1925 | B | 96 | 96 | 0.06 | 0.0282 ± 0.0002 | 2.23 ± 0.02 | 0 | 0 | 0.2 | not resolved | vibrates |
| 1925 | O | 288 | 288 | 0.07 | 0.0419 ± 0.0003 | 3.31 ± 0.02 | 0 | 0 | 0.3 | not resolved | vibrates |
| 1925 | Ga | 60 | 60 | 0.06 | 0.0369 ± 0.0004 | 2.92 ± 0.03 | 0 | 0 | 0.2 | not resolved | vibrates |
| 1925 | Y | 36 | 36 | 0.06 | 0.0394 ± 0.0005 | 3.11 ± 0.04 | 0 | 0 | 0.2 | not resolved | vibrates |

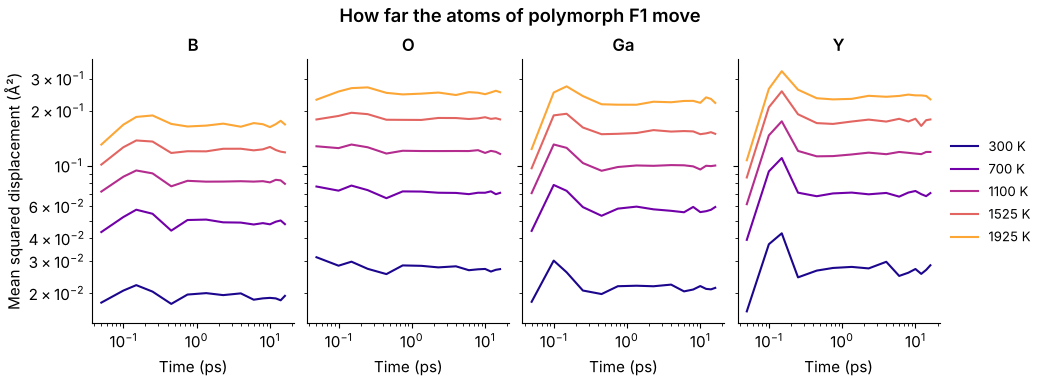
Each element's mean squared displacement against time in polymorph F1, with no defects put in. A level line is bounded motion, such as vibration or a group's turning, and one that keeps rising is hopping, diffusion or the sliding of layers or chains.

### Radial distributions

g(r) is the density of one element's atoms at a distance r from another's, over their mean density. It was gathered in the mean cell in steps of 0.05 Å, and is printed in steps of 0.1 Å from the first that isn't empty.

At 300 K:

| r (Å) | B–B | B–O | B–Ga | B–Y | O–O | O–Ga | O–Y | Ga–Ga | Ga–Y | Y–Y |
| --- | --- | --- | --- | --- | --- | --- | --- | --- | --- | --- |
| 1.25 | 0 | 0.06 | 0 | 0 | 0 | 0 | 0 | 0 | 0 | 0 |
| 1.35 | 0 | 15.81 | 0 | 0 | 0 | 0 | 0 | 0 | 0 | 0 |
| 1.45 | 0 | 4.43 | 0 | 0 | 0 | 0 | 0 | 0 | 0 | 0 |
| 1.55 | 0 | 0 | 0 | 0 | 0 | 0 | 0 | 0 | 0 | 0 |
| 1.65 | 0 | 0 | 0 | 0 | 0 | 0 | 0 | 0 | 0 | 0 |
| 1.75 | 0 | 0 | 0 | 0 | 0 | 0.01 | 0 | 0 | 0 | 0 |
| 1.85 | 0 | 0 | 0 | 0 | 0 | 1.87 | 0 | 0 | 0 | 0 |
| 1.95 | 0 | 0 | 0 | 0 | 0 | 9.03 | 0 | 0 | 0 | 0 |
| 2.05 | 0 | 0 | 0 | 0 | 0 | 6.30 | 0.02 | 0 | 0 | 0 |
| 2.15 | 0 | 0 | 0 | 0 | 0 | 1.73 | 1.86 | 0 | 0 | 0 |
| 2.25 | 0 | 0 | 0 | 0 | 0.18 | 0.31 | 8.77 | 0 | 0 | 0 |
| 2.35 | 0 | 0 | 0 | 0 | 2.77 | 0.05 | 4.04 | 0 | 0 | 0 |
| 2.45 | 0 | 0 | 0 | 0 | 1.54 | 0 | 0.28 | 0 | 0 | 0 |
| 2.55 | 0 | 0.01 | 0 | 0 | 0.14 | 0 | 0 | 0 | 0 | 0 |
| 2.65 | 0 | 0.11 | 0 | 0 | 1.09 | 0 | 0 | 0 | 0 | 0 |
| 2.75 | 0 | 0.74 | 0.54 | 0.01 | 3.02 | 0 | 0.01 | 0 | 0 | 0 |
| 2.85 | 0 | 1.83 | 6.68 | 0.22 | 3.58 | 0 | 0.03 | 0 | 0 | 0 |
| 2.95 | 0 | 1.94 | 13.35 | 3.49 | 2.53 | 0 | 0.16 | 0 | 0 | 0 |
| 3.05 | 0 | 1.17 | 5.31 | 11.60 | 1.66 | 0.06 | 0.68 | 0 | 0 | 0 |
| 3.15 | 0 | 1.10 | 0.67 | 7.84 | 1.09 | 0.63 | 1.70 | 0 | 0 | 0 |
| 3.25 | 0.02 | 1.92 | 0.06 | 1.21 | 0.76 | 2.18 | 2.47 | 0 | 0 | 0 |
| 3.35 | 0.49 | 2.02 | 0.04 | 0.05 | 0.61 | 2.68 | 1.70 | 0.01 | 0 | 0 |
| 3.45 | 2.60 | 0.88 | 0.25 | 0.15 | 0.32 | 1.19 | 0.51 | 0.29 | 0.08 | 0 |
| 3.55 | 4.11 | 0.32 | 0.69 | 0.95 | 0.10 | 0.23 | 0.07 | 3.09 | 1.61 | 0 |
| 3.65 | 2.74 | 0.74 | 0.84 | 1.62 | 0.11 | 0.08 | 0.04 | 5.16 | 8.00 | 0 |
| 3.75 | 1.97 | 1.01 | 0.81 | 1.75 | 0.40 | 0.34 | 0.32 | 2.23 | 11.24 | 0 |
| 3.85 | 1.28 | 0.85 | 0.58 | 0.97 | 0.96 | 0.84 | 1.08 | 0.35 | 5.05 | 0 |
| 3.95 | 1.62 | 0.85 | 0.49 | 0.17 | 1.13 | 1.27 | 1.42 | 0.01 | 0.57 | 0 |
| 4.05 | 1.52 | 1.40 | 0.80 | 0.01 | 0.94 | 2.34 | 1.27 | 0 | 0.01 | 0 |
| 4.15 | 0.49 | 1.53 | 0.62 | 0 | 0.56 | 2.39 | 1.97 | 0 | 0 | 0 |
| 4.25 | 0.06 | 1.42 | 0.12 | 0 | 0.30 | 1.45 | 2.37 | 0 | 0 | 0 |
| 4.35 | 0 | 1.06 | 0.01 | 0 | 0.31 | 1.14 | 1.74 | 0 | 0 | 0.04 |
| 4.45 | 0.15 | 0.59 | 0 | 0 | 0.66 | 1.38 | 1.68 | 0.13 | 0.04 | 0.52 |
| 4.55 | 1.38 | 0.67 | 0 | 0 | 1.31 | 1.19 | 0.93 | 1.53 | 0.37 | 3.00 |
| 4.65 | 3.91 | 1.08 | 0 | 0 | 1.97 | 0.54 | 0.22 | 5.75 | 1.41 | 7.69 |
| 4.75 | 3.59 | 1.38 | 0 | 0 | 1.88 | 0.25 | 0.06 | 5.59 | 1.34 | 7.32 |
| 4.85 | 1.22 | 1.28 | 0 | 0 | 1.44 | 0.47 | 0.37 | 1.42 | 0.49 | 2.76 |
| 4.95 | 0.21 | 0.84 | 0 | 0 | 1.35 | 0.54 | 1.01 | 0.10 | 0.05 | 0.37 |
| 5.05 | 0.01 | 0.57 | 0 | 0 | 1.33 | 0.47 | 1.04 | 0 | 0 | 0.03 |
| 5.15 | 0 | 0.72 | 0 | 0 | 1.15 | 0.59 | 0.49 | 0 | 0 | 0 |
| 5.25 | 0.01 | 0.97 | 0.01 | 0.01 | 0.84 | 0.53 | 0.15 | 0 | 0 | 0 |
| 5.35 | 0.10 | 1.02 | 0.32 | 0.10 | 0.71 | 0.41 | 0.35 | 0.06 | 0 | 0 |
| 5.45 | 0.66 | 1.16 | 1.81 | 0.91 | 0.80 | 0.81 | 0.90 | 0.45 | 0 | 0.01 |
| 5.55 | 1.29 | 1.17 | 3.16 | 2.48 | 0.81 | 1.56 | 1.22 | 1.53 | 0.15 | 0.55 |
| 5.65 | 1.23 | 0.90 | 1.72 | 2.75 | 0.99 | 1.67 | 1.46 | 1.96 | 1.00 | 3.18 |
| 5.75 | 1.55 | 0.56 | 0.73 | 1.50 | 1.34 | 1.42 | 1.41 | 1.64 | 1.83 | 5.84 |
| 5.85 | 2.85 | 0.49 | 1.50 | 2.64 | 1.34 | 1.53 | 1.28 | 2.70 | 2.18 | 2.49 |
| 5.95 | 2.52 | 0.77 | 2.72 | 4.65 | 1.09 | 1.40 | 1.26 | 3.06 | 3.98 | 0.39 |

At 700 K:

| r (Å) | B–B | B–O | B–Ga | B–Y | O–O | O–Ga | O–Y | Ga–Ga | Ga–Y | Y–Y |
| --- | --- | --- | --- | --- | --- | --- | --- | --- | --- | --- |
| 1.25 | 0 | 0.62 | 0 | 0 | 0 | 0 | 0 | 0 | 0 | 0 |
| 1.35 | 0 | 13.48 | 0 | 0 | 0 | 0 | 0 | 0 | 0 | 0 |
| 1.45 | 0 | 6.12 | 0 | 0 | 0 | 0 | 0 | 0 | 0 | 0 |
| 1.55 | 0 | 0.20 | 0 | 0 | 0 | 0 | 0 | 0 | 0 | 0 |
| 1.65 | 0 | 0 | 0 | 0 | 0 | 0 | 0 | 0 | 0 | 0 |
| 1.75 | 0 | 0 | 0 | 0 | 0 | 0.23 | 0 | 0 | 0 | 0 |
| 1.85 | 0 | 0 | 0 | 0 | 0 | 3.17 | 0 | 0 | 0 | 0 |
| 1.95 | 0 | 0 | 0 | 0 | 0 | 7.06 | 0 | 0 | 0 | 0 |
| 2.05 | 0 | 0 | 0 | 0 | 0 | 5.43 | 0.22 | 0 | 0 | 0 |
| 2.15 | 0 | 0 | 0 | 0 | 0.01 | 2.29 | 2.84 | 0 | 0 | 0 |
| 2.25 | 0 | 0 | 0 | 0 | 0.48 | 0.76 | 6.07 | 0 | 0 | 0 |
| 2.35 | 0 | 0 | 0 | 0 | 2.21 | 0.26 | 4.22 | 0 | 0 | 0 |
| 2.45 | 0 | 0.01 | 0 | 0 | 1.69 | 0.08 | 1.35 | 0 | 0 | 0 |
| 2.55 | 0 | 0.08 | 0 | 0 | 0.64 | 0.03 | 0.24 | 0 | 0 | 0 |
| 2.65 | 0 | 0.30 | 0.17 | 0.02 | 1.34 | 0.01 | 0.05 | 0 | 0 | 0 |
| 2.75 | 0 | 0.82 | 1.72 | 0.17 | 2.48 | 0 | 0.09 | 0 | 0 | 0 |
| 2.85 | 0 | 1.36 | 6.61 | 1.19 | 2.95 | 0.01 | 0.21 | 0 | 0 | 0 |
| 2.95 | 0 | 1.59 | 9.66 | 4.31 | 2.50 | 0.06 | 0.47 | 0 | 0 | 0 |
| 3.05 | 0 | 1.40 | 6.01 | 8.13 | 1.83 | 0.29 | 0.88 | 0 | 0 | 0 |
| 3.15 | 0.02 | 1.40 | 1.97 | 6.97 | 1.24 | 0.91 | 1.34 | 0 | 0 | 0 |
| 3.25 | 0.16 | 1.65 | 0.46 | 3.05 | 0.87 | 1.70 | 1.60 | 0.01 | 0 | 0 |
| 3.35 | 0.86 | 1.68 | 0.21 | 0.69 | 0.60 | 1.90 | 1.41 | 0.16 | 0.08 | 0 |
| 3.45 | 2.12 | 1.11 | 0.26 | 0.32 | 0.38 | 1.30 | 0.91 | 1.05 | 0.61 | 0 |
| 3.55 | 3.24 | 0.68 | 0.56 | 0.81 | 0.25 | 0.67 | 0.39 | 2.51 | 2.58 | 0 |
| 3.65 | 2.97 | 0.72 | 0.75 | 1.32 | 0.27 | 0.33 | 0.23 | 3.37 | 6.53 | 0 |
| 3.75 | 2.20 | 0.88 | 0.74 | 1.42 | 0.47 | 0.41 | 0.43 | 2.52 | 8.17 | 0 |
| 3.85 | 1.61 | 0.91 | 0.66 | 1.09 | 0.76 | 0.75 | 0.83 | 1.15 | 5.72 | 0 |
| 3.95 | 1.48 | 1.05 | 0.64 | 0.51 | 0.93 | 1.36 | 1.18 | 0.30 | 2.37 | 0 |
| 4.05 | 1.24 | 1.28 | 0.61 | 0.12 | 0.83 | 2.04 | 1.48 | 0.07 | 0.50 | 0.01 |
| 4.15 | 0.71 | 1.43 | 0.54 | 0.02 | 0.62 | 2.15 | 1.96 | 0.01 | 0.07 | 0.02 |
| 4.25 | 0.26 | 1.31 | 0.28 | 0 | 0.46 | 1.63 | 2.14 | 0.01 | 0.02 | 0.09 |
| 4.35 | 0.11 | 1.03 | 0.08 | 0 | 0.49 | 1.28 | 1.87 | 0.07 | 0.03 | 0.43 |
| 4.45 | 0.40 | 0.82 | 0.02 | 0 | 0.77 | 1.21 | 1.43 | 0.72 | 0.23 | 1.59 |
| 4.55 | 1.62 | 0.80 | 0 | 0 | 1.28 | 1.05 | 0.93 | 2.16 | 0.53 | 3.39 |
| 4.65 | 2.95 | 1.00 | 0 | 0 | 1.68 | 0.71 | 0.51 | 4.02 | 0.94 | 5.47 |
| 4.75 | 3.09 | 1.22 | 0 | 0 | 1.75 | 0.49 | 0.31 | 4.17 | 0.94 | 5.02 |
| 4.85 | 1.71 | 1.15 | 0 | 0 | 1.52 | 0.44 | 0.46 | 2.50 | 0.65 | 3.57 |
| 4.95 | 0.57 | 0.91 | 0 | 0 | 1.35 | 0.47 | 0.70 | 0.79 | 0.30 | 1.66 |
| 5.05 | 0.12 | 0.72 | 0 | 0 | 1.25 | 0.52 | 0.79 | 0.14 | 0.08 | 0.52 |
| 5.15 | 0.02 | 0.76 | 0.03 | 0.02 | 1.13 | 0.52 | 0.63 | 0.01 | 0.01 | 0.09 |
| 5.25 | 0.04 | 0.92 | 0.14 | 0.09 | 0.95 | 0.55 | 0.44 | 0.04 | 0.01 | 0.03 |
| 5.35 | 0.19 | 1.03 | 0.64 | 0.41 | 0.84 | 0.63 | 0.50 | 0.19 | 0.02 | 0.04 |
| 5.45 | 0.53 | 1.10 | 1.56 | 1.03 | 0.80 | 0.91 | 0.81 | 0.50 | 0.08 | 0.22 |
| 5.55 | 0.99 | 1.09 | 2.16 | 1.86 | 0.86 | 1.24 | 1.11 | 1.11 | 0.32 | 0.96 |
| 5.65 | 1.30 | 0.92 | 1.95 | 2.15 | 0.99 | 1.46 | 1.25 | 1.63 | 0.84 | 2.53 |
| 5.75 | 1.76 | 0.68 | 1.39 | 2.26 | 1.14 | 1.45 | 1.32 | 2.08 | 1.60 | 3.54 |
| 5.85 | 2.29 | 0.62 | 1.56 | 2.74 | 1.21 | 1.45 | 1.30 | 2.38 | 2.49 | 3.13 |
| 5.95 | 2.27 | 0.85 | 2.11 | 3.35 | 1.10 | 1.29 | 1.18 | 2.41 | 3.13 | 1.50 |

At 1100 K:

| r (Å) | B–B | B–O | B–Ga | B–Y | O–O | O–Ga | O–Y | Ga–Ga | Ga–Y | Y–Y |
| --- | --- | --- | --- | --- | --- | --- | --- | --- | --- | --- |
| 1.25 | 0 | 1.45 | 0 | 0 | 0 | 0 | 0 | 0 | 0 | 0 |
| 1.35 | 0 | 11.62 | 0 | 0 | 0 | 0 | 0 | 0 | 0 | 0 |
| 1.45 | 0 | 6.84 | 0 | 0 | 0 | 0 | 0 | 0 | 0 | 0 |
| 1.55 | 0 | 0.62 | 0 | 0 | 0 | 0 | 0 | 0 | 0 | 0 |
| 1.65 | 0 | 0.02 | 0 | 0 | 0 | 0.02 | 0 | 0 | 0 | 0 |
| 1.75 | 0 | 0 | 0 | 0 | 0 | 0.62 | 0 | 0 | 0 | 0 |
| 1.85 | 0 | 0 | 0 | 0 | 0 | 3.84 | 0 | 0 | 0 | 0 |
| 1.95 | 0 | 0 | 0 | 0 | 0 | 5.90 | 0.03 | 0 | 0 | 0 |
| 2.05 | 0 | 0 | 0 | 0 | 0 | 4.54 | 0.62 | 0 | 0 | 0 |
| 2.15 | 0 | 0 | 0 | 0 | 0.05 | 2.39 | 3.05 | 0 | 0 | 0 |
| 2.25 | 0 | 0 | 0 | 0 | 0.66 | 1.11 | 4.76 | 0 | 0 | 0 |
| 2.35 | 0 | 0.01 | 0 | 0 | 1.88 | 0.51 | 3.82 | 0 | 0 | 0 |
| 2.45 | 0 | 0.04 | 0 | 0 | 1.72 | 0.24 | 1.85 | 0 | 0 | 0 |
| 2.55 | 0 | 0.15 | 0.03 | 0.01 | 1.04 | 0.10 | 0.67 | 0 | 0 | 0 |
| 2.65 | 0 | 0.40 | 0.53 | 0.14 | 1.43 | 0.05 | 0.31 | 0 | 0 | 0 |
| 2.75 | 0 | 0.79 | 2.49 | 0.60 | 2.22 | 0.02 | 0.26 | 0 | 0 | 0 |
| 2.85 | 0 | 1.17 | 6.14 | 1.88 | 2.51 | 0.05 | 0.36 | 0 | 0 | 0 |
| 2.95 | 0 | 1.39 | 7.67 | 4.34 | 2.31 | 0.18 | 0.56 | 0 | 0 | 0 |
| 3.05 | 0.01 | 1.42 | 5.69 | 6.25 | 1.85 | 0.45 | 0.82 | 0 | 0 | 0 |
| 3.15 | 0.09 | 1.49 | 2.71 | 5.88 | 1.36 | 0.92 | 1.12 | 0.01 | 0 | 0 |
| 3.25 | 0.31 | 1.53 | 1.08 | 3.64 | 0.95 | 1.37 | 1.23 | 0.12 | 0.05 | 0 |
| 3.35 | 0.94 | 1.50 | 0.47 | 1.54 | 0.68 | 1.55 | 1.23 | 0.41 | 0.25 | 0 |
| 3.45 | 1.93 | 1.21 | 0.38 | 0.70 | 0.46 | 1.25 | 0.92 | 1.22 | 1.21 | 0 |
| 3.55 | 2.67 | 0.89 | 0.49 | 0.75 | 0.36 | 0.85 | 0.63 | 2.07 | 2.94 | 0 |
| 3.65 | 2.80 | 0.77 | 0.66 | 1.15 | 0.37 | 0.55 | 0.44 | 2.49 | 5.43 | 0 |
| 3.75 | 2.38 | 0.85 | 0.70 | 1.24 | 0.51 | 0.55 | 0.51 | 2.33 | 6.56 | 0 |
| 3.85 | 1.82 | 0.96 | 0.72 | 1.08 | 0.67 | 0.80 | 0.77 | 1.40 | 5.32 | 0 |
| 3.95 | 1.55 | 1.10 | 0.65 | 0.65 | 0.78 | 1.33 | 1.09 | 0.74 | 3.08 | 0 |
| 4.05 | 1.13 | 1.26 | 0.59 | 0.30 | 0.74 | 1.86 | 1.52 | 0.25 | 1.35 | 0.04 |
| 4.15 | 0.77 | 1.34 | 0.48 | 0.11 | 0.64 | 1.92 | 1.84 | 0.10 | 0.43 | 0.10 |
| 4.25 | 0.39 | 1.24 | 0.35 | 0.03 | 0.56 | 1.64 | 1.94 | 0.11 | 0.15 | 0.40 |
| 4.35 | 0.30 | 1.06 | 0.15 | 0 | 0.62 | 1.36 | 1.82 | 0.36 | 0.14 | 0.95 |
| 4.45 | 0.69 | 0.89 | 0.07 | 0 | 0.86 | 1.16 | 1.41 | 1.05 | 0.32 | 1.92 |
| 4.55 | 1.55 | 0.86 | 0.01 | 0 | 1.23 | 1.02 | 1.01 | 2.05 | 0.56 | 3.18 |
| 4.65 | 2.49 | 0.99 | 0 | 0 | 1.53 | 0.78 | 0.63 | 3.26 | 0.66 | 4.10 |
| 4.75 | 2.61 | 1.11 | 0 | 0 | 1.62 | 0.60 | 0.48 | 3.40 | 0.76 | 4.05 |
| 4.85 | 1.86 | 1.08 | 0 | 0 | 1.53 | 0.50 | 0.49 | 2.45 | 0.66 | 3.26 |
| 4.95 | 0.91 | 0.93 | 0 | 0 | 1.35 | 0.48 | 0.62 | 1.28 | 0.38 | 2.17 |
| 5.05 | 0.29 | 0.81 | 0.02 | 0.03 | 1.22 | 0.51 | 0.69 | 0.58 | 0.17 | 1.21 |
| 5.15 | 0.10 | 0.80 | 0.07 | 0.07 | 1.12 | 0.54 | 0.61 | 0.15 | 0.08 | 0.45 |
| 5.25 | 0.09 | 0.90 | 0.29 | 0.22 | 0.99 | 0.60 | 0.58 | 0.13 | 0.03 | 0.15 |
| 5.35 | 0.22 | 1.01 | 0.78 | 0.55 | 0.90 | 0.70 | 0.62 | 0.24 | 0.04 | 0.17 |
| 5.45 | 0.46 | 1.07 | 1.33 | 0.99 | 0.86 | 0.92 | 0.80 | 0.53 | 0.17 | 0.41 |
| 5.55 | 0.85 | 1.06 | 1.74 | 1.54 | 0.88 | 1.13 | 1.00 | 0.95 | 0.38 | 1.06 |
| 5.65 | 1.23 | 0.91 | 1.82 | 2.02 | 0.96 | 1.30 | 1.16 | 1.46 | 0.87 | 1.93 |
| 5.75 | 1.71 | 0.77 | 1.66 | 2.28 | 1.06 | 1.39 | 1.21 | 1.92 | 1.50 | 2.65 |
| 5.85 | 2.11 | 0.75 | 1.66 | 2.58 | 1.11 | 1.38 | 1.25 | 2.25 | 2.24 | 2.83 |
| 5.95 | 2.14 | 0.86 | 1.94 | 2.92 | 1.08 | 1.22 | 1.14 | 2.11 | 2.65 | 1.93 |

At 1525 K:

| r (Å) | B–B | B–O | B–Ga | B–Y | O–O | O–Ga | O–Y | Ga–Ga | Ga–Y | Y–Y |
| --- | --- | --- | --- | --- | --- | --- | --- | --- | --- | --- |
| 1.15 | 0 | 0.01 | 0 | 0 | 0 | 0 | 0 | 0 | 0 | 0 |
| 1.25 | 0 | 1.94 | 0 | 0 | 0 | 0 | 0 | 0 | 0 | 0 |
| 1.35 | 0 | 10.93 | 0 | 0 | 0 | 0 | 0 | 0 | 0 | 0 |
| 1.45 | 0 | 6.68 | 0 | 0 | 0 | 0 | 0 | 0 | 0 | 0 |
| 1.55 | 0 | 1.12 | 0 | 0 | 0 | 0 | 0 | 0 | 0 | 0 |
| 1.65 | 0 | 0.09 | 0 | 0 | 0 | 0.04 | 0 | 0 | 0 | 0 |
| 1.75 | 0 | 0 | 0 | 0 | 0 | 1.12 | 0 | 0 | 0 | 0 |
| 1.85 | 0 | 0 | 0 | 0 | 0 | 3.71 | 0 | 0 | 0 | 0 |
| 1.95 | 0 | 0 | 0 | 0 | 0 | 5.20 | 0.10 | 0 | 0 | 0 |
| 2.05 | 0 | 0 | 0 | 0 | 0.01 | 4.18 | 0.91 | 0 | 0 | 0 |
| 2.15 | 0 | 0 | 0 | 0 | 0.13 | 2.53 | 2.77 | 0 | 0 | 0 |
| 2.25 | 0 | 0.01 | 0 | 0 | 0.76 | 1.28 | 4.14 | 0 | 0 | 0 |
| 2.35 | 0 | 0.02 | 0 | 0 | 1.72 | 0.62 | 3.51 | 0 | 0 | 0 |
| 2.45 | 0 | 0.09 | 0.02 | 0 | 1.71 | 0.35 | 2.10 | 0 | 0 | 0 |
| 2.55 | 0 | 0.21 | 0.13 | 0.02 | 1.25 | 0.18 | 1.08 | 0 | 0 | 0 |
| 2.65 | 0 | 0.43 | 0.85 | 0.25 | 1.47 | 0.10 | 0.54 | 0 | 0 | 0 |
| 2.75 | 0 | 0.70 | 2.82 | 0.90 | 1.97 | 0.07 | 0.42 | 0 | 0 | 0 |
| 2.85 | 0 | 1.03 | 5.47 | 2.16 | 2.25 | 0.14 | 0.51 | 0 | 0 | 0 |
| 2.95 | 0.01 | 1.26 | 6.85 | 4.05 | 2.15 | 0.26 | 0.59 | 0 | 0 | 0 |
| 3.05 | 0.04 | 1.35 | 5.29 | 5.47 | 1.85 | 0.53 | 0.77 | 0 | 0 | 0 |
| 3.15 | 0.14 | 1.42 | 3.17 | 5.26 | 1.42 | 0.91 | 0.93 | 0.07 | 0 | 0 |
| 3.25 | 0.47 | 1.52 | 1.49 | 3.62 | 1.04 | 1.20 | 1.06 | 0.19 | 0.11 | 0 |
| 3.35 | 0.94 | 1.46 | 0.73 | 2.08 | 0.77 | 1.33 | 1.03 | 0.51 | 0.39 | 0 |
| 3.45 | 1.67 | 1.29 | 0.48 | 1.13 | 0.57 | 1.16 | 0.91 | 1.18 | 1.38 | 0 |
| 3.55 | 2.34 | 1.00 | 0.46 | 0.81 | 0.45 | 0.90 | 0.71 | 1.87 | 2.85 | 0 |
| 3.65 | 2.51 | 0.89 | 0.57 | 1.00 | 0.44 | 0.71 | 0.60 | 2.19 | 4.54 | 0 |
| 3.75 | 2.39 | 0.88 | 0.66 | 1.11 | 0.53 | 0.66 | 0.61 | 2.05 | 5.58 | 0 |
| 3.85 | 1.91 | 0.96 | 0.67 | 1.01 | 0.63 | 0.84 | 0.77 | 1.41 | 5.06 | 0 |
| 3.95 | 1.61 | 1.13 | 0.65 | 0.76 | 0.70 | 1.25 | 1.07 | 0.85 | 3.53 | 0.03 |
| 4.05 | 1.20 | 1.23 | 0.59 | 0.48 | 0.68 | 1.70 | 1.44 | 0.49 | 1.95 | 0.14 |
| 4.15 | 0.87 | 1.28 | 0.49 | 0.21 | 0.66 | 1.80 | 1.76 | 0.33 | 0.95 | 0.25 |
| 4.25 | 0.58 | 1.20 | 0.37 | 0.07 | 0.63 | 1.63 | 1.83 | 0.29 | 0.41 | 0.59 |
| 4.35 | 0.52 | 1.07 | 0.24 | 0.03 | 0.72 | 1.40 | 1.74 | 0.56 | 0.26 | 1.26 |
| 4.45 | 0.81 | 0.96 | 0.12 | 0.02 | 0.92 | 1.20 | 1.45 | 1.12 | 0.36 | 2.06 |
| 4.55 | 1.51 | 0.92 | 0.06 | 0 | 1.18 | 1.01 | 1.03 | 2.04 | 0.50 | 2.72 |
| 4.65 | 2.20 | 0.97 | 0.02 | 0 | 1.42 | 0.84 | 0.77 | 2.79 | 0.61 | 3.54 |
| 4.75 | 2.36 | 1.05 | 0.01 | 0 | 1.52 | 0.66 | 0.58 | 2.93 | 0.68 | 3.57 |
| 4.85 | 1.90 | 1.01 | 0.01 | 0.01 | 1.47 | 0.55 | 0.54 | 2.42 | 0.59 | 3.00 |
| 4.95 | 1.09 | 0.92 | 0.01 | 0.01 | 1.35 | 0.51 | 0.60 | 1.52 | 0.35 | 2.18 |
| 5.05 | 0.45 | 0.84 | 0.05 | 0.05 | 1.23 | 0.49 | 0.62 | 0.79 | 0.26 | 1.55 |
| 5.15 | 0.19 | 0.85 | 0.15 | 0.13 | 1.11 | 0.55 | 0.65 | 0.38 | 0.14 | 0.84 |
| 5.25 | 0.13 | 0.91 | 0.37 | 0.31 | 1.04 | 0.62 | 0.64 | 0.21 | 0.07 | 0.40 |
| 5.35 | 0.20 | 0.97 | 0.74 | 0.61 | 0.95 | 0.73 | 0.67 | 0.29 | 0.08 | 0.29 |
| 5.45 | 0.40 | 1.02 | 1.23 | 0.99 | 0.88 | 0.89 | 0.80 | 0.51 | 0.23 | 0.37 |
| 5.55 | 0.69 | 1.03 | 1.57 | 1.42 | 0.88 | 1.07 | 0.96 | 0.77 | 0.42 | 0.85 |
| 5.65 | 1.14 | 0.95 | 1.71 | 1.75 | 0.92 | 1.21 | 1.07 | 1.28 | 0.81 | 1.57 |
| 5.75 | 1.56 | 0.84 | 1.62 | 2.16 | 1.01 | 1.30 | 1.17 | 1.67 | 1.34 | 2.11 |
| 5.85 | 1.96 | 0.82 | 1.67 | 2.47 | 1.06 | 1.31 | 1.18 | 2.00 | 2.00 | 2.42 |
| 5.95 | 2.03 | 0.89 | 1.85 | 2.65 | 1.05 | 1.23 | 1.10 | 2.02 | 2.34 | 2.14 |

At 1925 K:

| r (Å) | B–B | B–O | B–Ga | B–Y | O–O | O–Ga | O–Y | Ga–Ga | Ga–Y | Y–Y |
| --- | --- | --- | --- | --- | --- | --- | --- | --- | --- | --- |
| 1.15 | 0 | 0.04 | 0 | 0 | 0 | 0 | 0 | 0 | 0 | 0 |
| 1.25 | 0 | 2.48 | 0 | 0 | 0 | 0 | 0 | 0 | 0 | 0 |
| 1.35 | 0 | 9.81 | 0 | 0 | 0 | 0 | 0 | 0 | 0 | 0 |
| 1.45 | 0 | 6.79 | 0 | 0 | 0 | 0 | 0 | 0 | 0 | 0 |
| 1.55 | 0 | 1.58 | 0 | 0 | 0 | 0.01 | 0 | 0 | 0 | 0 |
| 1.65 | 0 | 0.20 | 0 | 0 | 0 | 0.17 | 0 | 0 | 0 | 0 |
| 1.75 | 0 | 0.01 | 0 | 0 | 0 | 1.44 | 0 | 0 | 0 | 0 |
| 1.85 | 0 | 0 | 0 | 0 | 0 | 3.88 | 0.01 | 0 | 0 | 0 |
| 1.95 | 0 | 0 | 0 | 0 | 0 | 4.64 | 0.15 | 0 | 0 | 0 |
| 2.05 | 0 | 0 | 0 | 0 | 0.01 | 3.75 | 1.15 | 0 | 0 | 0 |
| 2.15 | 0 | 0.01 | 0 | 0 | 0.17 | 2.34 | 2.74 | 0 | 0 | 0 |
| 2.25 | 0 | 0.02 | 0 | 0 | 0.82 | 1.40 | 3.48 | 0 | 0 | 0 |
| 2.35 | 0 | 0.05 | 0.01 | 0 | 1.63 | 0.73 | 3.20 | 0 | 0 | 0 |
| 2.45 | 0 | 0.12 | 0.05 | 0.01 | 1.72 | 0.41 | 2.26 | 0 | 0 | 0 |
| 2.55 | 0 | 0.24 | 0.31 | 0.10 | 1.41 | 0.28 | 1.31 | 0 | 0 | 0 |
| 2.65 | 0 | 0.44 | 1.11 | 0.43 | 1.49 | 0.19 | 0.83 | 0 | 0 | 0 |
| 2.75 | 0 | 0.71 | 2.89 | 1.15 | 1.82 | 0.17 | 0.59 | 0 | 0 | 0 |
| 2.85 | 0.01 | 0.93 | 5.20 | 2.38 | 2.07 | 0.23 | 0.60 | 0 | 0 | 0 |
| 2.95 | 0.03 | 1.14 | 5.91 | 3.60 | 2.00 | 0.36 | 0.65 | 0 | 0.01 | 0 |
| 3.05 | 0.07 | 1.26 | 4.99 | 4.68 | 1.75 | 0.58 | 0.78 | 0.03 | 0 | 0 |
| 3.15 | 0.21 | 1.39 | 3.21 | 4.81 | 1.45 | 0.83 | 0.85 | 0.10 | 0.05 | 0 |
| 3.25 | 0.48 | 1.45 | 1.89 | 3.73 | 1.13 | 1.08 | 0.92 | 0.29 | 0.23 | 0 |
| 3.35 | 0.94 | 1.45 | 0.92 | 2.41 | 0.84 | 1.15 | 0.94 | 0.58 | 0.61 | 0 |
| 3.45 | 1.58 | 1.30 | 0.69 | 1.42 | 0.65 | 1.11 | 0.84 | 1.22 | 1.53 | 0 |
| 3.55 | 2.04 | 1.07 | 0.59 | 1.08 | 0.55 | 0.95 | 0.78 | 1.51 | 2.79 | 0 |
| 3.65 | 2.41 | 0.98 | 0.60 | 0.96 | 0.53 | 0.80 | 0.69 | 1.83 | 4.28 | 0 |
| 3.75 | 2.33 | 0.93 | 0.61 | 0.98 | 0.55 | 0.79 | 0.66 | 1.77 | 4.76 | 0 |
| 3.85 | 1.98 | 1.02 | 0.69 | 0.93 | 0.60 | 0.95 | 0.82 | 1.44 | 4.53 | 0.02 |
| 3.95 | 1.55 | 1.11 | 0.64 | 0.76 | 0.64 | 1.27 | 1.05 | 0.99 | 3.52 | 0.05 |
| 4.05 | 1.34 | 1.22 | 0.59 | 0.59 | 0.65 | 1.61 | 1.36 | 0.65 | 2.34 | 0.17 |
| 4.15 | 0.99 | 1.24 | 0.50 | 0.31 | 0.66 | 1.66 | 1.60 | 0.58 | 1.32 | 0.46 |
| 4.25 | 0.67 | 1.18 | 0.38 | 0.16 | 0.68 | 1.56 | 1.76 | 0.49 | 0.72 | 0.85 |
| 4.35 | 0.64 | 1.07 | 0.25 | 0.08 | 0.76 | 1.36 | 1.65 | 0.78 | 0.44 | 1.30 |
| 4.45 | 0.91 | 0.98 | 0.17 | 0.03 | 0.93 | 1.14 | 1.42 | 1.22 | 0.41 | 2.17 |
| 4.55 | 1.44 | 0.95 | 0.09 | 0.01 | 1.15 | 1.01 | 1.11 | 1.85 | 0.45 | 2.44 |
| 4.65 | 1.99 | 0.97 | 0.05 | 0 | 1.35 | 0.87 | 0.87 | 2.36 | 0.60 | 2.85 |
| 4.75 | 2.10 | 1.02 | 0.02 | 0 | 1.45 | 0.74 | 0.69 | 2.53 | 0.52 | 3.02 |
| 4.85 | 1.83 | 0.99 | 0.02 | 0.01 | 1.42 | 0.62 | 0.62 | 2.29 | 0.55 | 2.66 |
| 4.95 | 1.24 | 0.94 | 0.03 | 0.03 | 1.34 | 0.57 | 0.57 | 1.63 | 0.47 | 2.40 |
| 5.05 | 0.69 | 0.87 | 0.07 | 0.07 | 1.25 | 0.53 | 0.63 | 1.03 | 0.29 | 1.80 |
| 5.15 | 0.31 | 0.86 | 0.20 | 0.16 | 1.12 | 0.57 | 0.62 | 0.67 | 0.18 | 1.15 |
| 5.25 | 0.21 | 0.90 | 0.42 | 0.38 | 1.05 | 0.66 | 0.68 | 0.38 | 0.15 | 0.75 |
| 5.35 | 0.25 | 0.96 | 0.75 | 0.64 | 0.97 | 0.75 | 0.73 | 0.39 | 0.13 | 0.46 |
| 5.45 | 0.41 | 0.99 | 1.06 | 0.95 | 0.91 | 0.88 | 0.83 | 0.51 | 0.27 | 0.67 |
| 5.55 | 0.68 | 1.00 | 1.42 | 1.27 | 0.93 | 0.99 | 0.88 | 0.83 | 0.51 | 0.96 |
| 5.65 | 1.01 | 0.94 | 1.55 | 1.65 | 0.93 | 1.11 | 1.02 | 1.20 | 0.79 | 1.32 |
| 5.75 | 1.42 | 0.90 | 1.70 | 1.98 | 0.99 | 1.21 | 1.08 | 1.50 | 1.28 | 1.65 |
| 5.85 | 1.78 | 0.87 | 1.73 | 2.27 | 1.01 | 1.26 | 1.08 | 1.79 | 1.71 | 1.94 |
| 5.95 | 1.86 | 0.92 | 1.78 | 2.49 | 1.01 | 1.20 | 1.07 | 1.78 | 2.08 | 1.97 |

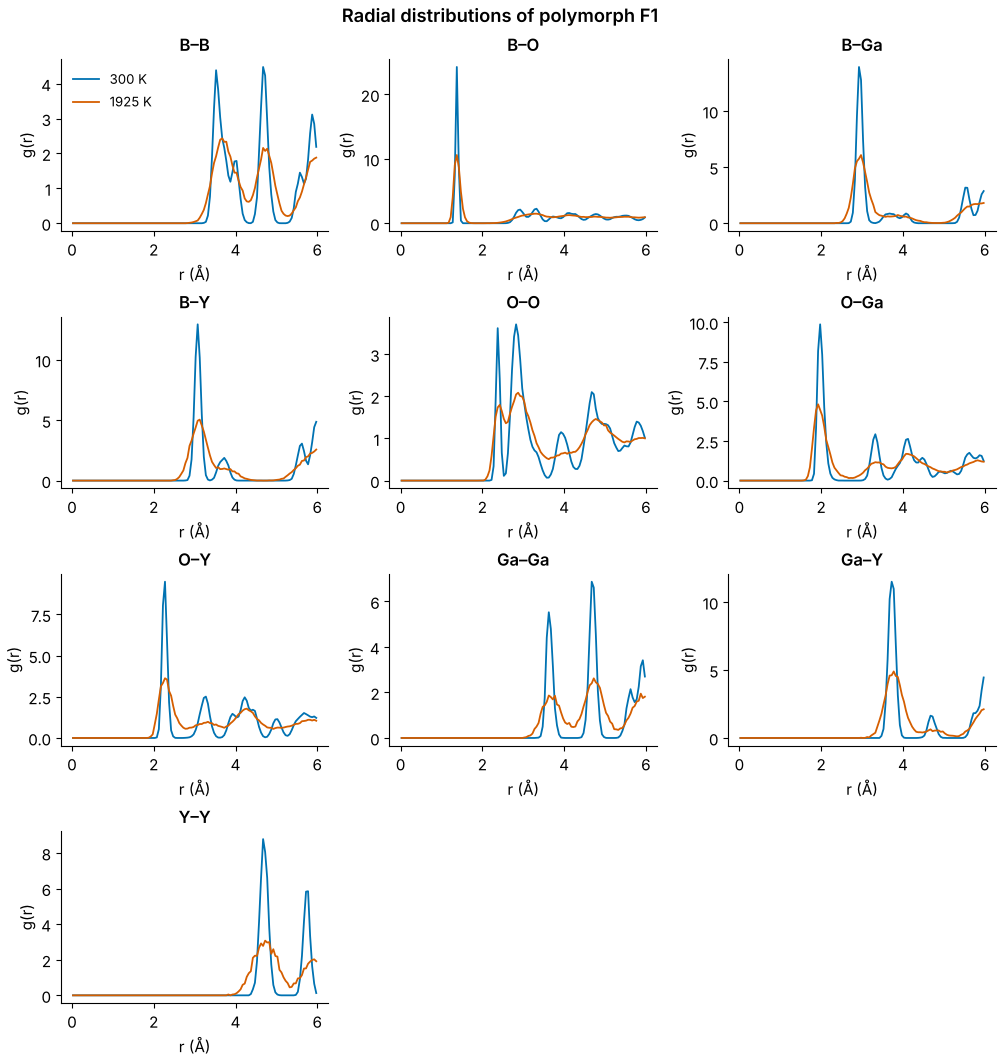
The radial distribution of each pair of elements in polymorph F1, at 300 and 1925 K.

The number of neighbours is the integral of 4πr²ρ g(r) out to the minimum after the first peak, on the finer steps. A peak under 0.8 doesn't count, and a pair is left out unless g(r), smoothed, then falls to under 1 and under 0.6 of the peak within the range gathered.

| T (K) | Pair | Peak (Å) | Height | Minimum (Å) | Of the second round the first | Of the first round the second |
| --- | --- | --- | --- | --- | --- | --- |
| 300 | B–B | 3.53 | 4.4 | 4.35 | 6.00 | 6.00 |
| 700 | B–B | 3.58 | 3.4 | 4.35 | 6.00 | 6.00 |
| 1100 | B–B | 3.68 | 2.8 | 4.35 | 5.97 | 5.97 |
| 1525 | B–B | 3.62 | 2.6 | 4.35 | 5.95 | 5.95 |
| 1925 | B–B | 3.68 | 2.4 | 4.35 | 5.89 | 5.89 |
| 300 | B–O | 1.38 | 24.3 | 1.70 | 3.00 | 1.00 |
| 700 | B–O | 1.38 | 17.4 | 1.75 | 3.00 | 1.00 |
| 1100 | B–O | 1.38 | 13.8 | 1.90 | 3.00 | 1.00 |
| 1525 | B–O | 1.38 | 12.4 | 2.00 | 3.00 | 1.00 |
| 1925 | B–O | 1.38 | 10.6 | 2.00 | 3.00 | 1.00 |
| 300 | B–Ga | 2.93 | 13.9 | 4.60 | 5.00 | 8.00 |
| 700 | B–Ga | 2.93 | 9.8 | 4.80 | 5.00 | 8.00 |
| 1100 | B–Ga | 2.93 | 7.8 | 4.85 | 5.00 | 8.00 |
| 1525 | B–Ga | 2.98 | 6.9 | 4.85 | 5.00 | 8.00 |
| 1925 | B–Ga | 2.98 | 6.1 | 4.85 | 5.00 | 8.00 |
| 300 | B–Y | 3.08 | 12.9 | 3.40 | 2.25 | 6.00 |
| 700 | B–Y | 3.08 | 8.6 | 3.45 | 2.26 | 6.03 |
| 1100 | B–Y | 3.08 | 6.6 | 4.55 | 3.00 | 8.00 |
| 1525 | B–Y | 3.08 | 5.8 | 4.70 | 3.00 | 8.00 |
| 1925 | B–Y | 3.12 | 5.1 | 4.70 | 3.00 | 8.00 |
| 300 | O–O | 2.38 | 3.6 | 2.60 | 2.05 | 2.05 |
| 700 | O–O | 2.38 | 2.6 | 2.60 | 2.23 | 2.23 |
| 300 | O–Ga | 1.98 | 9.9 | 2.70 | 1.25 | 6.00 |
| 700 | O–Ga | 1.98 | 7.4 | 2.80 | 1.25 | 6.00 |
| 1100 | O–Ga | 1.98 | 6.0 | 2.80 | 1.25 | 6.00 |
| 1525 | O–Ga | 1.98 | 5.2 | 2.75 | 1.24 | 5.96 |
| 1925 | O–Ga | 1.93 | 4.8 | 2.75 | 1.23 | 5.91 |
| 300 | O–Y | 2.27 | 9.5 | 2.65 | 0.75 | 6.00 |
| 700 | O–Y | 2.27 | 6.2 | 2.70 | 0.75 | 6.02 |
| 1100 | O–Y | 2.27 | 5.0 | 2.75 | 0.77 | 6.14 |
| 1525 | O–Y | 2.27 | 4.2 | 2.80 | 0.79 | 6.31 |
| 1925 | O–Y | 2.27 | 3.6 | 2.85 | 0.82 | 6.52 |
| 300 | Ga–Ga | 3.62 | 5.5 | 4.15 | 2.40 | 2.40 |
| 700 | Ga–Ga | 3.62 | 3.6 | 4.25 | 2.40 | 2.40 |
| 1100 | Ga–Ga | 3.73 | 2.5 | 4.20 | 2.39 | 2.39 |
| 1525 | Ga–Ga | 3.68 | 2.3 | 4.20 | 2.38 | 2.38 |
| 1925 | Ga–Ga | 3.62 | 1.9 | 4.25 | 2.40 | 2.40 |
| 300 | Ga–Y | 3.73 | 11.5 | 4.20 | 3.60 | 6.00 |
| 700 | Ga–Y | 3.73 | 8.2 | 4.30 | 3.60 | 6.00 |
| 1100 | Ga–Y | 3.73 | 6.6 | 5.30 | 4.40 | 7.34 |
| 1525 | Ga–Y | 3.73 | 5.7 | 5.30 | 4.40 | 7.33 |
| 1925 | Ga–Y | 3.78 | 4.9 | 5.30 | 4.40 | 7.33 |
| 300 | Y–Y | 4.67 | 8.8 | 5.25 | 4.67 | 4.67 |
| 700 | Y–Y | 4.67 | 5.8 | 5.30 | 4.67 | 4.67 |
| 1100 | Y–Y | 4.73 | 4.2 | 5.30 | 4.65 | 4.65 |
| 1525 | Y–Y | 4.67 | 3.7 | 5.40 | 4.71 | 4.71 |
| 1925 | Y–Y | 4.73 | 3.1 | 5.40 | 4.69 | 4.69 |

### Vibrational spectra

Each element's spectrum is the power of the Fourier transform of its velocities, in overlapping windows of 4 ps, with the frequencies corrected for the time step. For comparison the 1440 harmonic modes of the same box were found at 0 K by finite displacements, up to 42.3 THz, and none is imaginary beyond 0.3i THz. The difference between the two is from expansion and anharmonic motion.

The spectrum of B in 1/THz, smoothed by a Gaussian of σ = 0.45 THz, up to 48.4 THz and without the empty rows:

| THz | Harmonic | 300 K | 700 K | 1100 K | 1525 K | 1925 K |
| --- | --- | --- | --- | --- | --- | --- |
| 0.38 | 0.001 | 0.000 | 0.000 | 0.000 | 0.000 | 0.000 |
| 1.12 | 0.000 | 0.000 | 0.001 | 0.001 | 0.001 | 0.002 |
| 1.88 | 0.002 | 0.002 | 0.003 | 0.003 | 0.003 | 0.004 |
| 2.62 | 0.005 | 0.005 | 0.006 | 0.006 | 0.006 | 0.007 |
| 3.38 | 0.007 | 0.008 | 0.008 | 0.008 | 0.008 | 0.009 |
| 4.12 | 0.009 | 0.009 | 0.009 | 0.010 | 0.011 | 0.011 |
| 4.88 | 0.010 | 0.010 | 0.010 | 0.011 | 0.012 | 0.013 |
| 5.62 | 0.010 | 0.011 | 0.012 | 0.014 | 0.015 | 0.015 |
| 6.38 | 0.015 | 0.015 | 0.016 | 0.016 | 0.017 | 0.017 |
| 7.12 | 0.015 | 0.015 | 0.016 | 0.017 | 0.018 | 0.019 |
| 7.88 | 0.015 | 0.017 | 0.018 | 0.020 | 0.021 | 0.021 |
| 8.62 | 0.023 | 0.023 | 0.022 | 0.023 | 0.023 | 0.022 |
| 9.38 | 0.024 | 0.024 | 0.023 | 0.023 | 0.022 | 0.022 |
| 10.12 | 0.020 | 0.020 | 0.021 | 0.021 | 0.021 | 0.020 |
| 10.88 | 0.017 | 0.018 | 0.021 | 0.022 | 0.021 | 0.021 |
| 11.62 | 0.025 | 0.025 | 0.024 | 0.025 | 0.024 | 0.022 |
| 12.38 | 0.030 | 0.030 | 0.028 | 0.027 | 0.024 | 0.022 |
| 13.12 | 0.036 | 0.032 | 0.029 | 0.025 | 0.021 | 0.019 |
| 13.88 | 0.030 | 0.028 | 0.023 | 0.019 | 0.016 | 0.014 |
| 14.62 | 0.023 | 0.018 | 0.013 | 0.012 | 0.011 | 0.011 |
| 15.38 | 0.007 | 0.007 | 0.007 | 0.008 | 0.008 | 0.009 |
| 16.12 | 0.000 | 0.003 | 0.005 | 0.006 | 0.007 | 0.008 |
| 16.88 | 0.000 | 0.002 | 0.004 | 0.006 | 0.008 | 0.009 |
| 17.62 | 0.000 | 0.002 | 0.005 | 0.007 | 0.009 | 0.011 |
| 18.38 | 0.005 | 0.007 | 0.010 | 0.012 | 0.013 | 0.015 |
| 19.12 | 0.014 | 0.014 | 0.015 | 0.017 | 0.018 | 0.019 |
| 19.88 | 0.019 | 0.019 | 0.018 | 0.019 | 0.021 | 0.024 |
| 20.62 | 0.020 | 0.018 | 0.018 | 0.023 | 0.031 | 0.044 |
| 21.38 | 0.013 | 0.023 | 0.041 | 0.064 | 0.083 | 0.095 |
| 22.12 | 0.088 | 0.105 | 0.125 | 0.117 | 0.108 | 0.088 |
| 22.88 | 0.145 | 0.123 | 0.094 | 0.063 | 0.047 | 0.036 |
| 23.62 | 0.040 | 0.034 | 0.022 | 0.017 | 0.015 | 0.015 |
| 24.38 | 0.007 | 0.008 | 0.007 | 0.007 | 0.007 | 0.008 |
| 25.12 | 0.003 | 0.003 | 0.003 | 0.004 | 0.005 | 0.006 |
| 25.88 | 0.000 | 0.001 | 0.002 | 0.003 | 0.004 | 0.006 |
| 26.62 | 0.000 | 0.001 | 0.002 | 0.003 | 0.004 | 0.006 |
| 27.38 | 0.000 | 0.001 | 0.002 | 0.003 | 0.005 | 0.007 |
| 28.12 | 0.001 | 0.001 | 0.002 | 0.004 | 0.005 | 0.007 |
| 28.88 | 0.001 | 0.001 | 0.002 | 0.004 | 0.006 | 0.008 |
| 29.62 | 0.000 | 0.001 | 0.002 | 0.004 | 0.007 | 0.010 |
| 30.38 | 0.000 | 0.001 | 0.003 | 0.005 | 0.008 | 0.012 |
| 31.12 | 0.000 | 0.001 | 0.003 | 0.006 | 0.010 | 0.014 |
| 31.88 | 0.000 | 0.001 | 0.004 | 0.007 | 0.011 | 0.017 |
| 32.62 | 0.000 | 0.002 | 0.005 | 0.009 | 0.015 | 0.021 |
| 33.38 | 0.000 | 0.002 | 0.006 | 0.012 | 0.020 | 0.028 |
| 34.12 | 0.000 | 0.003 | 0.008 | 0.017 | 0.029 | 0.038 |
| 34.88 | 0.000 | 0.004 | 0.014 | 0.029 | 0.045 | 0.052 |
| 35.62 | 0.002 | 0.012 | 0.036 | 0.053 | 0.065 | 0.065 |
| 36.38 | 0.027 | 0.045 | 0.072 | 0.084 | 0.080 | 0.069 |
| 37.12 | 0.077 | 0.093 | 0.106 | 0.103 | 0.080 | 0.062 |
| 37.88 | 0.124 | 0.128 | 0.114 | 0.088 | 0.067 | 0.052 |
| 38.62 | 0.135 | 0.124 | 0.084 | 0.064 | 0.052 | 0.042 |
| 39.38 | 0.108 | 0.078 | 0.060 | 0.051 | 0.040 | 0.032 |
| 40.12 | 0.059 | 0.052 | 0.052 | 0.037 | 0.027 | 0.023 |
| 40.88 | 0.056 | 0.054 | 0.033 | 0.022 | 0.017 | 0.016 |
| 41.62 | 0.046 | 0.030 | 0.015 | 0.012 | 0.011 | 0.011 |
| 42.38 | 0.016 | 0.009 | 0.007 | 0.007 | 0.008 | 0.008 |
| 43.12 | 0.002 | 0.003 | 0.004 | 0.005 | 0.006 | 0.006 |
| 43.88 | 0.000 | 0.001 | 0.003 | 0.004 | 0.004 | 0.005 |
| 44.62 | 0.000 | 0.001 | 0.002 | 0.003 | 0.003 | 0.004 |
| 45.38 | 0.000 | 0.001 | 0.002 | 0.002 | 0.003 | 0.003 |
| 46.12 | 0.000 | 0.001 | 0.001 | 0.002 | 0.002 | 0.003 |
| 46.88 | 0.000 | 0.001 | 0.001 | 0.002 | 0.002 | 0.002 |
| 47.62 | 0.000 | 0.000 | 0.001 | 0.001 | 0.001 | 0.001 |
| 48.38 | 0.000 | 0.000 | 0.001 | 0.001 | 0.001 | 0.001 |

The spectrum of O in 1/THz, smoothed by a Gaussian of σ = 0.45 THz, up to 48.4 THz and without the empty rows:

| THz | Harmonic | 300 K | 700 K | 1100 K | 1525 K | 1925 K |
| --- | --- | --- | --- | --- | --- | --- |
| 0.38 | 0.001 | 0.000 | 0.000 | 0.000 | 0.000 | 0.000 |
| 1.12 | 0.000 | 0.001 | 0.001 | 0.001 | 0.002 | 0.003 |
| 1.88 | 0.003 | 0.004 | 0.006 | 0.006 | 0.007 | 0.009 |
| 2.62 | 0.009 | 0.010 | 0.012 | 0.012 | 0.013 | 0.015 |
| 3.38 | 0.015 | 0.015 | 0.015 | 0.016 | 0.018 | 0.020 |
| 4.12 | 0.018 | 0.019 | 0.019 | 0.021 | 0.024 | 0.026 |
| 4.88 | 0.022 | 0.022 | 0.025 | 0.027 | 0.031 | 0.034 |
| 5.62 | 0.026 | 0.031 | 0.034 | 0.038 | 0.042 | 0.044 |
| 6.38 | 0.044 | 0.046 | 0.048 | 0.049 | 0.051 | 0.054 |
| 7.12 | 0.049 | 0.049 | 0.053 | 0.055 | 0.059 | 0.063 |
| 7.88 | 0.053 | 0.058 | 0.064 | 0.066 | 0.071 | 0.070 |
| 8.62 | 0.076 | 0.077 | 0.075 | 0.076 | 0.077 | 0.074 |
| 9.38 | 0.075 | 0.074 | 0.074 | 0.075 | 0.075 | 0.070 |
| 10.12 | 0.065 | 0.064 | 0.069 | 0.068 | 0.066 | 0.062 |
| 10.88 | 0.057 | 0.059 | 0.064 | 0.063 | 0.058 | 0.055 |
| 11.62 | 0.069 | 0.068 | 0.062 | 0.059 | 0.053 | 0.050 |
| 12.38 | 0.068 | 0.064 | 0.057 | 0.052 | 0.046 | 0.042 |
| 13.12 | 0.062 | 0.054 | 0.047 | 0.041 | 0.035 | 0.032 |
| 13.88 | 0.041 | 0.037 | 0.031 | 0.027 | 0.024 | 0.024 |
| 14.62 | 0.025 | 0.021 | 0.017 | 0.017 | 0.017 | 0.019 |
| 15.38 | 0.006 | 0.007 | 0.009 | 0.012 | 0.014 | 0.016 |
| 16.12 | 0.000 | 0.004 | 0.007 | 0.011 | 0.014 | 0.017 |
| 16.88 | 0.000 | 0.003 | 0.008 | 0.013 | 0.018 | 0.022 |
| 17.62 | 0.001 | 0.007 | 0.016 | 0.023 | 0.029 | 0.034 |
| 18.38 | 0.023 | 0.031 | 0.041 | 0.044 | 0.046 | 0.048 |
| 19.12 | 0.070 | 0.067 | 0.063 | 0.061 | 0.057 | 0.053 |
| 19.88 | 0.082 | 0.078 | 0.065 | 0.059 | 0.051 | 0.045 |
| 20.62 | 0.074 | 0.059 | 0.045 | 0.038 | 0.033 | 0.031 |
| 21.38 | 0.021 | 0.021 | 0.021 | 0.024 | 0.026 | 0.027 |
| 22.12 | 0.015 | 0.020 | 0.026 | 0.026 | 0.026 | 0.023 |
| 22.88 | 0.026 | 0.024 | 0.021 | 0.017 | 0.015 | 0.014 |
| 23.62 | 0.008 | 0.008 | 0.007 | 0.007 | 0.008 | 0.009 |
| 24.38 | 0.002 | 0.003 | 0.004 | 0.005 | 0.006 | 0.008 |
| 25.12 | 0.001 | 0.002 | 0.003 | 0.005 | 0.006 | 0.008 |
| 25.88 | 0.000 | 0.001 | 0.003 | 0.006 | 0.009 | 0.013 |
| 26.62 | 0.000 | 0.002 | 0.007 | 0.011 | 0.017 | 0.021 |
| 27.38 | 0.005 | 0.013 | 0.024 | 0.029 | 0.032 | 0.030 |
| 28.12 | 0.047 | 0.052 | 0.051 | 0.045 | 0.036 | 0.028 |
| 28.88 | 0.072 | 0.058 | 0.039 | 0.029 | 0.022 | 0.017 |
| 29.62 | 0.021 | 0.017 | 0.011 | 0.011 | 0.010 | 0.009 |
| 30.38 | 0.001 | 0.002 | 0.003 | 0.005 | 0.005 | 0.006 |
| 31.12 | 0.000 | 0.001 | 0.002 | 0.003 | 0.004 | 0.005 |
| 31.88 | 0.000 | 0.001 | 0.001 | 0.002 | 0.003 | 0.004 |
| 32.62 | 0.000 | 0.001 | 0.001 | 0.002 | 0.003 | 0.004 |
| 33.38 | 0.000 | 0.000 | 0.001 | 0.002 | 0.003 | 0.004 |
| 34.12 | 0.000 | 0.000 | 0.001 | 0.002 | 0.004 | 0.005 |
| 34.88 | 0.000 | 0.001 | 0.002 | 0.004 | 0.006 | 0.007 |
| 35.62 | 0.000 | 0.001 | 0.004 | 0.006 | 0.008 | 0.008 |
| 36.38 | 0.003 | 0.005 | 0.008 | 0.010 | 0.010 | 0.009 |
| 37.12 | 0.009 | 0.011 | 0.012 | 0.012 | 0.010 | 0.008 |
| 37.88 | 0.014 | 0.015 | 0.013 | 0.011 | 0.008 | 0.007 |
| 38.62 | 0.016 | 0.015 | 0.010 | 0.008 | 0.007 | 0.006 |
| 39.38 | 0.013 | 0.009 | 0.008 | 0.007 | 0.005 | 0.004 |
| 40.12 | 0.007 | 0.007 | 0.007 | 0.005 | 0.004 | 0.003 |
| 40.88 | 0.007 | 0.007 | 0.005 | 0.003 | 0.002 | 0.002 |
| 41.62 | 0.006 | 0.004 | 0.002 | 0.002 | 0.002 | 0.002 |
| 42.38 | 0.002 | 0.001 | 0.001 | 0.001 | 0.001 | 0.001 |
| 43.12 | 0.000 | 0.000 | 0.001 | 0.001 | 0.001 | 0.001 |
| 43.88 | 0.000 | 0.000 | 0.000 | 0.001 | 0.001 | 0.001 |
| 44.62 | 0.000 | 0.000 | 0.000 | 0.000 | 0.001 | 0.001 |
| 45.38 | 0.000 | 0.000 | 0.000 | 0.000 | 0.000 | 0.001 |

The spectrum of Ga in 1/THz, smoothed by a Gaussian of σ = 0.45 THz, up to 48.4 THz and without the empty rows:

| THz | Harmonic | 300 K | 700 K | 1100 K | 1525 K | 1925 K |
| --- | --- | --- | --- | --- | --- | --- |
| 0.38 | 0.003 | 0.000 | 0.000 | 0.001 | 0.002 | 0.002 |
| 1.12 | 0.002 | 0.003 | 0.006 | 0.008 | 0.012 | 0.017 |
| 1.88 | 0.016 | 0.020 | 0.031 | 0.033 | 0.040 | 0.054 |
| 2.62 | 0.052 | 0.056 | 0.071 | 0.077 | 0.086 | 0.102 |
| 3.38 | 0.089 | 0.096 | 0.102 | 0.112 | 0.129 | 0.140 |
| 4.12 | 0.125 | 0.136 | 0.142 | 0.151 | 0.164 | 0.160 |
| 4.88 | 0.169 | 0.166 | 0.165 | 0.164 | 0.162 | 0.152 |
| 5.62 | 0.151 | 0.158 | 0.153 | 0.155 | 0.148 | 0.143 |
| 6.38 | 0.156 | 0.161 | 0.158 | 0.150 | 0.136 | 0.131 |
| 7.12 | 0.160 | 0.144 | 0.138 | 0.123 | 0.108 | 0.099 |
| 7.88 | 0.104 | 0.100 | 0.093 | 0.085 | 0.080 | 0.070 |
| 8.62 | 0.078 | 0.076 | 0.066 | 0.062 | 0.058 | 0.052 |
| 9.38 | 0.057 | 0.052 | 0.046 | 0.044 | 0.042 | 0.039 |
| 10.12 | 0.033 | 0.030 | 0.031 | 0.030 | 0.030 | 0.029 |
| 10.88 | 0.023 | 0.022 | 0.024 | 0.024 | 0.023 | 0.023 |
| 11.62 | 0.023 | 0.023 | 0.022 | 0.022 | 0.021 | 0.020 |
| 12.38 | 0.024 | 0.023 | 0.020 | 0.020 | 0.018 | 0.018 |
| 13.12 | 0.023 | 0.021 | 0.018 | 0.016 | 0.014 | 0.014 |
| 13.88 | 0.015 | 0.013 | 0.011 | 0.010 | 0.010 | 0.010 |
| 14.62 | 0.006 | 0.006 | 0.006 | 0.007 | 0.007 | 0.007 |
| 15.38 | 0.001 | 0.002 | 0.003 | 0.004 | 0.005 | 0.006 |
| 16.12 | 0.000 | 0.001 | 0.002 | 0.003 | 0.004 | 0.004 |
| 16.88 | 0.000 | 0.001 | 0.002 | 0.002 | 0.003 | 0.003 |
| 17.62 | 0.000 | 0.001 | 0.001 | 0.002 | 0.003 | 0.003 |
| 18.38 | 0.001 | 0.002 | 0.002 | 0.003 | 0.003 | 0.003 |
| 19.12 | 0.003 | 0.003 | 0.003 | 0.003 | 0.004 | 0.004 |
| 19.88 | 0.004 | 0.004 | 0.004 | 0.004 | 0.004 | 0.004 |
| 20.62 | 0.004 | 0.003 | 0.003 | 0.003 | 0.003 | 0.003 |
| 21.38 | 0.001 | 0.001 | 0.002 | 0.002 | 0.002 | 0.002 |
| 22.12 | 0.001 | 0.001 | 0.002 | 0.002 | 0.002 | 0.002 |
| 22.88 | 0.001 | 0.001 | 0.001 | 0.002 | 0.002 | 0.002 |
| 23.62 | 0.001 | 0.001 | 0.001 | 0.001 | 0.001 | 0.001 |
| 24.38 | 0.000 | 0.001 | 0.001 | 0.001 | 0.001 | 0.001 |
| 25.12 | 0.000 | 0.000 | 0.000 | 0.001 | 0.001 | 0.001 |
| 25.88 | 0.000 | 0.000 | 0.000 | 0.000 | 0.001 | 0.001 |
| 26.62 | 0.000 | 0.000 | 0.000 | 0.000 | 0.001 | 0.001 |
| 27.38 | 0.000 | 0.000 | 0.000 | 0.001 | 0.001 | 0.001 |
| 28.12 | 0.001 | 0.001 | 0.001 | 0.001 | 0.001 | 0.001 |
| 28.88 | 0.001 | 0.001 | 0.001 | 0.001 | 0.001 | 0.001 |
| 29.62 | 0.000 | 0.000 | 0.000 | 0.000 | 0.001 | 0.001 |
| 38.62 | 0.000 | 0.001 | 0.000 | 0.000 | 0.000 | 0.000 |

The spectrum of Y in 1/THz, smoothed by a Gaussian of σ = 0.45 THz, up to 48.4 THz and without the empty rows:

| THz | Harmonic | 300 K | 700 K | 1100 K | 1525 K | 1925 K |
| --- | --- | --- | --- | --- | --- | --- |
| 0.38 | 0.004 | 0.000 | 0.001 | 0.001 | 0.002 | 0.003 |
| 1.12 | 0.003 | 0.005 | 0.010 | 0.012 | 0.018 | 0.024 |
| 1.88 | 0.037 | 0.045 | 0.064 | 0.065 | 0.076 | 0.089 |
| 2.62 | 0.151 | 0.155 | 0.177 | 0.173 | 0.178 | 0.187 |
| 3.38 | 0.244 | 0.253 | 0.236 | 0.232 | 0.236 | 0.244 |
| 4.12 | 0.233 | 0.240 | 0.225 | 0.223 | 0.222 | 0.208 |
| 4.88 | 0.164 | 0.155 | 0.147 | 0.145 | 0.145 | 0.137 |
| 5.62 | 0.085 | 0.088 | 0.092 | 0.102 | 0.104 | 0.102 |
| 6.38 | 0.086 | 0.088 | 0.088 | 0.091 | 0.080 | 0.079 |
| 7.12 | 0.078 | 0.070 | 0.068 | 0.064 | 0.057 | 0.054 |
| 7.88 | 0.046 | 0.044 | 0.043 | 0.042 | 0.042 | 0.039 |
| 8.62 | 0.035 | 0.033 | 0.031 | 0.032 | 0.032 | 0.031 |
| 9.38 | 0.026 | 0.024 | 0.024 | 0.025 | 0.025 | 0.024 |
| 10.12 | 0.017 | 0.017 | 0.020 | 0.022 | 0.022 | 0.020 |
| 10.88 | 0.017 | 0.019 | 0.021 | 0.021 | 0.019 | 0.017 |
| 11.62 | 0.026 | 0.024 | 0.021 | 0.019 | 0.017 | 0.015 |
| 12.38 | 0.022 | 0.020 | 0.017 | 0.016 | 0.014 | 0.013 |
| 13.12 | 0.018 | 0.015 | 0.014 | 0.012 | 0.010 | 0.010 |
| 13.88 | 0.012 | 0.011 | 0.010 | 0.009 | 0.007 | 0.007 |
| 14.62 | 0.010 | 0.008 | 0.006 | 0.005 | 0.005 | 0.005 |
| 15.38 | 0.003 | 0.003 | 0.003 | 0.003 | 0.003 | 0.004 |
| 16.12 | 0.000 | 0.001 | 0.002 | 0.002 | 0.002 | 0.003 |
| 16.88 | 0.000 | 0.001 | 0.001 | 0.002 | 0.002 | 0.002 |
| 17.62 | 0.000 | 0.001 | 0.001 | 0.002 | 0.002 | 0.002 |
| 18.38 | 0.001 | 0.001 | 0.002 | 0.002 | 0.002 | 0.002 |
| 19.12 | 0.002 | 0.002 | 0.002 | 0.002 | 0.002 | 0.002 |
| 19.88 | 0.002 | 0.002 | 0.002 | 0.002 | 0.002 | 0.001 |
| 20.62 | 0.002 | 0.001 | 0.001 | 0.001 | 0.001 | 0.001 |
| 21.38 | 0.000 | 0.000 | 0.001 | 0.001 | 0.001 | 0.001 |
| 22.12 | 0.000 | 0.001 | 0.001 | 0.001 | 0.001 | 0.001 |
| 22.88 | 0.001 | 0.001 | 0.001 | 0.001 | 0.001 | 0.001 |
| 23.62 | 0.000 | 0.001 | 0.000 | 0.000 | 0.001 | 0.001 |
| 28.88 | 0.001 | 0.001 | 0.000 | 0.000 | 0.000 | 0.000 |

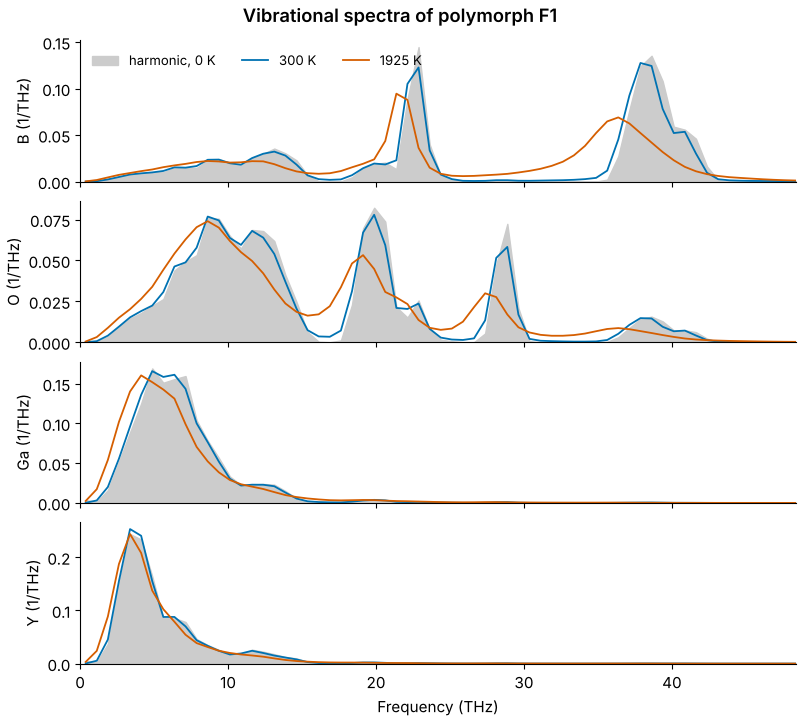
Each element's vibrational spectrum in polymorph F1, from its velocities at 300 and 1925 K, over the harmonic spectrum of the same box at 0 K (grey). Each curve has an area of 1.

Each element's mean frequency is the first moment of its spectrum before smoothing, from 0.2 THz to a quarter above the highest harmonic mode. Broad tails count in it, so it can rise while the peaks fall. The table has it in THz, with the error from the scatter between parts of the run, and its change from the harmonic one.

| Element | Harmonic | 300 K | 700 K | 1100 K | 1525 K | 1925 K |
| --- | --- | --- | --- | --- | --- | --- |
| B | 27.52 | 27.26 ± 0.19 (−1.0%) | 26.83 ± 0.21 (−2.5%) | 26.44 ± 0.02 (−3.9%) | 26.04 ± 0.08 (−5.4%) | 25.65 ± 0.08 (−6.8%) |
| O | 16.05 | 15.96 ± 0.10 (−0.6%) | 15.67 ± 0.05 (−2.4%) | 15.52 ± 0.09 (−3.3%) | 15.30 ± 0.01 (−4.6%) | 15.12 ± 0.03 (−5.7%) |
| Ga | 6.79 | 6.75 ± 0.06 (−0.6%) | 6.61 ± 0.04 (−2.6%) | 6.59 ± 0.04 (−3.0%) | 6.45 ± 0.03 (−4.9%) | 6.35 ± 0.03 (−6.5%) |
| Y | 5.51 | 5.45 ± 0.08 (−1.1%) | 5.35 ± 0.04 (−2.9%) | 5.36 ± 0.03 (−2.7%) | 5.24 ± 0.03 (−5.0%) | 5.14 ± 0.01 (−6.8%) |

## NMR shieldings of Y3Ga5B8O24, polymorph F1

A magnetic field drives currents in the electrons, whose own field at a nucleus is −σB. The shielding tensor σ has principal values σ₁₁ ≤ σ₂₂ ≤ σ₃₃. Their mean is the isotropic shielding, which places a line under fast spinning. The span σ₃₃ − σ₁₁ and the skew, 3(mean − σ₂₂)/span, give the shape of a powder's line at rest. A spectrum shows shifts and not shieldings, δ = σ(reference) − σ, so each reference here is calculated too.

VASP finds the currents by linear response with gauge-including projectors (GIPAW), at a cutoff of 600 eV and with scalar relativity. It has that response neither for hybrids nor with the kinetic-energy density, so the functional is r²SCAN-L, the form of r²SCAN that takes the density's Laplacian in its place, on the structures as r²SCAN+rVV10 relaxed them. Its gaps are too narrow, which tends to stretch the differences between sites. The k-meshes are moved off Γ, which makes them converge faster, and each crystal is run on two. Their difference is the error bar, which leaves out the functional's error, vibrations and spin–orbit coupling.

VASP lists each atom's tensor without and with the field of the sample's own magnetisation. The first is used here, and that field is added for a sphere from the valence electrons' susceptibility, since spherical cores add nothing to another nucleus's isotropic shielding. VASP has two approximations to that susceptibility, and this is the one called vGv, whereas its own second column takes pGv. The tensors are then averaged over the crystal's symmetry, of which VASP may use only a part.

Ordering of polymorph F1: F1-1, P-1, 40 atoms, standing for orderings with 100% of the polymorph's weight at 300 K.

For reference, GaBO3 and YBO3 are relaxed in the same way and put through the same calculation. They made up the lowest mixture of competing phases at 0 K in the learned potential of the structure search. DFT may favour another mixture, so a sample that split could hold other phases, with other spectra.

### Y3Ga5B8O24, polymorph F1, ordering F1-1

Within 0.02 Å its space group is P-1, and its cell of 40 atoms has these vectors in Å, which fix x, y and z: a₁ = (4.6968, 0.0000, 0.0000); a₂ = (0.0388, 8.1634, 0.0000); a₃ = (0.0324, 2.7877, 10.1084). Each atom's number in VASP's tables for this cell (a supercell has its own), its site and its fractional coordinates are:

```
  1 B1    0.99568 0.38222 0.35224
  2 B2    0.99380 0.87029 0.86704
  3 B2    0.00620 0.12971 0.13296
  4 B1    0.00432 0.61778 0.64776
  5 B3    0.50472 0.88210 0.35607
  6 B4    0.50455 0.38274 0.87550
  7 B4    0.49545 0.61726 0.12450
  8 B3    0.49528 0.11790 0.64393
  9 O1    0.11936 0.53045 0.36097
 10 O2    0.11807 0.02343 0.86641
 11 O3    0.70323 0.37056 0.35361
 12 O4    0.70356 0.86520 0.86340
 13 O5    0.16188 0.24253 0.35844
 14 O6    0.65546 0.24310 0.86342
 15 O4    0.29644 0.13480 0.13660
 16 O3    0.29677 0.62944 0.64639
 17 O7    0.84371 0.27537 0.11807
 18 O8    0.32456 0.25701 0.63979
 19 O2    0.88193 0.97657 0.13359
 20 O1    0.88065 0.46955 0.63903
 21 O9    0.62428 0.03438 0.35928
 22 O10   0.65101 0.52663 0.88114
 23 O11   0.21595 0.85931 0.36564
 24 O12   0.20936 0.37241 0.88341
 25 O8    0.67544 0.74299 0.36021
 26 O7    0.15629 0.72463 0.88193
 27 O12   0.79064 0.62759 0.11659
 28 O11   0.78405 0.14069 0.63436
 29 O6    0.34454 0.75690 0.13658
 30 O5    0.83812 0.75747 0.64156
 31 O10   0.34899 0.47337 0.11886
 32 O9    0.37572 0.96562 0.64072
 33 Ga1   0.49896 0.25707 0.24079
 34 Ga2   0.99605 0.25022 0.75560
 35 Ga2   0.00395 0.74978 0.24440
 36 Ga1   0.50104 0.74293 0.75921
 37 Ga3   0.00000 0.50000 0.00000
 38 Y1    0.50000 0.00000 0.00000
 39 Y2    0.50000 0.50000 0.50000
 40 Y3    0.00000 0.00000 0.50000
```

| Site | Atoms in the cell | Neighbours (within 1.2 times either atom's nearest, as they are or scaled by covalent radii, with no atom but hydrogen between; a cation among anions lists only those) |
| --- | --- | --- |
| B1 | 2 | 3 O at 1.37–1.38 Å |
| B2 | 2 | 3 O at 1.36–1.38 Å |
| B3 | 2 | 3 O at 1.37–1.38 Å |
| B4 | 2 | 3 O at 1.37–1.39 Å |
| O1 | 2 | 1 B at 1.37 Å; 1 Ga at 1.96 Å; 1 Y at 2.28 Å |
| O2 | 2 | 1 B at 1.38 Å; 1 Ga at 1.99 Å; 1 Y at 2.26 Å |
| O3 | 2 | 1 B at 1.38 Å; 1 Ga at 1.94 Å; 1 Y at 2.29 Å |
| O4 | 2 | 1 B at 1.36 Å; 1 Ga at 1.92 Å; 1 Y at 2.24 Å |
| O5 | 2 | 1 B at 1.37 Å; 1 Ga at 1.99 Å; 1 Y at 2.27 Å |
| O6 | 2 | 1 B at 1.37 Å; 1 Ga at 1.95 Å; 1 Y at 2.24 Å |
| O7 | 2 | 1 B at 1.38 Å; 2 Ga at 2.05–2.06 Å |
| O8 | 2 | 1 B at 1.38 Å; 1 Ga at 1.95 Å; 1 Y at 2.29 Å |
| O9 | 2 | 1 B at 1.38 Å; 1 Ga at 2.00 Å; 1 Y at 2.27 Å |
| O10 | 2 | 1 B at 1.38 Å; 2 Ga at 2.01–2.04 Å |
| O11 | 2 | 1 B at 1.37 Å; 1 Ga at 2.01 Å; 1 Y at 2.27 Å |
| O12 | 2 | 1 B at 1.39 Å; 2 Ga at 2.05–2.13 Å |
| Ga1 | 2 | 6 O at 1.92–2.05 Å |
| Ga2 | 2 | 6 O at 1.95–2.13 Å |
| Ga3 | 1 | 6 O at 2.04–2.06 Å |
| Y1 | 1 | 6 O at 2.24–2.26 Å |
| Y2 | 1 | 6 O at 2.28–2.29 Å |
| Y3 | 1 | 6 O at 2.27–2.27 Å |

The main mesh makes the crystal repeat after at least 16.3 Å, with 16 k-points. On it r²SCAN-L's least direct gap is 5.19 eV. VASP's susceptibility, in 10⁻⁶ cm³ per mole of cells, and its tensors, in ppm, are:

```
Approximate magnetic susceptibility, vGv (10^-6 cm^3/mole)
     1       -237.944226          0.173275          1.863917
     2          0.223108       -238.064901          0.310411
     3          1.621872          0.561105       -260.190025

CSA tensor (J. Mason, Solid State Nucl. Magn. Reson. 2, 285 (1993))
  for chemical shielding  (including the isotropic core contribution)
  BDIR labels direction of applied magnetic field (i.e. B0)
  For BDIR==1, B0 along x-axis, etc.
  Induced field listed along cartesian directions for each BDIR
 ------------------------------------------------------------------------------------------
                 EXCLUDING G=0 CONTRIBUTION              INCLUDING G=0 CONTRIBUTION
 ------------------------------------------------------------------------------------------
  ion  BDIR            X           Y           Z                X           Y           Z
          (   iso_shield        span        skew ) (   iso_shield        span        skew )
 ------------------------------------------------------------------------------------------
    1     1      70.0620     -2.3084     -0.1987          80.1018     -2.3074     -0.2667
          2      -0.8842     72.5615     -0.1392          -0.8931     82.6130     -0.1284
          3      -0.3435      0.0084     74.9699          -0.3855      0.0040     85.4239
          (      72.5311      5.7137     -0.4231 ) (      82.7129      6.1378     -0.3299 )
    2     1      72.5952     -1.9669     -0.2801          82.6350     -1.9660     -0.3482
          2      -1.2950     72.1327     -0.3896          -1.3039     82.1842     -0.3788
          3      -0.4955     -0.4337     73.6260          -0.5375     -0.4382     84.0800
          (      72.7846      3.4023     -0.8337 ) (      82.9664      3.5576     -0.8992 )
    3     1      72.5952     -1.9669     -0.2801          82.6350     -1.9660     -0.3482
          2      -1.2950     72.1327     -0.3896          -1.3039     82.1842     -0.3788
          3      -0.4955     -0.4337     73.6260          -0.5375     -0.4382     84.0800
          (      72.7846      3.4023     -0.8337 ) (      82.9664      3.5576     -0.8992 )
    4     1      70.0620     -2.3084     -0.1987          80.1018     -2.3074     -0.2667
          2      -0.8842     72.5615     -0.1392          -0.8931     82.6130     -0.1284
          3      -0.3435      0.0084     74.9699          -0.3855      0.0040     85.4239
          (      72.5311      5.7137     -0.4231 ) (      82.7129      6.1378     -0.3299 )
    5     1      72.5161      1.1849      0.0991          82.5559      1.1858      0.0311
          2       2.5627     70.7878     -0.0417           2.5538     80.8393     -0.0309
          3       0.1892     -0.0376     74.4032           0.1472     -0.0420     84.8571
          (      72.5690      4.8340     -0.7026 ) (      82.7508      5.2221     -0.5753 )
    6     1      72.3618      2.1233      0.7716          82.4016      2.1243      0.7036
          2       1.1459     71.1293     -0.0740           1.1370     81.1808     -0.0632
          3       0.7632     -0.0309     72.5198           0.7212     -0.0353     82.9737
          (      72.0036      3.8841     -0.2387 ) (      82.1854      3.9098     -0.3822 )
    7     1      72.3618      2.1233      0.7716          82.4016      2.1243      0.7036
          2       1.1459     71.1293     -0.0740           1.1370     81.1808     -0.0632
          3       0.7632     -0.0309     72.5198           0.7212     -0.0353     82.9737
          (      72.0036      3.8841     -0.2387 ) (      82.1854      3.9098     -0.3822 )
    8     1      72.5161      1.1849      0.0991          82.5559      1.1858      0.0311
          2       2.5627     70.7878     -0.0417           2.5538     80.8393     -0.0309
          3       0.1892     -0.0376     74.4032           0.1472     -0.0420     84.8571
          (      72.5690      4.8340     -0.7026 ) (      82.7508      5.2221     -0.5753 )
    9     1      78.2719     19.0553     10.6888          88.3118     19.0563     10.6208
          2       6.4674     33.8689      8.2317           6.4585     43.9204      8.2425
          3      26.4946     12.1308    177.9354          26.4526     12.1264    188.3894
          (      96.6921    152.0346      0.3791 ) (     106.8739    152.4002      0.3803 )
   10     1      83.0595     26.2015      0.4906          93.0994     26.2025      0.4225
          2      15.8455     35.9682     25.5351          15.8366     46.0197     25.5459
          3      16.1896     26.8151    169.8265          16.1476     26.8106    180.2805
          (      96.2847    151.7041      0.1675 ) (     106.4665    152.0660      0.1693 )
   11     1      63.9403    -15.5155    -21.4637          73.9802    -15.5145    -21.5317
          2     -25.1483     59.4867      3.5441         -25.1573     69.5382      3.5549
          3     -33.5809     17.7619    185.8973         -33.6229     17.7574    196.3513
          (     103.1081    153.0564      0.5419 ) (     113.2899    153.4710      0.5429 )
   12     1      53.8608    -19.0345    -23.3159          63.9006    -19.0335    -23.3840
          2     -29.8500     56.0733     13.6367         -29.8589     66.1248     13.6475
          3     -28.7517     30.2190    171.0863         -28.7937     30.2145    181.5403
          (      93.6735    151.9215      0.5005 ) (     103.8553    152.3222      0.5014 )
   13     1      29.8629     16.1996     -5.0072          39.9027     16.2006     -5.0753
          2       6.0210     73.9262    -20.0128           6.0121     83.9777    -20.0020
          3     -10.1343    -36.0153    180.5478         -10.1763    -36.0198    191.0017
          (      94.7789    160.8820      0.4802 ) (     104.9607    161.2741      0.4811 )
   14     1      27.6769     13.1853     16.5931          37.7167     13.1862     16.5251
          2       5.2571     88.4558    -30.4879           5.2482     98.5073    -30.4771
          3       2.2152    -43.1259    162.4671           2.1732    -43.1303    172.9211
          (      92.8666    153.3404      0.3247 ) (     103.0484    153.6698      0.3257 )
   15     1      53.8608    -19.0345    -23.3159          63.9006    -19.0335    -23.3840
          2     -29.8500     56.0733     13.6367         -29.8589     66.1248     13.6475
          3     -28.7517     30.2190    171.0863         -28.7937     30.2145    181.5403
          (      93.6735    151.9215      0.5005 ) (     103.8553    152.3222      0.5014 )
   16     1      63.9403    -15.5155    -21.4637          73.9802    -15.5145    -21.5317
          2     -25.1483     59.4867      3.5441         -25.1573     69.5382      3.5549
          3     -33.5809     17.7619    185.8973         -33.6229     17.7574    196.3513
          (     103.1081    153.0564      0.5419 ) (     113.2899    153.4710      0.5429 )
   17     1     102.1947    -21.0154      3.2135         112.2345    -21.0144      3.1455
          2     -15.2937    110.9536      8.0688         -15.3026    121.0051      8.0796
          3     -14.6092     -4.6569    193.7349         -14.6512     -4.6613    204.1889
          (     135.6277    106.4007      0.3023 ) (     145.8095    106.8218      0.3048 )
   18     1      37.1093      9.5037      9.1810          47.1492      9.5047      9.1130
          2       0.7620     77.9515    -22.8664           0.7531     88.0030    -22.8556
          3       2.9571    -36.5244    175.6828           2.9151    -36.5289    186.1368
          (      96.9146    148.4342      0.5256 ) (     107.0963    148.8014      0.5265 )
   19     1      83.0595     26.2015      0.4906          93.0994     26.2025      0.4225
          2      15.8455     35.9682     25.5351          15.8366     46.0197     25.5459
          3      16.1896     26.8151    169.8265          16.1476     26.8106    180.2805
          (      96.2847    151.7041      0.1675 ) (     106.4665    152.0660      0.1693 )
   20     1      78.2719     19.0553     10.6888          88.3118     19.0563     10.6208
          2       6.4674     33.8689      8.2317           6.4585     43.9204      8.2425
          3      26.4946     12.1308    177.9354          26.4526     12.1264    188.3894
          (      96.6921    152.0346      0.3791 ) (     106.8739    152.4002      0.3803 )
   21     1      68.7985     21.4364     23.5313          78.8383     21.4373     23.4633
          2      12.2623     40.2603     14.9671          12.2534     50.3118     14.9779
          3      39.5156     17.5426    178.4343          39.4736     17.5381    188.8883
          (      95.8311    157.1344      0.5791 ) (     106.0128    157.4722      0.5794 )
   22     1      96.2740     14.2818      3.9383         106.3138     14.2828      3.8703
          2      17.6847    120.4400     -0.3321          17.6758    130.4915     -0.3213
          3      25.8040    -13.9349    190.6012          25.7620    -13.9394    201.0551
          (     135.7717    107.4684      0.2060 ) (     145.9535    107.8263      0.2091 )
   23     1      57.2846    -22.1674    -15.6836          67.3245    -22.1664    -15.7517
          2     -32.1898     44.3595     11.2575         -32.1987     54.4110     11.2684
          3     -26.4198     22.0847    172.7028         -26.4618     22.0803    183.1568
          (      91.4490    156.9512      0.3789 ) (     101.6307    157.3577      0.3804 )
   24     1     123.6776     -8.6424     -2.1096         133.7175     -8.6415     -2.1776
          2      -3.5247     74.9686    -22.0344          -3.5336     85.0201    -22.0236
          3       3.1573      7.0391    184.4435           3.1153      7.0346    194.8975
          (     127.6966    111.2405      0.0891 ) (     137.8783    111.6387      0.0925 )
   25     1      37.1093      9.5037      9.1810          47.1492      9.5047      9.1130
          2       0.7620     77.9515    -22.8664           0.7531     88.0030    -22.8556
          3       2.9571    -36.5244    175.6828           2.9151    -36.5289    186.1368
          (      96.9146    148.4342      0.5256 ) (     107.0963    148.8014      0.5265 )
   26     1     102.1947    -21.0154      3.2135         112.2345    -21.0144      3.1455
          2     -15.2937    110.9536      8.0688         -15.3026    121.0051      8.0796
          3     -14.6092     -4.6569    193.7349         -14.6512     -4.6613    204.1889
          (     135.6277    106.4007      0.3023 ) (     145.8095    106.8218      0.3048 )
   27     1     123.6776     -8.6424     -2.1096         133.7175     -8.6415     -2.1776
          2      -3.5247     74.9686    -22.0344          -3.5336     85.0201    -22.0236
          3       3.1573      7.0391    184.4435           3.1153      7.0346    194.8975
          (     127.6966    111.2405      0.0891 ) (     137.8783    111.6387      0.0925 )
   28     1      57.2846    -22.1674    -15.6836          67.3245    -22.1664    -15.7517
          2     -32.1898     44.3595     11.2575         -32.1987     54.4110     11.2684
          3     -26.4198     22.0847    172.7028         -26.4618     22.0803    183.1568
          (      91.4490    156.9512      0.3789 ) (     101.6307    157.3577      0.3804 )
   29     1      27.6769     13.1853     16.5931          37.7167     13.1862     16.5251
          2       5.2571     88.4558    -30.4879           5.2482     98.5073    -30.4771
          3       2.2152    -43.1259    162.4671           2.1732    -43.1303    172.9211
          (      92.8666    153.3404      0.3247 ) (     103.0484    153.6698      0.3257 )
   30     1      29.8629     16.1996     -5.0072          39.9027     16.2006     -5.0753
          2       6.0210     73.9262    -20.0128           6.0121     83.9777    -20.0020
          3     -10.1343    -36.0153    180.5478         -10.1763    -36.0198    191.0017
          (      94.7789    160.8820      0.4802 ) (     104.9607    161.2741      0.4811 )
   31     1      96.2740     14.2818      3.9383         106.3138     14.2828      3.8703
          2      17.6847    120.4400     -0.3321          17.6758    130.4915     -0.3213
          3      25.8040    -13.9349    190.6012          25.7620    -13.9394    201.0551
          (     135.7717    107.4684      0.2060 ) (     145.9535    107.8263      0.2091 )
   32     1      68.7985     21.4364     23.5313          78.8383     21.4373     23.4633
          2      12.2623     40.2603     14.9671          12.2534     50.3118     14.9779
          3      39.5156     17.5426    178.4343          39.4736     17.5381    188.8883
          (      95.8311    157.1344      0.5791 ) (     106.0128    157.4722      0.5794 )
   33     1    1759.0717     22.0017     21.0446        1769.1116     22.0027     20.9766
          2      10.4899   1768.3024     12.6798          10.4810   1778.3539     12.6907
          3      18.1815     15.4389   1739.6184          18.1395     15.4345   1750.0723
          (    1755.6642     64.0376      0.3221 ) (    1765.8459     63.7271      0.3295 )
   34     1    1778.7250     -7.0025    -26.2074        1788.7649     -7.0015    -26.2755
          2     -24.0942   1765.2289     -9.7676         -24.1032   1775.2804     -9.7568
          3     -22.7623    -12.2830   1749.5678         -22.8043    -12.2874   1760.0218
          (    1764.5073     67.7203     -0.2766 ) (    1774.6890     67.6265     -0.2760 )
   35     1    1778.7250     -7.0025    -26.2074        1788.7649     -7.0015    -26.2755
          2     -24.0942   1765.2289     -9.7676         -24.1032   1775.2804     -9.7568
          3     -22.7623    -12.2830   1749.5678         -22.8043    -12.2874   1760.0218
          (    1764.5073     67.7203     -0.2766 ) (    1774.6890     67.6265     -0.2760 )
   36     1    1759.0717     22.0017     21.0446        1769.1116     22.0027     20.9766
          2      10.4899   1768.3024     12.6798          10.4810   1778.3539     12.6907
          3      18.1815     15.4389   1739.6184          18.1395     15.4345   1750.0723
          (    1755.6642     64.0376      0.3221 ) (    1765.8459     63.7271      0.3295 )
   37     1    1819.5962    -15.0546     -0.9773        1829.6360    -15.0536     -1.0454
          2       9.3072   1808.5056      4.0990           9.2983   1818.5571      4.1099
          3       3.4928      7.5743   1805.7759           3.4508      7.5698   1816.2299
          (    1811.2925     19.5631     -0.2378 ) (    1821.4743     19.3159     -0.2452 )
   38     1    2430.0746    -11.1438      5.3576        2440.1145    -11.1428      5.2896
          2      21.7819   2454.9160      4.1836          21.7730   2464.9675      4.1944
          3       1.5759     -3.8233   2534.6454           1.5339     -3.8278   2545.0994
          (    2473.2120    105.8849      0.4877 ) (    2483.3938    106.2892      0.4896 )
   39     1    2497.6566      4.0207      1.3601        2507.6964      4.0217      1.2920
          2      34.9996   2496.6667      3.9407          34.9907   2506.7182      3.9515
          3       2.9177      1.0779   2626.2258           2.8757      1.0734   2636.6798
          (    2540.1830    148.6801      0.4763 ) (    2550.3648    149.0821      0.4777 )
   40     1    2468.6060    -29.4156      6.1077        2478.6458    -29.4146      6.0397
          2       7.6834   2472.0794      0.3262           7.6745   2482.1309      0.3370
          3       4.3897      0.8026   2582.0546           4.3477      0.7982   2592.5086
          (    2507.5800    123.1134      0.6414 ) (    2517.7618    123.5174      0.6424 )
```

The susceptibility's mean is -245.4. For a cell of 387.6 Å³ that is -1.051×10⁻⁶ by volume, so the sample's own field adds −(8π/3) × (-1.051) = 8.81 ppm. Atom 1's tensor without that term has the diagonal 70.06, 72.56, 74.97, whose mean is 72.53. With the term, and averaged over like atoms, B1 has 81.34 ppm. Like atoms differ by at most 0.00 ppm before they are averaged.

| Site | σ₁₁ | σ₂₂ | σ₃₃ | Isotropic |
| --- | --- | --- | --- | --- |
| B1 | 77.8 | 81.9 | 84.3 | 81.3 |
| B2 | 79.2 | 82.6 | 83.1 | 81.6 |
| B3 | 78.1 | 82.2 | 83.7 | 81.4 |
| B4 | 78.5 | 81.4 | 82.5 | 80.8 |
| O1 | 38.8 | 86.1 | 191.6 | 105.5 |
| O2 | 33.2 | 96.4 | 185.6 | 105.1 |
| O3 | 48.9 | 84.0 | 202.8 | 111.9 |
| O4 | 38.9 | 76.9 | 191.6 | 102.5 |
| O5 | 35.8 | 77.6 | 197.4 | 103.6 |
| O6 | 33.1 | 84.9 | 187.1 | 101.7 |
| O7 | 96.3 | 133.5 | 203.5 | 144.4 |
| O8 | 44.3 | 79.5 | 193.4 | 105.7 |
| O9 | 41.0 | 74.1 | 198.8 | 104.6 |
| O10 | 94.3 | 136.9 | 202.5 | 144.6 |
| O11 | 31.4 | 80.2 | 189.1 | 100.3 |
| O12 | 82.3 | 132.9 | 194.3 | 136.5 |
| Ga1 | 1736.3 | 1757.4 | 1799.8 | 1764.5 |
| Ga2 | 1736.5 | 1779.5 | 1804.0 | 1773.3 |
| Ga3 | 1809.8 | 1821.7 | 1828.8 | 1820.1 |
| Y1 | 2437.4 | 2464.5 | 2544.1 | 2482.0 |
| Y2 | 2486.2 | 2525.1 | 2635.7 | 2549.0 |
| Y3 | 2467.7 | 2489.8 | 2591.6 | 2516.4 |

The coarser mesh makes the crystal repeat after at least 10.5 Å, with 6 k-points. On it r²SCAN-L's least direct gap is 5.31 eV. VASP's susceptibility, in 10⁻⁶ cm³ per mole of cells, and its tensors, in ppm, are:

```
Approximate magnetic susceptibility, vGv (10^-6 cm^3/mole)
     1       -237.710351         -1.247711          0.825710
     2         -0.863130       -241.453555          1.049337
     3          1.034982          1.022901       -262.225604

CSA tensor (J. Mason, Solid State Nucl. Magn. Reson. 2, 285 (1993))
  for chemical shielding  (including the isotropic core contribution)
  BDIR labels direction of applied magnetic field (i.e. B0)
  For BDIR==1, B0 along x-axis, etc.
  Induced field listed along cartesian directions for each BDIR
 ------------------------------------------------------------------------------------------
                 EXCLUDING G=0 CONTRIBUTION              INCLUDING G=0 CONTRIBUTION
 ------------------------------------------------------------------------------------------
  ion  BDIR            X           Y           Z                X           Y           Z
          (   iso_shield        span        skew ) (   iso_shield        span        skew )
 ------------------------------------------------------------------------------------------
    1     1      69.9006     -2.3256     -0.2560          79.8449     -2.2924     -0.2854
          2      -0.9275     72.2325     -0.1381          -0.9250     82.3301     -0.1381
          3      -0.3274      0.1236     75.0149          -0.3388      0.1001     85.4998
          (      72.3826      5.9810     -0.3396 ) (      82.5582      6.4769     -0.2575 )
    2     1      72.3285     -2.1064     -0.2900          82.2728     -2.0732     -0.3195
          2      -1.4379     71.9695     -0.4329          -1.4354     82.0672     -0.4329
          3      -0.4948     -0.4037     73.6926          -0.5062     -0.4271     84.1774
          (      72.6635      3.6593     -0.9218 ) (      82.8392      3.9491     -0.8266 )
    3     1      72.3285     -2.1064     -0.2900          82.2728     -2.0732     -0.3195
          2      -1.4379     71.9695     -0.4329          -1.4354     82.0672     -0.4329
          3      -0.4948     -0.4037     73.6926          -0.5062     -0.4271     84.1774
          (      72.6635      3.6593     -0.9218 ) (      82.8392      3.9491     -0.8266 )
    4     1      69.9006     -2.3256     -0.2560          79.8449     -2.2924     -0.2854
          2      -0.9275     72.2325     -0.1381          -0.9250     82.3301     -0.1381
          3      -0.3274      0.1236     75.0149          -0.3388      0.1001     85.4998
          (      72.3826      5.9810     -0.3396 ) (      82.5582      6.4769     -0.2575 )
    5     1      72.4099      1.1618      0.1055          82.3542      1.1950      0.0761
          2       2.5602     70.6508     -0.0266           2.5627     80.7484     -0.0267
          3       0.2197     -0.0156     74.4284           0.2083     -0.0390     84.9133
          (      72.4964      4.9794     -0.6470 ) (      82.6720      5.4170     -0.5067 )
    6     1      72.1150      2.1696      0.7565          82.0593      2.2028      0.7271
          2       1.1378     70.8827      0.0271           1.1403     80.9803      0.0271
          3       0.7085     -0.0323     72.5306           0.6971     -0.0557     83.0154
          (      71.8427      3.9413     -0.3074 ) (      82.0183      4.0407     -0.4340 )
    7     1      72.1150      2.1696      0.7565          82.0593      2.2028      0.7271
          2       1.1378     70.8827      0.0271           1.1403     80.9803      0.0271
          3       0.7085     -0.0323     72.5306           0.6971     -0.0557     83.0154
          (      71.8427      3.9413     -0.3074 ) (      82.0183      4.0407     -0.4340 )
    8     1      72.4099      1.1618      0.1055          82.3542      1.1950      0.0761
          2       2.5602     70.6508     -0.0266           2.5627     80.7484     -0.0267
          3       0.2197     -0.0156     74.4284           0.2083     -0.0390     84.9133
          (      72.4964      4.9794     -0.6470 ) (      82.6720      5.4170     -0.5067 )
    9     1      81.3853     21.1341     12.9794          91.3296     21.1674     12.9499
          2       8.3485     41.1845      6.2150           8.3510     51.2821      6.2149
          3      25.5672     10.2626    178.4641          25.5558     10.2391    188.9490
          (     100.3446    146.6587      0.3812 ) (     110.5202    147.0384      0.3838 )
   10     1      86.1941     28.0034      3.0674          96.1384     28.0367      3.0380
          2      17.0079     44.9609     21.2766          17.0104     55.0585     21.2765
          3      14.4262     24.7841    173.7838          14.4148     24.7606    184.2687
          (     101.6463    146.7046      0.1841 ) (     111.8219    147.0849      0.1871 )
   11     1      67.4633    -13.4817    -22.0749          77.4076    -13.4485    -22.1043
          2     -26.1756     65.1434      2.8406         -26.1731     75.2410      2.8405
          3     -33.3310     15.6660    186.9993         -33.3424     15.6425    197.4841
          (     106.5353    149.2693      0.5358 ) (     116.7109    149.6946      0.5371 )
   12     1      57.0751    -18.7660    -22.7084          67.0194    -18.7327    -22.7379
          2     -27.6251     55.4992     12.5430         -27.6226     65.5969     12.5429
          3     -29.4737     30.1956    173.0262         -29.4851     30.1722    183.5111
          (      95.2002    150.8860      0.5271 ) (     105.3758    151.2914      0.5282 )
   13     1      31.3596     16.5205     -7.0171          41.3039     16.5538     -7.0465
          2       8.3871     75.6284    -22.1083           8.3896     85.7261    -22.1083
          3     -10.7080    -37.1665    182.5318         -10.7194    -37.1900    193.0166
          (      96.5066    162.9714      0.4811 ) (     106.6822    163.4926      0.4807 )
   14     1      30.3365     14.6787     14.0847          40.2808     14.7120     14.0552
          2       8.1023     92.5410    -34.3705           8.1048    102.6386    -34.3705
          3       1.5302    -44.9102    165.2938           1.5188    -44.9336    175.7787
          (      96.0571    156.2560      0.3294 ) (     106.2327    156.7294      0.3291 )
   15     1      57.0751    -18.7660    -22.7084          67.0194    -18.7327    -22.7379
          2     -27.6251     55.4992     12.5430         -27.6226     65.5969     12.5429
          3     -29.4737     30.1956    173.0262         -29.4851     30.1722    183.5111
          (      95.2002    150.8860      0.5271 ) (     105.3758    151.2914      0.5282 )
   16     1      67.4633    -13.4817    -22.0749          77.4076    -13.4485    -22.1043
          2     -26.1756     65.1434      2.8406         -26.1731     75.2410      2.8405
          3     -33.3310     15.6660    186.9993         -33.3424     15.6425    197.4841
          (     106.5353    149.2693      0.5358 ) (     116.7109    149.6946      0.5371 )
   17     1     109.4754    -18.0497      2.5961         119.4197    -18.0165      2.5667
          2     -14.7343    119.7399      8.9182         -14.7318    129.8376      8.9182
          3     -14.4311     -8.6772    196.3871         -14.4425     -8.7007    206.8720
          (     141.8675     99.6009      0.3097 ) (     152.0431    100.0724      0.3126 )
   18     1      38.2202     11.1773      8.0151          48.1645     11.2106      7.9857
          2       2.8063     80.3100    -25.2680           2.8088     90.4077    -25.2680
          3       2.6987    -38.3855    177.5237           2.6873    -38.4090    188.0086
          (      98.6847    150.8849      0.5152 ) (     108.8603    151.3929      0.5146 )
   19     1      86.1941     28.0034      3.0674          96.1384     28.0367      3.0380
          2      17.0079     44.9609     21.2766          17.0104     55.0585     21.2765
          3      14.4262     24.7841    173.7838          14.4148     24.7606    184.2687
          (     101.6463    146.7046      0.1841 ) (     111.8219    147.0849      0.1871 )
   20     1      81.3853     21.1341     12.9794          91.3296     21.1674     12.9499
          2       8.3485     41.1845      6.2150           8.3510     51.2821      6.2149
          3      25.5672     10.2626    178.4641          25.5558     10.2391    188.9490
          (     100.3446    146.6587      0.3812 ) (     110.5202    147.0384      0.3838 )
   21     1      69.7647     23.0981     25.2986          79.7090     23.1313     25.2692
          2      14.9565     47.9947     12.6231          14.9590     58.0923     12.6230
          3      38.3258     16.2404    179.5195          38.3144     16.2169    190.0043
          (      99.0929    153.7478      0.5711 ) (     109.2685    154.1336      0.5719 )
   22     1     101.8924     13.6891      5.8647         111.8367     13.7223      5.8353
          2      17.2133    131.0335     -2.5836          17.2158    141.1312     -2.5836
          3      25.1988    -16.3141    191.1048          25.1874    -16.3375    201.5896
          (     141.3436    102.5312      0.1096 ) (     151.5192    103.0180      0.1118 )
   23     1      59.1416    -19.8625    -14.6787          69.0859    -19.8292    -14.7081
          2     -30.1074     45.4076     10.2569         -30.1049     55.5053     10.2568
          3     -26.7176     21.7119    173.7017         -26.7290     21.6884    184.1866
          (      92.7503    154.0301      0.4140 ) (     102.9259    154.4301      0.4161 )
   24     1     127.2189     -8.8960     -3.0349         137.1633     -8.8627     -3.0643
          2      -0.0365     76.2650    -22.8638          -0.0340     86.3626    -22.8639
          3       3.1049      6.9411    186.6444           3.0935      6.9176    197.1292
          (     130.0428    111.9060      0.0655 ) (     140.2184    112.2907      0.0715 )
   25     1      38.2202     11.1773      8.0151          48.1645     11.2106      7.9857
          2       2.8063     80.3100    -25.2680           2.8088     90.4077    -25.2680
          3       2.6987    -38.3855    177.5237           2.6873    -38.4090    188.0086
          (      98.6847    150.8849      0.5152 ) (     108.8603    151.3929      0.5146 )
   26     1     109.4754    -18.0497      2.5961         119.4197    -18.0165      2.5667
          2     -14.7343    119.7399      8.9182         -14.7318    129.8376      8.9182
          3     -14.4311     -8.6772    196.3871         -14.4425     -8.7007    206.8720
          (     141.8675     99.6009      0.3097 ) (     152.0431    100.0724      0.3126 )
   27     1     127.2189     -8.8960     -3.0349         137.1633     -8.8627     -3.0643
          2      -0.0365     76.2650    -22.8638          -0.0340     86.3626    -22.8639
          3       3.1049      6.9411    186.6444           3.0935      6.9176    197.1292
          (     130.0428    111.9060      0.0655 ) (     140.2184    112.2907      0.0715 )
   28     1      59.1416    -19.8625    -14.6787          69.0859    -19.8292    -14.7081
          2     -30.1074     45.4076     10.2569         -30.1049     55.5053     10.2568
          3     -26.7176     21.7119    173.7017         -26.7290     21.6884    184.1866
          (      92.7503    154.0301      0.4140 ) (     102.9259    154.4301      0.4161 )
   29     1      30.3365     14.6787     14.0847          40.2808     14.7120     14.0552
          2       8.1023     92.5410    -34.3705           8.1048    102.6386    -34.3705
          3       1.5302    -44.9102    165.2938           1.5188    -44.9336    175.7787
          (      96.0571    156.2560      0.3294 ) (     106.2327    156.7294      0.3291 )
   30     1      31.3596     16.5205     -7.0171          41.3039     16.5538     -7.0465
          2       8.3871     75.6284    -22.1083           8.3896     85.7261    -22.1083
          3     -10.7080    -37.1665    182.5318         -10.7194    -37.1900    193.0166
          (      96.5066    162.9714      0.4811 ) (     106.6822    163.4926      0.4807 )
   31     1     101.8924     13.6891      5.8647         111.8367     13.7223      5.8353
          2      17.2133    131.0335     -2.5836          17.2158    141.1312     -2.5836
          3      25.1988    -16.3141    191.1048          25.1874    -16.3375    201.5896
          (     141.3436    102.5312      0.1096 ) (     151.5192    103.0180      0.1118 )
   32     1      69.7647     23.0981     25.2986          79.7090     23.1313     25.2692
          2      14.9565     47.9947     12.6231          14.9590     58.0923     12.6230
          3      38.3258     16.2404    179.5195          38.3144     16.2169    190.0043
          (      99.0929    153.7478      0.5711 ) (     109.2685    154.1336      0.5719 )
   33     1    1759.7106     21.6836     19.3573        1769.6550     21.7168     19.3279
          2      10.4800   1766.8732     14.7616          10.4825   1776.9708     14.7615
          3      19.7424     16.7934   1738.7847          19.7310     16.7699   1749.2696
          (    1755.1228     65.2118      0.3344 ) (    1765.2985     64.9285      0.3429 )
   34     1    1779.3650     -6.3993    -29.0344        1789.3093     -6.3660    -29.0638
          2     -25.1916   1764.0797     -7.7165         -25.1891   1774.1773     -7.7166
          3     -21.7512    -11.6463   1749.1132         -21.7626    -11.6697   1759.5981
          (    1764.1860     69.3374     -0.1929 ) (    1774.3616     69.1173     -0.1950 )
   35     1    1779.3650     -6.3993    -29.0344        1789.3093     -6.3660    -29.0638
          2     -25.1916   1764.0797     -7.7165         -25.1891   1774.1773     -7.7166
          3     -21.7512    -11.6463   1749.1132         -21.7626    -11.6697   1759.5981
          (    1764.1860     69.3374     -0.1929 ) (    1774.3616     69.1173     -0.1950 )
   36     1    1759.7106     21.6836     19.3573        1769.6550     21.7168     19.3279
          2      10.4800   1766.8732     14.7616          10.4825   1776.9708     14.7615
          3      19.7424     16.7934   1738.7847          19.7310     16.7699   1749.2696
          (    1755.1228     65.2118      0.3344 ) (    1765.2985     64.9285      0.3429 )
   37     1    1816.7493    -15.7919     -0.3724        1826.6936    -15.7587     -0.4019
          2       6.8775   1805.4170      9.0856           6.8800   1815.5146      9.0856
          3       5.2674      8.7442   1804.7140           5.2560      8.7207   1815.1989
          (    1808.9601     23.2874     -0.5834 ) (    1819.1357     22.9513     -0.6045 )
   38     1    2427.8962    -15.7475      9.7120        2437.8405    -15.7143      9.6826
          2      16.1809   2454.3761     14.7282          16.1834   2464.4737     14.7281
          3       2.3102     -2.9091   2534.0843           2.2988     -2.9326   2544.5692
          (    2472.1189    107.3013      0.5082 ) (    2482.2945    107.8302      0.5078 )
   39     1    2494.8769      1.0828     10.4480        2504.8212      1.1161     10.4186
          2      32.3192   2498.1491      5.1115          32.3217   2508.2467      5.1115
          3       2.7505      0.9824   2625.9823           2.7391      0.9590   2636.4672
          (    2539.6694    146.7566      0.5472 ) (    2549.8450    147.2413      0.5480 )
   40     1    2469.6807    -34.7465     14.7196        2479.6251    -34.7133     14.6902
          2       3.8096   2467.5313     13.1404           3.8121   2477.6289     13.1404
          3       5.8261      1.5195   2577.3701           5.8147      1.4960   2587.8550
          (    2504.8607    126.7755      0.4925 ) (    2515.0363    127.1993      0.4950 )
```

The susceptibility's mean is -247.1. For a cell of 387.6 Å³ that is -1.059×10⁻⁶ by volume, so the sample's own field adds −(8π/3) × (-1.059) = 8.87 ppm. Atom 1's tensor without that term has the diagonal 69.90, 72.23, 75.01, whose mean is 72.38. With the term, and averaged over like atoms, B1 has 81.25 ppm. Like atoms differ by at most 0.00 ppm before they are averaged.

| Site | σ₁₁ | σ₂₂ | σ₃₃ | Isotropic |
| --- | --- | --- | --- | --- |
| B1 | 77.6 | 81.7 | 84.4 | 81.3 |
| B2 | 78.9 | 82.5 | 83.2 | 81.5 |
| B3 | 78.1 | 82.2 | 83.8 | 81.4 |
| B4 | 78.3 | 81.4 | 82.5 | 80.7 |
| O1 | 45.0 | 90.3 | 192.3 | 109.2 |
| O2 | 41.4 | 101.3 | 188.8 | 110.5 |
| O3 | 53.9 | 88.5 | 203.9 | 115.4 |
| O4 | 41.6 | 77.3 | 193.2 | 104.1 |
| O5 | 36.6 | 79.1 | 200.4 | 105.4 |
| O6 | 35.0 | 87.7 | 192.1 | 104.9 |
| O7 | 105.8 | 140.2 | 206.2 | 150.7 |
| O8 | 44.7 | 81.5 | 196.5 | 107.6 |
| O9 | 45.4 | 78.5 | 199.9 | 108.0 |
| O10 | 100.5 | 146.3 | 203.9 | 150.2 |
| O11 | 35.0 | 80.1 | 189.8 | 101.6 |
| O12 | 84.0 | 136.1 | 196.6 | 138.9 |
| Ga1 | 1735.4 | 1756.5 | 1800.1 | 1764.0 |
| Ga2 | 1736.3 | 1777.5 | 1805.3 | 1773.1 |
| Ga3 | 1804.1 | 1822.5 | 1826.9 | 1817.8 |
| Y1 | 2436.1 | 2462.6 | 2544.3 | 2481.0 |
| Y2 | 2488.2 | 2521.6 | 2635.8 | 2548.5 |
| Y3 | 2460.5 | 2492.6 | 2588.0 | 2513.7 |

| Site | Atoms | Isotropic shielding (ppm) | Span (ppm) | Skew |
| --- | --- | --- | --- | --- |
| B1 | 2 | 81.3 ± 0.1 | 6.5 ± 0.3 | -0.25 |
| B2 | 2 | 81.6 ± 0.1 | 3.9 ± 0.4 | -0.74 |
| B3 | 2 | 81.4 ± <0.1 | 5.6 ± 0.2 | -0.47 |
| B4 | 2 | 80.8 ± 0.1 | 4.0 ± 0.2 | -0.47 |
| O1 | 2 | 105.5 ± 3.7 | 152.8 ± 5.4 | +0.38 |
| O2 | 2 | 105.1 ± 5.4 | 152.4 ± 5.0 | +0.17 |
| O3 | 2 | 111.9 ± 3.5 | 153.8 ± 3.8 | +0.54 |
| O4 | 2 | 102.5 ± 1.6 | 152.7 ± 1.1 | +0.50 |
| O5 | 2 | 103.6 ± 1.8 | 161.6 ± 2.2 | +0.48 |
| O6 | 2 | 101.7 ± 3.3 | 154.0 ± 3.0 | +0.33 |
| O7 | 2 | 144.4 ± 6.3 | 107.2 ± 6.8 | +0.31 |
| O8 | 2 | 105.7 ± 1.8 | 149.2 ± 2.6 | +0.53 |
| O9 | 2 | 104.6 ± 3.3 | 157.8 ± 3.4 | +0.58 |
| O10 | 2 | 144.6 ± 5.6 | 108.2 ± 4.8 | +0.21 |
| O11 | 2 | 100.3 ± 1.4 | 157.7 ± 3.0 | +0.38 |
| O12 | 2 | 136.5 ± 2.4 | 112.0 ± 0.6 | +0.10 |
| Ga1 | 2 | 1764.5 ± 0.5 | 63.5 ± 1.2 | +0.34 |
| Ga2 | 2 | 1773.3 ± 0.3 | 67.5 ± 1.5 | -0.28 |
| Ga3 | 1 | 1820.1 ± 2.3 | 19.1 ± 3.7 | -0.25 |
| Y1 | 1 | 2482.0 ± 1.0 | 106.7 ± 1.5 | +0.49 |
| Y2 | 1 | 2549.0 ± 0.5 | 149.5 ± 1.9 | +0.48 |
| Y3 | 1 | 2516.4 ± 2.7 | 123.9 ± 3.6 | +0.64 |

### GaBO3, a competing phase

Within 0.02 Å its space group is R-3c, and its cell of 10 atoms has these vectors in Å, which fix x, y and z: a₁ = (-2.2849, 3.9575, 0.0000); a₂ = (2.2849, 3.9575, 0.0000); a₃ = (-2.2849, -1.3192, -4.7196). Each atom's number in VASP's tables for this cell (a supercell has its own), its site and its fractional coordinates are:

```
  1 B1    0.75000 0.50000 0.75000
  2 B1    0.25000 0.50000 0.25000
  3 O1    0.44910 0.50000 0.75000
  4 O1    0.05091 0.19910 0.75000
  5 O1    0.75000 0.80090 0.75000
  6 O1    0.94910 0.80091 0.25000
  7 O1    0.25000 0.19910 0.25000
  8 O1    0.55091 0.50000 0.25000
  9 Ga1   0.50000 0.00000 0.50000
 10 Ga1   0.00000 0.00000 0.00000
```

| Site | Atoms in the cell | Neighbours (within 1.2 times either atom's nearest, as they are or scaled by covalent radii, with no atom but hydrogen between; a cation among anions lists only those) |
| --- | --- | --- |
| B1 | 2 | 3 O at 1.38 Å |
| O1 | 6 | 1 B at 1.38 Å; 2 Ga at 1.99 Å |
| Ga1 | 2 | 6 O at 1.99 Å |

The main mesh makes the crystal repeat after at least 27.4 Å, with 216 k-points. On it r²SCAN-L's least direct gap is 4.77 eV. VASP's susceptibility, in 10⁻⁶ cm³ per mole of cells, and its tensors, in ppm, are:

```
Approximate magnetic susceptibility, vGv (10^-6 cm^3/mole)
     1        -61.030108         -0.000000          0.000000
     2         -0.000000        -61.042931          0.164169
     3          0.000000          0.247601        -65.502823

CSA tensor (J. Mason, Solid State Nucl. Magn. Reson. 2, 285 (1993))
  for chemical shielding  (including the isotropic core contribution)
  BDIR labels direction of applied magnetic field (i.e. B0)
  For BDIR==1, B0 along x-axis, etc.
  Induced field listed along cartesian directions for each BDIR
 ------------------------------------------------------------------------------------------
                 EXCLUDING G=0 CONTRIBUTION              INCLUDING G=0 CONTRIBUTION
 ------------------------------------------------------------------------------------------
  ion  BDIR            X           Y           Z                X           Y           Z
          (   iso_shield        span        skew ) (   iso_shield        span        skew )
 ------------------------------------------------------------------------------------------
    1     1      69.5530     -0.0000      0.0000          80.9594     -0.0000      0.0000
          2      -0.0000     69.5492      0.0036          -0.0000     80.9571      0.0588
          3       0.0000      0.0042     71.6283           0.0000     -0.0268     83.4340
          (      70.2435      2.0792      0.9963 ) (      81.7835      2.4771      0.9981 )
    2     1      69.5530     -0.0000      0.0000          80.9594     -0.0000      0.0000
          2      -0.0000     69.5492      0.0036          -0.0000     80.9571      0.0588
          3       0.0000      0.0042     71.6283           0.0000     -0.0268     83.4340
          (      70.2435      2.0792      0.9963 ) (      81.7835      2.4771      0.9981 )
    3     1      93.4385    -20.7111     17.3218         104.8448    -20.7111     17.3218
          2     -20.7092    117.3336      9.9971         -20.7092    128.7416     10.0523
          3     -10.0808     -5.8168    198.7059         -10.0808     -5.8478    210.5116
          (     136.4927    117.5270      0.1837 ) (     148.0327    117.9257      0.1865 )
    4     1     129.3127     -0.0000      0.0000         140.7191     -0.0000      0.0000
          2      -0.0000     81.4722    -19.9930          -0.0000     92.8802    -19.9379
          3       0.0000     11.6404    198.7064           0.0000     11.6093    210.5121
          (     136.4971    117.5313      0.1834 ) (     148.0371    117.9263      0.1862 )
    5     1      93.4385     20.7111    -17.3218         104.8448     20.7111    -17.3218
          2      20.7092    117.3336      9.9971          20.7092    128.7416     10.0523
          3      10.0808     -5.8168    198.7059          10.0808     -5.8478    210.5116
          (     136.4927    117.5270      0.1837 ) (     148.0327    117.9257      0.1865 )
    6     1     129.3127     -0.0000      0.0000         140.7191     -0.0000      0.0000
          2      -0.0000     81.4722    -19.9930          -0.0000     92.8802    -19.9379
          3       0.0000     11.6404    198.7064           0.0000     11.6093    210.5121
          (     136.4971    117.5313      0.1834 ) (     148.0371    117.9263      0.1862 )
    7     1      93.4385     20.7111    -17.3218         104.8448     20.7111    -17.3218
          2      20.7092    117.3336      9.9971          20.7092    128.7416     10.0523
          3      10.0808     -5.8168    198.7059          10.0808     -5.8478    210.5116
          (     136.4927    117.5270      0.1837 ) (     148.0327    117.9257      0.1865 )
    8     1      93.4385    -20.7111     17.3218         104.8448    -20.7111     17.3218
          2     -20.7092    117.3336      9.9971         -20.7092    128.7416     10.0523
          3     -10.0808     -5.8168    198.7059         -10.0808     -5.8478    210.5116
          (     136.4927    117.5270      0.1837 ) (     148.0327    117.9257      0.1865 )
    9     1    1760.6116     -8.1001     -0.0017        1772.0180     -8.1001     -0.0017
          2       8.1093   1760.6327      0.0119           8.1093   1772.0406      0.0670
          3       0.0051      0.0055   1751.1489           0.0051     -0.0256   1762.9545
          (    1757.4644      9.4848     -0.9952 ) (    1769.0044      9.0871     -0.9946 )
   10     1    1760.6116      8.1001      0.0017        1772.0180      8.1001      0.0017
          2      -8.1093   1760.6327      0.0119          -8.1093   1772.0406      0.0670
          3      -0.0051      0.0055   1751.1489          -0.0051     -0.0256   1762.9545
          (    1757.4644      9.4848     -0.9952 ) (    1769.0044      9.0871     -0.9946 )
```

The susceptibility's mean is -62.5. For a cell of 85.4 Å³ that is -1.216×10⁻⁶ by volume, so the sample's own field adds −(8π/3) × (-1.216) = 10.19 ppm. Atom 1's tensor without that term has the diagonal 69.55, 69.55, 71.63, whose mean is 70.24. With the term, and averaged over like atoms, B1 has 80.43 ppm. Like atoms differ by at most 0.00 ppm before they are averaged.

| Site | σ₁₁ | σ₂₂ | σ₃₃ | Isotropic |
| --- | --- | --- | --- | --- |
| B1 | 79.5 | 79.5 | 82.3 | 80.4 |
| O1 | 91.3 | 139.2 | 209.5 | 146.7 |
| Ga1 | 1761.8 | 1770.6 | 1770.6 | 1767.7 |

The coarser mesh makes the crystal repeat after at least 22.8 Å, with 150 k-points. On it r²SCAN-L's least direct gap is 4.84 eV. VASP's susceptibility, in 10⁻⁶ cm³ per mole of cells, and its tensors, in ppm, are:

```
Approximate magnetic susceptibility, vGv (10^-6 cm^3/mole)
     1        -60.657140         -0.000000          0.000000
     2         -0.000000        -60.651202          0.284531
     3          0.000000          0.104483        -64.826145

CSA tensor (J. Mason, Solid State Nucl. Magn. Reson. 2, 285 (1993))
  for chemical shielding  (including the isotropic core contribution)
  BDIR labels direction of applied magnetic field (i.e. B0)
  For BDIR==1, B0 along x-axis, etc.
  Induced field listed along cartesian directions for each BDIR
 ------------------------------------------------------------------------------------------
                 EXCLUDING G=0 CONTRIBUTION              INCLUDING G=0 CONTRIBUTION
 ------------------------------------------------------------------------------------------
  ion  BDIR            X           Y           Z                X           Y           Z
          (   iso_shield        span        skew ) (   iso_shield        span        skew )
 ------------------------------------------------------------------------------------------
    1     1      69.5411     -0.0000      0.0000          80.8910     -0.0000      0.0000
          2      -0.0000     69.5511      0.0021          -0.0000     80.9035      0.0239
          3       0.0000      0.0064     71.6315           0.0000     -0.0020     83.3069
          (      70.2412      2.0904      0.9904 ) (      81.7005      2.4159      0.9897 )
    2     1      69.5411     -0.0000      0.0000          80.8910     -0.0000      0.0000
          2      -0.0000     69.5511      0.0021          -0.0000     80.9035      0.0239
          3       0.0000      0.0064     71.6315           0.0000     -0.0020     83.3069
          (      70.2412      2.0904      0.9904 ) (      81.7005      2.4159      0.9897 )
    3     1      93.4957    -20.7151     17.3295         104.8457    -20.7151     17.3295
          2     -20.6806    117.3008      9.9792         -20.6806    128.6532     10.0010
          3     -10.0644     -5.8268    198.8398         -10.0644     -5.8352    210.5152
          (     136.5454    117.6157      0.1855 ) (     148.0047    117.9403      0.1877 )
    4     1     129.3860     -0.0000      0.0000         140.7359     -0.0000      0.0000
          2      -0.0000     81.4852    -19.9808          -0.0000     92.8376    -19.9590
          3       0.0000     11.6609    198.8672           0.0000     11.6525    210.5427
          (     136.5795    117.6765      0.1834 ) (     148.0387    117.9978      0.1857 )
    5     1      93.4957     20.7151    -17.3295         104.8457     20.7151    -17.3295
          2      20.6806    117.3008      9.9792          20.6806    128.6532     10.0010
          3      10.0644     -5.8268    198.8398          10.0644     -5.8352    210.5152
          (     136.5454    117.6157      0.1855 ) (     148.0047    117.9403      0.1877 )
    6     1     129.3860     -0.0000      0.0000         140.7359     -0.0000      0.0000
          2      -0.0000     81.4852    -19.9808          -0.0000     92.8376    -19.9590
          3       0.0000     11.6609    198.8672           0.0000     11.6525    210.5427
          (     136.5795    117.6765      0.1834 ) (     148.0387    117.9978      0.1857 )
    7     1      93.4957     20.7151    -17.3295         104.8457     20.7151    -17.3295
          2      20.6806    117.3008      9.9792          20.6806    128.6532     10.0010
          3      10.0644     -5.8268    198.8398          10.0644     -5.8352    210.5152
          (     136.5454    117.6157      0.1855 ) (     148.0047    117.9403      0.1877 )
    8     1      93.4957    -20.7151     17.3295         104.8457    -20.7151     17.3295
          2     -20.6806    117.3008      9.9792         -20.6806    128.6532     10.0010
          3     -10.0644     -5.8268    198.8398         -10.0644     -5.8352    210.5152
          (     136.5454    117.6157      0.1855 ) (     148.0047    117.9403      0.1877 )
    9     1    1760.6409     -8.1038      0.0049        1771.9908     -8.1038      0.0049
          2       8.1234   1760.5937      0.0130           8.1234   1771.9460      0.0347
          3       0.0539      0.0296   1751.1436           0.0539      0.0213   1762.8191
          (    1757.4594      9.4995     -0.9892 ) (    1768.9186      9.1741     -0.9893 )
   10     1    1760.6409      8.1038     -0.0049        1771.9908      8.1038     -0.0049
          2      -8.1234   1760.5937      0.0130          -8.1234   1771.9460      0.0347
          3      -0.0539      0.0296   1751.1436          -0.0539      0.0213   1762.8191
          (    1757.4594      9.4995     -0.9892 ) (    1768.9186      9.1741     -0.9893 )
```

The susceptibility's mean is -62.0. For a cell of 85.4 Å³ that is -1.207×10⁻⁶ by volume, so the sample's own field adds −(8π/3) × (-1.207) = 10.11 ppm. Atom 1's tensor without that term has the diagonal 69.54, 69.55, 71.63, whose mean is 70.24. With the term, and averaged over like atoms, B1 has 80.35 ppm. Like atoms differ by at most 0.03 ppm before they are averaged.

| Site | σ₁₁ | σ₂₂ | σ₃₃ | Isotropic |
| --- | --- | --- | --- | --- |
| B1 | 79.4 | 79.4 | 82.2 | 80.4 |
| O1 | 91.2 | 139.2 | 209.6 | 146.7 |
| Ga1 | 1761.7 | 1770.5 | 1770.5 | 1767.6 |

| Site | Atoms | Isotropic shielding (ppm) | Span (ppm) | Skew |
| --- | --- | --- | --- | --- |
| B1 | 2 | 80.4 ± 0.1 | 2.8 ± <0.1 | +1.00 |
| O1 | 6 | 146.7 ± <0.1 | 118.3 ± 0.1 | +0.19 |
| Ga1 | 2 | 1767.7 ± 0.1 | 8.7 ± <0.1 | -1.00 |

### YBO3, a competing phase

Within 0.02 Å its space group is C2/c, and its cell of 30 atoms has these vectors in Å, which fix x, y and z: a₁ = (5.6488, -3.2672, 0.0000); a₂ = (5.6488, 3.2672, 0.0000); a₃ = (-3.6990, 0.0000, 8.8063). Each atom's number in VASP's tables for this cell (a supercell has its own), its site and its fractional coordinates are:

```
  1 B1    0.84241 0.91774 0.75328
  2 B1    0.08226 0.15759 0.74672
  3 B1    0.15759 0.08226 0.24672
  4 B1    0.91774 0.84241 0.25328
  5 B2    0.32409 0.67590 0.75000
  6 B2    0.67590 0.32409 0.25000
  7 O1    0.78254 0.96609 0.89740
  8 O1    0.03391 0.21745 0.60260
  9 O1    0.21745 0.03391 0.10260
 10 O1    0.96609 0.78254 0.39740
 11 O2    0.68457 0.87032 0.61223
 12 O2    0.12967 0.31543 0.88777
 13 O2    0.31543 0.12967 0.38777
 14 O2    0.87032 0.68457 0.11223
 15 O3    0.38569 0.51791 0.60846
 16 O3    0.48209 0.61431 0.89154
 17 O3    0.61431 0.48209 0.39154
 18 O3    0.51791 0.38569 0.10846
 19 O4    0.29946 0.91683 0.74809
 20 O4    0.08317 0.70054 0.75191
 21 O4    0.70054 0.08317 0.25191
 22 O4    0.91683 0.29946 0.24809
 23 O5    0.86562 0.13438 0.75000
 24 O5    0.13438 0.86562 0.25000
 25 Y1    0.50000 0.00000 0.00000
 26 Y1    0.00000 0.50000 0.50000
 27 Y2    0.65853 0.17043 0.50069
 28 Y2    0.82957 0.34147 0.99931
 29 Y2    0.34147 0.82957 0.49931
 30 Y2    0.17043 0.65853 0.00069
```

| Site | Atoms in the cell | Neighbours (within 1.2 times either atom's nearest, as they are or scaled by covalent radii, with no atom but hydrogen between; a cation among anions lists only those) |
| --- | --- | --- |
| B1 | 4 | 4 O at 1.44–1.51 Å |
| B2 | 2 | 4 O at 1.44–1.50 Å |
| O1 | 4 | 1 B at 1.45 Å; 3 Y at 2.25–2.45 Å |
| O2 | 4 | 1 B at 1.44 Å; 3 Y at 2.24–2.45 Å |
| O3 | 4 | 1 B at 1.44 Å; 3 Y at 2.24–2.44 Å |
| O4 | 4 | 2 B at 1.50 Å; 2 Y at 2.33–2.35 Å |
| O5 | 2 | 2 B at 1.51 Å; 2 Y at 2.34 Å |
| Y1 | 2 | 8 O at 2.25–2.45 Å |
| Y2 | 4 | 8 O at 2.24–2.45 Å |

The main mesh makes the crystal repeat after at least 26.1 Å, with 72 k-points. On it r²SCAN-L's least direct gap is 5.68 eV. VASP's susceptibility, in 10⁻⁶ cm³ per mole of cells, and its tensors, in ppm, are:

```
Approximate magnetic susceptibility, vGv (10^-6 cm^3/mole)
     1       -190.737287          0.000000          1.157970
     2          0.000000       -190.673308          0.000000
     3          1.179651          0.000000       -185.874416

CSA tensor (J. Mason, Solid State Nucl. Magn. Reson. 2, 285 (1993))
  for chemical shielding  (including the isotropic core contribution)
  BDIR labels direction of applied magnetic field (i.e. B0)
  For BDIR==1, B0 along x-axis, etc.
  Induced field listed along cartesian directions for each BDIR
 ------------------------------------------------------------------------------------------
                 EXCLUDING G=0 CONTRIBUTION              INCLUDING G=0 CONTRIBUTION
 ------------------------------------------------------------------------------------------
  ion  BDIR            X           Y           Z                X           Y           Z
          (   iso_shield        span        skew ) (   iso_shield        span        skew )
 ------------------------------------------------------------------------------------------
    1     1      88.1293     -3.6363      0.5797          97.5117     -3.6363      0.5316
          2      -3.7668     84.3715      0.1611          -3.7668     93.7597      0.1611
          3       0.1608      0.0602    101.5353           0.1177      0.0602    110.8094
          (      91.3454     19.4506      0.1465 ) (     100.6936     19.3350      0.1416 )
    2     1      88.1293      3.6363      0.5797          97.5117      3.6363      0.5316
          2       3.7668     84.3715     -0.1611           3.7668     93.7597     -0.1611
          3       0.1608     -0.0602    101.5353           0.1177     -0.0602    110.8094
          (      91.3454     19.4506      0.1465 ) (     100.6936     19.3350      0.1416 )
    3     1      88.1293     -3.6363      0.5797          97.5117     -3.6363      0.5316
          2      -3.7668     84.3715      0.1611          -3.7668     93.7597      0.1611
          3       0.1608      0.0602    101.5353           0.1177      0.0602    110.8094
          (      91.3454     19.4506      0.1465 ) (     100.6936     19.3350      0.1416 )
    4     1      88.1293      3.6363      0.5797          97.5117      3.6363      0.5316
          2       3.7668     84.3715     -0.1611           3.7668     93.7597     -0.1611
          3       0.1608     -0.0602    101.5353           0.1177     -0.0602    110.8094
          (      91.3454     19.4506      0.1465 ) (     100.6936     19.3350      0.1416 )
    5     1      82.6273      0.0000      0.8019          92.0097      0.0000      0.7538
          2       0.0000     90.2988      0.0000           0.0000     99.6870      0.0000
          3       0.1645      0.0000    101.7362           0.1214      0.0000    111.0102
          (      91.5541     19.1333      0.1968 ) (     100.9023     19.0207      0.1917 )
    6     1      82.6273      0.0000      0.8019          92.0097      0.0000      0.7538
          2       0.0000     90.2988      0.0000           0.0000     99.6870      0.0000
          3       0.1645      0.0000    101.7362           0.1214      0.0000    111.0102
          (      91.5541     19.1333      0.1968 ) (     100.9023     19.0207      0.1917 )
    7     1     131.2522    -21.9570      3.0382         140.6346    -21.9570      2.9901
          2     -21.2770    107.4421     -2.8179         -21.2770    116.8303     -2.8179
          3      34.3680    -21.5189      4.8778          34.3249    -21.5189     14.1518
          (      81.1907    146.1262     -0.2769 ) (      90.5389    146.2074     -0.2775 )
    8     1     131.2522     21.9570      3.0382         140.6346     21.9570      2.9901
          2      21.2770    107.4421      2.8179          21.2770    116.8303      2.8179
          3      34.3680     21.5189      4.8778          34.3249     21.5189     14.1518
          (      81.1907    146.1262     -0.2769 ) (      90.5389    146.2074     -0.2775 )
    9     1     131.2522    -21.9570      3.0382         140.6346    -21.9570      2.9901
          2     -21.2770    107.4421     -2.8179         -21.2770    116.8303     -2.8179
          3      34.3680    -21.5189      4.8778          34.3249    -21.5189     14.1518
          (      81.1907    146.1262     -0.2769 ) (      90.5389    146.2074     -0.2775 )
   10     1     131.2522     21.9570      3.0382         140.6346     21.9570      2.9901
          2      21.2770    107.4421      2.8179          21.2770    116.8303      2.8179
          3      34.3680     21.5189      4.8778          34.3249     21.5189     14.1518
          (      81.1907    146.1262     -0.2769 ) (      90.5389    146.2074     -0.2775 )
   11     1     121.1321    -15.9438     -9.9262         130.5145    -15.9438     -9.9743
          2     -14.4659    100.3980      3.6991         -14.4659    109.7862      3.6991
          3     -36.4607     19.8715      4.9646         -36.5038     19.8715     14.2386
          (      75.4982    134.6610     -0.3757 ) (      84.8464    134.7935     -0.3762 )
   12     1     121.1321     15.9438     -9.9262         130.5145     15.9438     -9.9743
          2      14.4659    100.3980     -3.6991          14.4659    109.7862     -3.6991
          3     -36.4607    -19.8715      4.9646         -36.5038    -19.8715     14.2386
          (      75.4982    134.6610     -0.3757 ) (      84.8464    134.7935     -0.3762 )
   13     1     121.1321    -15.9438     -9.9262         130.5145    -15.9438     -9.9743
          2     -14.4659    100.3980      3.6991         -14.4659    109.7862      3.6991
          3     -36.4607     19.8715      4.9646         -36.5038     19.8715     14.2386
          (      75.4982    134.6610     -0.3757 ) (      84.8464    134.7935     -0.3762 )
   14     1     121.1321     15.9438     -9.9262         130.5145     15.9438     -9.9743
          2      14.4659    100.3980     -3.6991          14.4659    109.7862     -3.6991
          3     -36.4607    -19.8715      4.9646         -36.5038    -19.8715     14.2386
          (      75.4982    134.6610     -0.3757 ) (      84.8464    134.7935     -0.3762 )
   15     1      93.1144      0.6552      0.0295         102.4968      0.6552     -0.0186
          2      -0.2732    131.4628    -10.9306          -0.2732    140.8511    -10.9306
          3      -0.1502    -41.7306      5.7551          -0.1934    -41.7306     15.0292
          (      76.7775    136.2934     -0.3596 ) (      86.1257    136.3988     -0.3601 )
   16     1      93.1144     -0.6552      0.0295         102.4968     -0.6552     -0.0186
          2       0.2732    131.4628     10.9306           0.2732    140.8511     10.9306
          3      -0.1502     41.7306      5.7551          -0.1934     41.7306     15.0292
          (      76.7775    136.2934     -0.3596 ) (      86.1257    136.3988     -0.3601 )
   17     1      93.1144      0.6552      0.0295         102.4968      0.6552     -0.0186
          2      -0.2732    131.4628    -10.9306          -0.2732    140.8511    -10.9306
          3      -0.1502    -41.7306      5.7551          -0.1934    -41.7306     15.0292
          (      76.7775    136.2934     -0.3596 ) (      86.1257    136.3988     -0.3601 )
   18     1      93.1144     -0.6552      0.0295         102.4968     -0.6552     -0.0186
          2       0.2732    131.4628     10.9306           0.2732    140.8511     10.9306
          3      -0.1502     41.7306      5.7551          -0.1934     41.7306     15.0292
          (      76.7775    136.2934     -0.3596 ) (      86.1257    136.3988     -0.3601 )
   19     1     183.4372    -63.4198     -0.4931         192.8196    -63.4198     -0.5413
          2     -65.0981    105.8023      1.0055         -65.0981    115.1905      1.0055
          3      -0.1345      0.0776    179.3766          -0.1776      0.0776    188.6506
          (     156.2054    150.1548     -0.4628 ) (     165.5536    150.1527     -0.4613 )
   20     1     183.4372     63.4198     -0.4931         192.8196     63.4198     -0.5413
          2      65.0981    105.8023     -1.0055          65.0981    115.1905     -1.0055
          3      -0.1345     -0.0776    179.3766          -0.1776     -0.0776    188.6506
          (     156.2054    150.1548     -0.4628 ) (     165.5536    150.1527     -0.4613 )
   21     1     183.4372    -63.4198     -0.4931         192.8196    -63.4198     -0.5413
          2     -65.0981    105.8023      1.0055         -65.0981    115.1905      1.0055
          3      -0.1345      0.0776    179.3766          -0.1776      0.0776    188.6506
          (     156.2054    150.1548     -0.4628 ) (     165.5536    150.1527     -0.4613 )
   22     1     183.4372     63.4198     -0.4931         192.8196     63.4198     -0.5413
          2      65.0981    105.8023     -1.0055          65.0981    115.1905     -1.0055
          3      -0.1345     -0.0776    179.3766          -0.1776     -0.0776    188.6506
          (     156.2054    150.1548     -0.4628 ) (     165.5536    150.1527     -0.4613 )
   23     1      68.2212      0.0000      2.4063          77.6036      0.0000      2.3582
          2       0.0000    214.5953     -0.0000           0.0000    223.9835     -0.0000
          3       0.2825      0.0000    181.9795           0.2394      0.0000    191.2535
          (     154.9320    146.3900     -0.5546 ) (     164.2802    146.3947     -0.5531 )
   24     1      68.2212      0.0000      2.4063          77.6036      0.0000      2.3582
          2       0.0000    214.5953     -0.0000           0.0000    223.9835     -0.0000
          3       0.2825      0.0000    181.9795           0.2394      0.0000    191.2535
          (     154.9320    146.3900     -0.5546 ) (     164.2802    146.3947     -0.5531 )
   25     1    2689.0481   -138.5907    -90.8385        2698.4305   -138.5907    -90.8866
          2    -137.4878   2523.6859     57.3148        -137.4878   2533.0742     57.3148
          3     -91.9596     57.8147   2580.3570         -92.0027     57.8147   2589.6310
          (    2597.6970    371.3686      0.5363 ) (    2607.0452    371.3746      0.5370 )
   26     1    2689.0481    138.5907    -90.8385        2698.4305    138.5907    -90.8866
          2     137.4878   2523.6859    -57.3148         137.4878   2533.0742    -57.3148
          3     -91.9596    -57.8147   2580.3570         -92.0027    -57.8147   2589.6310
          (    2597.6970    371.3686      0.5363 ) (    2607.0452    371.3746      0.5370 )
   27     1    2560.6597    -57.7300     34.8492        2570.0421    -57.7300     34.8011
          2     -57.1240   2637.4804     20.6249         -57.1240   2646.8686     20.6249
          3      37.4107     22.3170   2593.1628          37.3676     22.3170   2602.4369
          (    2597.1010    159.1919     -0.3196 ) (    2606.4492    159.1861     -0.3180 )
   28     1    2560.6597     57.7300     34.8492        2570.0421     57.7300     34.8011
          2      57.1240   2637.4804    -20.6249          57.1240   2646.8686    -20.6249
          3      37.4107    -22.3170   2593.1628          37.3676    -22.3170   2602.4369
          (    2597.1010    159.1919     -0.3196 ) (    2606.4492    159.1861     -0.3180 )
   29     1    2560.6597    -57.7300     34.8492        2570.0421    -57.7300     34.8011
          2     -57.1240   2637.4804     20.6249         -57.1240   2646.8686     20.6249
          3      37.4107     22.3170   2593.1628          37.3676     22.3170   2602.4369
          (    2597.1010    159.1919     -0.3196 ) (    2606.4492    159.1861     -0.3180 )
   30     1    2560.6597     57.7300     34.8492        2570.0421     57.7300     34.8011
          2      57.1240   2637.4804    -20.6249          57.1240   2646.8686    -20.6249
          3      37.4107    -22.3170   2593.1628          37.3676    -22.3170   2602.4369
          (    2597.1010    159.1919     -0.3196 ) (    2606.4492    159.1861     -0.3180 )
```

The susceptibility's mean is -189.1. For a cell of 325.1 Å³ that is -0.966×10⁻⁶ by volume, so the sample's own field adds −(8π/3) × (-0.966) = 8.09 ppm. Atom 1's tensor without that term has the diagonal 88.13, 84.37, 101.54, whose mean is 91.35. With the term, and averaged over like atoms, B1 has 99.44 ppm. Like atoms differ by at most 0.00 ppm before they are averaged.

| Site | σ₁₁ | σ₂₂ | σ₃₃ | Isotropic |
| --- | --- | --- | --- | --- |
| B1 | 90.3 | 98.6 | 109.5 | 99.4 |
| B2 | 90.8 | 98.5 | 109.7 | 99.6 |
| O1 | 9.4 | 102.8 | 155.7 | 89.3 |
| O2 | 7.7 | 100.5 | 142.6 | 83.6 |
| O3 | 8.4 | 101.3 | 144.9 | 84.9 |
| O4 | 77.7 | 187.3 | 227.9 | 164.3 |
| O5 | 76.4 | 189.9 | 222.8 | 163.0 |
| Y1 | 2453.4 | 2539.3 | 2824.7 | 2605.8 |
| Y2 | 2517.2 | 2622.0 | 2676.4 | 2605.2 |

The coarser mesh makes the crystal repeat after at least 19.1 Å, with 24 k-points. On it r²SCAN-L's least direct gap is 5.76 eV. VASP's susceptibility, in 10⁻⁶ cm³ per mole of cells, and its tensors, in ppm, are:

```
Approximate magnetic susceptibility, vGv (10^-6 cm^3/mole)
     1       -188.820030          0.000000          1.075517
     2          0.000000       -188.346147          0.000000
     3          0.959615          0.000000       -179.801877

CSA tensor (J. Mason, Solid State Nucl. Magn. Reson. 2, 285 (1993))
  for chemical shielding  (including the isotropic core contribution)
  BDIR labels direction of applied magnetic field (i.e. B0)
  For BDIR==1, B0 along x-axis, etc.
  Induced field listed along cartesian directions for each BDIR
 ------------------------------------------------------------------------------------------
                 EXCLUDING G=0 CONTRIBUTION              INCLUDING G=0 CONTRIBUTION
 ------------------------------------------------------------------------------------------
  ion  BDIR            X           Y           Z                X           Y           Z
          (   iso_shield        span        skew ) (   iso_shield        span        skew )
 ------------------------------------------------------------------------------------------
    1     1      88.1319     -3.6365      0.5801          97.4425     -3.6365      0.5419
          2      -3.7653     84.3794      0.1612          -3.7653     93.6765      0.1612
          3       0.1602      0.0602    101.5287           0.1289      0.0602    110.5408
          (      91.3467     19.4369      0.1463 ) (     100.5532     19.1461      0.1326 )
    2     1      88.1319      3.6365      0.5801          97.4425      3.6365      0.5419
          2       3.7653     84.3794     -0.1612           3.7653     93.6765     -0.1612
          3       0.1602     -0.0602    101.5287           0.1289     -0.0602    110.5408
          (      91.3467     19.4369      0.1463 ) (     100.5532     19.1461      0.1326 )
    3     1      88.1319     -3.6365      0.5801          97.4425     -3.6365      0.5419
          2      -3.7653     84.3794      0.1612          -3.7653     93.6765      0.1612
          3       0.1602      0.0602    101.5287           0.1289      0.0602    110.5408
          (      91.3467     19.4369      0.1463 ) (     100.5532     19.1461      0.1326 )
    4     1      88.1319      3.6365      0.5801          97.4425      3.6365      0.5419
          2       3.7653     84.3794     -0.1612           3.7653     93.6765     -0.1612
          3       0.1602     -0.0602    101.5287           0.1289     -0.0602    110.5408
          (      91.3467     19.4369      0.1463 ) (     100.5532     19.1461      0.1326 )
    5     1      82.6340      0.0000      0.8011          91.9446      0.0000      0.7629
          2       0.0000     90.3022     -0.0000           0.0000     99.5993     -0.0000
          3       0.1648      0.0000    101.7303           0.1335      0.0000    110.7423
          (      91.5555     19.1206      0.1966 ) (     100.7621     18.8191      0.1854 )
    6     1      82.6340      0.0000      0.8011          91.9446      0.0000      0.7629
          2       0.0000     90.3022     -0.0000           0.0000     99.5993     -0.0000
          3       0.1648      0.0000    101.7303           0.1335      0.0000    110.7423
          (      91.5555     19.1206      0.1966 ) (     100.7621     18.8191      0.1854 )
    7     1     131.3405    -21.9588      2.9931         140.6511    -21.9588      2.9549
          2     -21.3006    107.5554     -2.8060         -21.3006    116.8524     -2.8060
          3      34.3854    -21.5218      4.9168          34.3541    -21.5218     13.9289
          (      81.2709    146.1813     -0.2771 ) (      90.4775    146.4444     -0.2785 )
    8     1     131.3405     21.9588      2.9931         140.6511     21.9588      2.9549
          2      21.3006    107.5554      2.8060          21.3006    116.8524      2.8060
          3      34.3854     21.5218      4.9168          34.3541     21.5218     13.9289
          (      81.2709    146.1813     -0.2771 ) (      90.4775    146.4444     -0.2785 )
    9     1     131.3405    -21.9588      2.9931         140.6511    -21.9588      2.9549
          2     -21.3006    107.5554     -2.8060         -21.3006    116.8524     -2.8060
          3      34.3854    -21.5218      4.9168          34.3541    -21.5218     13.9289
          (      81.2709    146.1813     -0.2771 ) (      90.4775    146.4444     -0.2785 )
   10     1     131.3405     21.9588      2.9931         140.6511     21.9588      2.9549
          2      21.3006    107.5554      2.8060          21.3006    116.8524      2.8060
          3      34.3854     21.5218      4.9168          34.3541     21.5218     13.9289
          (      81.2709    146.1813     -0.2771 ) (      90.4775    146.4444     -0.2785 )
   11     1     121.2334    -15.9425     -9.8681         130.5440    -15.9425     -9.9062
          2     -14.4523    100.5061      3.6835         -14.4523    109.8032      3.6835
          3     -36.4420     19.8802      5.0854         -36.4732     19.8802     14.0975
          (      75.6083    134.6111     -0.3759 ) (      84.8149    134.9077     -0.3772 )
   12     1     121.2334     15.9425     -9.8681         130.5440     15.9425     -9.9062
          2      14.4523    100.5061     -3.6835          14.4523    109.8032     -3.6835
          3     -36.4420    -19.8802      5.0854         -36.4732    -19.8802     14.0975
          (      75.6083    134.6111     -0.3759 ) (      84.8149    134.9077     -0.3772 )
   13     1     121.2334    -15.9425     -9.8681         130.5440    -15.9425     -9.9062
          2     -14.4523    100.5061      3.6835         -14.4523    109.8032      3.6835
          3     -36.4420     19.8802      5.0854         -36.4732     19.8802     14.0975
          (      75.6083    134.6111     -0.3759 ) (      84.8149    134.9077     -0.3772 )
   14     1     121.2334     15.9425     -9.8681         130.5440     15.9425     -9.9062
          2      14.4523    100.5061     -3.6835          14.4523    109.8032     -3.6835
          3     -36.4420    -19.8802      5.0854         -36.4732    -19.8802     14.0975
          (      75.6083    134.6111     -0.3759 ) (      84.8149    134.9077     -0.3772 )
   15     1      93.2269      0.6554      0.0405         102.5375      0.6554      0.0023
          2      -0.2731    131.5287    -10.8752          -0.2731    140.8258    -10.8752
          3      -0.1487    -41.7226      5.8457          -0.1800    -41.7226     14.8578
          (      76.8671    136.2461     -0.3602 ) (      86.0737    136.5091     -0.3618 )
   16     1      93.2269     -0.6554      0.0405         102.5375     -0.6554      0.0023
          2       0.2731    131.5287     10.8752           0.2731    140.8258     10.8752
          3      -0.1487     41.7226      5.8457          -0.1800     41.7226     14.8578
          (      76.8671    136.2461     -0.3602 ) (      86.0737    136.5091     -0.3618 )
   17     1      93.2269      0.6554      0.0405         102.5375      0.6554      0.0023
          2      -0.2731    131.5287    -10.8752          -0.2731    140.8258    -10.8752
          3      -0.1487    -41.7226      5.8457          -0.1800    -41.7226     14.8578
          (      76.8671    136.2461     -0.3602 ) (      86.0737    136.5091     -0.3618 )
   18     1      93.2269     -0.6554      0.0405         102.5375     -0.6554      0.0023
          2       0.2731    131.5287     10.8752           0.2731    140.8258     10.8752
          3      -0.1487     41.7226      5.8457          -0.1800     41.7226     14.8578
          (      76.8671    136.2461     -0.3602 ) (      86.0737    136.5091     -0.3618 )
   19     1     183.4122    -63.4584     -0.4930         192.7228    -63.4584     -0.5312
          2     -65.1351    105.7239      0.9964         -65.1351    115.0209      0.9964
          3      -0.1193      0.0887    179.3867          -0.1506      0.0887    188.3988
          (     156.1743    150.2470     -0.4634 ) (     165.3808    150.2547     -0.4594 )
   20     1     183.4122     63.4584     -0.4930         192.7228     63.4584     -0.5312
          2      65.1351    105.7239     -0.9964          65.1351    115.0209     -0.9964
          3      -0.1193     -0.0887    179.3867          -0.1506     -0.0887    188.3988
          (     156.1743    150.2470     -0.4634 ) (     165.3808    150.2547     -0.4594 )
   21     1     183.4122    -63.4584     -0.4930         192.7228    -63.4584     -0.5312
          2     -65.1351    105.7239      0.9964         -65.1351    115.0209      0.9964
          3      -0.1193      0.0887    179.3867          -0.1506      0.0887    188.3988
          (     156.1743    150.2470     -0.4634 ) (     165.3808    150.2547     -0.4594 )
   22     1     183.4122     63.4584     -0.4930         192.7228     63.4584     -0.5312
          2      65.1351    105.7239     -0.9964          65.1351    115.0209     -0.9964
          3      -0.1193     -0.0887    179.3867          -0.1506     -0.0887    188.3988
          (     156.1743    150.2470     -0.4634 ) (     165.3808    150.2547     -0.4594 )
   23     1      68.0938      0.0000      2.4140          77.4044      0.0000      2.3758
          2       0.0000    214.6328      0.0000           0.0000    223.9298      0.0000
          3       0.2937     -0.0000    181.9702           0.2624     -0.0000    190.9823
          (     154.8989    146.5551     -0.5545 ) (     164.1055    146.5408     -0.5505 )
   24     1      68.0938      0.0000      2.4140          77.4044      0.0000      2.3758
          2       0.0000    214.6328      0.0000           0.0000    223.9298      0.0000
          3       0.2937     -0.0000    181.9702           0.2624     -0.0000    190.9823
          (     154.8989    146.5551     -0.5545 ) (     164.1055    146.5408     -0.5505 )
   25     1    2689.0768   -138.6175    -90.8410        2698.3874   -138.6175    -90.8792
          2    -137.4383   2523.7758     57.2224        -137.4383   2533.0728     57.2224
          3     -91.8630     57.7782   2580.5583         -91.8943     57.7782   2589.5704
          (    2597.8036    371.2873      0.5355 ) (    2607.0102    371.2653      0.5368 )
   26     1    2689.0768    138.6175    -90.8410        2698.3874    138.6175    -90.8792
          2     137.4383   2523.7758    -57.2224         137.4383   2533.0728    -57.2224
          3     -91.8630    -57.7782   2580.5583         -91.8943    -57.7782   2589.5704
          (    2597.8036    371.2873      0.5355 ) (    2607.0102    371.2653      0.5368 )
   27     1    2560.6434    -57.7633     34.8574        2569.9539    -57.7633     34.8192
          2     -57.1471   2637.4782     20.6184         -57.1471   2646.7752     20.6184
          3      37.3983     22.3350   2593.2592          37.3670     22.3350   2602.2713
          (    2597.1269    159.2211     -0.3204 ) (    2606.3335    159.2488     -0.3173 )
   28     1    2560.6434     57.7633     34.8574        2569.9539     57.7633     34.8192
          2      57.1471   2637.4782    -20.6184          57.1471   2646.7752    -20.6184
          3      37.3983    -22.3350   2593.2592          37.3670    -22.3350   2602.2713
          (    2597.1269    159.2211     -0.3204 ) (    2606.3335    159.2488     -0.3173 )
   29     1    2560.6434    -57.7633     34.8574        2569.9539    -57.7633     34.8192
          2     -57.1471   2637.4782     20.6184         -57.1471   2646.7752     20.6184
          3      37.3983     22.3350   2593.2592          37.3670     22.3350   2602.2713
          (    2597.1269    159.2211     -0.3204 ) (    2606.3335    159.2488     -0.3173 )
   30     1    2560.6434     57.7633     34.8574        2569.9539     57.7633     34.8192
          2      57.1471   2637.4782    -20.6184          57.1471   2646.7752    -20.6184
          3      37.3983    -22.3350   2593.2592          37.3670    -22.3350   2602.2713
          (    2597.1269    159.2211     -0.3204 ) (    2606.3335    159.2488     -0.3173 )
```

The susceptibility's mean is -185.7. For a cell of 325.1 Å³ that is -0.948×10⁻⁶ by volume, so the sample's own field adds −(8π/3) × (-0.948) = 7.95 ppm. Atom 1's tensor without that term has the diagonal 88.13, 84.38, 101.53, whose mean is 91.35. With the term, and averaged over like atoms, B1 has 99.29 ppm. Like atoms differ by at most 0.00 ppm before they are averaged.

| Site | σ₁₁ | σ₂₂ | σ₃₃ | Isotropic |
| --- | --- | --- | --- | --- |
| B1 | 90.2 | 98.5 | 109.2 | 99.3 |
| B2 | 90.7 | 98.4 | 109.4 | 99.5 |
| O1 | 9.1 | 102.8 | 155.7 | 89.2 |
| O2 | 7.6 | 100.5 | 142.6 | 83.6 |
| O3 | 8.3 | 101.3 | 144.9 | 84.8 |
| O4 | 77.5 | 187.1 | 227.8 | 164.1 |
| O5 | 76.2 | 189.7 | 222.7 | 162.8 |
| Y1 | 2453.4 | 2539.3 | 2824.6 | 2605.7 |
| Y2 | 2517.0 | 2621.9 | 2676.3 | 2605.1 |

| Site | Atoms | Isotropic shielding (ppm) | Span (ppm) | Skew |
| --- | --- | --- | --- | --- |
| B1 | 4 | 99.4 ± 0.1 | 19.2 ± 0.2 | +0.14 |
| B2 | 2 | 99.6 ± 0.1 | 18.9 ± 0.2 | +0.19 |
| O1 | 4 | 89.3 ± 0.1 | 146.3 ± 0.2 | -0.28 |
| O2 | 4 | 83.6 ± <0.1 | 134.9 ± 0.1 | -0.38 |
| O3 | 4 | 84.9 ± 0.1 | 136.5 ± 0.1 | -0.36 |
| O4 | 4 | 164.3 ± 0.2 | 150.2 ± 0.1 | -0.46 |
| O5 | 2 | 163.0 ± 0.2 | 146.4 ± 0.1 | -0.55 |
| Y1 | 2 | 2605.8 ± <0.1 | 371.4 ± 0.1 | +0.54 |
| Y2 | 4 | 2605.2 ± 0.1 | 159.2 ± 0.1 | -0.32 |

### Shifts

B's mean shielding in GaBO3 is 80.4 ppm, so B1 has a shift of 80.4 − (81.3) = -0.9 ppm. The others follow in the same way.

| Element | Reference | Its mean shielding (ppm) |
| --- | --- | --- |
| B | GaBO3 | 80.4 |
| O | GaBO3 | 146.7 |
| Ga | GaBO3 | 1767.7 |
| Y | YBO3 | 2605.4 |

| Phase | Site | Reference | Shift (ppm) |
| --- | --- | --- | --- |
| F1-1 | B1 | GaBO3 | -0.9 ± <0.1 |
| F1-1 | B2 | GaBO3 | -1.2 ± <0.1 |
| F1-1 | B3 | GaBO3 | -0.9 ± 0.1 |
| F1-1 | B4 | GaBO3 | -0.4 ± <0.1 |
| YBO3 | B1 | GaBO3 | -19.0 ± 0.1 |
| YBO3 | B2 | GaBO3 | -19.2 ± 0.1 |
| F1-1 | O1 | GaBO3 | +41.2 ± 3.7 |
| F1-1 | O2 | GaBO3 | +41.6 ± 5.4 |
| F1-1 | O3 | GaBO3 | +34.8 ± 3.5 |
| F1-1 | O4 | GaBO3 | +44.2 ± 1.6 |
| F1-1 | O5 | GaBO3 | +43.1 ± 1.8 |
| F1-1 | O6 | GaBO3 | +45.0 ± 3.3 |
| F1-1 | O7 | GaBO3 | +2.2 ± 6.3 |
| F1-1 | O8 | GaBO3 | +41.0 ± 1.8 |
| F1-1 | O9 | GaBO3 | +42.0 ± 3.3 |
| F1-1 | O10 | GaBO3 | +2.1 ± 5.6 |
| F1-1 | O11 | GaBO3 | +46.4 ± 1.4 |
| F1-1 | O12 | GaBO3 | +10.2 ± 2.4 |
| YBO3 | O1 | GaBO3 | +57.4 ± 0.1 |
| YBO3 | O2 | GaBO3 | +63.1 ± <0.1 |
| YBO3 | O3 | GaBO3 | +61.8 ± <0.1 |
| YBO3 | O4 | GaBO3 | -17.6 ± 0.2 |
| YBO3 | O5 | GaBO3 | -16.3 ± 0.2 |
| F1-1 | Ga1 | GaBO3 | +3.2 ± 0.4 |
| F1-1 | Ga2 | GaBO3 | -5.7 ± 0.2 |
| F1-1 | Ga3 | GaBO3 | -52.4 ± 2.2 |
| F1-1 | Y1 | YBO3 | +123.4 ± 0.9 |
| F1-1 | Y2 | YBO3 | +56.4 ± 0.4 |
| F1-1 | Y3 | YBO3 | +89.0 ± 2.6 |
| YBO3 | Y1 | YBO3 | -0.4 ± 0.1 |
| YBO3 | Y2 | YBO3 | +0.2 ± <0.1 |

### Pictures

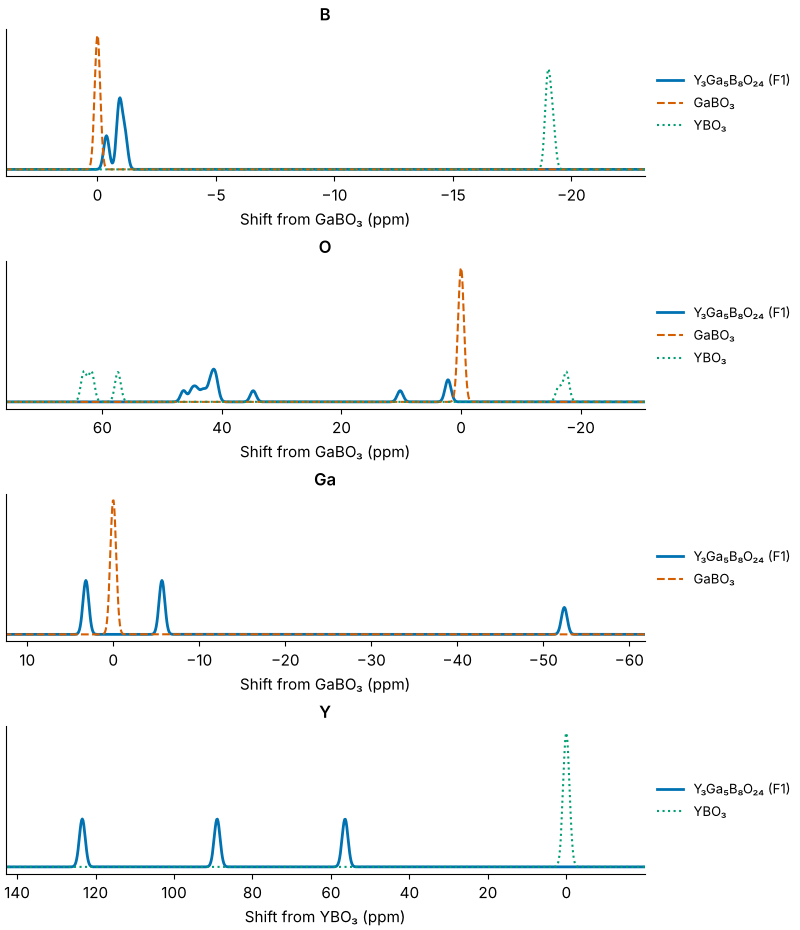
The isotropic NMR lines of Y3Ga5B8O24 (F1) and of its competing phases, as fast spinning would leave them, in r²SCAN-L. Areas follow the numbers of atoms. The widths are only for drawing, and quadrupolar shifts and broadening are left out.

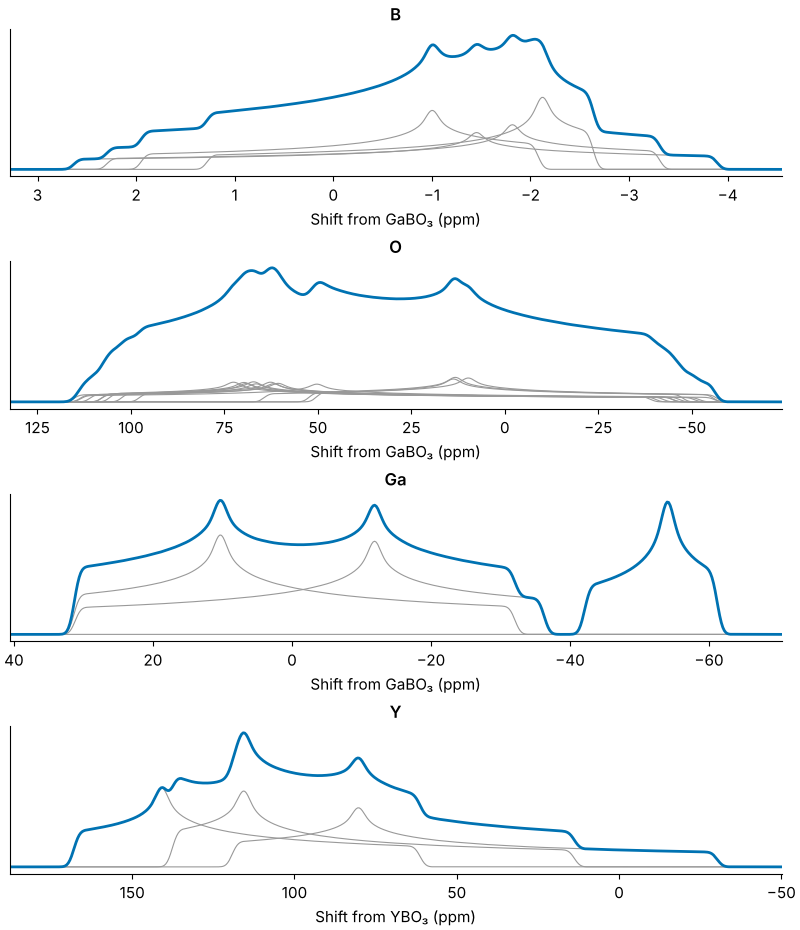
The lines of a powder of Y3Ga5B8O24 (F1-1) at rest, from the shieldings' anisotropy alone. Thick lines are the sums, and thin ones single sites. Quadrupolar and dipolar broadening are left out.

Each is the whole time from the start to the converged result. Like runs can differ several times over from one machine to another.

```
```

## Core-level photoemission of Y3Ga5B8O24, polymorph F1

A core electron's binding energy is the cost of taking it out, and has two parts. The first is the depth of its level in the ground state, which follows the electrostatic potential at the atom. The second is the energy that the other electrons gain as they screen the hole. The second's change between crystals can outweigh the first's, so both are calculated. What the hole adds to the depth is E(hole) − E(ground) + the level in that supercell + the images' correction, or in a metal less the Fermi level in place of that correction. Softer PAW files move the zero of all levels, so a supercell's level differs from that in the crystal's own cell.

The depths come from the crystal's own cell, in r²SCAN at a cutoff of 500 eV, on the structure that r²SCAN+rVV10 relaxed. They are repeated in LAK, a meta-GGA of another design, for an error bar. A level includes exchange and correlation, and feels the potential over its own shell, so its shifts differ from shell to shell, and from those of the electrostatic potential at the core. The holes are made one at a time in supercells, in the same functional at 450 eV with the atoms held, and with softer PAW files for the atoms that only screen. They are made on sites that are picked to differ in depth and in neighbours, and each other site takes the screening of the one that is most like it in both.

Every energy with a hole holds a constant of that atom's PAW file, so the sums below aren't binding energies, and only their differences between crystals or sites have meaning. Each crystal's energies are counted from its own valence top, or from its Fermi level if it has no gap. A spectrometer counts from the Fermi level, whose place in a gap depends on the sample, so a measurement would shift all of one insulator's lines together, and their spacings are the safer test. Spin–orbit partners, multiplets and satellites aren't calculated.

Ordering of polymorph F1: F1-1, P-1, 40 atoms, standing for orderings with 100% of the polymorph's weight at 300 K.

For reference, GaBO3 and YBO3 are relaxed in the same way and put through the same calculation. They made up the lowest mixture of competing phases at 0 K in the learned potential of the structure search. DFT may favour another mixture, so a sample that split could hold other phases, with other spectra.

### Y3Ga5B8O24, polymorph F1, ordering F1-1

Within 0.02 Å its space group is P-1, and its cell of 40 atoms has these vectors in Å, which fix x, y and z: a₁ = (4.6968, -0.0005, -0.0003); a₂ = (0.0397, 8.1634, -0.0010); a₃ = (0.0333, 2.7890, 10.1081). Each atom's number in VASP's tables for this cell (a supercell has its own), its site and its fractional coordinates are:

```
  1 B1    0.99568 0.38222 0.35224
  2 B2    0.99380 0.87029 0.86704
  3 B2    0.00620 0.12971 0.13296
  4 B1    0.00432 0.61778 0.64776
  5 B3    0.50472 0.88210 0.35607
  6 B4    0.50455 0.38274 0.87550
  7 B4    0.49545 0.61726 0.12450
  8 B3    0.49528 0.11790 0.64393
  9 O1    0.11935 0.53045 0.36097
 10 O2    0.11807 0.02343 0.86641
 11 O3    0.70323 0.37056 0.35361
 12 O4    0.70356 0.86520 0.86340
 13 O5    0.16188 0.24253 0.35844
 14 O6    0.65546 0.24310 0.86342
 15 O4    0.29644 0.13480 0.13660
 16 O3    0.29677 0.62944 0.64639
 17 O7    0.84371 0.27537 0.11807
 18 O8    0.32456 0.25701 0.63979
 19 O2    0.88193 0.97657 0.13359
 20 O1    0.88064 0.46955 0.63903
 21 O9    0.62428 0.03438 0.35928
 22 O10   0.65101 0.52663 0.88114
 23 O11   0.21595 0.85931 0.36564
 24 O12   0.20936 0.37241 0.88341
 25 O8    0.67544 0.74299 0.36021
 26 O7    0.15629 0.72463 0.88193
 27 O12   0.79064 0.62759 0.11659
 28 O11   0.78405 0.14069 0.63436
 29 O6    0.34454 0.75690 0.13658
 30 O5    0.83812 0.75747 0.64156
 31 O10   0.34899 0.47337 0.11886
 32 O9    0.37572 0.96562 0.64072
 33 Ga1   0.49896 0.25707 0.24079
 34 Ga2   0.99605 0.25022 0.75560
 35 Ga2   0.00395 0.74978 0.24440
 36 Ga1   0.50104 0.74293 0.75921
 37 Ga3   0.00000 0.50000 0.00000
 38 Y1    0.50000 0.00000 0.00000
 39 Y2    0.50000 0.50000 0.50000
 40 Y3    0.00000 0.00000 0.50000
```

(This table is printed above, under “NMR shieldings of Y3Ga5B8O24, polymorph F1”.)

The ground state in r²SCAN, on a 5×3×3 mesh, where the highest filled level is at 3.0993 and the lowest empty one at 8.2116 eV. Its core levels, by atom, are:

```
       N       E                     dE             d eps       ncg     rms          rms(c)
DAV:   9    -0.429466288603E+03   -0.31135E-05   -0.17196E-05  5684   0.191E-02
   1 F= -.42946629E+03 E0= -.42946629E+03  d E =-.181326E-14

the core state eigenenergies are
   1-  1s   -176.2280
   2-  1s   -176.3506
   3-  1s   -176.3506
   4-  1s   -176.2280
   5-  1s   -176.1807
   6-  1s   -176.3146
   7-  1s   -176.3146
   8-  1s   -176.1807
   9-  1s   -513.5763
  10-  1s   -513.6496
  11-  1s   -513.6642
  12-  1s   -513.5166
  13-  1s   -513.4969
  14-  1s   -513.5474
  15-  1s   -513.5166
  16-  1s   -513.6642
  17-  1s   -513.8433
  18-  1s   -513.5577
  19-  1s   -513.6496
  20-  1s   -513.5763
  21-  1s   -513.4770
  22-  1s   -513.7306
  23-  1s   -513.4268
  24-  1s   -513.8096
  25-  1s   -513.5577
  26-  1s   -513.8433
  27-  1s   -513.8096
  28-  1s   -513.4268
  29-  1s   -513.5474
  30-  1s   -513.4969
  31-  1s   -513.7306
  32-  1s   -513.4770
  33-  1s -10285.0237  2s  -1273.4081  2p  -1111.2041  3s   -147.0079  3p    -96.9671
  34-  1s -10285.1100  2s  -1273.4872  2p  -1111.2842  3s   -147.0731  3p    -97.0314
  35-  1s -10285.1100  2s  -1273.4872  2p  -1111.2842  3s   -147.0731  3p    -97.0314
  36-  1s -10285.0237  2s  -1273.4081  2p  -1111.2041  3s   -147.0079  3p    -96.9671
  37-  1s -10285.6187  2s  -1273.9585  2p  -1111.7603  3s   -147.4784  3p    -97.4324
  38-  1s -16941.3564  2s  -2330.4296  2p  -2078.5516  3s   -371.0922  3p   -288.0998
       3d   -151.0817
  39-  1s -16941.9272  2s  -2330.9794  2p  -2079.1047  3s   -371.5946  3p   -288.6015
       3d   -151.5841
  40-  1s -16941.6287  2s  -2330.6879  2p  -2078.8121  3s   -371.3191  3p   -288.3263
       3d   -151.3086
```

The ground state in LAK, on a 5×3×3 mesh, where the highest filled level is at 3.2449 and the lowest empty one at 8.6093 eV. Its core levels, by atom, are:

```
       N       E                     dE             d eps       ncg     rms          rms(c)
DAV:  11    -0.163601921474E+03    0.23231E-05   -0.27482E-06  5068   0.116E-02
   1 F= -.16360192E+03 E0= -.16360192E+03  d E =-.787610E-11

the core state eigenenergies are
   1-  1s   -175.9052
   2-  1s   -176.0279
   3-  1s   -176.0279
   4-  1s   -175.9052
   5-  1s   -175.8569
   6-  1s   -175.9927
   7-  1s   -175.9927
   8-  1s   -175.8569
   9-  1s   -514.0982
  10-  1s   -514.1700
  11-  1s   -514.1850
  12-  1s   -514.0354
  13-  1s   -514.0174
  14-  1s   -514.0661
  15-  1s   -514.0354
  16-  1s   -514.1850
  17-  1s   -514.3584
  18-  1s   -514.0774
  19-  1s   -514.1700
  20-  1s   -514.0982
  21-  1s   -513.9962
  22-  1s   -514.2444
  23-  1s   -513.9459
  24-  1s   -514.3219
  25-  1s   -514.0774
  26-  1s   -514.3584
  27-  1s   -514.3219
  28-  1s   -513.9459
  29-  1s   -514.0661
  30-  1s   -514.0174
  31-  1s   -514.2444
  32-  1s   -513.9962
  33-  1s -10297.1439  2s  -1279.1972  2p  -1117.7249  3s   -149.7138  3p    -99.3202
  34-  1s -10297.2384  2s  -1279.2846  2p  -1117.8135  3s   -149.7823  3p    -99.3877
  35-  1s -10297.2384  2s  -1279.2846  2p  -1117.8135  3s   -149.7823  3p    -99.3877
  36-  1s -10297.1439  2s  -1279.1972  2p  -1117.7249  3s   -149.7138  3p    -99.3202
  37-  1s -10297.8032  2s  -1279.8125  2p  -1118.3469  3s   -150.2165  3p    -99.8170
  38-  1s -16957.9696  2s  -2339.0010  2p  -2088.0623  3s   -374.9113  3p   -291.7286
       3d   -154.2846
  39-  1s -16958.5949  2s  -2339.5981  2p  -2088.6637  3s   -375.4497  3p   -292.2660
       3d   -154.8227
  40-  1s -16958.2691  2s  -2339.2824  2p  -2088.3464  3s   -375.1548  3p   -291.9714
       3d   -154.5279
```

A level's depth is the highest filled level less its own energy:

| Site | Shell | Depth in r²SCAN (eV) | Depth in LAK (eV) |
| --- | --- | --- | --- |
| B1 | 1s | 179.327 | 179.150 |
| B2 | 1s | 179.450 | 179.273 |
| B3 | 1s | 179.280 | 179.102 |
| B4 | 1s | 179.414 | 179.238 |
| O1 | 1s | 516.676 | 517.343 |
| O2 | 1s | 516.749 | 517.415 |
| O3 | 1s | 516.764 | 517.430 |
| O4 | 1s | 516.616 | 517.280 |
| O5 | 1s | 516.596 | 517.262 |
| O6 | 1s | 516.647 | 517.311 |
| O7 | 1s | 516.943 | 517.603 |
| O8 | 1s | 516.657 | 517.322 |
| O9 | 1s | 516.576 | 517.241 |
| O10 | 1s | 516.830 | 517.489 |
| O11 | 1s | 516.526 | 517.191 |
| O12 | 1s | 516.909 | 517.567 |
| Ga1 | 2p | 1114.303 | 1120.970 |
| Ga2 | 2p | 1114.384 | 1121.058 |
| Ga3 | 2p | 1114.860 | 1121.592 |
| Y1 | 3d | 154.181 | 157.530 |
| Y2 | 3d | 154.683 | 158.068 |
| Y3 | 3d | 154.408 | 157.773 |

Its holes are made in a supercell of 80 atoms, in which a hole's images lie at least 9.4 Å away. The electron leaves the cell, whose charge a uniform background cancels.

The charge's images are screened by the electrons' permittivity, which r²SCAN gives, for independent particles and at zero frequency, as:

```
  frequency dependent      REAL DIELECTRIC FUNCTION (independent particle, no local field effects) density-density
     E(ev)        X           Y           Z          XY          YZ          ZX
  --------------------------------------------------------------------------------------------------------------
    0.000000    3.408633    3.412601    3.153543    0.002138    0.001006   -0.002708
```

With it, Ewald's sum for a point charge in this supercell gives 0.668 eV, which the images have taken off the hole's energy and is added back.

A hole in B2's 1s shell, on a 2×3×2 mesh. The settings with the hole are below, and then the last cycles without it and with it.

```
ENCUT = 450
LREAL = Auto
NBANDS = 228
ISMEAR = 0
SIGMA = 0.03
METAGGA = R2SCAN
ICORELEVEL = 2
CLNT = 1
CLN = 1
CLL = 0
CLZ = 1
NELECT = 432.0

       N       E                     dE             d eps       ncg     rms          rms(c)
DAV:   8    -0.859633466900E+03    0.46909E-03   -0.32158E-03  3736   0.162E-01    0.359E-02
DAV:   9    -0.859633485823E+03   -0.18923E-04   -0.28351E-04  2536   0.484E-02
   1 F= -.85963349E+03 E0= -.85963349E+03  d E =-.301826E-33
the core state eigenenergies are
   1-  1s   -177.7511

       N       E                     dE             d eps       ncg     rms          rms(c)
DAV:  11    -0.881445523310E+03   -0.92617E-04   -0.19282E-03  3912   0.117E-01    0.962E-02
DAV:  12    -0.881445508882E+03    0.14428E-04   -0.35617E-04  3192   0.745E-02
   1 F= -.88144551E+03 E0= -.88144551E+03  d E =-.146526E-35
```

VASP's list of core levels for the supercell without the hole has it at -177.7511 eV. So the hole adds (-881.446) − (-859.633) + (-177.751) + 0.668 = -198.895 eV to the level's depth.

A hole in B3's 1s shell, on a 2×3×2 mesh. The settings with the hole are below, and then the last cycles without it and with it.

```
ENCUT = 450
LREAL = Auto
NBANDS = 228
ISMEAR = 0
SIGMA = 0.03
METAGGA = R2SCAN
ICORELEVEL = 2
CLNT = 1
CLN = 1
CLL = 0
CLZ = 1
NELECT = 432.0

       N       E                     dE             d eps       ncg     rms          rms(c)
DAV:   8    -0.859634160276E+03    0.39368E-03   -0.25686E-03  3736   0.142E-01    0.367E-02
DAV:   9    -0.859634177166E+03   -0.16890E-04   -0.26514E-04  2456   0.473E-02
   1 F= -.85963418E+03 E0= -.85963418E+03  d E =-.570392E-32
the core state eigenenergies are
   1-  1s   -177.5754

       N       E                     dE             d eps       ncg     rms          rms(c)
DAV:  11    -0.881596595794E+03    0.14575E-05   -0.11712E-03  4424   0.115E-01    0.833E-02
DAV:  12    -0.881596582536E+03    0.13257E-04   -0.48492E-04  3344   0.832E-02
   1 F= -.88159658E+03 E0= -.88159658E+03  d E =-.311751E-27
```

VASP's list of core levels for the supercell without the hole has it at -177.5754 eV. So the hole adds (-881.597) − (-859.634) + (-177.575) + 0.668 = -198.870 eV to the level's depth.

A hole in O2's 1s shell, on a 2×3×2 mesh. The settings with the hole are below, and then the last cycles without it and with it.

```
ENCUT = 450
LREAL = Auto
NBANDS = 228
ISMEAR = 0
SIGMA = 0.03
METAGGA = R2SCAN
ICORELEVEL = 2
CLNT = 2
CLN = 1
CLL = 0
CLZ = 1
NELECT = 432.0

       N       E                     dE             d eps       ncg     rms          rms(c)
DAV:   8    -0.859645984247E+03    0.53223E-03   -0.43291E-03  4880   0.213E-01    0.443E-02
DAV:   9    -0.859646031805E+03   -0.47558E-04   -0.32074E-04  2648   0.489E-02
   1 F= -.85964603E+03 E0= -.85964603E+03  d E =-.196077E-35
the core state eigenenergies are
  17-  1s   -515.1154

       N       E                     dE             d eps       ncg     rms          rms(c)
DAV:  12    -0.989322547046E+03    0.13060E-03   -0.16433E-03  4368   0.151E-01    0.101E-01
DAV:  13    -0.989322497369E+03    0.49677E-04   -0.70013E-04  3832   0.816E-02
   1 F= -.98932250E+03 E0= -.98932250E+03  d E =-.145281E-32
```

VASP's list of core levels for the supercell without the hole has it at -515.1154 eV. So the hole adds (-989.322) − (-859.646) + (-515.115) + 0.668 = -644.124 eV to the level's depth.

A hole in O7's 1s shell, on a 2×3×2 mesh. The settings with the hole are below, and then the last cycles without it and with it.

```
ENCUT = 450
LREAL = Auto
NBANDS = 228
ISMEAR = 0
SIGMA = 0.03
METAGGA = R2SCAN
ICORELEVEL = 2
CLNT = 2
CLN = 1
CLL = 0
CLZ = 1
NELECT = 432.0

       N       E                     dE             d eps       ncg     rms          rms(c)
DAV:   8    -0.859646452040E+03    0.43837E-03   -0.41649E-03  3744   0.181E-01    0.416E-02
DAV:   9    -0.859646459023E+03   -0.69824E-05   -0.37639E-04  2792   0.569E-02
   1 F= -.85964646E+03 E0= -.85964646E+03  d E =-.808487E-37
the core state eigenenergies are
  17-  1s   -515.3176

       N       E                     dE             d eps       ncg     rms          rms(c)
DAV:  13    -0.989233113301E+03    0.11570E-03   -0.64700E-04  3456   0.102E-01    0.582E-02
DAV:  14    -0.989233112289E+03    0.10123E-05   -0.35719E-04  2776   0.690E-02
   1 F= -.98923311E+03 E0= -.98923311E+03  d E =-.488589E-27
```

VASP's list of core levels for the supercell without the hole has it at -515.3176 eV. So the hole adds (-989.233) − (-859.646) + (-515.318) + 0.668 = -644.236 eV to the level's depth.

A hole in O11's 1s shell, on a 2×3×2 mesh. The settings with the hole are below, and then the last cycles without it and with it.

```
ENCUT = 450
LREAL = Auto
NBANDS = 228
ISMEAR = 0
SIGMA = 0.03
METAGGA = R2SCAN
ICORELEVEL = 2
CLNT = 2
CLN = 1
CLL = 0
CLZ = 1
NELECT = 432.0

       N       E                     dE             d eps       ncg     rms          rms(c)
DAV:   8    -0.859649192906E+03    0.49563E-03   -0.36711E-03  4728   0.189E-01    0.387E-02
DAV:   9    -0.859649231791E+03   -0.38885E-04   -0.30436E-04  2560   0.515E-02
   1 F= -.85964923E+03 E0= -.85964923E+03  d E =-.219833E-35
the core state eigenenergies are
  17-  1s   -514.8849

       N       E                     dE             d eps       ncg     rms          rms(c)
DAV:  12    -0.989515989578E+03    0.37935E-04   -0.13483E-03  4176   0.127E-01    0.105E-01
DAV:  13    -0.989515959964E+03    0.29614E-04   -0.45503E-04  3528   0.611E-02
   1 F= -.98951596E+03 E0= -.98951596E+03  d E =-.515040E-20
```

VASP's list of core levels for the supercell without the hole has it at -514.8849 eV. So the hole adds (-989.516) − (-859.649) + (-514.885) + 0.668 = -644.083 eV to the level's depth.

A hole in Ga1's 2p shell, on a 2×3×2 mesh. The settings with the hole are below, and then the last cycles without it and with it.

```
ENCUT = 450
LREAL = Auto
NBANDS = 233
ISMEAR = 0
SIGMA = 0.03
NELECT = 442.0
METAGGA = R2SCAN
ICORELEVEL = 2
CLNT = 3
CLN = 2
CLL = 1
CLZ = 1

       N       E                     dE             d eps       ncg     rms          rms(c)
DAV:   8    -0.859502711020E+03    0.13128E-03   -0.85630E-04  4360   0.801E-02    0.482E-02
DAV:   9    -0.859502690893E+03    0.20127E-04   -0.25490E-04  2712   0.448E-02
   1 F= -.85950269E+03 E0= -.85950269E+03  d E =-.790183E-14
the core state eigenenergies are
  65-  1s -10286.3155  2s  -1274.7002  2p  -1112.4961  3s   -148.3007  3p    -98.2599

       N       E                     dE             d eps       ncg     rms          rms(c)
DAV:  14    -0.121883963877E+04    0.28557E-03   -0.23600E-03  4856   0.157E-01    0.452E-02
DAV:  15    -0.121883964191E+04   -0.31403E-05   -0.23667E-04  2848   0.420E-02
   1 F= -.12188396E+04 E0= -.12188396E+04  d E =-.621790E-37
```

VASP's list of core levels for the supercell without the hole has it at -1112.4961 eV. So the hole adds (-1218.840) − (-859.503) + (-1112.496) + 0.668 = -1471.165 eV to the level's depth.

A hole in Ga2's 2p shell, on a 2×3×2 mesh. The settings with the hole are below, and then the last cycles without it and with it.

```
ENCUT = 450
LREAL = Auto
NBANDS = 233
ISMEAR = 0
SIGMA = 0.03
NELECT = 442.0
METAGGA = R2SCAN
ICORELEVEL = 2
CLNT = 3
CLN = 2
CLL = 1
CLZ = 1

       N       E                     dE             d eps       ncg     rms          rms(c)
DAV:   8    -0.859507917740E+03    0.11471E-03   -0.72874E-04  4056   0.728E-02    0.497E-02
DAV:   9    -0.859507900733E+03    0.17007E-04   -0.31571E-04  3000   0.496E-02
   1 F= -.85950790E+03 E0= -.85950790E+03  d E =-.160510E-40
the core state eigenenergies are
  65-  1s -10286.4001  2s  -1274.7777  2p  -1112.5745  3s   -148.3654  3p    -98.3238

       N       E                     dE             d eps       ncg     rms          rms(c)
DAV:  14    -0.121877225540E+04    0.20713E-03   -0.16280E-03  4808   0.128E-01    0.449E-02
DAV:  15    -0.121877226050E+04   -0.51076E-05   -0.17177E-04  2622   0.361E-02
   1 F= -.12187723E+04 E0= -.12187723E+04  d E =-.117793E-29
```

VASP's list of core levels for the supercell without the hole has it at -1112.5745 eV. So the hole adds (-1218.772) − (-859.508) + (-1112.574) + 0.668 = -1471.171 eV to the level's depth.

A hole in Ga3's 2p shell, on a 2×3×2 mesh. The settings with the hole are below, and then the last cycles without it and with it.

```
ENCUT = 450
LREAL = Auto
NBANDS = 233
ISMEAR = 0
SIGMA = 0.03
NELECT = 442.0
METAGGA = R2SCAN
ICORELEVEL = 2
CLNT = 3
CLN = 2
CLL = 1
CLZ = 1

       N       E                     dE             d eps       ncg     rms          rms(c)
DAV:   8    -0.859514984837E+03    0.23389E-03   -0.18185E-03  4870   0.115E-01    0.441E-02
DAV:   9    -0.859514966831E+03    0.18006E-04   -0.18990E-04  2488   0.401E-02
   1 F= -.85951497E+03 E0= -.85951497E+03  d E =-.173143E-36
the core state eigenenergies are
  65-  1s -10286.9118  2s  -1275.2516  2p  -1113.0534  3s   -148.7722  3p    -98.7263

       N       E                     dE             d eps       ncg     rms          rms(c)
DAV:  12    -0.121833398321E+04    0.39024E-03   -0.20187E-03  5314   0.163E-01    0.781E-02
DAV:  13    -0.121833395162E+04    0.31591E-04   -0.35808E-04  3504   0.824E-02
   1 F= -.12183340E+04 E0= -.12183340E+04  d E =-.253222E-12
```

VASP's list of core levels for the supercell without the hole has it at -1113.0534 eV. So the hole adds (-1218.334) − (-859.515) + (-1113.053) + 0.668 = -1471.204 eV to the level's depth.

A hole in Y1's 3d shell, on a 2×3×2 mesh. The settings with the hole are below, and then the last cycles without it and with it.

```
ENCUT = 450
LREAL = Auto
NBANDS = 228
ISMEAR = 0
SIGMA = 0.03
METAGGA = R2SCAN
ICORELEVEL = 2
CLNT = 4
CLN = 3
CLL = 2
CLZ = 1
NELECT = 432.0

       N       E                     dE             d eps       ncg     rms          rms(c)
DAV:   7    -0.859646634504E+03    0.44650E-03   -0.26741E-03  3632   0.153E-01    0.939E-02
DAV:   8    -0.859646585488E+03    0.49016E-04   -0.42675E-04  3120   0.516E-02
   1 F= -.85964659E+03 E0= -.85964659E+03  d E =-.642261E-35
the core state eigenenergies are
  75-  1s -16942.7069  2s  -2331.7804  2p  -2079.9024  3s   -372.4430  3p   -289.4506
       3d   -152.4325

       N       E                     dE             d eps       ncg     rms          rms(c)
DAV:  15    -0.100792694972E+04    0.13481E-03   -0.60120E-04  3496   0.699E-02    0.130E-01
DAV:  16    -0.100792690990E+04    0.39820E-04   -0.17325E-04  2168   0.399E-02
   1 F= -.10079269E+04 E0= -.10079269E+04  d E =-.952211E-13
```

VASP's list of core levels for the supercell without the hole has it at -152.4325 eV. So the hole adds (-1007.927) − (-859.647) + (-152.433) + 0.668 = -300.045 eV to the level's depth.

A hole in Y2's 3d shell, on a 2×3×2 mesh. The settings with the hole are below, and then the last cycles without it and with it.

```
ENCUT = 450
LREAL = Auto
NBANDS = 228
ISMEAR = 0
SIGMA = 0.03
METAGGA = R2SCAN
ICORELEVEL = 2
CLNT = 4
CLN = 3
CLL = 2
CLZ = 1
NELECT = 432.0

       N       E                     dE             d eps       ncg     rms          rms(c)
DAV:   7    -0.859646634504E+03    0.44650E-03   -0.26741E-03  3632   0.153E-01    0.939E-02
DAV:   8    -0.859646585488E+03    0.49016E-04   -0.42675E-04  3120   0.516E-02
   1 F= -.85964659E+03 E0= -.85964659E+03  d E =-.642261E-35
the core state eigenenergies are
  75-  1s -16943.2750  2s  -2332.3275  2p  -2080.4528  3s   -372.9422  3p   -289.9492
       3d   -152.9318

       N       E                     dE             d eps       ncg     rms          rms(c)
DAV:  13    -0.100745177465E+04    0.12305E-03   -0.44004E-04  3392   0.618E-02    0.111E-01
DAV:  14    -0.100745173730E+04    0.37344E-04   -0.35888E-04  3296   0.593E-02
   1 F= -.10074517E+04 E0= -.10074517E+04  d E =-.201552E-41
```

VASP's list of core levels for the supercell without the hole has it at -152.9318 eV. So the hole adds (-1007.452) − (-859.647) + (-152.932) + 0.668 = -300.069 eV to the level's depth.

A hole in Y3's 3d shell, on a 2×3×2 mesh. The settings with the hole are below, and then the last cycles without it and with it.

```
ENCUT = 450
LREAL = Auto
NBANDS = 228
ISMEAR = 0
SIGMA = 0.03
METAGGA = R2SCAN
ICORELEVEL = 2
CLNT = 4
CLN = 3
CLL = 2
CLZ = 1
NELECT = 432.0

       N       E                     dE             d eps       ncg     rms          rms(c)
DAV:   7    -0.859646634507E+03    0.44650E-03   -0.26741E-03  3632   0.153E-01    0.939E-02
DAV:   8    -0.859646585491E+03    0.49017E-04   -0.42675E-04  3120   0.516E-02
   1 F= -.85964659E+03 E0= -.85964659E+03  d E =-.642261E-35
the core state eigenenergies are
  75-  1s -16942.9742  2s  -2332.0336  2p  -2080.1578  3s   -372.6645  3p   -289.6716
       3d   -152.6540

       N       E                     dE             d eps       ncg     rms          rms(c)
DAV:  12    -0.100771643029E+04   -0.10888E-03   -0.13162E-03  3936   0.944E-02    0.141E-01
DAV:  13    -0.100771643267E+04   -0.23759E-05   -0.75929E-05  2112   0.261E-02
   1 F= -.10077164E+04 E0= -.10077164E+04  d E =-.719877E-11
```

VASP's list of core levels for the supercell without the hole has it at -152.6540 eV. So the hole adds (-1007.716) − (-859.647) + (-152.654) + 0.668 = -300.056 eV to the level's depth.

| Site | Depth (eV) | Hole taken from | What it adds (eV) | Sum (eV) |
| --- | --- | --- | --- | --- |
| B1 | 179.327 | B3 | -198.870 | -19.542 |
| B2 | 179.450 | B2 | -198.895 | -19.445 |
| B3 | 179.280 | B3 | -198.870 | -19.590 |
| B4 | 179.414 | B2 | -198.895 | -19.481 |
| O1 | 516.676 | O2 | -644.124 | -127.448 |
| O2 | 516.749 | O2 | -644.124 | -127.375 |
| O3 | 516.764 | O2 | -644.124 | -127.360 |
| O4 | 516.616 | O11 | -644.083 | -127.467 |
| O5 | 516.596 | O11 | -644.083 | -127.487 |
| O6 | 516.647 | O2 | -644.124 | -127.477 |
| O7 | 516.943 | O7 | -644.236 | -127.293 |
| O8 | 516.657 | O2 | -644.124 | -127.467 |
| O9 | 516.576 | O11 | -644.083 | -127.507 |
| O10 | 516.830 | O7 | -644.236 | -127.406 |
| O11 | 516.526 | O11 | -644.083 | -127.557 |
| O12 | 516.909 | O7 | -644.236 | -127.327 |
| Ga1 | 1114.303 | Ga1 | -1471.165 | -356.861 |
| Ga2 | 1114.384 | Ga2 | -1471.171 | -356.787 |
| Ga3 | 1114.860 | Ga3 | -1471.204 | -356.345 |
| Y1 | 154.181 | Y1 | -300.045 | -145.864 |
| Y2 | 154.683 | Y2 | -300.069 | -145.385 |
| Y3 | 154.408 | Y3 | -300.056 | -145.648 |

### GaBO3, a competing phase

Within 0.02 Å its space group is R-3c, and its cell of 10 atoms has these vectors in Å, which fix x, y and z: a₁ = (-2.2849, 3.9575, 0.0000); a₂ = (2.2849, 3.9575, 0.0000); a₃ = (-2.2849, -1.3192, -4.7196). Each atom's number in VASP's tables for this cell (a supercell has its own), its site and its fractional coordinates are:

```
  1 B1    0.75000 0.50000 0.75000
  2 B1    0.25000 0.50000 0.25000
  3 O1    0.44909 0.50000 0.75000
  4 O1    0.05090 0.19910 0.75000
  5 O1    0.75000 0.80091 0.75000
  6 O1    0.94909 0.80091 0.25000
  7 O1    0.25000 0.19910 0.25000
  8 O1    0.55090 0.50000 0.25000
  9 Ga1   0.50000 0.00000 0.50000
 10 Ga1   0.00000 0.00000 0.00000
```

(This table is printed above, under “NMR shieldings of Y3Ga5B8O24, polymorph F1”.)

The ground state in r²SCAN, on a 6×7×5 mesh, where the highest filled level is at 4.1432 and the lowest empty one at 9.2009 eV. Its core levels, by atom, are:

```
       N       E                     dE             d eps       ncg     rms          rms(c)
DAV:   8    -0.970604630019E+02   -0.19647E-05   -0.10189E-06  6880   0.140E-02
   1 F= -.97060463E+02 E0= -.97060463E+02  d E =-.409688E-17

the core state eigenenergies are
   1-  1s   -175.3525
   2-  1s   -175.3525
   3-  1s   -512.7420
   4-  1s   -512.7420
   5-  1s   -512.7420
   6-  1s   -512.7420
   7-  1s   -512.7420
   8-  1s   -512.7420
   9-  1s -10284.1606  2s  -1272.5403  2p  -1110.3369  3s   -146.1319  3p    -96.0906
  10-  1s -10284.1606  2s  -1272.5403  2p  -1110.3369  3s   -146.1319  3p    -96.0906
```

The ground state in LAK, on a 6×7×5 mesh, where the highest filled level is at 4.3022 and the lowest empty one at 9.6627 eV. Its core levels, by atom, are:

```
       N       E                     dE             d eps       ncg     rms          rms(c)
DAV:   9    -0.394934729393E+02   -0.66448E-06   -0.40342E-07  6344   0.858E-03
   1 F= -.39493473E+02 E0= -.39493473E+02  d E =-.954596E-11

the core state eigenenergies are
   1-  1s   -175.0125
   2-  1s   -175.0125
   3-  1s   -513.2289
   4-  1s   -513.2284
   5-  1s   -513.2284
   6-  1s   -513.2284
   7-  1s   -513.2284
   8-  1s   -513.2289
   9-  1s -10296.2677  2s  -1278.3164  2p  -1116.8449  3s   -148.8222  3p    -98.4281
  10-  1s -10296.2677  2s  -1278.3164  2p  -1116.8449  3s   -148.8222  3p    -98.4281
```

A level's depth is the highest filled level less its own energy:

| Site | Shell | Depth in r²SCAN (eV) | Depth in LAK (eV) |
| --- | --- | --- | --- |
| B1 | 1s | 179.496 | 179.315 |
| O1 | 1s | 516.885 | 517.531 |
| Ga1 | 2p | 1114.480 | 1121.147 |

Its holes are made in a supercell of 60 atoms, in which a hole's images lie at least 8.4 Å away. The electron leaves the cell, whose charge a uniform background cancels.

The charge's images are screened by the electrons' permittivity, which r²SCAN gives, for independent particles and at zero frequency, as:

```
  frequency dependent      REAL DIELECTRIC FUNCTION (independent particle, no local field effects) density-density
     E(ev)        X           Y           Z          XY          YZ          ZX
  --------------------------------------------------------------------------------------------------------------
    0.000000    3.437465    3.437465    3.140305   -0.000000    0.000000    0.000000
```

With it, Ewald's sum for a point charge in this supercell gives 0.775 eV, which the images have taken off the hole's energy and is added back.

A hole in B1's 1s shell, on a 2×3×2 mesh. The settings with the hole are below, and then the last cycles without it and with it.

```
ENCUT = 450
LREAL = Auto
NBANDS = 153
ISMEAR = 0
SIGMA = 0.03
METAGGA = R2SCAN
ICORELEVEL = 2
CLNT = 1
CLN = 1
CLL = 0
CLZ = 1
NELECT = 288.0

       N       E                     dE             d eps       ncg     rms          rms(c)
DAV:   5    -0.583731963804E+03   -0.10998E-03   -0.29424E-03  2680   0.207E-01    0.718E-02
DAV:   6    -0.583731987241E+03   -0.23437E-04   -0.46234E-04  2512   0.549E-02
   1 F= -.58373199E+03 E0= -.58373199E+03  d E =-.469432E-16
the core state eigenenergies are
   1-  1s   -177.3556

       N       E                     dE             d eps       ncg     rms          rms(c)
DAV:   9    -0.606031052249E+03   -0.29903E-04   -0.26733E-03  2624   0.178E-01    0.114E-01
DAV:  10    -0.606031011316E+03    0.40933E-04   -0.59469E-04  2624   0.806E-02
   1 F= -.60603101E+03 E0= -.60603101E+03  d E =-.583863E-26
```

VASP's list of core levels for the supercell without the hole has it at -177.3556 eV. So the hole adds (-606.031) − (-583.732) + (-177.356) + 0.775 = -198.880 eV to the level's depth.

A hole in O1's 1s shell, on a 2×3×2 mesh. The settings with the hole are below, and then the last cycles without it and with it.

```
ENCUT = 450
LREAL = Auto
NBANDS = 153
ISMEAR = 0
SIGMA = 0.03
METAGGA = R2SCAN
ICORELEVEL = 2
CLNT = 2
CLN = 1
CLL = 0
CLZ = 1
NELECT = 288.0

       N       E                     dE             d eps       ncg     rms          rms(c)
DAV:   7    -0.583743097065E+03   -0.42134E-05   -0.10735E-03  3264   0.190E-01    0.345E-02
DAV:   8    -0.583743097686E+03   -0.62134E-06   -0.10943E-04  1792   0.509E-02
   1 F= -.58374310E+03 E0= -.58374310E+03  d E =-.183566E-15
the core state eigenenergies are
  13-  1s   -514.8320

       N       E                     dE             d eps       ncg     rms          rms(c)
DAV:  11    -0.713813807161E+03    0.80055E-04   -0.12412E-03  2976   0.143E-01    0.483E-02
DAV:  12    -0.713813797292E+03    0.98689E-05   -0.74095E-05  1552   0.298E-02
   1 F= -.71381380E+03 E0= -.71381380E+03  d E =-.941922E-11
```

VASP's list of core levels for the supercell without the hole has it at -514.8320 eV. So the hole adds (-713.814) − (-583.743) + (-514.832) + 0.775 = -644.128 eV to the level's depth.

A hole in Ga1's 2p shell, on a 2×3×2 mesh. The settings with the hole are below, and then the last cycles without it and with it.

```
ENCUT = 450
LREAL = Auto
NBANDS = 158
ISMEAR = 0
SIGMA = 0.03
NELECT = 298.0
METAGGA = R2SCAN
ICORELEVEL = 2
CLNT = 3
CLN = 2
CLL = 1
CLZ = 1

       N       E                     dE             d eps       ncg     rms          rms(c)
DAV:   5    -0.583589379299E+03   -0.73537E-04   -0.39979E-03  3256   0.237E-01    0.558E-02
DAV:   6    -0.583589407396E+03   -0.28096E-04   -0.14232E-04  1824   0.499E-02
   1 F= -.58358941E+03 E0= -.58358941E+03  d E =-.270109E-21
the core state eigenenergies are
  49-  1s -10286.0232  2s  -1274.4030  2p  -1112.1995  3s   -147.9958  3p    -97.9545

       N       E                     dE             d eps       ncg     rms          rms(c)
DAV:  17    -0.943311739164E+03    0.23158E-03   -0.24934E-04  2424   0.584E-02    0.192E-01
DAV:  18    -0.943311706418E+03    0.32746E-04   -0.31501E-05  1488   0.202E-02
   1 F= -.94331171E+03 E0= -.94331171E+03  d E =-.301447E-11
```

VASP's list of core levels for the supercell without the hole has it at -1112.1995 eV. So the hole adds (-943.312) − (-583.589) + (-1112.199) + 0.775 = -1471.147 eV to the level's depth.

| Site | Depth (eV) | Hole taken from | What it adds (eV) | Sum (eV) |
| --- | --- | --- | --- | --- |
| B1 | 179.496 | B1 | -198.880 | -19.384 |
| O1 | 516.885 | O1 | -644.128 | -127.243 |
| Ga1 | 1114.480 | Ga1 | -1471.147 | -356.667 |

### YBO3, a competing phase

Within 0.02 Å its space group is C2/c, and its cell of 30 atoms has these vectors in Å, which fix x, y and z: a₁ = (5.6488, -3.2672, 0.0008); a₂ = (5.6488, 3.2672, 0.0008); a₃ = (-3.7003, 0.0000, 8.8058). Each atom's number in VASP's tables for this cell (a supercell has its own), its site and its fractional coordinates are:

```
  1 B1    0.84241 0.91774 0.75328
  2 B1    0.08226 0.15759 0.74672
  3 B1    0.15759 0.08226 0.24672
  4 B1    0.91774 0.84241 0.25328
  5 B2    0.32409 0.67590 0.75000
  6 B2    0.67590 0.32410 0.25000
  7 O1    0.78254 0.96609 0.89740
  8 O1    0.03391 0.21745 0.60260
  9 O1    0.21745 0.03391 0.10260
 10 O1    0.96609 0.78254 0.39740
 11 O2    0.68457 0.87032 0.61223
 12 O2    0.12967 0.31543 0.88777
 13 O2    0.31543 0.12967 0.38777
 14 O2    0.87032 0.68457 0.11223
 15 O3    0.38569 0.51791 0.60846
 16 O3    0.48209 0.61431 0.89154
 17 O3    0.61431 0.48209 0.39154
 18 O3    0.51791 0.38569 0.10846
 19 O4    0.29946 0.91683 0.74809
 20 O4    0.08317 0.70054 0.75191
 21 O4    0.70054 0.08317 0.25191
 22 O4    0.91683 0.29946 0.24809
 23 O5    0.86562 0.13438 0.75000
 24 O5    0.13438 0.86562 0.25000
 25 Y1    0.50000 0.00000 0.00000
 26 Y1    0.00000 0.50000 0.50000
 27 Y2    0.65853 0.17043 0.50069
 28 Y2    0.82957 0.34147 0.99931
 29 Y2    0.34147 0.82957 0.49931
 30 Y2    0.17043 0.65853 0.00069
```

(This table is printed above, under “NMR shieldings of Y3Ga5B8O24, polymorph F1”.)

The ground state in r²SCAN, on a 4×4×3 mesh, where the highest filled level is at 2.5117 and the lowest empty one at 8.5466 eV. Its core levels, by atom, are:

```
       N       E                     dE             d eps       ncg     rms          rms(c)
DAV:  10    -0.375365766913E+03   -0.27370E-05   -0.10491E-05  3152   0.104E-02
   1 F= -.37536577E+03 E0= -.37536577E+03  d E =-.535427E-12

the core state eigenenergies are
   1-  1s   -177.2553
   2-  1s   -177.2553
   3-  1s   -177.2553
   4-  1s   -177.2553
   5-  1s   -177.2099
   6-  1s   -177.2099
   7-  1s   -513.7795
   8-  1s   -513.7795
   9-  1s   -513.7795
  10-  1s   -513.7795
  11-  1s   -513.7610
  12-  1s   -513.7610
  13-  1s   -513.7610
  14-  1s   -513.7610
  15-  1s   -513.7619
  16-  1s   -513.7619
  17-  1s   -513.7619
  18-  1s   -513.7619
  19-  1s   -514.4167
  20-  1s   -514.4167
  21-  1s   -514.4167
  22-  1s   -514.4167
  23-  1s   -514.4283
  24-  1s   -514.4283
  25-  1s -16942.2530  2s  -2331.2927  2p  -2079.4191  3s   -371.9008  3p   -288.9075
       3d   -151.8895
  26-  1s -16942.2530  2s  -2331.2927  2p  -2079.4191  3s   -371.9008  3p   -288.9075
       3d   -151.8895
  27-  1s -16942.1723  2s  -2331.2123  2p  -2079.3385  3s   -371.8247  3p   -288.8314
       3d   -151.8133
  28-  1s -16942.1723  2s  -2331.2123  2p  -2079.3385  3s   -371.8247  3p   -288.8314
       3d   -151.8133
  29-  1s -16942.1723  2s  -2331.2123  2p  -2079.3385  3s   -371.8247  3p   -288.8314
       3d   -151.8133
  30-  1s -16942.1723  2s  -2331.2123  2p  -2079.3385  3s   -371.8247  3p   -288.8314
       3d   -151.8133
```

The ground state in LAK, on a 4×4×3 mesh, where the highest filled level is at 2.6396 and the lowest empty one at 8.7292 eV. Its core levels, by atom, are:

```
       N       E                     dE             d eps       ncg     rms          rms(c)
DAV:  10    -0.130493489901E+03    0.15921E-05   -0.47193E-06  2880   0.116E-02
   1 F= -.13049349E+03 E0= -.13049349E+03  d E =-.264287E-22

the core state eigenenergies are
   1-  1s   -177.0368
   2-  1s   -177.0368
   3-  1s   -177.0368
   4-  1s   -177.0368
   5-  1s   -176.9892
   6-  1s   -176.9892
   7-  1s   -514.3180
   8-  1s   -514.3180
   9-  1s   -514.3180
  10-  1s   -514.3180
  11-  1s   -514.2960
  12-  1s   -514.2960
  13-  1s   -514.2960
  14-  1s   -514.2960
  15-  1s   -514.2966
  16-  1s   -514.2966
  17-  1s   -514.2966
  18-  1s   -514.2966
  19-  1s   -514.9751
  20-  1s   -514.9751
  21-  1s   -514.9751
  22-  1s   -514.9751
  23-  1s   -514.9865
  24-  1s   -514.9865
  25-  1s -16958.9517  2s  -2339.9440  2p  -2089.0103  3s   -375.7890  3p   -292.6050
       3d   -155.1612
  26-  1s -16958.9517  2s  -2339.9440  2p  -2089.0103  3s   -375.7890  3p   -292.6050
       3d   -155.1612
  27-  1s -16958.8873  2s  -2339.8784  2p  -2088.9447  3s   -375.7246  3p   -292.5406
       3d   -155.0965
  28-  1s -16958.8873  2s  -2339.8784  2p  -2088.9447  3s   -375.7246  3p   -292.5406
       3d   -155.0965
  29-  1s -16958.8873  2s  -2339.8784  2p  -2088.9447  3s   -375.7246  3p   -292.5406
       3d   -155.0965
  30-  1s -16958.8873  2s  -2339.8784  2p  -2088.9447  3s   -375.7246  3p   -292.5406
       3d   -155.0965
```

A level's depth is the highest filled level less its own energy:

| Site | Shell | Depth in r²SCAN (eV) | Depth in LAK (eV) |
| --- | --- | --- | --- |
| B1 | 1s | 179.767 | 179.676 |
| B2 | 1s | 179.722 | 179.629 |
| O1 | 1s | 516.291 | 516.958 |
| O2 | 1s | 516.273 | 516.936 |
| O3 | 1s | 516.274 | 516.936 |
| O4 | 1s | 516.928 | 517.615 |
| O5 | 1s | 516.940 | 517.626 |
| Y1 | 3d | 154.401 | 157.801 |
| Y2 | 3d | 154.325 | 157.736 |

Its holes are made in a supercell of 90 atoms, in which a hole's images lie at least 9.6 Å away. The electron leaves the cell, whose charge a uniform background cancels.

The charge's images are screened by the electrons' permittivity, which r²SCAN gives, for independent particles and at zero frequency, as:

```
  frequency dependent      REAL DIELECTRIC FUNCTION (independent particle, no local field effects) density-density
     E(ev)        X           Y           Z          XY          YZ          ZX
  --------------------------------------------------------------------------------------------------------------
    0.000000    3.348853    3.347827    3.390483    0.000000   -0.000000    0.006689
```

With it, Ewald's sum for a point charge in this supercell gives 0.619 eV, which the images have taken off the hole's energy and is added back.

A hole in B1's 1s shell, on a 2×2×2 mesh. The settings with the hole are below, and then the last cycles without it and with it.

```
ENCUT = 450
LREAL = Auto
NBANDS = 302
ISMEAR = 0
SIGMA = 0.03
METAGGA = R2SCAN
ICORELEVEL = 2
CLNT = 1
CLN = 1
CLL = 0
CLZ = 1
NELECT = 576.0

       N       E                     dE             d eps       ncg     rms          rms(c)
DAV:   7    -0.112595647290E+04   -0.62122E-04   -0.23008E-03  5136   0.104E-01    0.953E-02
DAV:   8    -0.112595646329E+04    0.96130E-05   -0.23957E-04  3328   0.401E-02
   1 F= -.11259565E+04 E0= -.11259565E+04  d E =-.372085E-18
the core state eigenenergies are
   1-  1s   -177.9472

       N       E                     dE             d eps       ncg     rms          rms(c)
DAV:  12    -0.114761705800E+04   -0.25827E-04   -0.28168E-03  5608   0.139E-01    0.884E-02
DAV:  13    -0.114761702500E+04    0.33003E-04   -0.89588E-04  4256   0.712E-02
   1 F= -.11476170E+04 E0= -.11476170E+04  d E =-.889252E-25
```

VASP's list of core levels for the supercell without the hole has it at -177.9472 eV. So the hole adds (-1147.617) − (-1125.956) + (-177.947) + 0.619 = -198.988 eV to the level's depth.

A hole in O2's 1s shell, on a 2×2×2 mesh. The settings with the hole are below, and then the last cycles without it and with it.

```
ENCUT = 450
LREAL = Auto
NBANDS = 302
ISMEAR = 0
SIGMA = 0.03
METAGGA = R2SCAN
ICORELEVEL = 2
CLNT = 2
CLN = 1
CLL = 0
CLZ = 1
NELECT = 576.0

       N       E                     dE             d eps       ncg     rms          rms(c)
DAV:   7    -0.112599207218E+04    0.23550E-03   -0.40353E-03  6320   0.168E-01    0.535E-02
DAV:   8    -0.112599207158E+04    0.59856E-06   -0.28702E-04  3648   0.616E-02
   1 F= -.11259921E+04 E0= -.11259921E+04  d E =-.848899E-20
the core state eigenenergies are
  19-  1s   -514.5391

       N       E                     dE             d eps       ncg     rms          rms(c)
DAV:  13    -0.125631677372E+04   -0.87787E-05   -0.15688E-03  5480   0.118E-01    0.958E-02
DAV:  14    -0.125631675759E+04    0.16132E-04   -0.69317E-04  4800   0.681E-02
   1 F= -.12563168E+04 E0= -.12563168E+04  d E =-.978427E-36
```

VASP's list of core levels for the supercell without the hole has it at -514.5391 eV. So the hole adds (-1256.317) − (-1125.992) + (-514.539) + 0.619 = -644.244 eV to the level's depth.

A hole in O5's 1s shell, on a 2×2×2 mesh. The settings with the hole are below, and then the last cycles without it and with it.

```
ENCUT = 450
LREAL = Auto
NBANDS = 302
ISMEAR = 0
SIGMA = 0.03
METAGGA = R2SCAN
ICORELEVEL = 2
CLNT = 2
CLN = 1
CLL = 0
CLZ = 1
NELECT = 576.0

       N       E                     dE             d eps       ncg     rms          rms(c)
DAV:   7    -0.112599137947E+04   -0.10942E-03   -0.11355E-03  5584   0.795E-02    0.488E-02
DAV:   8    -0.112599138858E+04   -0.91102E-05   -0.56251E-05  2752   0.221E-02
   1 F= -.11259914E+04 E0= -.11259914E+04  d E =-.407793E-25
the core state eigenenergies are
  19-  1s   -515.2209

       N       E                     dE             d eps       ncg     rms          rms(c)
DAV:  13    -0.125538791126E+04    0.41389E-04   -0.11375E-03  5544   0.942E-02    0.831E-02
DAV:  14    -0.125538787048E+04    0.40786E-04   -0.19069E-04  3088   0.424E-02
   1 F= -.12553879E+04 E0= -.12553879E+04  d E =-.867943E-14
```

VASP's list of core levels for the supercell without the hole has it at -515.2209 eV. So the hole adds (-1255.388) − (-1125.991) + (-515.221) + 0.619 = -643.998 eV to the level's depth.

A hole in Y2's 3d shell, on a 2×2×2 mesh. The settings with the hole are below, and then the last cycles without it and with it.

```
ENCUT = 450
LREAL = Auto
NBANDS = 302
ISMEAR = 0
SIGMA = 0.03
METAGGA = R2SCAN
ICORELEVEL = 2
CLNT = 3
CLN = 3
CLL = 2
CLZ = 1
NELECT = 576.0

       N       E                     dE             d eps       ncg     rms          rms(c)
DAV:   6    -0.112599426054E+04    0.14723E-03   -0.23466E-03  5656   0.110E-01    0.915E-02
DAV:   7    -0.112599426202E+04   -0.14777E-05   -0.47860E-04  4416   0.502E-02
   1 F= -.11259943E+04 E0= -.11259943E+04  d E =-.756024E-20
the core state eigenenergies are
  73-  1s -16942.8236  2s  -2331.8637  2p  -2079.9899  3s   -372.4760  3p   -289.4827
       3d   -152.4646

       N       E                     dE             d eps       ncg     rms          rms(c)
DAV:  16    -0.127438072557E+04    0.27282E-03   -0.10117E-03  4264   0.847E-02    0.888E-02
DAV:  17    -0.127438073344E+04   -0.78757E-05   -0.21343E-04  3064   0.339E-02
   1 F= -.12743807E+04 E0= -.12743807E+04  d E =-.337594E-24
```

VASP's list of core levels for the supercell without the hole has it at -152.4646 eV. So the hole adds (-1274.381) − (-1125.994) + (-152.465) + 0.619 = -300.232 eV to the level's depth.

| Site | Depth (eV) | Hole taken from | What it adds (eV) | Sum (eV) |
| --- | --- | --- | --- | --- |
| B1 | 179.767 | B1 | -198.988 | -19.221 |
| B2 | 179.722 | B1 | -198.988 | -19.267 |
| O1 | 516.291 | O2 | -644.244 | -127.953 |
| O2 | 516.273 | O2 | -644.244 | -127.972 |
| O3 | 516.274 | O2 | -644.244 | -127.971 |
| O4 | 516.928 | O5 | -643.998 | -127.069 |
| O5 | 516.940 | O5 | -643.998 | -127.058 |
| Y1 | 154.401 | Y2 | -300.232 | -145.830 |
| Y2 | 154.325 | Y2 | -300.232 | -145.907 |

### Shifts

The mean of B's sums in GaBO3, weighted by atoms, is -19.384 eV. So B1's line lies at -19.542 − (-19.384) = -0.16 eV from it. The column without the hole is the same difference of the depths alone, and the error bar is how much that changes in LAK.

| Element | Reference | Mean of its sums (eV) |
| --- | --- | --- |
| B | GaBO3 | -19.384 |
| O | GaBO3 | -127.243 |
| Ga | GaBO3 | -356.667 |
| Y | YBO3 | -145.881 |

| Line | Phase | Site | Atoms | Reference | Shift (eV) | That shell's level, without the hole (eV) | Own hole |
| --- | --- | --- | --- | --- | --- | --- | --- |
| B 1s | F1-1 | B1 | 2 | GaBO3 | -0.16 ± <0.01 | -0.17 | no |
| B 1s | F1-1 | B2 | 2 | GaBO3 | -0.06 ± <0.01 | -0.05 | yes |
| B 1s | F1-1 | B3 | 2 | GaBO3 | -0.21 ± <0.01 | -0.22 | yes |
| B 1s | F1-1 | B4 | 2 | GaBO3 | -0.10 ± <0.01 | -0.08 | no |
| B 1s | YBO3 | B1 | 4 | GaBO3 | +0.16 ± 0.09 | +0.27 | yes |
| B 1s | YBO3 | B2 | 2 | GaBO3 | +0.12 ± 0.09 | +0.23 | no |
| O 1s | F1-1 | O1 | 2 | GaBO3 | -0.21 ± 0.02 | -0.21 | no |
| O 1s | F1-1 | O2 | 2 | GaBO3 | -0.13 ± 0.02 | -0.14 | yes |
| O 1s | F1-1 | O3 | 2 | GaBO3 | -0.12 ± 0.02 | -0.12 | no |
| O 1s | F1-1 | O4 | 2 | GaBO3 | -0.22 ± 0.02 | -0.27 | no |
| O 1s | F1-1 | O5 | 2 | GaBO3 | -0.24 ± 0.02 | -0.29 | no |
| O 1s | F1-1 | O6 | 2 | GaBO3 | -0.23 ± 0.02 | -0.24 | no |
| O 1s | F1-1 | O7 | 2 | GaBO3 | -0.05 ± 0.02 | +0.06 | yes |
| O 1s | F1-1 | O8 | 2 | GaBO3 | -0.22 ± 0.02 | -0.23 | no |
| O 1s | F1-1 | O9 | 2 | GaBO3 | -0.26 ± 0.02 | -0.31 | no |
| O 1s | F1-1 | O10 | 2 | GaBO3 | -0.16 ± 0.01 | -0.06 | no |
| O 1s | F1-1 | O11 | 2 | GaBO3 | -0.31 ± 0.02 | -0.36 | yes |
| O 1s | F1-1 | O12 | 2 | GaBO3 | -0.08 ± 0.01 | +0.02 | no |
| O 1s | YBO3 | O1 | 4 | GaBO3 | -0.71 ± 0.02 | -0.59 | no |
| O 1s | YBO3 | O2 | 4 | GaBO3 | -0.73 ± 0.02 | -0.61 | yes |
| O 1s | YBO3 | O3 | 4 | GaBO3 | -0.73 ± 0.02 | -0.61 | no |
| O 1s | YBO3 | O4 | 4 | GaBO3 | +0.17 ± 0.04 | +0.04 | no |
| O 1s | YBO3 | O5 | 2 | GaBO3 | +0.18 ± 0.04 | +0.05 | yes |
| Ga 2p | F1-1 | Ga1 | 2 | GaBO3 | -0.19 ± <0.01 | -0.18 | yes |
| Ga 2p | F1-1 | Ga2 | 2 | GaBO3 | -0.12 ± 0.01 | -0.10 | yes |
| Ga 2p | F1-1 | Ga3 | 1 | GaBO3 | +0.32 ± 0.07 | +0.38 | yes |
| Y 3d | F1-1 | Y1 | 1 | YBO3 | +0.02 ± 0.06 | -0.17 | yes |
| Y 3d | F1-1 | Y2 | 1 | YBO3 | +0.50 ± 0.02 | +0.33 | yes |
| Y 3d | F1-1 | Y3 | 1 | YBO3 | +0.23 ± 0.04 | +0.06 | yes |
| Y 3d | YBO3 | Y1 | 2 | YBO3 | +0.05 ± 0.01 | +0.05 | no |
| Y 3d | YBO3 | Y2 | 4 | YBO3 | -0.03 ± <0.01 | -0.03 | yes |

The spacing of two elements' lines needs no valence top, and no correction for images while both holes stay compact, so its change from a competing phase is the surer mark. Its error bar is how much the same change, taken from the depths alone, differs in LAK.

| Lines | Phase | Competing phase | Difference of the mean sums (eV) | The same in the competing phase (eV) | Change (eV) |
| --- | --- | --- | --- | --- | --- |
| O 1s − B 1s | F1-1 | GaBO3 | -107.917 | -107.859 | -0.06 ± 0.01 |
| O 1s − B 1s | F1-1 | YBO3 | -107.917 | -108.429 | +0.51 ± 0.08 |
| Ga 2p − B 1s | F1-1 | GaBO3 | -337.214 | -337.283 | +0.07 ± 0.01 |
| Y 3d − B 1s | F1-1 | YBO3 | -126.118 | -126.645 | +0.53 ± 0.04 |
| Ga 2p − O 1s | F1-1 | GaBO3 | -229.297 | -229.424 | +0.13 ± <0.01 |
| Y 3d − O 1s | F1-1 | YBO3 | -18.201 | -18.216 | +0.01 ± 0.03 |

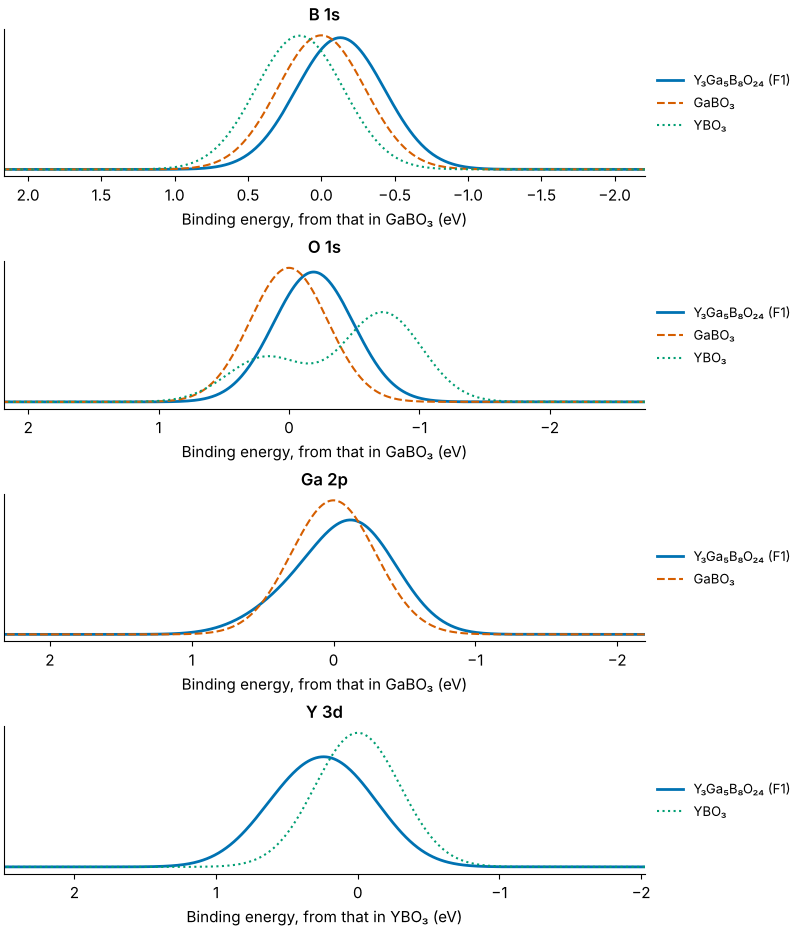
The core-level photoemission lines of Y3Ga5B8O24 (F1) and of its competing phases, with a core hole, in r²SCAN. Each crystal's energies are counted from its own valence top, or Fermi level if it has no gap, so unless both are metals, an offset between two crystals' lines includes the difference between those zeros. Each panel's zero is the mean line of the phase that its axis names. Lines are drawn 0.7 eV wide, without spin–orbit partners or satellites.

Each is the whole time from the start to the converged result. Like runs can differ several times over from one machine to another.

```
```

## Valence photoemission of Y3Ga5B8O24, polymorph F1

An X-ray ejects a valence electron from close to a nucleus, where its orbital is much as in the free atom. So the spectrum is the density of filled states, with each element's s, p, d and f parts weighted by that atomic shell's cross-section: I(E) = Σ (σ/s) × D(E), with s the share that is explained below. The weights fall at different rates as the photons harden, so two photon energies tell the orbitals apart.

The states are from r²SCAN, at a cutoff of 500 eV, on the structure that r²SCAN+rVV10 relaxed, and are repeated in LAK, a meta-GGA of another design, for an error bar. Their energies are Kohn–Sham levels, which put localised bands at too small a binding energy. Spin–orbit splitting, satellites, lifetimes and the angle of emission are left out. Spectra are broadened to 0.6 eV at half height.

A cross-section is for a whole electron, while D(E) counts only the part of each state that lies inside the atoms' spheres. So each cross-section is divided by the share of the free atom's orbital that lies inside the same sphere. That is rough where the share is small, as for a cation's empty outer shells.

Nothing bound by more than 34 eV is shown.

Ordering of polymorph F1: F1-1, P-1, 40 atoms, standing for orderings with 100% of the polymorph's weight at 300 K.

For reference, GaBO3 and YBO3 are relaxed in the same way and put through the same calculation. They made up the lowest mixture of competing phases at 0 K in the learned potential of the structure search. DFT may favour another mixture, so a sample that split could hold other phases, with other spectra.

The cross-sections are calculated for free atoms in their ground configurations, in the Hartree–Fock–Slater model, without relativity. For each electron of a shell l they are σ = (4π²αω/3)[l R(l − 1)² + (l + 1) R(l + 1)²]/(2l + 1), with R the radial dipole integral to the continuum. Each orbital is given the cross-section of the element's outermost shell of that kind. Where the filled s or p shell beneath is in the valence too, states within 6 eV of that deep band's peak are given the deep shell's cross-section instead. A d or f part with no such shell in the valence is mostly the neighbours' tails, and gets no weight.

| Shell | Level in the free atom (eV) | Barns per electron at 1.5 keV | Barns per electron at 6 keV | Radius set for the sphere (Å) | Share inside it |
| --- | --- | --- | --- | --- | --- |
| B 2s | -12.6 | 146 | 2.13 | 0.85 | 0.422 |
| B 2p | -6.7 | 2.68 | 0.00998 | 0.85 | 0.358 |
| O 2s | -29.2 | 934 | 18.3 | 0.85 | 0.85 |
| O 2p | -14.2 | 63.5 | 0.31 | 0.85 | 0.778 |
| Ga 4s | -11.4 | 585 | 32.7 | 1.22 | 0.576 |
| Ga 4p | -4.9 | 236 | 5.33 | 1.22 | 0.267 |
| Ga 3d | -27.8 | 1440 | 7.24 | 1.22 | 0.994 |
| Y 5p | -3.1 | 89.2 | 2.83 | 1.45 | 0.0513 |
| Y 4p | -32.6 | 2000 | 63.6 | 1.45 | 0.981 |
| Y 4d | -5.6 | 428 | 3.37 | 1.45 | 0.743 |
| Y 5s | -5.5 | 206 | 13 | 1.45 | 0.189 |

### Y3Ga5B8O24, polymorph F1, ordering F1-1

In r²SCAN, on a 6×4×3 mesh, the highest filled level is at 3.5440 eV. The settings and the last cycles are below, and then, as a sample of VASP's projections, those of the highest filled band at the first k-point. The atoms are 8 B, 24 O, 5 Ga, 3 Y, in that order.

```
ENCUT = 500
ISMEAR = 0
SIGMA = 0.03
METAGGA = R2SCAN
LORBIT = 1
RWIGS = 0.85 0.85 1.22 1.45

       N       E                     dE             d eps       ncg     rms          rms(c)
DAV:  10    -0.429301562308E+03    0.11927E-03   -0.32514E-05 11184   0.280E-02    0.377E-02
DAV:  11    -0.429301525659E+03    0.36649E-04   -0.18576E-05 11248   0.389E-02
   1 F= -.42930153E+03 E0= -.42930153E+03  d E =-.415372E-12

band   133 # energy    3.49073853 # occ.  2.00000000
ion      s     py     pz     px    dxy    dyz    dz2    dxz  x2-y2  fy3x2   fxyz   fyz2    fz3   fxz2   fzx2    fx3    tot
    1  0.000  0.000  0.000  0.000  0.000  0.000  0.000  0.000  0.000  0.000  0.000  0.000  0.000  0.000  0.000  0.000  0.002
    2  0.000  0.000  0.000  0.000  0.000  0.000  0.000  0.000  0.000  0.000  0.000  0.000  0.000  0.000  0.000  0.000  0.001
    3  0.000  0.000  0.000  0.000  0.000  0.000  0.000  0.000  0.000  0.000  0.000  0.000  0.000  0.000  0.000  0.000  0.001
    4  0.000  0.000  0.000  0.000  0.000  0.000  0.000  0.000  0.000  0.000  0.000  0.000  0.000  0.000  0.000  0.000  0.002
    5  0.000  0.000  0.000  0.000  0.000  0.000  0.000  0.000  0.000  0.001  0.000  0.000  0.000  0.000  0.000  0.000  0.001
    6  0.000  0.000  0.000  0.000  0.000  0.000  0.000  0.000  0.000  0.000  0.000  0.000  0.000  0.000  0.000  0.000  0.001
    7  0.000  0.000  0.000  0.000  0.000  0.000  0.000  0.000  0.000  0.000  0.000  0.000  0.000  0.000  0.000  0.000  0.001
    8  0.000  0.000  0.000  0.000  0.000  0.000  0.000  0.000  0.000  0.001  0.000  0.000  0.000  0.000  0.000  0.000  0.001
    9  0.000  0.021  0.001  0.026  0.000  0.000  0.000  0.000  0.000  0.000  0.000  0.000  0.000  0.000  0.000  0.000  0.048
   10  0.000  0.005  0.001  0.017  0.000  0.000  0.000  0.000  0.000  0.000  0.000  0.000  0.000  0.000  0.000  0.000  0.022
   11  0.000  0.013  0.001  0.001  0.000  0.000  0.000  0.000  0.000  0.000  0.000  0.000  0.000  0.000  0.000  0.000  0.015
   12  0.000  0.023  0.000  0.000  0.000  0.000  0.000  0.000  0.000  0.000  0.000  0.000  0.000  0.000  0.000  0.000  0.023
   13  0.000  0.014  0.003  0.019  0.000  0.000  0.000  0.000  0.000  0.000  0.000  0.000  0.000  0.000  0.000  0.000  0.036
   14  0.000  0.010  0.000  0.004  0.000  0.000  0.000  0.000  0.000  0.000  0.000  0.000  0.000  0.000  0.000  0.000  0.014
   15  0.000  0.023  0.000  0.000  0.000  0.000  0.000  0.000  0.000  0.000  0.000  0.000  0.000  0.000  0.000  0.000  0.023
   16  0.000  0.013  0.001  0.001  0.000  0.000  0.000  0.000  0.000  0.000  0.000  0.000  0.000  0.000  0.000  0.000  0.015
   17  0.000  0.002  0.002  0.007  0.000  0.000  0.000  0.000  0.000  0.000  0.000  0.000  0.000  0.000  0.000  0.000  0.011
   18  0.000  0.011  0.000  0.022  0.000  0.000  0.000  0.000  0.000  0.000  0.000  0.000  0.000  0.000  0.000  0.000  0.033
   19  0.000  0.005  0.001  0.017  0.000  0.000  0.000  0.000  0.000  0.000  0.000  0.000  0.000  0.000  0.000  0.000  0.022
   20  0.000  0.021  0.001  0.026  0.000  0.000  0.000  0.000  0.000  0.000  0.000  0.000  0.000  0.000  0.000  0.000  0.048
   21  0.000  0.014  0.004  0.043  0.000  0.000  0.000  0.000  0.000  0.000  0.000  0.000  0.000  0.000  0.000  0.000  0.060
   22  0.000  0.022  0.010  0.028  0.000  0.000  0.000  0.000  0.000  0.000  0.000  0.000  0.000  0.000  0.000  0.000  0.061
   23  0.000  0.036  0.000  0.001  0.000  0.000  0.000  0.000  0.000  0.000  0.000  0.000  0.000  0.000  0.000  0.000  0.037
   24  0.000  0.001  0.000  0.001  0.000  0.000  0.000  0.000  0.000  0.000  0.000  0.000  0.000  0.000  0.000  0.000  0.003
   25  0.000  0.011  0.000  0.022  0.000  0.000  0.000  0.000  0.000  0.000  0.000  0.000  0.000  0.000  0.000  0.000  0.033
   26  0.000  0.002  0.002  0.007  0.000  0.000  0.000  0.000  0.000  0.000  0.000  0.000  0.000  0.000  0.000  0.000  0.011
   27  0.000  0.001  0.000  0.001  0.000  0.000  0.000  0.000  0.000  0.000  0.000  0.000  0.000  0.000  0.000  0.000  0.003
   28  0.000  0.036  0.000  0.001  0.000  0.000  0.000  0.000  0.000  0.000  0.000  0.000  0.000  0.000  0.000  0.000  0.037
   29  0.000  0.010  0.000  0.004  0.000  0.000  0.000  0.000  0.000  0.000  0.000  0.000  0.000  0.000  0.000  0.000  0.014
   30  0.000  0.014  0.003  0.019  0.000  0.000  0.000  0.000  0.000  0.000  0.000  0.000  0.000  0.000  0.000  0.000  0.036
   31  0.000  0.022  0.010  0.028  0.000  0.000  0.000  0.000  0.000  0.000  0.000  0.000  0.000  0.000  0.000  0.000  0.061
   32  0.000  0.014  0.004  0.043  0.000  0.000  0.000  0.000  0.000  0.000  0.000  0.000  0.000  0.000  0.000  0.000  0.060
   33  0.001  0.000  0.000  0.000  0.000  0.004  0.000  0.000  0.000  0.000  0.000  0.000  0.000  0.000  0.000  0.000  0.006
   34  0.001  0.000  0.000  0.000  0.000  0.003  0.000  0.000  0.001  0.000  0.000  0.000  0.000  0.000  0.000  0.000  0.006
   35  0.001  0.000  0.000  0.000  0.000  0.003  0.000  0.000  0.001  0.000  0.000  0.000  0.000  0.000  0.000  0.000  0.006
   36  0.001  0.000  0.000  0.000  0.000  0.004  0.000  0.000  0.000  0.000  0.000  0.000  0.000  0.000  0.000  0.000  0.006
   37  0.000  0.001  0.000  0.000  0.000  0.000  0.000  0.000  0.000  0.000  0.000  0.000  0.000  0.000  0.000  0.000  0.002
   38  0.000  0.002  0.000  0.000  0.000  0.000  0.000  0.000  0.000  0.000  0.000  0.001  0.000  0.000  0.000  0.000  0.004
   39  0.000  0.002  0.000  0.000  0.000  0.000  0.000  0.000  0.000  0.000  0.000  0.001  0.000  0.000  0.000  0.000  0.004
   40  0.000  0.002  0.001  0.000  0.000  0.000  0.000  0.000  0.000  0.000  0.000  0.002  0.000  0.000  0.000  0.000  0.005
tot    0.006  0.349  0.048  0.338  0.002  0.015  0.000  0.000  0.004  0.004  0.001  0.004  0.000  0.001  0.001  0.000  0.773
```

In LAK, on a 6×4×3 mesh, the highest filled level is at 3.6869 eV. The settings and the last cycles are below, and then, as a sample of VASP's projections, those of the highest filled band at the first k-point. The atoms are 8 B, 24 O, 5 Ga, 3 Y, in that order.

```
ENCUT = 500
ISMEAR = 0
SIGMA = 0.03
METAGGA = LAK
LORBIT = 1
RWIGS = 0.85 0.85 1.22 1.45

       N       E                     dE             d eps       ncg     rms          rms(c)
DAV:  14    -0.163101068447E+03    0.51404E-04   -0.50095E-06 10344   0.141E-02    0.109E-02
DAV:  15    -0.163101068817E+03   -0.37001E-06   -0.28730E-06  9904   0.876E-03
   1 F= -.16310107E+03 E0= -.16310107E+03  d E =-.385545E-43

band   133 # energy    3.63458293 # occ.  2.00000000
ion      s     py     pz     px    dxy    dyz    dz2    dxz  x2-y2  fy3x2   fxyz   fyz2    fz3   fxz2   fzx2    fx3    tot
    1  0.000  0.000  0.000  0.000  0.000  0.000  0.000  0.000  0.000  0.001  0.000  0.000  0.000  0.000  0.000  0.000  0.002
    2  0.000  0.000  0.000  0.000  0.000  0.000  0.000  0.000  0.000  0.000  0.000  0.000  0.000  0.000  0.000  0.000  0.001
    3  0.000  0.000  0.000  0.000  0.000  0.000  0.000  0.000  0.000  0.000  0.000  0.000  0.000  0.000  0.000  0.000  0.001
    4  0.000  0.000  0.000  0.000  0.000  0.000  0.000  0.000  0.000  0.001  0.000  0.000  0.000  0.000  0.000  0.000  0.002
    5  0.000  0.000  0.000  0.000  0.000  0.000  0.000  0.000  0.000  0.001  0.000  0.000  0.000  0.000  0.000  0.000  0.001
    6  0.000  0.000  0.000  0.000  0.000  0.000  0.000  0.000  0.000  0.000  0.000  0.000  0.000  0.000  0.000  0.000  0.001
    7  0.000  0.000  0.000  0.000  0.000  0.000  0.000  0.000  0.000  0.000  0.000  0.000  0.000  0.000  0.000  0.000  0.001
    8  0.000  0.000  0.000  0.000  0.000  0.000  0.000  0.000  0.000  0.001  0.000  0.000  0.000  0.000  0.000  0.000  0.001
    9  0.000  0.020  0.001  0.026  0.000  0.000  0.000  0.000  0.000  0.000  0.000  0.000  0.000  0.000  0.000  0.000  0.048
   10  0.000  0.005  0.001  0.017  0.000  0.000  0.000  0.000  0.000  0.000  0.000  0.000  0.000  0.000  0.000  0.000  0.023
   11  0.000  0.013  0.001  0.001  0.000  0.000  0.000  0.000  0.000  0.000  0.000  0.000  0.000  0.000  0.000  0.000  0.015
   12  0.000  0.023  0.000  0.000  0.000  0.000  0.000  0.000  0.000  0.000  0.000  0.000  0.000  0.000  0.000  0.000  0.023
   13  0.000  0.014  0.003  0.019  0.000  0.000  0.000  0.000  0.000  0.000  0.000  0.000  0.000  0.000  0.000  0.000  0.036
   14  0.000  0.010  0.000  0.004  0.000  0.000  0.000  0.000  0.000  0.000  0.000  0.000  0.000  0.000  0.000  0.000  0.014
   15  0.000  0.023  0.000  0.000  0.000  0.000  0.000  0.000  0.000  0.000  0.000  0.000  0.000  0.000  0.000  0.000  0.023
   16  0.000  0.013  0.001  0.001  0.000  0.000  0.000  0.000  0.000  0.000  0.000  0.000  0.000  0.000  0.000  0.000  0.015
   17  0.000  0.002  0.002  0.006  0.000  0.000  0.000  0.000  0.000  0.000  0.000  0.000  0.000  0.000  0.000  0.000  0.010
   18  0.000  0.011  0.000  0.021  0.000  0.000  0.000  0.000  0.000  0.000  0.000  0.000  0.000  0.000  0.000  0.000  0.032
   19  0.000  0.005  0.001  0.017  0.000  0.000  0.000  0.000  0.000  0.000  0.000  0.000  0.000  0.000  0.000  0.000  0.023
   20  0.000  0.020  0.001  0.026  0.000  0.000  0.000  0.000  0.000  0.000  0.000  0.000  0.000  0.000  0.000  0.000  0.048
   21  0.000  0.014  0.004  0.043  0.000  0.000  0.000  0.000  0.000  0.000  0.000  0.000  0.000  0.000  0.000  0.000  0.061
   22  0.000  0.022  0.011  0.028  0.000  0.000  0.000  0.000  0.000  0.000  0.000  0.000  0.000  0.000  0.000  0.000  0.061
   23  0.000  0.036  0.000  0.001  0.000  0.000  0.000  0.000  0.000  0.000  0.000  0.000  0.000  0.000  0.000  0.000  0.037
   24  0.000  0.001  0.000  0.001  0.000  0.000  0.000  0.000  0.000  0.000  0.000  0.000  0.000  0.000  0.000  0.000  0.002
   25  0.000  0.011  0.000  0.021  0.000  0.000  0.000  0.000  0.000  0.000  0.000  0.000  0.000  0.000  0.000  0.000  0.032
   26  0.000  0.002  0.002  0.006  0.000  0.000  0.000  0.000  0.000  0.000  0.000  0.000  0.000  0.000  0.000  0.000  0.010
   27  0.000  0.001  0.000  0.001  0.000  0.000  0.000  0.000  0.000  0.000  0.000  0.000  0.000  0.000  0.000  0.000  0.002
   28  0.000  0.036  0.000  0.001  0.000  0.000  0.000  0.000  0.000  0.000  0.000  0.000  0.000  0.000  0.000  0.000  0.037
   29  0.000  0.010  0.000  0.004  0.000  0.000  0.000  0.000  0.000  0.000  0.000  0.000  0.000  0.000  0.000  0.000  0.014
   30  0.000  0.014  0.003  0.019  0.000  0.000  0.000  0.000  0.000  0.000  0.000  0.000  0.000  0.000  0.000  0.000  0.036
   31  0.000  0.022  0.011  0.028  0.000  0.000  0.000  0.000  0.000  0.000  0.000  0.000  0.000  0.000  0.000  0.000  0.061
   32  0.000  0.014  0.004  0.043  0.000  0.000  0.000  0.000  0.000  0.000  0.000  0.000  0.000  0.000  0.000  0.000  0.061
   33  0.001  0.000  0.000  0.000  0.000  0.004  0.000  0.000  0.000  0.000  0.000  0.000  0.000  0.000  0.000  0.000  0.006
   34  0.001  0.000  0.000  0.000  0.000  0.003  0.000  0.000  0.001  0.000  0.000  0.000  0.000  0.000  0.000  0.000  0.006
   35  0.001  0.000  0.000  0.000  0.000  0.003  0.000  0.000  0.001  0.000  0.000  0.000  0.000  0.000  0.000  0.000  0.006
   36  0.001  0.000  0.000  0.000  0.000  0.004  0.000  0.000  0.000  0.000  0.000  0.000  0.000  0.000  0.000  0.000  0.006
   37  0.000  0.001  0.000  0.000  0.000  0.000  0.000  0.000  0.000  0.000  0.000  0.000  0.000  0.000  0.000  0.000  0.002
   38  0.000  0.002  0.000  0.000  0.000  0.000  0.000  0.000  0.000  0.000  0.000  0.001  0.000  0.000  0.000  0.000  0.004
   39  0.000  0.002  0.000  0.000  0.000  0.000  0.000  0.000  0.000  0.000  0.000  0.001  0.000  0.000  0.000  0.000  0.004
   40  0.000  0.002  0.001  0.000  0.000  0.000  0.000  0.000  0.000  0.000  0.000  0.002  0.000  0.000  0.000  0.000  0.005
tot    0.006  0.345  0.050  0.339  0.002  0.015  0.000  0.000  0.003  0.004  0.001  0.004  0.000  0.001  0.001  0.000  0.771
```

The filled states of r²SCAN, per eV and atom, summed from VASP's projections with a Gaussian of standard deviation 0.15 eV, and the two spectra in barns per eV and atom, are below. Rows with next to no filled states are left out.

| Binding energy (eV) | B s | B p | B d | O s | O p | Ga s | Ga p | Ga d | Y p | Y d | At 1.5 keV | At 6 keV |
| --- | --- | --- | --- | --- | --- | --- | --- | --- | --- | --- | --- | --- |
| -0.4 | 0.000 | 0.000 | 0.000 | 0.000 | 0.001 | 0.000 | 0.000 | 0.000 | 0.000 | 0.000 | 2.5 | 0.0239 |
| -0.2 | 0.000 | 0.000 | 0.000 | 0.000 | 0.021 | 0.000 | 0.000 | 0.000 | 0.000 | 0.000 | 10.9 | 0.104 |
| 0.0 | 0.000 | 0.001 | 0.001 | 0.000 | 0.172 | 0.000 | 0.001 | 0.003 | 0.001 | 0.001 | 29.1 | 0.28 |
| 0.2 | 0.000 | 0.004 | 0.003 | 0.001 | 0.454 | 0.001 | 0.003 | 0.007 | 0.003 | 0.004 | 50.9 | 0.493 |
| 0.4 | 0.000 | 0.005 | 0.005 | 0.001 | 0.548 | 0.002 | 0.004 | 0.008 | 0.003 | 0.006 | 64.9 | 0.628 |
| 0.6 | 0.000 | 0.005 | 0.006 | 0.002 | 0.508 | 0.001 | 0.004 | 0.008 | 0.003 | 0.005 | 70.3 | 0.675 |
| 0.8 | 0.000 | 0.006 | 0.007 | 0.002 | 0.522 | 0.001 | 0.003 | 0.010 | 0.003 | 0.006 | 73.9 | 0.713 |
| 1.0 | 0.001 | 0.008 | 0.008 | 0.003 | 0.539 | 0.001 | 0.004 | 0.011 | 0.004 | 0.007 | 77.8 | 0.785 |
| 1.2 | 0.001 | 0.008 | 0.008 | 0.003 | 0.502 | 0.001 | 0.004 | 0.011 | 0.005 | 0.008 | 81.1 | 0.892 |
| 1.4 | 0.001 | 0.010 | 0.009 | 0.003 | 0.497 | 0.002 | 0.006 | 0.011 | 0.006 | 0.009 | 83.4 | 1.01 |
| 1.6 | 0.002 | 0.010 | 0.008 | 0.004 | 0.478 | 0.002 | 0.008 | 0.011 | 0.007 | 0.009 | 82.8 | 1.09 |
| 1.8 | 0.001 | 0.010 | 0.007 | 0.004 | 0.404 | 0.002 | 0.009 | 0.009 | 0.005 | 0.008 | 78.2 | 1.09 |
| 2.0 | 0.001 | 0.010 | 0.006 | 0.005 | 0.343 | 0.003 | 0.011 | 0.008 | 0.004 | 0.008 | 73.2 | 1.08 |
| 2.2 | 0.001 | 0.012 | 0.006 | 0.005 | 0.325 | 0.003 | 0.012 | 0.007 | 0.004 | 0.009 | 70.4 | 1.09 |
| 2.4 | 0.001 | 0.013 | 0.005 | 0.005 | 0.313 | 0.004 | 0.014 | 0.006 | 0.003 | 0.011 | 68.2 | 1.09 |
| 2.6 | 0.001 | 0.014 | 0.004 | 0.005 | 0.275 | 0.004 | 0.013 | 0.005 | 0.003 | 0.012 | 63.5 | 1.05 |
| 2.8 | 0.001 | 0.015 | 0.003 | 0.005 | 0.229 | 0.005 | 0.010 | 0.005 | 0.002 | 0.010 | 57 | 0.971 |
| 3.0 | 0.001 | 0.015 | 0.002 | 0.005 | 0.194 | 0.005 | 0.008 | 0.004 | 0.002 | 0.009 | 50.5 | 0.886 |
| 3.2 | 0.001 | 0.015 | 0.002 | 0.005 | 0.173 | 0.005 | 0.007 | 0.004 | 0.002 | 0.008 | 45.3 | 0.798 |
| 3.4 | 0.002 | 0.015 | 0.001 | 0.006 | 0.149 | 0.004 | 0.005 | 0.004 | 0.001 | 0.007 | 41.7 | 0.709 |
| 3.6 | 0.002 | 0.019 | 0.001 | 0.007 | 0.148 | 0.002 | 0.004 | 0.004 | 0.002 | 0.005 | 41.3 | 0.663 |
| 3.8 | 0.002 | 0.026 | 0.001 | 0.008 | 0.175 | 0.001 | 0.005 | 0.004 | 0.002 | 0.005 | 44.7 | 0.695 |
| 4.0 | 0.003 | 0.034 | 0.001 | 0.009 | 0.202 | 0.001 | 0.006 | 0.005 | 0.003 | 0.004 | 51 | 0.789 |
| 4.2 | 0.004 | 0.045 | 0.001 | 0.011 | 0.246 | 0.002 | 0.006 | 0.007 | 0.003 | 0.004 | 58.6 | 0.904 |
| 4.4 | 0.004 | 0.051 | 0.001 | 0.012 | 0.269 | 0.002 | 0.007 | 0.008 | 0.003 | 0.005 | 64.9 | 0.998 |
| 4.6 | 0.005 | 0.049 | 0.001 | 0.011 | 0.263 | 0.002 | 0.008 | 0.009 | 0.003 | 0.005 | 69.6 | 1.07 |
| 4.8 | 0.006 | 0.051 | 0.001 | 0.013 | 0.281 | 0.002 | 0.011 | 0.009 | 0.003 | 0.006 | 74.5 | 1.16 |
| 5.0 | 0.009 | 0.053 | 0.001 | 0.015 | 0.299 | 0.003 | 0.014 | 0.008 | 0.003 | 0.007 | 78.4 | 1.24 |
| 5.2 | 0.012 | 0.047 | 0.001 | 0.015 | 0.282 | 0.004 | 0.016 | 0.007 | 0.002 | 0.007 | 79.3 | 1.29 |
| 5.4 | 0.017 | 0.039 | 0.001 | 0.015 | 0.254 | 0.005 | 0.016 | 0.006 | 0.002 | 0.006 | 77.5 | 1.3 |
| 5.6 | 0.020 | 0.032 | 0.001 | 0.015 | 0.234 | 0.006 | 0.016 | 0.005 | 0.001 | 0.005 | 72.7 | 1.27 |
| 5.8 | 0.022 | 0.019 | 0.001 | 0.013 | 0.176 | 0.006 | 0.013 | 0.004 | 0.001 | 0.003 | 64.8 | 1.16 |
| 6.0 | 0.024 | 0.010 | 0.001 | 0.012 | 0.141 | 0.005 | 0.011 | 0.003 | 0.001 | 0.002 | 57.3 | 1.06 |
| 6.2 | 0.028 | 0.007 | 0.001 | 0.012 | 0.135 | 0.004 | 0.011 | 0.002 | 0.001 | 0.002 | 52.2 | 1.02 |
| 6.4 | 0.024 | 0.005 | 0.001 | 0.009 | 0.112 | 0.006 | 0.008 | 0.002 | 0.001 | 0.002 | 49.5 | 1.14 |
| 6.6 | 0.019 | 0.007 | 0.001 | 0.007 | 0.103 | 0.017 | 0.005 | 0.001 | 0.000 | 0.001 | 51.2 | 1.5 |
| 6.8 | 0.016 | 0.011 | 0.001 | 0.005 | 0.114 | 0.031 | 0.003 | 0.002 | 0.000 | 0.001 | 56.3 | 1.96 |
| 7.0 | 0.015 | 0.011 | 0.001 | 0.004 | 0.113 | 0.037 | 0.002 | 0.002 | 0.000 | 0.001 | 59.4 | 2.25 |
| 7.2 | 0.017 | 0.009 | 0.001 | 0.004 | 0.111 | 0.038 | 0.001 | 0.001 | 0.000 | 0.001 | 56.7 | 2.21 |
| 7.4 | 0.016 | 0.006 | 0.001 | 0.003 | 0.093 | 0.033 | 0.001 | 0.001 | 0.000 | 0.001 | 44.9 | 1.77 |
| 7.6 | 0.008 | 0.002 | 0.000 | 0.001 | 0.040 | 0.014 | 0.000 | 0.000 | 0.000 | 0.000 | 26.2 | 1.04 |
| 7.8 | 0.001 | 0.000 | 0.000 | 0.000 | 0.006 | 0.002 | 0.000 | 0.000 | 0.000 | 0.000 | 10.2 | 0.406 |
| 12.0 | 0.000 | 0.000 | 0.000 | 0.000 | 0.000 | 0.000 | 0.000 | 0.001 | 0.000 | 0.000 | 118 | 0.608 |
| 12.2 | 0.000 | 0.000 | 0.000 | 0.001 | 0.001 | 0.000 | 0.000 | 0.065 | 0.000 | 0.000 | 561 | 2.89 |
| 12.4 | 0.001 | 0.002 | 0.000 | 0.008 | 0.010 | 0.000 | 0.000 | 0.877 | 0.000 | 0.000 | 1490 | 7.64 |
| 12.6 | 0.003 | 0.006 | 0.000 | 0.019 | 0.030 | 0.000 | 0.000 | 2.362 | 0.001 | 0.000 | 2240 | 11.5 |
| 12.8 | 0.003 | 0.003 | 0.000 | 0.010 | 0.021 | 0.000 | 0.000 | 1.507 | 0.000 | 0.000 | 2060 | 10.5 |
| 13.0 | 0.001 | 0.001 | 0.000 | 0.003 | 0.008 | 0.000 | 0.000 | 0.767 | 0.000 | 0.000 | 1290 | 6.61 |
| 13.2 | 0.000 | 0.000 | 0.000 | 0.002 | 0.004 | 0.000 | 0.000 | 0.338 | 0.000 | 0.000 | 620 | 3.16 |
| 13.4 | 0.000 | 0.000 | 0.000 | 0.000 | 0.000 | 0.000 | 0.000 | 0.033 | 0.000 | 0.000 | 216 | 1.1 |
| 13.6 | 0.000 | 0.000 | 0.000 | 0.000 | 0.000 | 0.000 | 0.000 | 0.001 | 0.000 | 0.000 | 47.4 | 0.242 |
| 17.4 | 0.000 | 0.001 | 0.000 | 0.006 | 0.000 | 0.000 | 0.000 | 0.000 | 0.002 | 0.000 | 79.3 | 1.81 |
| 17.6 | 0.000 | 0.008 | 0.001 | 0.093 | 0.002 | 0.000 | 0.001 | 0.003 | 0.023 | 0.000 | 248 | 5.66 |
| 17.8 | 0.001 | 0.030 | 0.004 | 0.345 | 0.008 | 0.001 | 0.003 | 0.011 | 0.083 | 0.000 | 485 | 11 |
| 18.0 | 0.002 | 0.040 | 0.005 | 0.474 | 0.011 | 0.002 | 0.005 | 0.014 | 0.099 | 0.001 | 651 | 14.4 |
| 18.2 | 0.002 | 0.041 | 0.005 | 0.499 | 0.009 | 0.002 | 0.005 | 0.014 | 0.060 | 0.001 | 687 | 14.7 |
| 18.4 | 0.002 | 0.044 | 0.005 | 0.549 | 0.008 | 0.003 | 0.005 | 0.014 | 0.027 | 0.002 | 624 | 13 |
| 18.6 | 0.002 | 0.032 | 0.004 | 0.415 | 0.006 | 0.005 | 0.004 | 0.009 | 0.015 | 0.002 | 482 | 9.91 |
| 18.8 | 0.003 | 0.013 | 0.002 | 0.188 | 0.003 | 0.004 | 0.001 | 0.003 | 0.012 | 0.001 | 327 | 6.92 |
| 19.0 | 0.009 | 0.003 | 0.001 | 0.101 | 0.003 | 0.001 | 0.001 | 0.002 | 0.028 | 0.000 | 268 | 6.05 |
| 19.2 | 0.023 | 0.002 | 0.001 | 0.179 | 0.007 | 0.001 | 0.001 | 0.004 | 0.057 | 0.001 | 313 | 7.26 |
| 19.4 | 0.031 | 0.003 | 0.002 | 0.245 | 0.009 | 0.002 | 0.002 | 0.005 | 0.061 | 0.001 | 364 | 8.34 |
| 19.6 | 0.032 | 0.002 | 0.002 | 0.247 | 0.008 | 0.002 | 0.002 | 0.004 | 0.043 | 0.001 | 350 | 7.86 |
| 19.8 | 0.026 | 0.001 | 0.001 | 0.197 | 0.006 | 0.002 | 0.002 | 0.002 | 0.028 | 0.001 | 275 | 6.11 |
| 20.0 | 0.014 | 0.001 | 0.001 | 0.106 | 0.003 | 0.002 | 0.001 | 0.001 | 0.017 | 0.000 | 176 | 3.94 |
| 20.2 | 0.005 | 0.000 | 0.000 | 0.043 | 0.001 | 0.001 | 0.000 | 0.000 | 0.008 | 0.000 | 97.2 | 2.25 |
| 20.4 | 0.002 | 0.000 | 0.000 | 0.017 | 0.000 | 0.001 | 0.000 | 0.000 | 0.003 | 0.000 | 84.9 | 2.3 |
| 20.6 | 0.001 | 0.000 | 0.000 | 0.007 | 0.000 | 0.000 | 0.000 | 0.000 | 0.022 | 0.000 | 221 | 6.67 |
| 20.8 | 0.001 | 0.001 | 0.000 | 0.038 | 0.001 | 0.000 | 0.000 | 0.000 | 0.205 | 0.000 | 558 | 17 |
| 21.0 | 0.007 | 0.004 | 0.001 | 0.115 | 0.003 | 0.001 | 0.001 | 0.001 | 0.527 | 0.000 | 907 | 27.6 |
| 21.2 | 0.011 | 0.003 | 0.001 | 0.140 | 0.003 | 0.001 | 0.001 | 0.001 | 0.512 | 0.000 | 934 | 28.3 |
| 21.4 | 0.007 | 0.001 | 0.000 | 0.079 | 0.002 | 0.001 | 0.000 | 0.000 | 0.245 | 0.000 | 619 | 18.7 |
| 21.6 | 0.002 | 0.000 | 0.000 | 0.015 | 0.000 | 0.000 | 0.000 | 0.000 | 0.043 | 0.000 | 262 | 7.86 |
| 21.8 | 0.000 | 0.000 | 0.000 | 0.001 | 0.000 | 0.000 | 0.000 | 0.000 | 0.002 | 0.000 | 68.7 | 2.06 |

The peaks at 1.5 keV are below. A peak's place in LAK is the energy that has the same share of the electrons above it.

| Phase | Binding energy (eV) | In LAK (eV) | Height (b/eV per atom) | Made of |
| --- | --- | --- | --- | --- |
| F1-1 | 1.5 ± <0.1 | 1.5 | 83.7 | O p 46%, Ga d 18%, Y p 13% |
| F1-1 | 5.2 ± <0.1 | 5.2 | 79.3 | O p 28%, O s 21%, Ga p 17%, Ga d 12% |
| F1-1 | 7.0 ± <0.1 | 7.0 | 59.4 | Ga s 58%, O p 15% |
| F1-1 | 12.7 ± <0.1 | 12.7 | 2270 | Ga d 99% |
| F1-1 | 18.2 ± 0.5 | 18.7 | 687 | O s 78%, Y p 18% |
| F1-1 | 19.5 ± 0.4 | 19.9 | 366 | O s 67%, Y p 27% |
| F1-1 | 21.1 ± 0.2 | 21.3 | 973 | Y p 88%, O s 12% |

### GaBO3, a competing phase

In r²SCAN, on a 7×8×6 mesh, the highest filled level is at 4.8806 eV. The settings and the last cycles are below, and then, as a sample of VASP's projections, those of the highest filled band at the first k-point. The atoms are 2 B, 6 O, 2 Ga, in that order.

```
ENCUT = 500
ISMEAR = 0
SIGMA = 0.03
METAGGA = R2SCAN
LORBIT = 1
RWIGS = 0.85 0.85 1.22

       N       E                     dE             d eps       ncg     rms          rms(c)
DAV:   9    -0.969952513201E+02    0.45467E-04   -0.30843E-06 12226   0.288E-02    0.665E-03
DAV:  10    -0.969952450966E+02    0.62236E-05   -0.88782E-07 12771   0.108E-02
   1 F= -.96995245E+02 E0= -.96995245E+02  d E =-.247426E-11

band    34 # energy    4.88061270 # occ.  2.00000000
ion      s     py     pz     px    dxy    dyz    dz2    dxz  x2-y2    tot
    1  0.000  0.001  0.000  0.000  0.004  0.000  0.000  0.001  0.002  0.008
    2  0.000  0.001  0.000  0.000  0.004  0.000  0.000  0.001  0.002  0.008
    3  0.000  0.018  0.000  0.012  0.000  0.000  0.000  0.000  0.000  0.030
    4  0.000  0.093  0.059  0.009  0.000  0.000  0.000  0.000  0.000  0.162
    5  0.000  0.053  0.070  0.063  0.000  0.000  0.000  0.000  0.000  0.186
    6  0.000  0.093  0.059  0.009  0.000  0.000  0.000  0.000  0.000  0.162
    7  0.000  0.053  0.070  0.063  0.000  0.000  0.000  0.000  0.000  0.186
    8  0.000  0.018  0.000  0.012  0.000  0.000  0.000  0.000  0.000  0.030
    9  0.000  0.000  0.000  0.000  0.000  0.000  0.000  0.000  0.000  0.000
   10  0.000  0.000  0.000  0.000  0.000  0.000  0.000  0.000  0.000  0.000
tot    0.000  0.330  0.259  0.169  0.008  0.001  0.000  0.002  0.004  0.773
```

In LAK, on a 7×8×6 mesh, the highest filled level is at 5.0404 eV. The settings and the last cycles are below, and then, as a sample of VASP's projections, those of the highest filled band at the first k-point. The atoms are 2 B, 6 O, 2 Ga, in that order.

```
ENCUT = 500
ISMEAR = 0
SIGMA = 0.03
METAGGA = LAK
LORBIT = 1
RWIGS = 0.85 0.85 1.22

       N       E                     dE             d eps       ncg     rms          rms(c)
DAV:  13    -0.392923879038E+02   -0.43505E-04   -0.14393E-06 12532   0.147E-02    0.945E-04
DAV:  14    -0.392923934161E+02   -0.55123E-05   -0.65422E-07 12625   0.563E-03
   1 F= -.39292393E+02 E0= -.39292393E+02  d E =-.268845E-11

band    34 # energy    5.04039016 # occ.  2.00000000
ion      s     py     pz     px    dxy    dyz    dz2    dxz  x2-y2    tot
    1  0.000  0.001  0.000  0.000  0.004  0.000  0.000  0.001  0.002  0.008
    2  0.000  0.001  0.000  0.000  0.004  0.000  0.000  0.001  0.002  0.008
    3  0.000  0.019  0.000  0.010  0.000  0.000  0.000  0.000  0.000  0.029
    4  0.000  0.097  0.062  0.008  0.000  0.000  0.000  0.000  0.000  0.167
    5  0.000  0.053  0.069  0.060  0.000  0.000  0.000  0.000  0.000  0.182
    6  0.000  0.097  0.062  0.008  0.000  0.000  0.000  0.000  0.000  0.167
    7  0.000  0.053  0.069  0.060  0.000  0.000  0.000  0.000  0.000  0.182
    8  0.000  0.019  0.000  0.010  0.000  0.000  0.000  0.000  0.000  0.029
    9  0.000  0.000  0.000  0.000  0.000  0.000  0.000  0.000  0.000  0.000
   10  0.000  0.000  0.000  0.000  0.000  0.000  0.000  0.000  0.000  0.000
tot    0.000  0.338  0.263  0.155  0.009  0.001  0.000  0.002  0.004  0.771
```

The filled states of r²SCAN, per eV and atom, summed from VASP's projections with a Gaussian of standard deviation 0.15 eV, and the two spectra in barns per eV and atom, are below. Rows with next to no filled states are left out.

| Binding energy (eV) | B s | B p | B d | O s | O p | Ga s | Ga p | Ga d | At 1.5 keV | At 6 keV |
| --- | --- | --- | --- | --- | --- | --- | --- | --- | --- | --- |
| -0.4 | 0.000 | 0.000 | 0.000 | 0.000 | 0.001 | 0.000 | 0.000 | 0.000 | 3.53 | 0.025 |
| -0.2 | 0.000 | 0.000 | 0.000 | 0.000 | 0.039 | 0.000 | 0.000 | 0.001 | 13.9 | 0.1 |
| 0.0 | 0.000 | 0.003 | 0.002 | 0.000 | 0.263 | 0.001 | 0.002 | 0.006 | 33.1 | 0.243 |
| 0.2 | 0.000 | 0.006 | 0.004 | 0.001 | 0.505 | 0.002 | 0.004 | 0.011 | 51.9 | 0.389 |
| 0.4 | 0.000 | 0.005 | 0.005 | 0.001 | 0.475 | 0.002 | 0.004 | 0.011 | 63.3 | 0.477 |
| 0.6 | 0.000 | 0.005 | 0.007 | 0.002 | 0.522 | 0.001 | 0.005 | 0.015 | 70.8 | 0.529 |
| 0.8 | 0.001 | 0.007 | 0.008 | 0.002 | 0.584 | 0.001 | 0.007 | 0.018 | 73.5 | 0.547 |
| 1.0 | 0.001 | 0.007 | 0.007 | 0.003 | 0.452 | 0.001 | 0.005 | 0.015 | 68.7 | 0.521 |
| 1.2 | 0.001 | 0.006 | 0.005 | 0.002 | 0.333 | 0.001 | 0.005 | 0.015 | 63.8 | 0.517 |
| 1.4 | 0.001 | 0.007 | 0.005 | 0.003 | 0.349 | 0.002 | 0.007 | 0.017 | 64.8 | 0.58 |
| 1.6 | 0.001 | 0.010 | 0.006 | 0.004 | 0.367 | 0.003 | 0.009 | 0.017 | 67.6 | 0.664 |
| 1.8 | 0.001 | 0.012 | 0.005 | 0.005 | 0.332 | 0.003 | 0.011 | 0.015 | 68.5 | 0.735 |
| 2.0 | 0.001 | 0.012 | 0.005 | 0.005 | 0.313 | 0.003 | 0.015 | 0.014 | 70.3 | 0.829 |
| 2.2 | 0.001 | 0.014 | 0.006 | 0.006 | 0.332 | 0.003 | 0.019 | 0.013 | 76.8 | 0.996 |
| 2.4 | 0.002 | 0.021 | 0.006 | 0.007 | 0.393 | 0.006 | 0.025 | 0.015 | 84.5 | 1.19 |
| 2.6 | 0.002 | 0.025 | 0.006 | 0.008 | 0.384 | 0.008 | 0.025 | 0.015 | 84.7 | 1.28 |
| 2.8 | 0.002 | 0.021 | 0.004 | 0.008 | 0.281 | 0.009 | 0.016 | 0.012 | 76.6 | 1.23 |
| 3.0 | 0.002 | 0.018 | 0.003 | 0.009 | 0.227 | 0.009 | 0.012 | 0.011 | 68.7 | 1.16 |
| 3.2 | 0.003 | 0.017 | 0.002 | 0.010 | 0.221 | 0.009 | 0.014 | 0.011 | 62.9 | 1.07 |
| 3.4 | 0.004 | 0.014 | 0.002 | 0.009 | 0.186 | 0.006 | 0.015 | 0.009 | 53.7 | 0.91 |
| 3.6 | 0.003 | 0.009 | 0.001 | 0.005 | 0.123 | 0.003 | 0.012 | 0.005 | 42.1 | 0.707 |
| 3.8 | 0.002 | 0.008 | 0.001 | 0.004 | 0.099 | 0.002 | 0.011 | 0.003 | 35.5 | 0.587 |
| 4.0 | 0.002 | 0.013 | 0.001 | 0.005 | 0.123 | 0.002 | 0.013 | 0.003 | 37.7 | 0.588 |
| 4.2 | 0.002 | 0.028 | 0.001 | 0.007 | 0.179 | 0.002 | 0.015 | 0.006 | 45.4 | 0.653 |
| 4.4 | 0.002 | 0.043 | 0.001 | 0.009 | 0.240 | 0.001 | 0.017 | 0.008 | 51.2 | 0.703 |
| 4.6 | 0.002 | 0.036 | 0.001 | 0.007 | 0.192 | 0.002 | 0.013 | 0.008 | 52.9 | 0.737 |
| 4.8 | 0.002 | 0.034 | 0.001 | 0.008 | 0.175 | 0.003 | 0.011 | 0.008 | 58.9 | 0.878 |
| 5.0 | 0.006 | 0.050 | 0.001 | 0.013 | 0.262 | 0.007 | 0.017 | 0.011 | 72.9 | 1.15 |
| 5.2 | 0.009 | 0.055 | 0.002 | 0.016 | 0.307 | 0.007 | 0.022 | 0.013 | 85.5 | 1.39 |
| 5.4 | 0.012 | 0.046 | 0.001 | 0.015 | 0.285 | 0.008 | 0.023 | 0.012 | 90.6 | 1.53 |
| 5.6 | 0.017 | 0.040 | 0.001 | 0.016 | 0.278 | 0.011 | 0.024 | 0.011 | 90.3 | 1.62 |
| 5.8 | 0.020 | 0.031 | 0.001 | 0.015 | 0.245 | 0.013 | 0.022 | 0.009 | 84.5 | 1.62 |
| 6.0 | 0.019 | 0.023 | 0.001 | 0.012 | 0.195 | 0.012 | 0.018 | 0.007 | 73.6 | 1.5 |
| 6.2 | 0.017 | 0.016 | 0.001 | 0.009 | 0.149 | 0.010 | 0.014 | 0.005 | 63.4 | 1.41 |
| 6.4 | 0.018 | 0.011 | 0.001 | 0.008 | 0.131 | 0.014 | 0.011 | 0.004 | 60 | 1.52 |
| 6.6 | 0.020 | 0.009 | 0.001 | 0.008 | 0.131 | 0.022 | 0.009 | 0.004 | 64 | 1.85 |
| 6.8 | 0.022 | 0.009 | 0.001 | 0.008 | 0.139 | 0.031 | 0.007 | 0.004 | 72.5 | 2.34 |
| 7.0 | 0.026 | 0.010 | 0.001 | 0.007 | 0.155 | 0.043 | 0.006 | 0.004 | 82.5 | 2.9 |
| 7.2 | 0.028 | 0.011 | 0.001 | 0.006 | 0.170 | 0.055 | 0.005 | 0.004 | 89 | 3.31 |
| 7.4 | 0.024 | 0.013 | 0.001 | 0.004 | 0.168 | 0.062 | 0.003 | 0.005 | 82.8 | 3.21 |
| 7.6 | 0.014 | 0.009 | 0.000 | 0.002 | 0.109 | 0.042 | 0.001 | 0.003 | 58.8 | 2.33 |
| 7.8 | 0.004 | 0.002 | 0.000 | 0.000 | 0.028 | 0.011 | 0.000 | 0.001 | 28.6 | 1.15 |
| 8.0 | 0.000 | 0.000 | 0.000 | 0.000 | 0.002 | 0.001 | 0.000 | 0.000 | 8.86 | 0.356 |
| 12.0 | 0.000 | 0.000 | 0.000 | 0.000 | 0.000 | 0.000 | 0.000 | 0.004 | 140 | 0.738 |
| 12.2 | 0.000 | 0.001 | 0.000 | 0.003 | 0.002 | 0.000 | 0.000 | 0.100 | 671 | 3.49 |
| 12.4 | 0.002 | 0.004 | 0.000 | 0.015 | 0.012 | 0.000 | 0.000 | 0.882 | 1970 | 10.2 |
| 12.6 | 0.004 | 0.006 | 0.001 | 0.023 | 0.031 | 0.001 | 0.001 | 3.145 | 3520 | 18 |
| 12.8 | 0.004 | 0.006 | 0.000 | 0.016 | 0.046 | 0.001 | 0.001 | 3.689 | 3800 | 19.4 |
| 13.0 | 0.002 | 0.002 | 0.000 | 0.005 | 0.029 | 0.001 | 0.000 | 1.477 | 2480 | 12.6 |
| 13.2 | 0.000 | 0.000 | 0.000 | 0.001 | 0.005 | 0.000 | 0.000 | 0.218 | 985 | 5.02 |
| 13.4 | 0.000 | 0.000 | 0.000 | 0.000 | 0.000 | 0.000 | 0.000 | 0.009 | 238 | 1.21 |
| 18.0 | 0.000 | 0.000 | 0.000 | 0.004 | 0.000 | 0.000 | 0.000 | 0.000 | 62.1 | 1.18 |
| 18.2 | 0.000 | 0.006 | 0.001 | 0.079 | 0.001 | 0.000 | 0.001 | 0.003 | 236 | 4.47 |
| 18.4 | 0.001 | 0.036 | 0.005 | 0.459 | 0.006 | 0.002 | 0.007 | 0.020 | 547 | 10.4 |
| 18.6 | 0.002 | 0.071 | 0.009 | 0.911 | 0.011 | 0.004 | 0.014 | 0.039 | 793 | 15.1 |
| 18.8 | 0.003 | 0.057 | 0.007 | 0.740 | 0.010 | 0.007 | 0.011 | 0.026 | 756 | 14.5 |
| 19.0 | 0.002 | 0.030 | 0.004 | 0.400 | 0.005 | 0.009 | 0.005 | 0.011 | 512 | 9.96 |
| 19.2 | 0.001 | 0.013 | 0.001 | 0.168 | 0.002 | 0.006 | 0.001 | 0.004 | 271 | 5.35 |
| 19.4 | 0.002 | 0.003 | 0.000 | 0.046 | 0.001 | 0.002 | 0.000 | 0.001 | 154 | 3.03 |
| 19.6 | 0.014 | 0.000 | 0.001 | 0.103 | 0.003 | 0.000 | 0.001 | 0.004 | 182 | 3.49 |
| 19.8 | 0.038 | 0.001 | 0.002 | 0.281 | 0.009 | 0.001 | 0.004 | 0.009 | 275 | 5.25 |
| 20.0 | 0.042 | 0.001 | 0.002 | 0.316 | 0.010 | 0.003 | 0.005 | 0.007 | 313 | 6.03 |
| 20.2 | 0.029 | 0.001 | 0.002 | 0.223 | 0.006 | 0.004 | 0.003 | 0.003 | 265 | 5.18 |
| 20.4 | 0.018 | 0.001 | 0.001 | 0.143 | 0.004 | 0.004 | 0.002 | 0.001 | 188 | 3.76 |
| 20.6 | 0.012 | 0.000 | 0.001 | 0.098 | 0.002 | 0.004 | 0.001 | 0.000 | 125 | 2.55 |
| 20.8 | 0.008 | 0.000 | 0.000 | 0.063 | 0.001 | 0.003 | 0.000 | 0.000 | 78.2 | 1.62 |
| 21.0 | 0.004 | 0.000 | 0.000 | 0.029 | 0.001 | 0.002 | 0.000 | 0.000 | 41.3 | 0.864 |
| 21.2 | 0.001 | 0.000 | 0.000 | 0.006 | 0.000 | 0.000 | 0.000 | 0.000 | 16.2 | 0.342 |

The peaks at 1.5 keV are below. A peak's place in LAK is the energy that has the same share of the electrons above it.

| Phase | Binding energy (eV) | In LAK (eV) | Height (b/eV per atom) | Made of |
| --- | --- | --- | --- | --- |
| GaBO3 | 0.8 ± <0.1 | 0.8 | 73.5 | O p 57%, Ga d 31% |
| GaBO3 | 2.5 ± <0.1 | 2.5 | 85.9 | O p 34%, Ga d 24%, Ga p 23% |
| GaBO3 | 5.5 ± <0.1 | 5.5 | 91 | O p 25%, Ga p 22%, O s 19%, Ga d 18%, Ga s 10% |
| GaBO3 | 7.2 ± <0.1 | 7.2 | 89 | Ga s 58%, O p 15% |
| GaBO3 | 12.7 ± <0.1 | 12.7 | 3890 | Ga d 99% |
| GaBO3 | 18.7 ± 0.5 | 19.2 | 813 | O s 93% |
| GaBO3 | 20.0 ± 0.5 | 20.5 | 313 | O s 91% |

### YBO3, a competing phase

In r²SCAN, on a 5×5×3 mesh, the highest filled level is at 2.5109 eV. The settings and the last cycles are below, and then, as a sample of VASP's projections, those of the highest filled band at the first k-point. The atoms are 6 B, 18 O, 6 Y, in that order.

```
ENCUT = 500
ISMEAR = 0
SIGMA = 0.03
METAGGA = R2SCAN
LORBIT = 1
RWIGS = 0.85 0.85 1.45

       N       E                     dE             d eps       ncg     rms          rms(c)
DAV:   7    -0.375365271258E+03    0.93371E-04   -0.14992E-04  7232   0.672E-02    0.776E-02
DAV:   8    -0.375365265394E+03    0.58636E-05   -0.61206E-05  4672   0.486E-02
   1 F= -.37536527E+03 E0= -.37536527E+03  d E =-.206197E-35

band    96 # energy    2.42789493 # occ.  2.00000000
ion      s     py     pz     px    dxy    dyz    dz2    dxz  x2-y2  fy3x2   fxyz   fyz2    fz3   fxz2   fzx2    fx3    tot
    1  0.000  0.000  0.000  0.000  0.000  0.000  0.000  0.000  0.000  0.000  0.000  0.000  0.000  0.000  0.000  0.000  0.001
    2  0.000  0.000  0.000  0.000  0.000  0.000  0.000  0.000  0.000  0.000  0.000  0.000  0.000  0.000  0.000  0.000  0.001
    3  0.000  0.000  0.000  0.000  0.000  0.000  0.000  0.000  0.000  0.000  0.000  0.000  0.000  0.000  0.000  0.000  0.001
    4  0.000  0.000  0.000  0.000  0.000  0.000  0.000  0.000  0.000  0.000  0.000  0.000  0.000  0.000  0.000  0.000  0.001
    5  0.000  0.000  0.000  0.000  0.000  0.000  0.000  0.000  0.000  0.000  0.001  0.000  0.000  0.000  0.000  0.000  0.001
    6  0.000  0.000  0.000  0.000  0.000  0.000  0.000  0.000  0.000  0.000  0.001  0.000  0.000  0.000  0.000  0.000  0.001
    7  0.000  0.022  0.002  0.011  0.000  0.000  0.000  0.000  0.000  0.000  0.000  0.000  0.000  0.000  0.000  0.000  0.034
    8  0.000  0.022  0.002  0.011  0.000  0.000  0.000  0.000  0.000  0.000  0.000  0.000  0.000  0.000  0.000  0.000  0.034
    9  0.000  0.022  0.002  0.011  0.000  0.000  0.000  0.000  0.000  0.000  0.000  0.000  0.000  0.000  0.000  0.000  0.034
   10  0.000  0.022  0.002  0.011  0.000  0.000  0.000  0.000  0.000  0.000  0.000  0.000  0.000  0.000  0.000  0.000  0.034
   11  0.000  0.025  0.001  0.000  0.000  0.000  0.000  0.000  0.000  0.000  0.000  0.000  0.000  0.000  0.000  0.000  0.026
   12  0.000  0.025  0.001  0.000  0.000  0.000  0.000  0.000  0.000  0.000  0.000  0.000  0.000  0.000  0.000  0.000  0.026
   13  0.000  0.025  0.001  0.000  0.000  0.000  0.000  0.000  0.000  0.000  0.000  0.000  0.000  0.000  0.000  0.000  0.026
   14  0.000  0.025  0.001  0.000  0.000  0.000  0.000  0.000  0.000  0.000  0.000  0.000  0.000  0.000  0.000  0.000  0.026
   15  0.000  0.000  0.000  0.072  0.000  0.000  0.000  0.000  0.000  0.000  0.000  0.000  0.000  0.000  0.000  0.000  0.072
   16  0.000  0.000  0.000  0.072  0.000  0.000  0.000  0.000  0.000  0.000  0.000  0.000  0.000  0.000  0.000  0.000  0.072
   17  0.000  0.000  0.000  0.072  0.000  0.000  0.000  0.000  0.000  0.000  0.000  0.000  0.000  0.000  0.000  0.000  0.072
   18  0.000  0.000  0.000  0.072  0.000  0.000  0.000  0.000  0.000  0.000  0.000  0.000  0.000  0.000  0.000  0.000  0.072
   19  0.000  0.001  0.045  0.000  0.000  0.000  0.000  0.000  0.000  0.000  0.000  0.000  0.000  0.000  0.000  0.000  0.046
   20  0.000  0.001  0.045  0.000  0.000  0.000  0.000  0.000  0.000  0.000  0.000  0.000  0.000  0.000  0.000  0.000  0.046
   21  0.000  0.001  0.045  0.000  0.000  0.000  0.000  0.000  0.000  0.000  0.000  0.000  0.000  0.000  0.000  0.000  0.046
   22  0.000  0.001  0.045  0.000  0.000  0.000  0.000  0.000  0.000  0.000  0.000  0.000  0.000  0.000  0.000  0.000  0.046
   23  0.000  0.001  0.000  0.000  0.000  0.000  0.000  0.000  0.000  0.000  0.000  0.000  0.000  0.000  0.000  0.000  0.002
   24  0.000  0.001  0.000  0.000  0.000  0.000  0.000  0.000  0.000  0.000  0.000  0.000  0.000  0.000  0.000  0.000  0.002
   25  0.000  0.000  0.000  0.000  0.000  0.000  0.000  0.000  0.000  0.002  0.000  0.000  0.003  0.001  0.000  0.000  0.007
   26  0.000  0.000  0.000  0.000  0.000  0.000  0.000  0.000  0.000  0.002  0.000  0.000  0.003  0.001  0.000  0.000  0.007
   27  0.000  0.000  0.000  0.000  0.000  0.000  0.002  0.000  0.000  0.000  0.000  0.000  0.001  0.000  0.000  0.000  0.005
   28  0.000  0.000  0.000  0.000  0.000  0.000  0.002  0.000  0.000  0.000  0.000  0.000  0.001  0.000  0.000  0.000  0.005
   29  0.000  0.000  0.000  0.000  0.000  0.000  0.002  0.000  0.000  0.000  0.000  0.000  0.001  0.000  0.000  0.000  0.005
   30  0.000  0.000  0.000  0.000  0.000  0.000  0.002  0.000  0.000  0.000  0.000  0.000  0.001  0.000  0.000  0.000  0.005
tot    0.003  0.194  0.194  0.334  0.002  0.002  0.008  0.002  0.001  0.005  0.004  0.001  0.010  0.002  0.000  0.001  0.761
```

In LAK, on a 5×5×3 mesh, the highest filled level is at 2.6402 eV. The settings and the last cycles are below, and then, as a sample of VASP's projections, those of the highest filled band at the first k-point. The atoms are 6 B, 18 O, 6 Y, in that order.

```
ENCUT = 500
ISMEAR = 0
SIGMA = 0.03
METAGGA = LAK
LORBIT = 1
RWIGS = 0.85 0.85 1.45

       N       E                     dE             d eps       ncg     rms          rms(c)
DAV:   8    -0.130493117601E+03    0.65143E-04   -0.30487E-04  8336   0.936E-02    0.117E-02
DAV:   9    -0.130493112007E+03    0.55942E-05   -0.32035E-05  4720   0.331E-02
   1 F= -.13049311E+03 E0= -.13049311E+03  d E =-.912368E-13

band    96 # energy    2.55755199 # occ.  2.00000000
ion      s     py     pz     px    dxy    dyz    dz2    dxz  x2-y2  fy3x2   fxyz   fyz2    fz3   fxz2   fzx2    fx3    tot
    1  0.000  0.000  0.000  0.000  0.000  0.000  0.000  0.000  0.000  0.000  0.000  0.000  0.000  0.000  0.000  0.000  0.001
    2  0.000  0.000  0.000  0.000  0.000  0.000  0.000  0.000  0.000  0.000  0.000  0.000  0.000  0.000  0.000  0.000  0.001
    3  0.000  0.000  0.000  0.000  0.000  0.000  0.000  0.000  0.000  0.000  0.000  0.000  0.000  0.000  0.000  0.000  0.001
    4  0.000  0.000  0.000  0.000  0.000  0.000  0.000  0.000  0.000  0.000  0.000  0.000  0.000  0.000  0.000  0.000  0.001
    5  0.000  0.000  0.000  0.000  0.000  0.000  0.000  0.000  0.000  0.000  0.001  0.000  0.000  0.000  0.000  0.000  0.001
    6  0.000  0.000  0.000  0.000  0.000  0.000  0.000  0.000  0.000  0.000  0.001  0.000  0.000  0.000  0.000  0.000  0.001
    7  0.000  0.021  0.002  0.011  0.000  0.000  0.000  0.000  0.000  0.000  0.000  0.000  0.000  0.000  0.000  0.000  0.034
    8  0.000  0.021  0.002  0.011  0.000  0.000  0.000  0.000  0.000  0.000  0.000  0.000  0.000  0.000  0.000  0.000  0.034
    9  0.000  0.021  0.002  0.011  0.000  0.000  0.000  0.000  0.000  0.000  0.000  0.000  0.000  0.000  0.000  0.000  0.034
   10  0.000  0.021  0.002  0.011  0.000  0.000  0.000  0.000  0.000  0.000  0.000  0.000  0.000  0.000  0.000  0.000  0.034
   11  0.000  0.025  0.001  0.000  0.000  0.000  0.000  0.000  0.000  0.000  0.000  0.000  0.000  0.000  0.000  0.000  0.027
   12  0.000  0.025  0.001  0.000  0.000  0.000  0.000  0.000  0.000  0.000  0.000  0.000  0.000  0.000  0.000  0.000  0.027
   13  0.000  0.025  0.001  0.000  0.000  0.000  0.000  0.000  0.000  0.000  0.000  0.000  0.000  0.000  0.000  0.000  0.027
   14  0.000  0.025  0.001  0.000  0.000  0.000  0.000  0.000  0.000  0.000  0.000  0.000  0.000  0.000  0.000  0.000  0.027
   15  0.000  0.000  0.000  0.072  0.000  0.000  0.000  0.000  0.000  0.000  0.000  0.000  0.000  0.000  0.000  0.000  0.073
   16  0.000  0.000  0.000  0.072  0.000  0.000  0.000  0.000  0.000  0.000  0.000  0.000  0.000  0.000  0.000  0.000  0.073
   17  0.000  0.000  0.000  0.072  0.000  0.000  0.000  0.000  0.000  0.000  0.000  0.000  0.000  0.000  0.000  0.000  0.073
   18  0.000  0.000  0.000  0.072  0.000  0.000  0.000  0.000  0.000  0.000  0.000  0.000  0.000  0.000  0.000  0.000  0.073
   19  0.000  0.000  0.045  0.000  0.000  0.000  0.000  0.000  0.000  0.000  0.000  0.000  0.000  0.000  0.000  0.000  0.046
   20  0.000  0.000  0.045  0.000  0.000  0.000  0.000  0.000  0.000  0.000  0.000  0.000  0.000  0.000  0.000  0.000  0.046
   21  0.000  0.000  0.045  0.000  0.000  0.000  0.000  0.000  0.000  0.000  0.000  0.000  0.000  0.000  0.000  0.000  0.046
   22  0.000  0.000  0.045  0.000  0.000  0.000  0.000  0.000  0.000  0.000  0.000  0.000  0.000  0.000  0.000  0.000  0.046
   23  0.000  0.001  0.000  0.000  0.000  0.000  0.000  0.000  0.000  0.000  0.000  0.000  0.000  0.000  0.000  0.000  0.002
   24  0.000  0.001  0.000  0.000  0.000  0.000  0.000  0.000  0.000  0.000  0.000  0.000  0.000  0.000  0.000  0.000  0.002
   25  0.000  0.000  0.000  0.000  0.000  0.000  0.000  0.000  0.000  0.002  0.000  0.000  0.003  0.001  0.000  0.000  0.007
   26  0.000  0.000  0.000  0.000  0.000  0.000  0.000  0.000  0.000  0.002  0.000  0.000  0.003  0.001  0.000  0.000  0.007
   27  0.000  0.000  0.000  0.000  0.000  0.000  0.002  0.000  0.000  0.000  0.000  0.000  0.001  0.000  0.000  0.000  0.005
   28  0.000  0.000  0.000  0.000  0.000  0.000  0.002  0.000  0.000  0.000  0.000  0.000  0.001  0.000  0.000  0.000  0.005
   29  0.000  0.000  0.000  0.000  0.000  0.000  0.002  0.000  0.000  0.000  0.000  0.000  0.001  0.000  0.000  0.000  0.005
   30  0.000  0.000  0.000  0.000  0.000  0.000  0.002  0.000  0.000  0.000  0.000  0.000  0.001  0.000  0.000  0.000  0.005
tot    0.002  0.193  0.192  0.335  0.002  0.002  0.008  0.002  0.001  0.005  0.004  0.001  0.010  0.002  0.000  0.001  0.759
```

The filled states of r²SCAN, per eV and atom, summed from VASP's projections with a Gaussian of standard deviation 0.15 eV, and the two spectra in barns per eV and atom, are below. Rows with next to no filled states are left out.

| Binding energy (eV) | B s | B p | B d | O s | O p | Y s | Y p | Y d | Y f | At 1.5 keV | At 6 keV |
| --- | --- | --- | --- | --- | --- | --- | --- | --- | --- | --- | --- |
| -0.4 | 0.000 | 0.000 | 0.000 | 0.000 | 0.001 | 0.000 | 0.000 | 0.000 | 0.000 | 2.34 | 0.0241 |
| -0.2 | 0.000 | 0.000 | 0.000 | 0.000 | 0.031 | 0.000 | 0.000 | 0.001 | 0.001 | 9.46 | 0.101 |
| 0.0 | 0.000 | 0.001 | 0.000 | 0.000 | 0.178 | 0.000 | 0.002 | 0.004 | 0.004 | 25.2 | 0.275 |
| 0.2 | 0.000 | 0.002 | 0.002 | 0.001 | 0.382 | 0.001 | 0.005 | 0.011 | 0.007 | 47.8 | 0.535 |
| 0.4 | 0.000 | 0.005 | 0.005 | 0.001 | 0.580 | 0.001 | 0.008 | 0.023 | 0.008 | 69.9 | 0.802 |
| 0.6 | 0.000 | 0.007 | 0.006 | 0.001 | 0.631 | 0.001 | 0.010 | 0.030 | 0.008 | 84 | 0.996 |
| 0.8 | 0.001 | 0.008 | 0.007 | 0.002 | 0.597 | 0.001 | 0.011 | 0.032 | 0.007 | 91 | 1.13 |
| 1.0 | 0.001 | 0.011 | 0.008 | 0.002 | 0.612 | 0.001 | 0.013 | 0.034 | 0.006 | 95.8 | 1.24 |
| 1.2 | 0.001 | 0.012 | 0.009 | 0.003 | 0.630 | 0.001 | 0.014 | 0.035 | 0.005 | 99.7 | 1.33 |
| 1.4 | 0.001 | 0.012 | 0.009 | 0.003 | 0.610 | 0.001 | 0.015 | 0.037 | 0.004 | 101 | 1.4 |
| 1.6 | 0.001 | 0.013 | 0.008 | 0.003 | 0.576 | 0.002 | 0.015 | 0.038 | 0.004 | 97.4 | 1.42 |
| 1.8 | 0.002 | 0.013 | 0.007 | 0.004 | 0.485 | 0.003 | 0.013 | 0.033 | 0.003 | 89.1 | 1.36 |
| 2.0 | 0.002 | 0.013 | 0.005 | 0.005 | 0.390 | 0.004 | 0.011 | 0.026 | 0.003 | 79.8 | 1.28 |
| 2.2 | 0.003 | 0.014 | 0.005 | 0.007 | 0.373 | 0.004 | 0.010 | 0.026 | 0.003 | 72.6 | 1.23 |
| 2.4 | 0.002 | 0.011 | 0.004 | 0.006 | 0.320 | 0.006 | 0.007 | 0.023 | 0.002 | 65.1 | 1.19 |
| 2.6 | 0.002 | 0.008 | 0.004 | 0.005 | 0.257 | 0.008 | 0.005 | 0.018 | 0.002 | 56.9 | 1.14 |
| 2.8 | 0.001 | 0.007 | 0.004 | 0.003 | 0.239 | 0.010 | 0.004 | 0.017 | 0.001 | 48.4 | 1.04 |
| 3.0 | 0.000 | 0.006 | 0.003 | 0.002 | 0.193 | 0.008 | 0.003 | 0.016 | 0.001 | 35.9 | 0.788 |
| 3.2 | 0.000 | 0.002 | 0.001 | 0.000 | 0.072 | 0.003 | 0.001 | 0.007 | 0.000 | 20.1 | 0.437 |
| 3.4 | 0.000 | 0.000 | 0.000 | 0.000 | 0.008 | 0.000 | 0.000 | 0.001 | 0.000 | 10.3 | 0.202 |
| 3.6 | 0.001 | 0.003 | 0.000 | 0.000 | 0.018 | 0.000 | 0.000 | 0.001 | 0.000 | 15.8 | 0.252 |
| 3.8 | 0.004 | 0.030 | 0.001 | 0.004 | 0.163 | 0.000 | 0.004 | 0.007 | 0.001 | 38.3 | 0.6 |
| 4.0 | 0.009 | 0.069 | 0.002 | 0.012 | 0.386 | 0.002 | 0.011 | 0.019 | 0.003 | 65 | 1.05 |
| 4.2 | 0.009 | 0.067 | 0.002 | 0.014 | 0.388 | 0.003 | 0.012 | 0.022 | 0.003 | 78.9 | 1.34 |
| 4.4 | 0.010 | 0.052 | 0.002 | 0.014 | 0.322 | 0.005 | 0.010 | 0.020 | 0.003 | 78.2 | 1.39 |
| 4.6 | 0.018 | 0.035 | 0.002 | 0.016 | 0.267 | 0.006 | 0.007 | 0.017 | 0.002 | 69.3 | 1.27 |
| 4.8 | 0.020 | 0.017 | 0.001 | 0.015 | 0.187 | 0.004 | 0.004 | 0.010 | 0.001 | 56.4 | 1.03 |
| 5.0 | 0.009 | 0.017 | 0.001 | 0.012 | 0.144 | 0.002 | 0.003 | 0.007 | 0.001 | 44.8 | 0.788 |
| 5.2 | 0.002 | 0.022 | 0.000 | 0.009 | 0.142 | 0.001 | 0.004 | 0.009 | 0.001 | 39.6 | 0.679 |
| 5.4 | 0.001 | 0.028 | 0.000 | 0.009 | 0.161 | 0.002 | 0.005 | 0.013 | 0.001 | 37.9 | 0.653 |
| 5.6 | 0.001 | 0.025 | 0.000 | 0.008 | 0.144 | 0.002 | 0.004 | 0.013 | 0.001 | 31.4 | 0.55 |
| 5.8 | 0.000 | 0.011 | 0.000 | 0.003 | 0.059 | 0.001 | 0.002 | 0.006 | 0.000 | 18.8 | 0.331 |
| 6.0 | 0.000 | 0.002 | 0.000 | 0.000 | 0.008 | 0.000 | 0.000 | 0.001 | 0.000 | 8.88 | 0.143 |
| 6.2 | 0.000 | 0.009 | 0.000 | 0.000 | 0.028 | 0.000 | 0.000 | 0.001 | 0.000 | 7.88 | 0.0896 |
| 6.4 | 0.000 | 0.045 | 0.001 | 0.000 | 0.140 | 0.000 | 0.002 | 0.003 | 0.001 | 11.7 | 0.116 |
| 6.6 | 0.000 | 0.046 | 0.001 | 0.000 | 0.144 | 0.000 | 0.002 | 0.004 | 0.000 | 11.7 | 0.114 |
| 6.8 | 0.000 | 0.009 | 0.000 | 0.000 | 0.029 | 0.000 | 0.000 | 0.001 | 0.000 | 7.2 | 0.0739 |
| 7.0 | 0.000 | 0.000 | 0.000 | 0.000 | 0.002 | 0.000 | 0.000 | 0.000 | 0.000 | 7.17 | 0.102 |
| 7.2 | 0.005 | 0.002 | 0.000 | 0.002 | 0.017 | 0.000 | 0.000 | 0.000 | 0.000 | 21.8 | 0.344 |
| 7.4 | 0.042 | 0.015 | 0.001 | 0.018 | 0.148 | 0.001 | 0.002 | 0.003 | 0.001 | 50 | 0.795 |
| 7.6 | 0.085 | 0.030 | 0.002 | 0.035 | 0.296 | 0.002 | 0.004 | 0.006 | 0.002 | 65.8 | 1.05 |
| 7.8 | 0.041 | 0.014 | 0.001 | 0.016 | 0.143 | 0.001 | 0.002 | 0.003 | 0.001 | 49.1 | 0.783 |
| 8.0 | 0.005 | 0.002 | 0.000 | 0.002 | 0.016 | 0.000 | 0.000 | 0.000 | 0.000 | 20.7 | 0.331 |
| 8.2 | 0.000 | 0.000 | 0.000 | 0.000 | 0.000 | 0.000 | 0.000 | 0.000 | 0.000 | 4.94 | 0.079 |
| 16.4 | 0.000 | 0.000 | 0.000 | 0.001 | 0.000 | 0.000 | 0.000 | 0.000 | 0.000 | 25.7 | 0.621 |
| 16.6 | 0.000 | 0.001 | 0.000 | 0.020 | 0.000 | 0.000 | 0.007 | 0.000 | 0.000 | 107 | 2.57 |
| 16.8 | 0.001 | 0.009 | 0.001 | 0.127 | 0.003 | 0.000 | 0.041 | 0.000 | 0.000 | 286 | 6.83 |
| 17.0 | 0.002 | 0.022 | 0.003 | 0.340 | 0.008 | 0.001 | 0.099 | 0.002 | 0.001 | 521 | 12.3 |
| 17.2 | 0.005 | 0.030 | 0.004 | 0.490 | 0.010 | 0.001 | 0.121 | 0.003 | 0.002 | 687 | 16 |
| 17.4 | 0.006 | 0.029 | 0.005 | 0.508 | 0.010 | 0.001 | 0.096 | 0.004 | 0.001 | 718 | 16.3 |
| 17.6 | 0.007 | 0.027 | 0.004 | 0.487 | 0.009 | 0.001 | 0.067 | 0.006 | 0.001 | 635 | 14.1 |
| 17.8 | 0.006 | 0.020 | 0.004 | 0.389 | 0.006 | 0.001 | 0.039 | 0.005 | 0.001 | 471 | 10.3 |
| 18.0 | 0.003 | 0.008 | 0.001 | 0.153 | 0.003 | 0.000 | 0.014 | 0.002 | 0.000 | 295 | 6.57 |
| 18.2 | 0.004 | 0.002 | 0.000 | 0.056 | 0.002 | 0.000 | 0.029 | 0.000 | 0.000 | 222 | 5.38 |
| 18.4 | 0.010 | 0.004 | 0.001 | 0.115 | 0.004 | 0.000 | 0.079 | 0.001 | 0.000 | 254 | 6.57 |
| 18.6 | 0.011 | 0.004 | 0.001 | 0.131 | 0.004 | 0.000 | 0.086 | 0.001 | 0.000 | 290 | 7.57 |
| 18.8 | 0.010 | 0.004 | 0.001 | 0.115 | 0.003 | 0.001 | 0.070 | 0.001 | 0.000 | 292 | 7.61 |
| 19.0 | 0.010 | 0.004 | 0.001 | 0.126 | 0.004 | 0.001 | 0.074 | 0.001 | 0.000 | 286 | 7.48 |
| 19.2 | 0.010 | 0.004 | 0.001 | 0.112 | 0.003 | 0.001 | 0.077 | 0.001 | 0.000 | 274 | 7.28 |
| 19.4 | 0.008 | 0.002 | 0.000 | 0.080 | 0.003 | 0.001 | 0.080 | 0.001 | 0.000 | 249 | 6.78 |
| 19.6 | 0.006 | 0.002 | 0.000 | 0.054 | 0.002 | 0.000 | 0.071 | 0.000 | 0.000 | 228 | 6.45 |
| 19.8 | 0.004 | 0.001 | 0.000 | 0.040 | 0.002 | 0.000 | 0.065 | 0.000 | 0.000 | 289 | 8.63 |
| 20.0 | 0.003 | 0.001 | 0.000 | 0.025 | 0.001 | 0.000 | 0.138 | 0.000 | 0.000 | 571 | 17.8 |
| 20.2 | 0.001 | 0.001 | 0.000 | 0.016 | 0.003 | 0.000 | 0.555 | 0.000 | 0.000 | 1070 | 33.8 |
| 20.4 | 0.001 | 0.001 | 0.000 | 0.034 | 0.005 | 0.000 | 0.877 | 0.000 | 0.000 | 1480 | 46.5 |
| 20.6 | 0.002 | 0.003 | 0.000 | 0.065 | 0.005 | 0.000 | 0.741 | 0.000 | 0.000 | 1550 | 48.5 |
| 20.8 | 0.003 | 0.004 | 0.000 | 0.096 | 0.004 | 0.000 | 0.651 | 0.000 | 0.000 | 1430 | 44.3 |
| 21.0 | 0.004 | 0.004 | 0.000 | 0.115 | 0.003 | 0.000 | 0.574 | 0.000 | 0.000 | 1240 | 38 |
| 21.2 | 0.006 | 0.003 | 0.000 | 0.119 | 0.002 | 0.000 | 0.431 | 0.000 | 0.000 | 980 | 29.7 |
| 21.4 | 0.007 | 0.002 | 0.000 | 0.101 | 0.002 | 0.000 | 0.267 | 0.000 | 0.000 | 688 | 20.5 |
| 21.6 | 0.008 | 0.001 | 0.000 | 0.079 | 0.001 | 0.000 | 0.129 | 0.000 | 0.000 | 451 | 13.1 |
| 21.8 | 0.011 | 0.001 | 0.000 | 0.089 | 0.002 | 0.000 | 0.103 | 0.000 | 0.000 | 304 | 8.62 |
| 22.0 | 0.008 | 0.001 | 0.000 | 0.061 | 0.001 | 0.000 | 0.068 | 0.000 | 0.000 | 194 | 5.4 |
| 22.2 | 0.002 | 0.000 | 0.000 | 0.016 | 0.000 | 0.000 | 0.017 | 0.000 | 0.000 | 92.4 | 2.56 |
| 22.4 | 0.000 | 0.000 | 0.000 | 0.001 | 0.000 | 0.000 | 0.001 | 0.000 | 0.000 | 28.6 | 0.792 |

The peaks at 1.5 keV are below. A peak's place in LAK is the energy that has the same share of the electrons above it.

| Phase | Binding energy (eV) | In LAK (eV) | Height (b/eV per atom) | Made of |
| --- | --- | --- | --- | --- |
| YBO3 | 1.4 ± <0.1 | 1.4 | 101 | O p 48%, Y p 25%, Y d 21% |
| YBO3 | 4.3 ± <0.1 | 4.3 | 79.9 | O p 35%, Y p 22%, O s 19%, Y d 14% |
| YBO3 | 7.6 ± 0.1 | 7.7 | 65.8 | O s 37%, B s 28%, O p 23% |
| YBO3 | 17.3 ± 0.5 | 17.8 | 719 | O s 71%, Y p 28% |
| YBO3 | 18.7 ± 0.4 | 19.1 | 294 | Y p 53%, O s 45% |
| YBO3 | 20.5 ± 0.2 | 20.7 | 1550 | Y p 96% |

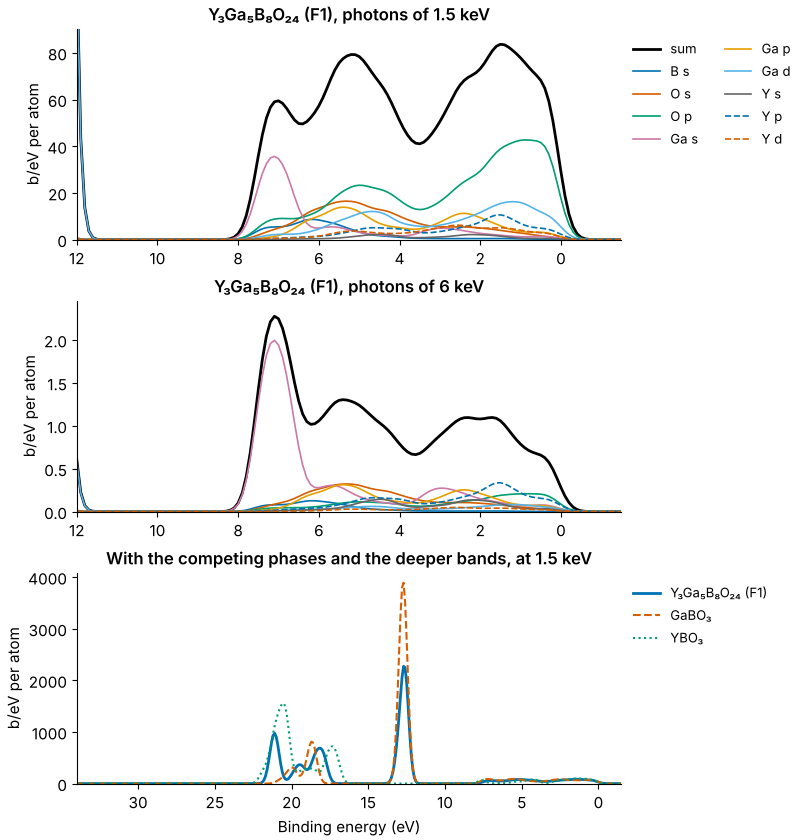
The valence photoemission of Y3Ga5B8O24 (F1) in r²SCAN without spin–orbit coupling, by orbital at two photon energies, and beside its competing phases. Each crystal's energies are counted from its own valence top, or Fermi level if it has no gap, and lines are drawn 0.6 eV wide. The first two panels are scaled to the upper band, so a deeper peak may run off them.

Each is the whole time from the start to the converged result. Like runs can differ several times over from one machine to another.

```
```

## X-ray absorption at the K edges of Y3Ga5B8O24, polymorph F1

At a K edge an X-ray lifts a 1s electron into the empty states that have p character at the same atom. The edge's place follows the atom's charge, and its shape the neighbours' arrangement, so it is a fingerprint of the site that needs no long-range order. An electron-loss spectrum at small angles has the same shape.

The hole pulls those states down, so it is put in. For each absorbing site a supercell is converged in r²SCAN at a cutoff of 450 eV, with the atoms held and one electron taken from that atom's 1s shell. With that density held, many more bands are found on a mesh at least as fine, and VASP sums the dipole transitions into the imaginary permittivity ε₂. It prints that multiplied by the factor CH_AMPLIFICATION, and the cross-section is σ = ωε₂V/c, with V the supercell's volume.

A transition's energy is the cost of making the hole, plus the empty level's own energy, which in a metal is counted from the Fermi level. That holds a constant of the absorber's PAW file, so only differences between crystals have meaning. The absorbing atom can have a fuller PAW file than the others, with its hole or without, so one supercell's energy and count of electrons can differ from one absorbing element to the next. The holes are made on sites that are picked to differ in the ground state's core levels and in neighbours, and each stands for the sites that are most like it in both. Quadrupole transitions, spin–orbit coupling, vibrations, multiplets and the hole's lifetime are left out.

Ordering of polymorph F1: F1-1, P-1, 40 atoms, standing for orderings with 100% of the polymorph's weight at 300 K.

For reference, GaBO3 and YBO3 are relaxed in the same way and put through the same calculation. They made up the lowest mixture of competing phases at 0 K in the learned potential of the structure search. DFT may favour another mixture, so a sample that split could hold other phases, with other spectra.

### Y3Ga5B8O24, polymorph F1, ordering F1-1

Within 0.02 Å its space group is P-1, and its cell of 40 atoms has these vectors in Å, which fix x, y and z: a₁ = (4.6968, -0.0005, -0.0003); a₂ = (0.0397, 8.1634, -0.0010); a₃ = (0.0333, 2.7890, 10.1081). Each atom's number in VASP's tables for this cell (a supercell has its own), its site and its fractional coordinates are:

(This output is printed above, under “Core-level photoemission of Y3Ga5B8O24, polymorph F1”.)

(This table is printed above, under “NMR shieldings of Y3Ga5B8O24, polymorph F1”.)

Its holes are made in a supercell of 80 atoms, in which a hole's images lie at least 9.4 Å away. The electron leaves the cell, whose charge a uniform background cancels.

With this electronic permittivity, from r²SCAN for independent particles, the images' energy is 0.668 eV.

(This output is printed above, under “Core-level photoemission of Y3Ga5B8O24, polymorph F1”.)

A hole in B2's 1s shell, on a 2×3×2 mesh. The settings with the hole are below, and then the last cycles without it and with it.

(This output is printed above, under “Core-level photoemission of Y3Ga5B8O24, polymorph F1”.)

The transitions use 656 bands on a 3×4×3 mesh, and are amplified 1000 times. These are VASP's rows round the strongest, with the energy in eV on its own scale and ε₂ along xx, yy and zz, cut of the off-diagonal columns, which aren't used:

```
    187.389773582863      0.000195863577      0.000200106679      0.043487088398
    187.413510889728      0.001883333315      0.001930920495      0.418985359554
    187.437248196593      0.011732222704      0.012069150383      2.614982689728
    187.460985503458      0.047306234936      0.048818227656     10.562378690625
    187.484722810322      0.123329224215      0.127641314625     27.579958252049
    187.508460117187      0.207636834560      0.215466513636     46.498845348712
    187.532197424052      0.225477824577      0.234540636064     50.556654751289
    187.555934730917      0.157742269658      0.164435193681     35.407036124551
    187.579672037782      0.071015108105      0.074170468284     15.954940150970
    187.603409344647      0.020552484952      0.021502470661      4.621195505829
    187.627146651512      0.003820179191      0.004002866495      0.859545670845
    187.650883958376      0.000455665250      0.000478107265      0.102584753693
    187.674621265241      0.000034851971      0.000036613058      0.007850164445
```

In the strongest row the mean of xx, yy and zz is 17, so before any further broadening σ = 187.5 eV × (17/1000) × 775 Å³/(ħc = 1973.3 eV Å) = 125 Mb, as 1 Å² is 100 Mb. The table's scale differs from the bands' by a constant, and on theirs that row is at 4.77 eV.

With the PAW file's arbitrary constant, the hole changes the energy by (-881.446) − (-859.633) = -21.812 eV, and the lowest empty level is at 4.751 eV. So on the scale with that constant, which isn't the photon's energy, the transitions begin at -17.061 eV. This site stands for B2, B4.

A hole in B3's 1s shell, on a 2×3×2 mesh. The settings with the hole are below, and then the last cycles without it and with it.

(This output is printed above, under “Core-level photoemission of Y3Ga5B8O24, polymorph F1”.)

The transitions use 656 bands on a 3×4×3 mesh, and are amplified 1000 times. These are VASP's rows round the strongest, with the energy in eV on its own scale and ε₂ along xx, yy and zz, cut of the off-diagonal columns, which aren't used:

```
    187.369577689715      0.000023467280      0.000000520467      0.023581311673
    187.393417590998      0.000223456348      0.000005011297      0.224995408550
    187.417257492280      0.001439901157      0.000032647944      1.452946505017
    187.441097393563      0.006288516075      0.000143991215      6.359593040709
    187.464937294846      0.018550318625      0.000428166778     18.802189749163
    187.488777196129      0.036712878067      0.000852458043     37.295930917719
    187.512617097412      0.048363534277      0.001127558162     49.244728311883
    187.536456998694      0.042090507314      0.000983683466     42.957003157596
    187.560296899977      0.024043862233      0.000562493106     24.595659197895
    187.584136801260      0.008966848185      0.000209734615      9.193364539228
    187.607976702543      0.002173403803      0.000050772370      2.233105978447
    187.631816603825      0.000341075628      0.000007950369      0.351146699631
    187.655656505108      0.000034541925      0.000000802743      0.035626668731
```

In the strongest row the mean of xx, yy and zz is 16.4, so before any further broadening σ = 187.5 eV × (16.4/1000) × 775 Å³/(ħc = 1973.3 eV Å) = 121 Mb, as 1 Å² is 100 Mb. The table's scale differs from the bands' by a constant, and on theirs that row is at 4.75 eV.

With the PAW file's arbitrary constant, the hole changes the energy by (-881.597) − (-859.634) = -21.962 eV, and the lowest empty level is at 4.728 eV. So on the scale with that constant, which isn't the photon's energy, the transitions begin at -17.235 eV. This site stands for B1, B3.

A hole in O2's 1s shell, on a 2×3×2 mesh. The settings with the hole are below, and then the last cycles without it and with it.

(This output is printed above, under “Core-level photoemission of Y3Ga5B8O24, polymorph F1”.)

The transitions use 656 bands on a 3×4×3 mesh, and are amplified 10000 times. These are VASP's rows round the strongest, with the energy in eV on its own scale and ε₂ along xx, yy and zz, cut of the off-diagonal columns, which aren't used:

```
    522.219423374518      0.026941676478      0.248674579897      1.183798811050
    522.243450200443      0.023582250320      0.381369702846      0.557683454805
    522.267477026368      0.023426479068      0.498535810095      0.475453675520
    522.291503852293      0.023175786132      0.655684194971      1.012772489751
    522.315530678218      0.027404292730      0.925686422138      1.945561994663
    522.339557504143      0.037187886528      1.177796398589      2.736422662950
    522.363584330068      0.058998106774      1.224256180102      3.024903369405
    522.387611155993      0.121818828154      1.083602783802      3.010862427585
    522.411637981918      0.254526472496      0.923913672995      2.983812011347
    522.435664807843      0.421006146214      0.848013627589      2.861861799874
    522.459691633768      0.513884791191      0.812748703514      2.418786536029
    522.483718459694      0.463800156975      0.720464749537      1.676312399044
    522.507745285619      0.318062329130      0.552184756256      0.927701140251
```

In the strongest row the mean of xx, yy and zz is 1.44, so before any further broadening σ = 522.4 eV × (1.44/10000) × 775 Å³/(ħc = 1973.3 eV Å) = 2.95 Mb, as 1 Å² is 100 Mb. The table's scale differs from the bands' by a constant, and on theirs that row is at 7.66 eV.

With the PAW file's arbitrary constant, the hole changes the energy by (-989.322) − (-859.646) = -129.676 eV, and the lowest empty level is at 6.607 eV. So on the scale with that constant, which isn't the photon's energy, the transitions begin at -123.070 eV. This site stands for O1, O2, O3, O6, O8.

A hole in O7's 1s shell, on a 2×3×2 mesh. The settings with the hole are below, and then the last cycles without it and with it.

(This output is printed above, under “Core-level photoemission of Y3Ga5B8O24, polymorph F1”.)

The transitions use 656 bands on a 3×4×3 mesh, and are amplified 10000 times. These are VASP's rows round the strongest, with the energy in eV on its own scale and ε₂ along xx, yy and zz, cut of the off-diagonal columns, which aren't used:

```
    522.190861523012      1.647849998244      0.870189663849      1.392109194220
    522.214769591055      1.317966874083      0.636688342153      1.659741771428
    522.238677659099      0.830857821859      0.385540759222      1.691917265372
    522.262585727142      0.512601429530      0.247119854693      1.961690033188
    522.286493795185      0.587601750322      0.240962249887      3.294966379692
    522.310401863228      1.049398706031      0.313812415988      5.607577633789
    522.334309931271      1.548687648801      0.374361467087      7.163831981734
    522.358217999315      1.576225422775      0.336230792016      6.356483605089
    522.382126067358      1.072978554819      0.215087061720      3.882220484849
    522.406034135401      0.495432910525      0.111979617750      1.709011814802
    522.429942203445      0.185143755349      0.087708469283      0.808361787378
    522.453850271488      0.116608405233      0.124350080509      0.915792617325
    522.477758339531      0.139450404712      0.169822796861      1.333745833997
```

In the strongest row the mean of xx, yy and zz is 3.03, so before any further broadening σ = 522.3 eV × (3.03/10000) × 775 Å³/(ħc = 1973.3 eV Å) = 6.21 Mb, as 1 Å² is 100 Mb. The table's scale differs from the bands' by a constant, and on theirs that row is at 7.63 eV.

With the PAW file's arbitrary constant, the hole changes the energy by (-989.233) − (-859.646) = -129.587 eV, and the lowest empty level is at 6.319 eV. So on the scale with that constant, which isn't the photon's energy, the transitions begin at -123.268 eV. This site stands for O7, O10, O12.

A hole in O11's 1s shell, on a 2×3×2 mesh. The settings with the hole are below, and then the last cycles without it and with it.

(This output is printed above, under “Core-level photoemission of Y3Ga5B8O24, polymorph F1”.)

The transitions use 656 bands on a 3×4×3 mesh, and are amplified 10000 times. These are VASP's rows round the strongest, with the energy in eV on its own scale and ε₂ along xx, yy and zz, cut of the off-diagonal columns, which aren't used:

```
    531.497820530961      1.326952102145      0.419448104079      0.547033285071
    531.521882658139      1.619549887618      0.429852214936      0.622682932221
    531.545944785316      1.848729556469      0.393686391353      0.615798826482
    531.570006912494      1.947779944182      0.315761039168      0.533137603355
    531.594069039671      2.029037406257      0.258106366078      0.433599915777
    531.618131166849      2.174018321654      0.263124164552      0.377453934852
    531.642193294026      2.279520821506      0.310802379842      0.370248347146
    531.666255421204      2.238881935673      0.352393598035      0.361206035860
    531.690317548381      2.087327201757      0.357658270826      0.316112800642
    531.714379675559      1.955097058244      0.336320806421      0.263906044772
    531.738441802736      1.968888773642      0.327879385798      0.253016826178
    531.762503929914      2.062291251342      0.345371561014      0.277914114326
    531.786566057091      1.985845107363      0.351673987675      0.288466563280
```

In the strongest row the mean of xx, yy and zz is 0.987, so before any further broadening σ = 531.6 eV × (0.987/10000) × 775 Å³/(ħc = 1973.3 eV Å) = 2.06 Mb, as 1 Å² is 100 Mb. The table's scale differs from the bands' by a constant, and on theirs that row is at 16.94 eV.

With the PAW file's arbitrary constant, the hole changes the energy by (-989.516) − (-859.649) = -129.867 eV, and the lowest empty level is at 6.819 eV. So on the scale with that constant, which isn't the photon's energy, the transitions begin at -123.048 eV. This site stands for O4, O5, O9, O11.

A hole in Ga1's 1s shell, on a 2×3×2 mesh. The settings with the hole are below, and then the last cycles without it and with it.

```
ENCUT = 450
LREAL = Auto
NBANDS = 233
ISMEAR = 0
SIGMA = 0.03
NELECT = 442.0
METAGGA = R2SCAN
ICORELEVEL = 2
CLNT = 3
CLN = 1
CLL = 0
CLZ = 1

       N       E                     dE             d eps       ncg     rms          rms(c)
DAV:   8    -0.859502711021E+03    0.13128E-03   -0.85630E-04  4360   0.801E-02    0.482E-02
DAV:   9    -0.859502690893E+03    0.20127E-04   -0.25490E-04  2712   0.448E-02
   1 F= -.85950269E+03 E0= -.85950269E+03  d E =-.790178E-14
the core state eigenenergies are
  65-  1s -10286.3155  2s  -1274.7002  2p  -1112.4961  3s   -148.3007  3p    -98.2599

       N       E                     dE             d eps       ncg     rms          rms(c)
DAV:  12    -0.995134526769E+03    0.17235E-03   -0.15467E-03  4832   0.126E-01    0.605E-02
DAV:  13    -0.995134463319E+03    0.63450E-04   -0.31805E-04  3320   0.980E-02
   1 F= -.99513446E+03 E0= -.99513446E+03  d E =-.859963E-33
```

The transitions use 672 bands on a 3×4×3 mesh, and are amplified 4e+06 times. These are VASP's rows round the strongest, with the energy in eV on its own scale and ε₂ along xx, yy and zz, cut of the off-diagonal columns, which aren't used:

```
  10239.171256498257      1.253988325714      1.017214625552      1.733971274579
  10239.196008071309      1.192573956987      0.942743202671      1.683943769297
  10239.220759644359      1.176618488054      1.126881172903      1.450042098298
  10239.245511217408      1.321087269583      1.533767581370      1.248144528053
  10239.270262790458      1.619897499951      2.026243925122      1.235862675120
  10239.295014363508      1.963237714495      2.439297395272      1.342309069883
  10239.319765936558      2.227506257774      2.600723030831      1.389937344231
  10239.344517509608      2.308462252638      2.493394887378      1.295613282786
  10239.369269082657      2.293592611317      2.369683791377      1.168807154577
  10239.394020655707      2.338582149338      2.331865806809      1.161288215132
  10239.418772228757      2.312674236842      2.160956693295      1.198967583335
  10239.443523801809      2.153794255762      1.847542143894      1.116420226748
  10239.468275374858      2.118341483514      1.564921892527      0.939161429547
```

In the strongest row the mean of xx, yy and zz is 2.07, so before any further broadening σ = 10239.3 eV × (2.07/4e+06) × 775 Å³/(ħc = 1973.3 eV Å) = 0.208 Mb, as 1 Å² is 100 Mb. The table's scale differs from the bands' by a constant, and on theirs that row is at 10.50 eV.

With the PAW file's arbitrary constant, the hole changes the energy by (-995.134) − (-859.503) = -135.632 eV, and the lowest empty level is at 5.644 eV. So on the scale with that constant, which isn't the photon's energy, the transitions begin at -129.988 eV. This site stands for Ga1.

A hole in Ga2's 1s shell, on a 2×3×2 mesh. The settings with the hole are below, and then the last cycles without it and with it.

```
ENCUT = 450
LREAL = Auto
NBANDS = 233
ISMEAR = 0
SIGMA = 0.03
NELECT = 442.0
METAGGA = R2SCAN
ICORELEVEL = 2
CLNT = 3
CLN = 1
CLL = 0
CLZ = 1

       N       E                     dE             d eps       ncg     rms          rms(c)
DAV:   8    -0.859507917745E+03    0.11471E-03   -0.72874E-04  4056   0.728E-02    0.497E-02
DAV:   9    -0.859507900739E+03    0.17007E-04   -0.31571E-04  3000   0.496E-02
   1 F= -.85950790E+03 E0= -.85950790E+03  d E =-.160507E-40
the core state eigenenergies are
  65-  1s -10286.4001  2s  -1274.7777  2p  -1112.5745  3s   -148.3654  3p    -98.3238

       N       E                     dE             d eps       ncg     rms          rms(c)
DAV:  12    -0.995062488691E+03    0.28920E-03   -0.20405E-03  4160   0.141E-01    0.530E-02
DAV:  13    -0.995062490048E+03   -0.13571E-05   -0.46532E-04  3880   0.801E-02
   1 F= -.99506249E+03 E0= -.99506249E+03  d E =-.550622E-30
```

The transitions use 672 bands on a 3×4×3 mesh, and are amplified 4e+06 times. These are VASP's rows round the strongest, with the energy in eV on its own scale and ε₂ along xx, yy and zz, cut of the off-diagonal columns, which aren't used:

```
  10241.407652851802      0.882871408687      1.120547461085      1.568740690419
  10241.432401676147      0.921793978115      1.179568248749      1.670222845063
  10241.457150500491      1.002313405832      1.340529039858      1.786409621780
  10241.481899324835      1.269935969936      1.548249244128      1.913089586638
  10241.506648149179      1.801091997361      1.811044563135      2.102295699221
  10241.531396973525      2.290807451694      2.081824219765      2.327969870874
  10241.556145797869      2.311153915744      2.224205237378      2.526055284478
  10241.580894622213      1.904096631523      2.269399243439      2.639334484315
  10241.605643446559      1.459487979993      2.348393572724      2.724599279970
  10241.630392270903      1.182353455557      2.405112508771      2.859155185769
  10241.655141095247      1.045214404944      2.282617978539      2.884979393088
  10241.679889919593      0.981691310771      2.032133250893      2.671754762758
  10241.704638743937      0.941191900788      1.852627214612      2.358725918604
```

In the strongest row the mean of xx, yy and zz is 2.35, so before any further broadening σ = 10241.6 eV × (2.35/4e+06) × 775 Å³/(ħc = 1973.3 eV Å) = 0.237 Mb, as 1 Å² is 100 Mb. The table's scale differs from the bands' by a constant, and on theirs that row is at 12.73 eV.

With the PAW file's arbitrary constant, the hole changes the energy by (-995.062) − (-859.508) = -135.555 eV, and the lowest empty level is at 5.467 eV. So on the scale with that constant, which isn't the photon's energy, the transitions begin at -130.087 eV. This site stands for Ga2.

A hole in Ga3's 1s shell, on a 2×3×2 mesh. The settings with the hole are below, and then the last cycles without it and with it.

```
ENCUT = 450
LREAL = Auto
NBANDS = 233
ISMEAR = 0
SIGMA = 0.03
NELECT = 442.0
METAGGA = R2SCAN
ICORELEVEL = 2
CLNT = 3
CLN = 1
CLL = 0
CLZ = 1

       N       E                     dE             d eps       ncg     rms          rms(c)
DAV:   8    -0.859514984843E+03    0.23388E-03   -0.18185E-03  4870   0.115E-01    0.441E-02
DAV:   9    -0.859514966837E+03    0.18006E-04   -0.18990E-04  2488   0.401E-02
   1 F= -.85951497E+03 E0= -.85951497E+03  d E =-.173143E-36
the core state eigenenergies are
  65-  1s -10286.9118  2s  -1275.2516  2p  -1113.0534  3s   -148.7722  3p    -98.7263

       N       E                     dE             d eps       ncg     rms          rms(c)
DAV:  11    -0.994599115316E+03   -0.13007E-03   -0.62598E-04  4238   0.118E-01    0.612E-02
DAV:  12    -0.994599136843E+03   -0.21527E-04   -0.29680E-04  3008   0.608E-02
   1 F= -.99459914E+03 E0= -.99459914E+03  d E =-.471950E-22
```

The transitions use 672 bands on a 3×4×3 mesh, and are amplified 4e+06 times. These are VASP's rows round the strongest, with the energy in eV on its own scale and ε₂ along xx, yy and zz, cut of the off-diagonal columns, which aren't used:

```
  10238.745281219319      3.295648676044      1.800274054861      2.815976265958
  10238.770022587902      2.947893377271      1.657915989391      2.727058840300
  10238.794763956485      2.858967773503      1.851083375022      3.090415923792
  10238.819505325067      2.814601096276      2.342159958007      3.767584179039
  10238.844246693650      2.604579833122      2.815299827102      4.419451089146
  10238.868988062231      2.353354463876      2.993193335263      5.217573406190
  10238.893729430814      2.134761999152      2.865459730204      6.231792876228
  10238.918470799397      1.843919185432      2.562696271885      6.754422196361
  10238.943212167980      1.462889849513      2.253426705450      6.230926656373
  10238.967953536563      1.133588635636      2.045116714553      5.086664543130
  10238.992694905146      0.971158178935      1.837524414279      4.012218047886
  10239.017436273729      0.865093677528      1.527971849254      3.042934272648
  10239.042177642312      0.646196150038      1.173379362838      1.958621766275
```

In the strongest row the mean of xx, yy and zz is 3.74, so before any further broadening σ = 10238.9 eV × (3.74/4e+06) × 775 Å³/(ħc = 1973.3 eV Å) = 0.376 Mb, as 1 Å² is 100 Mb. The table's scale differs from the bands' by a constant, and on theirs that row is at 10.07 eV.

With the PAW file's arbitrary constant, the hole changes the energy by (-994.599) − (-859.515) = -135.084 eV, and the lowest empty level is at 4.738 eV. So on the scale with that constant, which isn't the photon's energy, the transitions begin at -130.346 eV. This site stands for Ga3.

A hole in Y1's 1s shell, on a 2×3×2 mesh. The settings with the hole are below, and then the last cycles without it and with it.

```
ENCUT = 450
LREAL = Auto
NBANDS = 228
ISMEAR = 0
SIGMA = 0.03
METAGGA = R2SCAN
ICORELEVEL = 2
CLNT = 4
CLN = 1
CLL = 0
CLZ = 1
NELECT = 432.0

       N       E                     dE             d eps       ncg     rms          rms(c)
DAV:   7    -0.859646634504E+03    0.44650E-03   -0.26741E-03  3632   0.153E-01    0.939E-02
DAV:   8    -0.859646585488E+03    0.49016E-04   -0.42675E-04  3120   0.516E-02
   1 F= -.85964659E+03 E0= -.85964659E+03  d E =-.642261E-35
the core state eigenenergies are
  75-  1s -16942.7069  2s  -2331.7804  2p  -2079.9024  3s   -372.4430  3p   -289.4506
       3d   -152.4325

       N       E                     dE             d eps       ncg     rms          rms(c)
DAV:  12    -0.618075740215E+03    0.22527E-03   -0.10915E-03  3720   0.922E-02    0.375E-01
DAV:  13    -0.618075677106E+03    0.63109E-04   -0.31595E-04  2856   0.529E-02
   1 F= -.61807568E+03 E0= -.61807568E+03  d E =-.316458E-19
```

The transitions use 656 bands on a 3×4×3 mesh, and are amplified 1e+07 times. These are VASP's rows round the strongest, with the energy in eV on its own scale and ε₂ along xx, yy and zz, cut of the off-diagonal columns, which aren't used:

```
  16878.861688363446      0.529741714365      0.442262926989      0.155829501711
  16878.886664667800      0.668417347584      0.542015530777      0.192054082261
  16878.911640972150      0.743913173101      0.651060307619      0.235289222451
  16878.936617276500      0.772667309122      0.769572348056      0.251005874367
  16878.961593580854      0.806676288660      0.927504193936      0.244789573342
  16878.986569885205      0.791308142941      1.119540457417      0.235996866700
  16879.011546189558      0.646920097968      1.296273846841      0.241116242962
  16879.036522493909      0.427610272627      1.336409229554      0.265205443140
  16879.061498798263      0.252186133913      1.100087565888      0.273697186334
  16879.086475102613      0.185669284887      0.712687626234      0.239839224584
  16879.111451406967      0.227268310987      0.491393398166      0.194915324842
  16879.136427711317      0.313615509474      0.524312127970      0.174646786720
  16879.161404015671      0.379841128011      0.635328849523      0.177914229716
```

In the strongest row the mean of xx, yy and zz is 0.728, so before any further broadening σ = 16879.0 eV × (0.728/1e+07) × 775 Å³/(ħc = 1973.3 eV Å) = 0.0483 Mb, as 1 Å² is 100 Mb. The table's scale differs from the bands' by a constant, and on theirs that row is at 15.73 eV.

With the PAW file's arbitrary constant, the hole changes the energy by (-618.076) − (-859.647) = 241.571 eV, and the lowest empty level is at 4.487 eV. So on the scale with that constant, which isn't the photon's energy, the transitions begin at 246.058 eV. This site stands for Y1.

A hole in Y2's 1s shell, on a 2×3×2 mesh. The settings with the hole are below, and then the last cycles without it and with it.

```
ENCUT = 450
LREAL = Auto
NBANDS = 228
ISMEAR = 0
SIGMA = 0.03
METAGGA = R2SCAN
ICORELEVEL = 2
CLNT = 4
CLN = 1
CLL = 0
CLZ = 1
NELECT = 432.0

       N       E                     dE             d eps       ncg     rms          rms(c)
DAV:   7    -0.859646634507E+03    0.44650E-03   -0.26741E-03  3632   0.153E-01    0.939E-02
DAV:   8    -0.859646585491E+03    0.49016E-04   -0.42675E-04  3120   0.516E-02
   1 F= -.85964659E+03 E0= -.85964659E+03  d E =-.642261E-35
the core state eigenenergies are
  75-  1s -16943.2750  2s  -2332.3275  2p  -2080.4528  3s   -372.9422  3p   -289.9492
       3d   -152.9318

       N       E                     dE             d eps       ncg     rms          rms(c)
DAV:  20    -0.617546448596E+03    0.22062E-03   -0.85400E-04  3704   0.863E-02    0.956E-02
DAV:  21    -0.617546399619E+03    0.48976E-04   -0.17326E-04  2336   0.374E-02
   1 F= -.61754640E+03 E0= -.61754640E+03  d E =-.175054E-11
```

The transitions use 656 bands on a 3×4×3 mesh, and are amplified 1e+07 times. These are VASP's rows round the strongest, with the energy in eV on its own scale and ε₂ along xx, yy and zz, cut of the off-diagonal columns, which aren't used:

```
  16879.389760801052      0.505551452381      0.357187654145      0.319248733512
  16879.414741555673      0.551890689866      0.325852729646      0.279477251636
  16879.439722310290      0.636093051591      0.331797660882      0.238147380960
  16879.464703064910      0.718875080962      0.367787742080      0.236683766257
  16879.489683819527      0.780290247019      0.428469854076      0.274012446229
  16879.514664574148      0.830787462046      0.469262693773      0.314158025069
  16879.539645328769      0.863790604219      0.447459488187      0.316020637339
  16879.564626083386      0.809285416516      0.386211127596      0.285143430556
  16879.589606838006      0.649935231449      0.332438968886      0.259244856221
  16879.614587592623      0.507139071179      0.296239327312      0.252675162974
  16879.639568347244      0.482059412228      0.273180865723      0.255763294277
  16879.664549101861      0.515082541970      0.261863662644      0.257685008948
  16879.689529856481      0.514152838596      0.256100443777      0.265341270409
```

In the strongest row the mean of xx, yy and zz is 0.542, so before any further broadening σ = 16879.5 eV × (0.542/1e+07) × 775 Å³/(ħc = 1973.3 eV Å) = 0.036 Mb, as 1 Å² is 100 Mb. The table's scale differs from the bands' by a constant, and on theirs that row is at 16.26 eV.

With the PAW file's arbitrary constant, the hole changes the energy by (-617.546) − (-859.647) = 242.100 eV, and the lowest empty level is at 4.220 eV. So on the scale with that constant, which isn't the photon's energy, the transitions begin at 246.320 eV. This site stands for Y2.

A hole in Y3's 1s shell, on a 2×3×2 mesh. The settings with the hole are below, and then the last cycles without it and with it.

```
ENCUT = 450
LREAL = Auto
NBANDS = 228
ISMEAR = 0
SIGMA = 0.03
METAGGA = R2SCAN
ICORELEVEL = 2
CLNT = 4
CLN = 1
CLL = 0
CLZ = 1
NELECT = 432.0

       N       E                     dE             d eps       ncg     rms          rms(c)
DAV:   7    -0.859646634507E+03    0.44650E-03   -0.26741E-03  3632   0.153E-01    0.939E-02
DAV:   8    -0.859646585491E+03    0.49017E-04   -0.42675E-04  3120   0.516E-02
   1 F= -.85964659E+03 E0= -.85964659E+03  d E =-.642261E-35
the core state eigenenergies are
  75-  1s -16942.9742  2s  -2332.0336  2p  -2080.1578  3s   -372.6645  3p   -289.6716
       3d   -152.6540

       N       E                     dE             d eps       ncg     rms          rms(c)
DAV:  16    -0.617829283831E+03   -0.15541E-03   -0.16947E-03  4176   0.961E-02    0.845E-02
DAV:  17    -0.617829267138E+03    0.16693E-04   -0.86791E-05  2112   0.331E-02
   1 F= -.61782927E+03 E0= -.61782927E+03  d E =-.110315E-10
```

The transitions use 656 bands on a 3×4×3 mesh, and are amplified 1e+07 times. These are VASP's rows round the strongest, with the energy in eV on its own scale and ε₂ along xx, yy and zz, cut of the off-diagonal columns, which aren't used:

```
  16878.845737258212      0.590633209308      0.466986426205      0.136668407154
  16878.870714794703      0.609575585242      0.433537474295      0.128259218115
  16878.895692331189      0.738880014191      0.405041162127      0.134655704701
  16878.920669867679      0.977535960799      0.431821394202      0.168601446604
  16878.945647404169      1.245867212949      0.517757605768      0.208407508789
  16878.970624940655      1.464678968634      0.610974755455      0.223684107781
  16878.995602477145      1.514155723873      0.664351567918      0.215468949546
  16879.020580013635      1.319346533929      0.691418536268      0.200548295744
  16879.045557550122      1.004083863677      0.767510074480      0.182981051025
  16879.070535086612      0.757074695005      0.933822957725      0.163761387537
  16879.095512623102      0.637959182719      1.074186512925      0.146534433698
  16879.120490159588      0.583790608904      0.997754838692      0.130917808171
  16879.145467696078      0.547637344936      0.730251685571      0.121481576362
```

In the strongest row the mean of xx, yy and zz is 0.798, so before any further broadening σ = 16879.0 eV × (0.798/1e+07) × 775 Å³/(ħc = 1973.3 eV Å) = 0.0529 Mb, as 1 Å² is 100 Mb. The table's scale differs from the bands' by a constant, and on theirs that row is at 15.72 eV.

With the PAW file's arbitrary constant, the hole changes the energy by (-617.829) − (-859.647) = 241.817 eV, and the lowest empty level is at 4.398 eV. So on the scale with that constant, which isn't the photon's energy, the transitions begin at 246.215 eV. This site stands for Y3.

### GaBO3, a competing phase

Within 0.02 Å its space group is R-3c, and its cell of 10 atoms has these vectors in Å, which fix x, y and z: a₁ = (-2.2849, 3.9575, 0.0000); a₂ = (2.2849, 3.9575, 0.0000); a₃ = (-2.2849, -1.3192, -4.7196). Each atom's number in VASP's tables for this cell (a supercell has its own), its site and its fractional coordinates are:

(This output is printed above, under “Core-level photoemission of Y3Ga5B8O24, polymorph F1”.)

(This table is printed above, under “NMR shieldings of Y3Ga5B8O24, polymorph F1”.)

Its holes are made in a supercell of 60 atoms, in which a hole's images lie at least 8.4 Å away. The electron leaves the cell, whose charge a uniform background cancels.

With this electronic permittivity, from r²SCAN for independent particles, the images' energy is 0.775 eV.

(This output is printed above, under “Core-level photoemission of Y3Ga5B8O24, polymorph F1”.)

A hole in B1's 1s shell, on a 2×3×2 mesh. The settings with the hole are below, and then the last cycles without it and with it.

(This output is printed above, under “Core-level photoemission of Y3Ga5B8O24, polymorph F1”.)

The transitions use 448 bands on a 3×4×4 mesh, and are amplified 1000 times. These are VASP's rows round the strongest, with the energy in eV on its own scale and ε₂ along xx, yy and zz, cut of the off-diagonal columns, which aren't used:

```
    187.977220909337      0.000001774772      0.000003073547      0.781413141187
    187.996914076522      0.000007521021      0.000013152917      3.455239286889
    188.016607243706      0.000023872571      0.000041981913     11.463895612731
    188.036300410891      0.000056711182      0.000100060097     28.536621787889
    188.055993578075      0.000100722220      0.000178263519     53.275795936549
    188.075686745260      0.000133585481      0.000237587948     74.551604898802
    188.095379912444      0.000132151026      0.000237021462     78.135263511376
    188.115073079629      0.000097411609      0.000177032014     61.277340014295
    188.134766246813      0.000053457152      0.000098982715     35.922275274862
    188.154459413998      0.000021825390      0.000041408833     15.723393359034
    188.174152581182      0.000006626105      0.000012950499      5.132436732288
    188.193845748367      0.000001495309      0.000003024463      1.247819225823
    188.213538915551      0.000000250757      0.000000526737      0.225671739249
```

In the strongest row the mean of xx, yy and zz is 26, so before any further broadening σ = 188.1 eV × (26/1000) × 512 Å³/(ħc = 1973.3 eV Å) = 127 Mb, as 1 Å² is 100 Mb. The table's scale differs from the bands' by a constant, and on theirs that row is at 5.34 eV.

With the PAW file's arbitrary constant, the hole changes the energy by (-606.031) − (-583.732) = -22.299 eV, and the lowest empty level is at 5.307 eV. So on the scale with that constant, which isn't the photon's energy, the transitions begin at -16.992 eV. This site stands for B1.

A hole in O1's 1s shell, on a 2×3×2 mesh. The settings with the hole are below, and then the last cycles without it and with it.

(This output is printed above, under “Core-level photoemission of Y3Ga5B8O24, polymorph F1”.)

The transitions use 448 bands on a 3×4×4 mesh, and are amplified 10000 times. These are VASP's rows round the strongest, with the energy in eV on its own scale and ε₂ along xx, yy and zz, cut of the off-diagonal columns, which aren't used:

```
    523.173901748605      1.477285972941      0.681730777753      2.780197963656
    523.195331972423      1.519051853766      0.728110513440      3.562608297983
    523.216762196242      1.483382939853      0.741723480015      3.954337283703
    523.238192420060      1.440470193092      0.752245729281      4.233019361240
    523.259622643879      1.446508936279      0.778339464383      4.750785831572
    523.281052867697      1.459329934071      0.794672126857      5.367179927023
    523.302483091515      1.397806188793      0.756749380227      5.654828564591
    523.323913315334      1.254330577046      0.650032026374      5.490826501717
    523.345343539152      1.107086317668      0.517100534307      5.184228391711
    523.366773762971      1.043223060823      0.430937837788      5.128658384641
    523.388203986789      1.092190566064      0.437318410796      5.384085580378
    523.409634210608      1.210306996702      0.522456715470      5.590811530332
    523.431064434426      1.324363946834      0.624744404634      5.433375318374
```

In the strongest row the mean of xx, yy and zz is 2.6, so before any further broadening σ = 523.3 eV × (2.6/10000) × 512 Å³/(ħc = 1973.3 eV Å) = 3.54 Mb, as 1 Å² is 100 Mb. The table's scale differs from the bands' by a constant, and on theirs that row is at 8.60 eV.

With the PAW file's arbitrary constant, the hole changes the energy by (-713.814) − (-583.743) = -130.071 eV, and the lowest empty level is at 7.031 eV. So on the scale with that constant, which isn't the photon's energy, the transitions begin at -123.040 eV. This site stands for O1.

A hole in Ga1's 1s shell, on a 2×3×2 mesh. The settings with the hole are below, and then the last cycles without it and with it.

```
ENCUT = 450
LREAL = Auto
NBANDS = 158
ISMEAR = 0
SIGMA = 0.03
NELECT = 298.0
METAGGA = R2SCAN
ICORELEVEL = 2
CLNT = 3
CLN = 1
CLL = 0
CLZ = 1

       N       E                     dE             d eps       ncg     rms          rms(c)
DAV:   5    -0.583589379298E+03   -0.73537E-04   -0.39979E-03  3256   0.237E-01    0.558E-02
DAV:   6    -0.583589407394E+03   -0.28096E-04   -0.14232E-04  1824   0.499E-02
   1 F= -.58358941E+03 E0= -.58358941E+03  d E =-.270109E-21
the core state eigenenergies are
  49-  1s -10286.0232  2s  -1274.4030  2p  -1112.1995  3s   -147.9958  3p    -97.9545

       N       E                     dE             d eps       ncg     rms          rms(c)
DAV:  13    -0.719599155943E+03    0.10646E-03   -0.13191E-03  3304   0.155E-01    0.215E-02
DAV:  14    -0.719599161595E+03   -0.56525E-05   -0.15126E-04  1760   0.589E-02
   1 F= -.71959916E+03 E0= -.71959916E+03  d E =-.246750E-14
```

The transitions use 448 bands on a 3×4×4 mesh, and are amplified 4e+06 times. These are VASP's rows round the strongest, with the energy in eV on its own scale and ε₂ along xx, yy and zz, cut of the off-diagonal columns, which aren't used:

```
  10240.488878290662      4.548737417474      5.289582456206      1.271037400784
  10240.513351294403      3.562591004389      4.898173915096      2.488625489966
  10240.537824298146      2.709097829714      4.329458020016      4.637731158544
  10240.562297301887      2.473578851389      4.339660149084      7.411818554960
  10240.586770305630      2.959961263779      5.360963420849      9.624182528069
  10240.611243309371      4.160618484569      6.579333656354     10.238399820413
  10240.635716313114      5.569256987899      7.223387237170      9.492855001476
  10240.660189316855      6.099174100490      7.119083944548      8.102687407909
  10240.684662320598      5.147616171152      6.043908934941      6.313494540691
  10240.709135324340      3.364600842209      4.295776440640      4.337608262081
  10240.733608328082      1.980381640961      2.867574223903      2.782335847346
  10240.758081331824      1.444955339052      2.173387925948      2.170836265017
  10240.782554335567      1.379488336532      1.857998602710      2.518815080050
```

In the strongest row the mean of xx, yy and zz is 7.43, so before any further broadening σ = 10240.6 eV × (7.43/4e+06) × 512 Å³/(ħc = 1973.3 eV Å) = 0.494 Mb, as 1 Å² is 100 Mb. The table's scale differs from the bands' by a constant, and on theirs that row is at 11.81 eV.

With the PAW file's arbitrary constant, the hole changes the energy by (-719.599) − (-583.589) = -136.010 eV, and the lowest empty level is at 6.099 eV. So on the scale with that constant, which isn't the photon's energy, the transitions begin at -129.911 eV. This site stands for Ga1.

### YBO3, a competing phase

Within 0.02 Å its space group is C2/c, and its cell of 30 atoms has these vectors in Å, which fix x, y and z: a₁ = (5.6488, -3.2672, 0.0008); a₂ = (5.6488, 3.2672, 0.0008); a₃ = (-3.7003, 0.0000, 8.8058). Each atom's number in VASP's tables for this cell (a supercell has its own), its site and its fractional coordinates are:

(This output is printed above, under “Core-level photoemission of Y3Ga5B8O24, polymorph F1”.)

(This table is printed above, under “NMR shieldings of Y3Ga5B8O24, polymorph F1”.)

Its holes are made in a supercell of 90 atoms, in which a hole's images lie at least 9.6 Å away. The electron leaves the cell, whose charge a uniform background cancels.

With this electronic permittivity, from r²SCAN for independent particles, the images' energy is 0.619 eV.

(This output is printed above, under “Core-level photoemission of Y3Ga5B8O24, polymorph F1”.)

A hole in B1's 1s shell, on a 2×2×2 mesh. The settings with the hole are below, and then the last cycles without it and with it.

(This output is printed above, under “Core-level photoemission of Y3Ga5B8O24, polymorph F1”.)

The transitions use 848 bands on a 3×3×3 mesh, and are amplified 1000 times. These are VASP's rows round the strongest, with the energy in eV on its own scale and ε₂ along xx, yy and zz, cut of the off-diagonal columns, which aren't used:

```
    191.496999561374      1.521154332184      1.824000997588      0.148807892231
    191.520633618332      1.572506934589      1.946164107413      0.130924479769
    191.544267675290      1.776337877377      2.102845734356      0.118513207059
    191.567901732248      2.080186744494      2.393691580594      0.120872555292
    191.591535789206      2.286086219752      2.786256983547      0.131625698977
    191.615169846164      2.310633115458      3.124001572290      0.136334805085
    191.638803903122      2.270449379636      3.182222604438      0.125927981407
    191.662437960080      2.331110216598      2.892362989259      0.103738006727
    191.686072017038      2.523321299257      2.395449609455      0.080796259560
    191.709706073997      2.709514741599      1.872846280762      0.068495622488
    191.733340130955      2.767066345219      1.496848037086      0.071815042316
    191.756974187913      2.705578818276      1.413910086364      0.088192117691
    191.780608244871      2.554662730347      1.656120080971      0.114141590627
```

In the strongest row the mean of xx, yy and zz is 1.86, so before any further broadening σ = 191.6 eV × (1.86/1000) × 975 Å³/(ħc = 1973.3 eV Å) = 17.6 Mb, as 1 Å² is 100 Mb. The table's scale differs from the bands' by a constant, and on theirs that row is at 8.88 eV.

With the PAW file's arbitrary constant, the hole changes the energy by (-1147.617) − (-1125.956) = -21.661 eV, and the lowest empty level is at 7.700 eV. So on the scale with that constant, which isn't the photon's energy, the transitions begin at -13.961 eV. This site stands for B1, B2.

A hole in O2's 1s shell, on a 2×2×2 mesh. The settings with the hole are below, and then the last cycles without it and with it.

(This output is printed above, under “Core-level photoemission of Y3Ga5B8O24, polymorph F1”.)

The transitions use 848 bands on a 3×3×3 mesh, and are amplified 10000 times. These are VASP's rows round the strongest, with the energy in eV on its own scale and ε₂ along xx, yy and zz, cut of the off-diagonal columns, which aren't used:

```
    522.162080438576      0.002271751267      0.010073434193      0.000329777141
    522.186054610549      0.017805760658      0.077974736759      0.002780529897
    522.210028782523      0.092223936739      0.396509370846      0.016059094466
    522.234002954496      0.318629614066      1.328488481135      0.064990032663
    522.257977126469      0.746357219558      2.938697719597      0.190968981504
    522.281951298442      1.225894520882      4.303474461495      0.428518674112
    522.305925470415      1.513720596086      4.203390412182      0.770991977344
    522.329899642389      1.575012865401      2.798989365974      1.131734138555
    522.353873814362      1.526013378684      1.342160881418      1.332680728034
    522.377847986335      1.367139551600      0.517122433606      1.231449114091
    522.401822158308      1.062697078907      0.204231462327      0.889148911564
    522.425796330282      0.741285576918      0.160945857237      0.526911166129
    522.449770502255      0.553107184934      0.246651611640      0.309490810862
```

In the strongest row the mean of xx, yy and zz is 2.16, so before any further broadening σ = 522.3 eV × (2.16/10000) × 975 Å³/(ħc = 1973.3 eV Å) = 5.58 Mb, as 1 Å² is 100 Mb. The table's scale differs from the bands' by a constant, and on theirs that row is at 7.60 eV.

With the PAW file's arbitrary constant, the hole changes the energy by (-1256.317) − (-1125.992) = -130.325 eV, and the lowest empty level is at 7.567 eV. So on the scale with that constant, which isn't the photon's energy, the transitions begin at -122.758 eV. This site stands for O1, O2, O3.

A hole in O5's 1s shell, on a 2×2×2 mesh. The settings with the hole are below, and then the last cycles without it and with it.

(This output is printed above, under “Core-level photoemission of Y3Ga5B8O24, polymorph F1”.)

The transitions use 848 bands on a 3×3×3 mesh, and are amplified 10000 times. These are VASP's rows round the strongest, with the energy in eV on its own scale and ε₂ along xx, yy and zz, cut of the off-diagonal columns, which aren't used:

```
    528.173520095738      1.588332894480      0.514385765704      0.593594248386
    528.197456680466      1.622744203725      0.417292548717      0.398890044420
    528.221393265194      2.312639720638      0.355239037090      0.299018192095
    528.245329849922      3.324027917566      0.341356436159      0.256250134560
    528.269266434650      4.251295088328      0.385600022645      0.236715993966
    528.293203019378      4.920727655566      0.470112392304      0.230980067340
    528.317139604107      5.187851336143      0.533327586057      0.250514348164
    528.341076188835      4.886979840985      0.539033000897      0.305626371678
    528.365012773563      4.190981417836      0.538687073882      0.375692189140
    528.388949358291      3.577845920056      0.578064626283      0.406440068682
    528.412885943019      3.259199016171      0.604411517094      0.363717551621
    528.436822527747      3.030522249899      0.567004265159      0.288223143928
    528.460759112475      2.751725879287      0.535804772675      0.261056094428
```

In the strongest row the mean of xx, yy and zz is 1.99, so before any further broadening σ = 528.3 eV × (1.99/10000) × 975 Å³/(ħc = 1973.3 eV Å) = 5.2 Mb, as 1 Å² is 100 Mb. The table's scale differs from the bands' by a constant, and on theirs that row is at 13.61 eV.

With the PAW file's arbitrary constant, the hole changes the energy by (-1255.388) − (-1125.991) = -129.396 eV, and the lowest empty level is at 7.681 eV. So on the scale with that constant, which isn't the photon's energy, the transitions begin at -121.716 eV. This site stands for O4, O5.

A hole in Y2's 1s shell, on a 2×2×2 mesh. The settings with the hole are below, and then the last cycles without it and with it.

```
ENCUT = 450
LREAL = Auto
NBANDS = 302
ISMEAR = 0
SIGMA = 0.03
METAGGA = R2SCAN
ICORELEVEL = 2
CLNT = 3
CLN = 1
CLL = 0
CLZ = 1
NELECT = 576.0

       N       E                     dE             d eps       ncg     rms          rms(c)
DAV:   6    -0.112599426054E+04    0.14723E-03   -0.23466E-03  5656   0.110E-01    0.915E-02
DAV:   7    -0.112599426202E+04   -0.14777E-05   -0.47860E-04  4416   0.502E-02
   1 F= -.11259943E+04 E0= -.11259943E+04  d E =-.756024E-20
the core state eigenenergies are
  73-  1s -16942.8236  2s  -2331.8637  2p  -2079.9899  3s   -372.4760  3p   -289.4827
       3d   -152.4646

       N       E                     dE             d eps       ncg     rms          rms(c)
DAV:  11    -0.884480359773E+03    0.12761E-04   -0.15849E-03  4896   0.954E-02    0.912E-02
DAV:  12    -0.884480334179E+03    0.25594E-04   -0.15728E-04  3088   0.326E-02
   1 F= -.88448033E+03 E0= -.88448033E+03  d E =-.761187E-35
```

The transitions use 848 bands on a 3×3×3 mesh, and are amplified 1e+07 times. These are VASP's rows round the strongest, with the energy in eV on its own scale and ε₂ along xx, yy and zz, cut of the off-diagonal columns, which aren't used:

```
  16880.857974703351      0.234229440497      0.330452710970      0.201200705464
  16880.882938173832      0.222014910111      0.296314999927      0.178867759419
  16880.907901644314      0.226660089529      0.275520177449      0.146405604537
  16880.932865114795      0.261385758321      0.273456817085      0.133946523227
  16880.957828585277      0.326438875099      0.310201255411      0.147000652511
  16880.982792055758      0.387578627526      0.376703021269      0.171517267797
  16881.007755526240      0.403763961026      0.410920439251      0.186215714686
  16881.032718996721      0.368455045067      0.368151633778      0.176887993778
  16881.057682467203      0.312083599396      0.287407663571      0.154133442981
  16881.082645937684      0.273163996147      0.242078458615      0.144980588178
  16881.107609408165      0.269545292927      0.246792573023      0.164570576820
  16881.132572878647      0.281443745475      0.258052164775      0.193274197483
  16881.157536349128      0.284882582546      0.248127435882      0.200607070566
```

In the strongest row the mean of xx, yy and zz is 0.334, so before any further broadening σ = 16881.0 eV × (0.334/1e+07) × 975 Å³/(ħc = 1973.3 eV Å) = 0.0278 Mb, as 1 Å² is 100 Mb. The table's scale differs from the bands' by a constant, and on theirs that row is at 17.73 eV.

With the PAW file's arbitrary constant, the hole changes the energy by (-884.480) − (-1125.994) = 241.514 eV, and the lowest empty level is at 4.885 eV. So on the scale with that constant, which isn't the photon's energy, the transitions begin at 246.399 eV. This site stands for Y1, Y2.

### The spectra

Each is the mean over directions and sites, broadened by a Gaussian of 0.7 eV and a Lorentzian of 0.4 eV. Energies are counted from where the reference's curve first reaches half its greatest height. Two crystals' maxima need not be the same features. So the reference's whole curve is moved, in steps of 0.01 eV up to 4 either way, and scaled, until it fits the other best by least squares, leaving out the last 4 eV. The misfit is the root mean square of what is left, as a share of the curve's own, and the shift is given only where that is under 15%. Transitions are kept up to 20 eV above the lowest empty level, or until bands run out, so an edge with weak low states ends soon after its main peak. A charged cell's images would raise a tightly bound final state by their energy and lower a free one by as much, so they aren't corrected for. The error bar is the largest of the difference between two crystals' image energies, the fit's own uncertainty, taken as half the range of shifts whose misfit is within a tenth of the best, and the spectra's step of 0.05 eV. In F1-1 these sites' edges stand in for their element's other sites: B2 and B3 (of 4 sites); O2, O7 and O11 (of 12 sites).

#### B

The curves' zero, the half height of GaBO3's, lies at -17.44 eV on the scale with the file's constant. The cross-sections are in Mb per atom.

| Energy (eV) | Y3Ga5B8O24 (F1) | GaBO3 | YBO3 |
| --- | --- | --- | --- |
| -2.80 | 0.0787 | 0.074 | 0 |
| -2.55 | 0.0937 | 0.0872 | 0 |
| -2.30 | 0.114 | 0.104 | 0 |
| -2.05 | 0.141 | 0.127 | 0 |
| -1.80 | 0.179 | 0.158 | 0 |
| -1.55 | 0.234 | 0.203 | 0 |
| -1.30 | 0.321 | 0.271 | 0.0116 |
| -1.05 | 0.474 | 0.379 | 0.0199 |
| -0.80 | 0.784 | 0.578 | 0.0293 |
| -0.55 | 1.53 | 1.01 | 0.0374 |
| -0.30 | 3.31 | 2.09 | 0.0447 |
| -0.05 | 6.41 | 4.5 | 0.052 |
| +0.20 | 9.24 | 8.05 | 0.0602 |
| +0.45 | 9.06 | 10.1 | 0.0703 |
| +0.70 | 6.08 | 8.5 | 0.0832 |
| +0.95 | 3.08 | 4.94 | 0.0985 |
| +1.20 | 1.44 | 2.32 | 0.116 |
| +1.45 | 0.766 | 1.12 | 0.139 |
| +1.70 | 0.492 | 0.637 | 0.168 |
| +1.95 | 0.37 | 0.429 | 0.204 |
| +2.20 | 0.322 | 0.329 | 0.252 |
| +2.45 | 0.324 | 0.285 | 0.323 |
| +2.70 | 0.368 | 0.274 | 0.443 |
| +2.95 | 0.472 | 0.287 | 0.671 |
| +3.20 | 0.66 | 0.331 | 1.1 |
| +3.45 | 0.903 | 0.426 | 1.79 |
| +3.70 | 1.09 | 0.585 | 2.77 |
| +3.95 | 1.13 | 0.776 | 4.13 |
| +4.20 | 1.07 | 0.913 | 6.01 |
| +4.45 | 0.992 | 0.925 | 8.27 |
| +4.70 | 0.922 | 0.824 | 10.1 |
| +4.95 | 0.838 | 0.687 | 10.5 |
| +5.20 | 0.756 | 0.584 | 9.46 |
| +5.45 | 0.714 | 0.541 | 7.73 |
| +5.70 | 0.731 | 0.552 | 6.38 |
| +5.95 | 0.809 | 0.602 | 5.86 |
| +6.20 | 0.954 | 0.681 | 6.03 |
| +6.45 | 1.18 | 0.802 | 6.46 |
| +6.70 | 1.47 | 1.03 | 6.8 |
| +6.95 | 1.75 | 1.46 | 6.99 |
| +7.20 | 2.01 | 2.15 | 7.01 |
| +7.45 | 2.3 | 2.95 | 6.55 |
| +7.70 | 2.69 | 3.69 | 5.48 |
| +7.95 | 3.26 | 4.4 | 4.26 |
| +8.20 | 4.05 | 5.23 | 3.48 |
| +8.45 | 5.02 | 6.1 | 3.35 |
| +8.70 | 5.93 | 6.69 | 3.76 |
| +8.95 | 6.56 | 6.66 | 4.38 |
| +9.20 | 6.7 | 5.98 | 4.71 |
| +9.45 | 6.35 | 5.05 | 4.47 |
| +9.70 | 5.79 | 4.46 | 3.8 |
| +9.95 | 5.38 | 4.35 | 3.04 |
| +10.20 | 5.23 | 4.5 | 2.39 |
| +10.45 | 5.32 | 4.67 | 1.91 |
| +10.70 | 5.44 | 4.77 | 1.62 |
| +10.95 | 5.38 | 4.83 | 1.46 |
| +11.20 | 5.08 | 4.9 | 1.36 |
| +11.45 | 4.65 | 4.85 | 1.27 |
| +11.70 | 4.16 | 4.47 | 1.21 |
| +11.95 | 3.62 | 3.74 | 1.21 |
| +12.20 | 3.07 | 2.87 | 1.24 |
| +12.45 | 2.6 | 2.11 | 1.27 |
| +12.70 | 2.24 | 1.59 | 1.31 |
| +12.95 | 2.03 | 1.37 | 1.35 |
| +13.20 | 1.94 | 1.39 | 1.36 |
| +13.45 | 1.91 | 1.51 | 1.35 |
| +13.70 | 1.85 | 1.65 | 1.33 |
| +13.95 | 1.77 | 1.81 | 1.31 |
| +14.20 | 1.66 | 2.01 | 1.3 |
| +14.45 | 1.53 | 2.2 | 1.31 |
| +14.70 | 1.41 | 2.27 | 1.34 |
| +14.95 | 1.31 | 2.12 | 1.38 |
| +15.20 | 1.25 | 1.83 | 1.38 |
| +15.45 | 1.23 | 1.59 | 1.32 |
| +15.70 | 1.22 | 1.5 | 1.26 |
| +15.95 | 1.22 | 1.52 | 1.22 |
| +16.20 | 1.23 | 1.56 | 1.21 |
| +16.45 | 1.22 | 1.58 | 1.22 |
| +16.70 | 1.18 | 1.6 | 1.25 |
| +16.95 | 1.12 | 1.58 | 1.3 |
| +17.20 | 1.08 | 1.5 | 1.35 |
| +17.45 | 1.07 | 1.36 | 1.38 |
| +17.70 | 1.08 | 1.22 | 1.39 |
| +17.95 | 1.09 | 1.14 | 1.4 |
| +18.20 | 1.11 | 1.12 | 1.4 |
| +18.45 | 1.13 | 1.19 | 1.38 |
| +18.70 | 1.15 | 1.32 | 1.34 |
| +18.95 | 1.16 | 1.41 | 1.29 |
| +19.20 |  | 1.42 | 1.25 |
| +19.45 |  |  | 1.22 |
| +19.70 |  |  | 1.22 |
| +19.95 |  |  | 1.22 |
| +20.20 |  |  | 1.19 |
| +20.45 |  |  | 1.14 |
| +20.70 |  |  | 1.08 |
| +20.95 |  |  | 1.02 |
| +21.20 |  |  | 0.961 |
| +21.45 |  |  | 0.911 |
| +21.70 |  |  | 0.867 |
| +21.95 |  |  | 0.837 |
| +22.20 |  |  | 0.822 |

#### O

The curves' zero, the half height of GaBO3's, lies at -122.01 eV on the scale with the file's constant. The cross-sections are in Mb per atom.

| Energy (eV) | Y3Ga5B8O24 (F1) | GaBO3 | YBO3 |
| --- | --- | --- | --- |
| -4.25 | 0.00673 | 0.00552 | 0.00479 |
| -4.00 | 0.00781 | 0.00632 | 0.00588 |
| -3.75 | 0.00915 | 0.00725 | 0.0071 |
| -3.50 | 0.0108 | 0.00835 | 0.00864 |
| -3.25 | 0.0128 | 0.00968 | 0.0104 |
| -3.00 | 0.0154 | 0.0113 | 0.0126 |
| -2.75 | 0.0187 | 0.0133 | 0.0155 |
| -2.50 | 0.0232 | 0.0159 | 0.0195 |
| -2.25 | 0.0297 | 0.0193 | 0.0255 |
| -2.00 | 0.0398 | 0.0241 | 0.0354 |
| -1.75 | 0.0577 | 0.0306 | 0.0546 |
| -1.50 | 0.0926 | 0.0407 | 0.0988 |
| -1.25 | 0.158 | 0.058 | 0.199 |
| -1.00 | 0.268 | 0.0881 | 0.362 |
| -0.75 | 0.433 | 0.14 | 0.498 |
| -0.50 | 0.654 | 0.228 | 0.498 |
| -0.25 | 0.873 | 0.387 | 0.409 |
| +0.00 | 0.974 | 0.664 | 0.355 |
| +0.25 | 0.914 | 1.03 | 0.357 |
| +0.50 | 0.786 | 1.29 | 0.381 |
| +0.75 | 0.686 | 1.24 | 0.415 |
| +1.00 | 0.622 | 0.966 | 0.468 |
| +1.25 | 0.575 | 0.702 | 0.55 |
| +1.50 | 0.538 | 0.548 | 0.643 |
| +1.75 | 0.522 | 0.469 | 0.71 |
| +2.00 | 0.536 | 0.426 | 0.729 |
| +2.25 | 0.572 | 0.413 | 0.708 |
| +2.50 | 0.614 | 0.425 | 0.66 |
| +2.75 | 0.648 | 0.454 | 0.608 |
| +3.00 | 0.677 | 0.502 | 0.583 |
| +3.25 | 0.717 | 0.587 | 0.596 |
| +3.50 | 0.771 | 0.706 | 0.63 |
| +3.75 | 0.82 | 0.812 | 0.664 |
| +4.00 | 0.843 | 0.86 | 0.697 |
| +4.25 | 0.84 | 0.868 | 0.76 |
| +4.50 | 0.831 | 0.874 | 0.888 |
| +4.75 | 0.849 | 0.886 | 1.08 |
| +5.00 | 0.902 | 0.911 | 1.29 |
| +5.25 | 0.964 | 0.97 | 1.43 |
| +5.50 | 0.998 | 1.07 | 1.48 |
| +5.75 | 0.995 | 1.17 | 1.54 |
| +6.00 | 0.98 | 1.22 | 1.61 |
| +6.25 | 0.968 | 1.19 | 1.64 |
| +6.50 | 0.948 | 1.12 | 1.56 |
| +6.75 | 0.917 | 1.09 | 1.43 |
| +7.00 | 0.882 | 1.12 | 1.31 |
| +7.25 | 0.854 | 1.16 | 1.21 |
| +7.50 | 0.854 | 1.17 | 1.11 |
| +7.75 | 0.892 | 1.13 | 1.02 |
| +8.00 | 0.959 | 1.05 | 0.936 |
| +8.25 | 1.05 | 0.993 | 0.88 |
| +8.50 | 1.15 | 0.985 | 0.846 |
| +8.75 | 1.25 | 1.02 | 0.82 |
| +9.00 | 1.31 | 1.1 | 0.788 |
| +9.25 | 1.28 | 1.18 | 0.744 |
| +9.50 | 1.19 | 1.21 | 0.7 |
| +9.75 | 1.06 | 1.11 | 0.664 |
| +10.00 | 0.929 | 0.932 | 0.626 |
| +10.25 | 0.815 | 0.78 | 0.585 |
| +10.50 | 0.725 | 0.694 | 0.549 |
| +10.75 | 0.654 | 0.645 | 0.523 |
| +11.00 | 0.591 | 0.62 | 0.499 |
| +11.25 | 0.533 | 0.612 | 0.464 |
| +11.50 | 0.484 | 0.597 | 0.421 |
| +11.75 | 0.444 | 0.556 | 0.381 |
| +12.00 | 0.413 | 0.49 | 0.351 |
| +12.25 | 0.39 | 0.422 | 0.332 |
| +12.50 | 0.378 | 0.382 | 0.323 |
| +12.75 | 0.376 | 0.379 | 0.322 |
| +13.00 | 0.378 | 0.391 | 0.329 |
| +13.25 | 0.372 | 0.392 | 0.341 |
| +13.50 | 0.352 | 0.377 | 0.355 |
| +13.75 | 0.325 | 0.362 | 0.365 |
| +14.00 | 0.297 | 0.355 | 0.373 |
| +14.25 | 0.273 | 0.349 | 0.377 |
| +14.50 | 0.258 | 0.337 | 0.378 |
| +14.75 | 0.25 | 0.321 | 0.379 |
| +15.00 | 0.247 | 0.303 | 0.379 |
| +15.25 | 0.247 | 0.285 | 0.381 |
| +15.50 | 0.25 | 0.266 | 0.39 |
| +15.75 | 0.256 | 0.244 | 0.413 |
| +16.00 | 0.263 | 0.227 | 0.441 |
| +16.25 | 0.268 | 0.226 | 0.461 |
| +16.50 | 0.267 | 0.24 | 0.469 |
| +16.75 | 0.263 | 0.26 | 0.466 |
| +17.00 | 0.259 | 0.276 | 0.458 |
| +17.25 | 0.257 | 0.278 | 0.452 |
| +17.50 | 0.258 | 0.266 | 0.448 |
| +17.75 |  | 0.25 | 0.446 |
| +18.00 |  |  | 0.445 |

#### Ga

The curves' zero, the half height of GaBO3's, lies at -125.11 eV on the scale with the file's constant. The cross-sections are in Mb per atom.

| Energy (eV) | Y3Ga5B8O24 (F1) | GaBO3 |
| --- | --- | --- |
| -8.25 | 0 | 0 |
| -8.00 | 0 | 0 |
| -7.75 | 0 | 0 |
| -7.50 | 0 | 0 |
| -7.25 | 0 | 0 |
| -7.00 | 0.000174 | 0 |
| -6.75 | 0.000221 | 0 |
| -6.50 | 0.000291 | 0 |
| -6.25 | 0.000402 | 0.000255 |
| -6.00 | 0.000556 | 0.00032 |
| -5.75 | 0.000797 | 0.000397 |
| -5.50 | 0.00118 | 0.000507 |
| -5.25 | 0.00179 | 0.000708 |
| -5.00 | 0.00246 | 0.000963 |
| -4.75 | 0.00276 | 0.00121 |
| -4.50 | 0.00265 | 0.00146 |
| -4.25 | 0.00254 | 0.00173 |
| -4.00 | 0.00277 | 0.00207 |
| -3.75 | 0.00349 | 0.00252 |
| -3.50 | 0.00494 | 0.0032 |
| -3.25 | 0.00766 | 0.00427 |
| -3.00 | 0.0124 | 0.00609 |
| -2.75 | 0.0192 | 0.00931 |
| -2.50 | 0.0264 | 0.0152 |
| -2.25 | 0.032 | 0.0254 |
| -2.00 | 0.0357 | 0.0387 |
| -1.75 | 0.0384 | 0.0494 |
| -1.50 | 0.0417 | 0.0525 |
| -1.25 | 0.0484 | 0.0495 |
| -1.00 | 0.0617 | 0.0469 |
| -0.75 | 0.0825 | 0.0504 |
| -0.50 | 0.107 | 0.0617 |
| -0.25 | 0.13 | 0.0795 |
| +0.00 | 0.144 | 0.105 |
| +0.25 | 0.146 | 0.143 |
| +0.50 | 0.14 | 0.184 |
| +0.75 | 0.131 | 0.209 |
| +1.00 | 0.124 | 0.201 |
| +1.25 | 0.119 | 0.168 |
| +1.50 | 0.115 | 0.133 |
| +1.75 | 0.115 | 0.109 |
| +2.00 | 0.117 | 0.0975 |
| +2.25 | 0.119 | 0.0911 |
| +2.50 | 0.112 | 0.0844 |
| +2.75 | 0.098 | 0.0767 |
| +3.00 | 0.0811 | 0.0699 |
| +3.25 | 0.0658 | 0.0642 |
| +3.50 | 0.0533 | 0.0588 |
| +3.75 | 0.0436 | 0.0542 |
| +4.00 | 0.0369 | 0.0507 |
| +4.25 | 0.0327 | 0.0474 |
| +4.50 | 0.0304 | 0.0434 |
| +4.75 | 0.029 | 0.0384 |
| +5.00 | 0.0279 | 0.0332 |
| +5.25 | 0.0265 | 0.0293 |
| +5.50 | 0.0247 | 0.0271 |
| +5.75 | 0.0226 | 0.0255 |
| +6.00 | 0.0206 | 0.0234 |
| +6.25 | 0.0192 | 0.0204 |
| +6.50 | 0.0187 | 0.0173 |
| +6.75 | 0.0188 | 0.0148 |
| +7.00 | 0.0194 | 0.0138 |
| +7.25 | 0.0196 | 0.0146 |
| +7.50 | 0.0193 | 0.017 |
| +7.75 | 0.0191 | 0.0192 |
| +8.00 | 0.0193 | 0.0196 |
| +8.25 | 0.0198 | 0.0186 |
| +8.50 | 0.02 | 0.0174 |
| +8.75 | 0.0197 | 0.017 |
| +9.00 | 0.0195 | 0.0173 |
| +9.25 | 0.0199 | 0.0172 |
| +9.50 | 0.0206 | 0.0161 |
| +9.75 | 0.0217 | 0.0147 |
| +10.00 | 0.0234 | 0.0144 |
| +10.25 | 0.0259 | 0.0157 |
| +10.50 | 0.0285 | 0.0174 |
| +10.75 | 0.0305 | 0.0189 |
| +11.00 | 0.0319 | 0.0204 |
| +11.25 | 0.0332 | 0.0221 |
| +11.50 | 0.0345 | 0.0247 |
| +11.75 | 0.0356 | 0.0288 |
| +12.00 | 0.0365 | 0.0341 |
| +12.25 | 0.0372 | 0.0388 |
| +12.50 | 0.0375 | 0.0413 |
| +12.75 | 0.0376 | 0.0416 |
| +13.00 | 0.0376 | 0.0408 |
| +13.25 | 0.0369 | 0.039 |
| +13.50 | 0.0349 | 0.0358 |
| +13.75 |  | 0.0321 |
| +14.00 |  | 0.0301 |

#### Y

The curves' zero, the half height of YBO3's, lies at 257.25 eV on the scale with the file's constant. The cross-sections are in Mb per atom.

| Energy (eV) | Y3Ga5B8O24 (F1) | YBO3 |
| --- | --- | --- |
| -14.20 | 0 | 0 |
| -13.95 | 0 | 0 |
| -13.70 | 0 | 0 |
| -13.45 | 0 | 0 |
| -13.20 | 0 | 0 |
| -12.95 | 0 | 0 |
| -12.70 | 0 | 0 |
| -12.45 | 0 | 0 |
| -12.20 | 0 | 0 |
| -11.95 | 0 | 0.000024 |
| -11.70 | 0 | 0.0000365 |
| -11.45 | 0 | 0.0000631 |
| -11.20 | 0 | 0.000116 |
| -10.95 | 0 | 0.00019 |
| -10.70 | 0 | 0.000235 |
| -10.45 | 0 | 0.000224 |
| -10.20 | 0.0000268 | 0.00021 |
| -9.95 | 0.0000346 | 0.000267 |
| -9.70 | 0.0000437 | 0.000416 |
| -9.45 | 0.000054 | 0.000611 |
| -9.20 | 0.0000679 | 0.000759 |
| -8.95 | 0.0000887 | 0.000782 |
| -8.70 | 0.00012 | 0.000669 |
| -8.45 | 0.000164 | 0.000494 |
| -8.20 | 0.000227 | 0.000387 |
| -7.95 | 0.000321 | 0.000424 |
| -7.70 | 0.000461 | 0.00057 |
| -7.45 | 0.000644 | 0.000735 |
| -7.20 | 0.00085 | 0.000868 |
| -6.95 | 0.00106 | 0.00102 |
| -6.70 | 0.00128 | 0.00126 |
| -6.45 | 0.00151 | 0.00163 |
| -6.20 | 0.00171 | 0.00217 |
| -5.95 | 0.0019 | 0.00284 |
| -5.70 | 0.00218 | 0.00341 |
| -5.45 | 0.00267 | 0.00367 |
| -5.20 | 0.00341 | 0.00364 |
| -4.95 | 0.00437 | 0.00352 |
| -4.70 | 0.00547 | 0.00345 |
| -4.45 | 0.00647 | 0.00345 |
| -4.20 | 0.00698 | 0.0035 |
| -3.95 | 0.00679 | 0.00365 |
| -3.70 | 0.00619 | 0.00394 |
| -3.45 | 0.00562 | 0.00429 |
| -3.20 | 0.00536 | 0.00465 |
| -2.95 | 0.00544 | 0.00515 |
| -2.70 | 0.00582 | 0.00601 |
| -2.45 | 0.00654 | 0.00733 |
| -2.20 | 0.00755 | 0.00878 |
| -1.95 | 0.00873 | 0.00969 |
| -1.70 | 0.00992 | 0.00972 |
| -1.45 | 0.011 | 0.00922 |
| -1.20 | 0.012 | 0.00882 |
| -0.95 | 0.0131 | 0.00883 |
| -0.70 | 0.0148 | 0.00916 |
| -0.45 | 0.017 | 0.00947 |
| -0.20 | 0.0197 | 0.00966 |
| +0.05 | 0.0225 | 0.0101 |
| +0.30 | 0.0243 | 0.0114 |
| +0.55 | 0.0246 | 0.0133 |
| +0.80 | 0.0235 | 0.0154 |
| +1.05 | 0.0212 | 0.0171 |
| +1.30 | 0.0183 | 0.0185 |
| +1.55 | 0.0156 | 0.0194 |
| +1.80 | 0.0138 | 0.0198 |
| +2.05 | 0.0127 | 0.0197 |
| +2.30 | 0.0117 | 0.0191 |
| +2.55 | 0.0108 | 0.0186 |
| +2.80 | 0.01 | 0.0183 |
| +3.05 | 0.00934 | 0.0185 |
| +3.30 | 0.00877 | 0.0189 |
| +3.55 | 0.00827 | 0.0189 |
| +3.80 | 0.0079 | 0.018 |
| +4.05 | 0.00777 | 0.0168 |
| +4.30 | 0.0078 | 0.016 |
| +4.55 | 0.00778 | 0.0156 |
| +4.80 | 0.00756 | 0.0154 |
| +5.05 | 0.0071 | 0.0153 |
| +5.30 | 0.00651 | 0.0152 |
| +5.55 | 0.00591 | 0.0152 |
| +5.80 | 0.00545 | 0.0154 |
| +6.05 | 0.00519 | 0.0153 |
| +6.30 | 0.0051 | 0.0149 |
| +6.55 | 0.00503 | 0.0142 |
| +6.80 | 0.0049 | 0.0136 |
| +7.05 | 0.00476 | 0.0132 |
| +7.30 | 0.00474 | 0.0132 |
| +7.55 | 0.00491 | 0.0132 |
| +7.80 |  | 0.0132 |

| Element | Phase | Reference | Up to five most prominent maxima, in eV (height in Mb) | Misfit to the reference (%) | Shift that aligns them (eV) |
| --- | --- | --- | --- | --- | --- |
| B | Y3Ga5B8O24 (F1) | GaBO3 | +0.3 (9.61), +3.9 (1.13), +9.1 (6.71) | 17.7 | shapes differ |
| B | GaBO3 | GaBO3 | +0.4 (10.1), +4.3 (0.937), +8.8 (6.77), +11.3 (4.91), +14.6 (2.27) | the reference |  |
| B | YBO3 | GaBO3 | +4.9 (10.6), +7.1 (7.04), +9.2 (4.71) | 28.0 | shapes differ |
| O | Y3Ga5B8O24 (F1) | GaBO3 | +0.0 (0.974), +5.6 (1), +9.0 (1.31) | 16.1 | shapes differ |
| O | GaBO3 | GaBO3 | +0.6 (1.31), +6.0 (1.22), +7.4 (1.17), +9.4 (1.21) | the reference |  |
| O | YBO3 | GaBO3 | -0.6 (0.516), +2.0 (0.729), +6.2 (1.64) | 32.5 | shapes differ |
| Ga | Y3Ga5B8O24 (F1) | GaBO3 | +0.2 (0.147), +12.9 (0.0377) | 25.3 | shapes differ |
| Ga | GaBO3 | GaBO3 | +0.8 (0.21), +12.6 (0.0417) | the reference |  |
| Y | Y3Ga5B8O24 (F1) | YBO3 | -4.1 (0.00699), +0.5 (0.0247) | 27.1 | shapes differ |
| Y | YBO3 | YBO3 | -1.8 (0.00981), +1.9 (0.0198), +3.4 (0.019) | the reference |  |

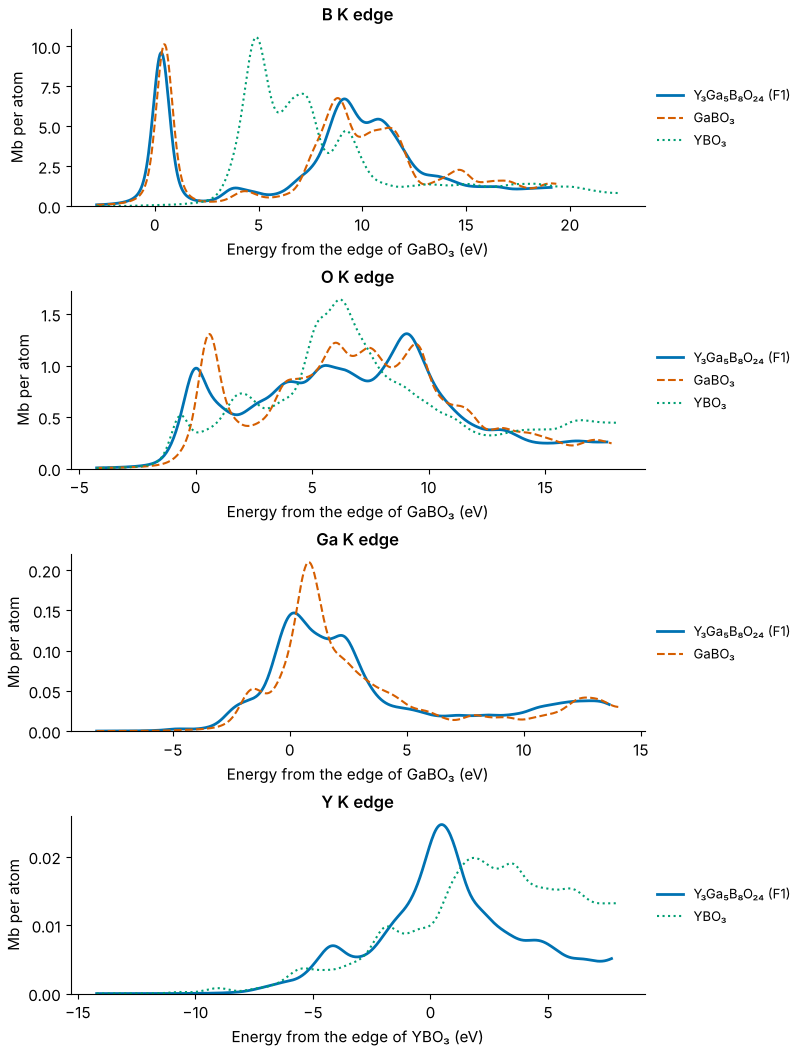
The K edges of a powder of Y3Ga5B8O24 (F1) and of its competing phases, with a whole core hole, in r²SCAN. Lines are broadened by a Gaussian of 0.7 eV and a Lorentzian of 0.4 eV. The hole's lifetime isn't included, and would blur a heavy element's edge much more.

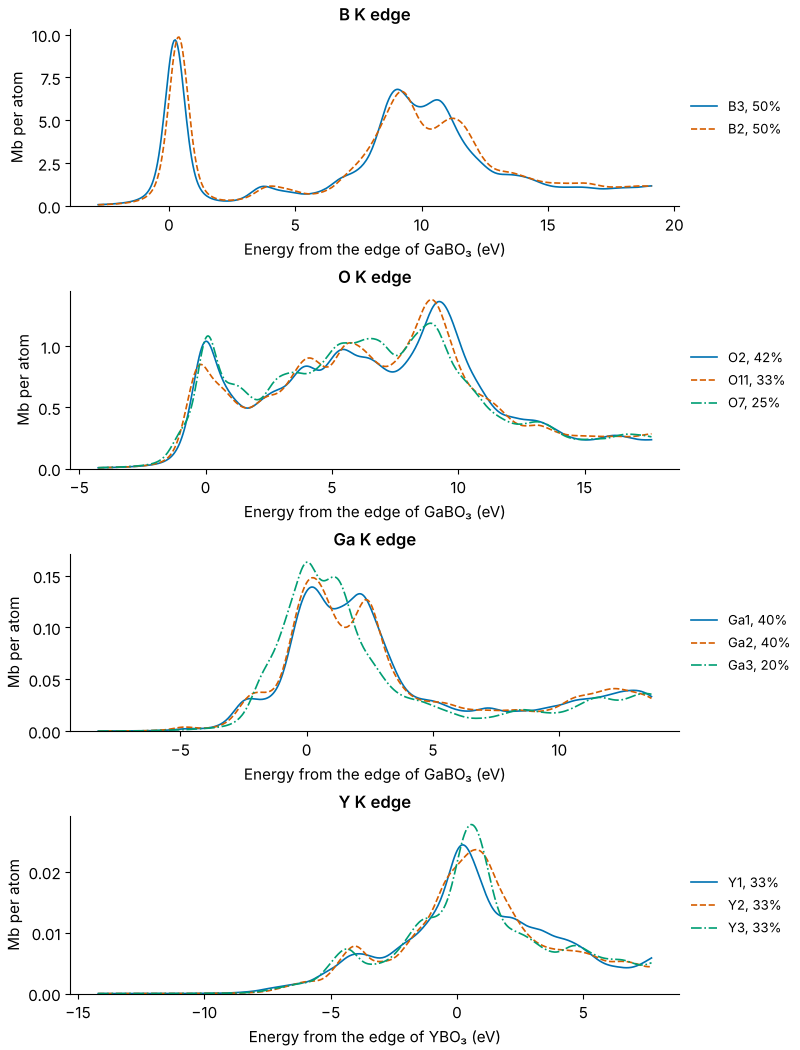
The K edges of single sites of Y3Ga5B8O24 (F1-1), each with the share of the element's atoms that it stands for.

Each is the whole time from the start to the converged result. Like runs can differ several times over from one machine to another.

```
```

## Adsorption of small molecules on Y₃Ga₅B₈O₂₄, polymorph F1

### Set-up

The slabs are cut from polymorph F1, in its state F1-1, as DFT relaxed it. Its indices are those of the surface energies.

The adsorption energy is E = E_both − E_slab − E_molecule, which is negative where the molecule binds. It bears on how the crystal takes to air, and on its use as a sensor or a catalyst.

The face is (100), on its best cut. It is the upper side of the (100) slab, whose other side differs and isn't searched. It is in a slab of 80 atoms whose surface cell is 8.16 by 10.49 Å at 74.6°, with one molecule in it. The sites are searched in PET-MAD, an open machine-learned potential trained on r²SCAN, with the D3 dispersion correction added. In each try the molecule is turned at random, lowered at a random place until it touches, and relaxed together with 38 of the slab's atoms. Those over 4 Å under the top are held. Water is also started split, as OH and H. A molecule counts as split if its own bonds have changed. After each try the molecule is taken away and the face relaxed again. If that lies over 0.05 eV under the clean face, the molecule has also set off a change of the face, and E_slab is the changed face's energy. A try doesn't count if it gains over 6 eV, if it only swaps an H with the slab, or if the molecule or a piece of it ends over 4.5 Å from the slab.

### The search

PET-MAD returned −652.6123 eV for the clean slab, and the following for the molecules alone.

| Molecule | Energy (eV) | Bonds (Å) |
| --- | --- | --- |
| H₂O | −15.3019 | O–H 0.96, O–H 0.96 |
| CO₂ | −24.7570 | C–O 1.16, C–O 1.16 |
| CO | −16.0395 | O–C 1.13 |
| NH₃ | −20.7768 | N–H 1.01, N–H 1.01, N–H 1.01 |

#### H₂O

The contacts are the shortest distance from each of the molecule's elements to the slab, and name the molecule's atom first. The height is its mean above the face's outermost atom.

| Started | Ended | Energy (eV) | E_slab (eV) | Adsorption energy (eV) | Its bonds (Å) | Closest contacts (Å) | Height (Å) | Face's largest move (Å) | Counts |
| --- | --- | --- | --- | --- | --- | --- | --- | --- | --- |
| whole | whole | −669.3572 | −652.6123 | −1.443 | O–H 0.97, O–H 0.99 | H–O 1.76, O–Y 2.37 | 1.05 | 0.14 | yes |
| whole | whole | −669.3558 | −652.6123 | −1.442 | O–H 0.97, O–H 1.00 | H–O 1.74, O–Y 2.37 | 1.07 | 0.14 | yes |
| whole | whole | −669.3547 | −652.6123 | −1.440 | O–H 0.97, O–H 0.99 | H–O 1.77, O–Y 2.37 | 1.05 | 0.14 | yes |
| whole | whole | −669.3405 | −652.6123 | −1.426 | O–H 0.96, O–H 0.99 | H–O 1.86, O–Y 2.38 | 1.18 | 0.15 | yes |
| whole | whole | −669.2621 | −652.6123 | −1.348 | O–H 0.96, O–H 0.99 | H–O 1.90, O–Y 2.44 | 0.88 | 0.15 | yes |
| split | split | −669.2485 | −652.6123 | −1.334 | O–H 0.96 | H–O 0.96, O–Y 2.01 | 1.23 | 0.31 | yes, though still falling |
| split | whole | −669.2333 | −652.6123 | −1.319 | O–H 0.96, O–H 0.99 | H–O 1.97, O–Y 2.42 | 1.18 | 0.16 | yes |
| whole | whole | −669.1624 | −652.6123 | −1.248 | O–H 0.96, O–H 0.98 | H–O 1.98, O–Y 2.47 | 0.95 | 0.13 | yes |
| whole | whole | −669.1622 | −652.6123 | −1.248 | O–H 0.96, O–H 0.98 | H–O 2.01, O–Y 2.46 | 0.95 | 0.13 | yes |
| split | whole | −669.1620 | −652.6123 | −1.248 | O–H 0.96, O–H 0.98 | H–O 1.98, O–Y 2.47 | 0.95 | 0.14 | yes |
| split | split | −669.1584 | −652.6123 | −1.244 | O–H 0.97 | H–O 0.96, O–Ga 1.95 | 0.56 | 1.14 | yes |
| whole | split | −669.0999 | −652.6123 | −1.186 | O–H 0.96 | H–O 0.97, O–Ga 2.05 | 0.85 | 0.53 | yes |
| whole | split | −669.0993 | −652.6123 | −1.185 | O–H 0.96 | H–O 0.97, O–Ga 2.05 | 0.85 | 0.52 | yes |
| whole | whole | −669.0609 | −652.6123 | −1.147 | O–H 0.97, O–H 0.98 | H–O 1.91, O–Y 2.39 | 1.56 | 0.08 | yes |
| whole | whole | −669.0469 | −652.6123 | −1.133 | O–H 0.96, O–H 1.04 | H–O 1.44, O–Ga 2.01 | 0.89 | 0.30 | yes |
| whole | whole | −669.0291 | −652.6123 | −1.115 | O–H 0.97, O–H 0.98 | H–O 2.01, O–Y 2.47 | 1.04 | 0.11 | yes |
| split | split | −669.0268 | −652.6123 | −1.113 | O–H 0.97 | H–O 0.96, O–Ga 1.88 | 0.79 | 0.67 | yes |
| whole | whole | −668.9830 | −652.6123 | −1.069 | O–H 0.96, O–H 0.99 | H–O 1.80, O–Y 2.39 | 1.75 | 0.07 | yes |
| whole | whole | −668.9827 | −652.6123 | −1.069 | O–H 0.96, O–H 1.03 | H–O 1.51, O–Ga 2.03 | 0.89 | 0.24 | yes |
| split | split | −668.9082 | −652.6123 | −0.994 | O–H 0.96 | H–O 0.96, O–Ga 1.91 | 0.30 | 1.40 | yes |
| split | split | −668.8961 | −652.6123 | −0.982 | O–H 0.96 | H–O 1.00, O–Ga 1.83 | 0.62 | 1.68 | yes |
| split | split | −668.7267 | −652.6123 | −0.812 | O–H 0.96 | H–O 0.96, O–Ga 1.93 | 0.97 | 0.52 | yes |
| split | split | −667.7720 | −652.6123 | 0.142 | O–H 0.96 | H–O 0.99, O–Y 2.02 | 0.44 | 0.54 | yes |
| split | split | −667.2167 | −652.6123 | 0.698 | O–H 0.95 | H–O 0.97, O–Y 2.02 | −0.37 | 0.37 | yes |
| split | split | −665.0241 | −652.6123 | 2.890 | O–H 1.00 | O–O 1.47, H–Ga 1.51 | 0.63 | 1.60 | yes |
| split | split | −664.3902 | −652.6123 | 3.524 | O–H 1.05 | O–O 1.46, H–Ga 1.61 | 0.82 | 0.35 | yes |
| split | split | −663.7700 | −652.6123 | 4.144 | O–H 0.98 | H–B 1.28, O–O 1.45 | 0.80 | 0.39 | yes |
| split | split | −663.1967 | −652.6123 | 4.718 | none | H–O 1.03, O–O 1.49 | 0.43 | 0.87 | yes |

#### CO₂

| Started | Ended | Energy (eV) | E_slab (eV) | Adsorption energy (eV) | Its bonds (Å) | Closest contacts (Å) | Height (Å) | Face's largest move (Å) | Counts |
| --- | --- | --- | --- | --- | --- | --- | --- | --- | --- |
| whole | whole | −678.3033 | −652.6123 | −0.934 | C–O 1.15, C–O 1.17 | O–Y 2.47, C–O 3.04 | 1.93 | 0.10 | yes |
| whole | whole | −678.2903 | −652.6123 | −0.921 | C–O 1.15, C–O 1.17 | O–Y 2.45, C–O 2.94 | 2.06 | 0.08 | yes |
| whole | whole | −678.2837 | −652.6123 | −0.914 | C–O 1.15, C–O 1.17 | O–Y 2.45, C–O 2.84 | 2.05 | 0.08 | yes |
| whole | whole | −678.2805 | −652.6123 | −0.911 | C–O 1.15, C–O 1.17 | O–Y 2.47, C–O 2.98 | 1.98 | 0.09 | yes |
| whole | whole | −678.2768 | −652.6123 | −0.908 | C–O 1.15, C–O 1.17 | O–Y 2.45, C–O 2.80 | 2.09 | 0.08 | yes |
| whole | whole | −678.2554 | −652.6123 | −0.886 | C–O 1.15, C–O 1.17 | O–Y 2.48, C–O 2.87 | 1.91 | 0.09 | yes |
| whole | whole | −678.2521 | −652.6123 | −0.883 | C–O 1.15, C–O 1.17 | O–Y 2.48, C–O 3.08 | 1.92 | 0.10 | yes |
| whole | whole | −678.2176 | −652.6123 | −0.848 | C–O 1.15, C–O 1.17 | O–Y 2.47, C–O 3.21 | 1.79 | 0.11 | yes |
| whole | whole | −678.2011 | −652.6123 | −0.832 | C–O 1.15, C–O 1.17 | O–Y 2.45, C–O 3.19 | 2.37 | 0.04 | yes |
| whole | whole | −678.1896 | −652.6123 | −0.820 | C–O 1.15, C–O 1.17 | O–Y 2.51, C–O 2.80 | 2.18 | 0.09 | yes |
| whole | whole | −678.1811 | −652.6123 | −0.812 | C–O 1.15, C–O 1.17 | O–Y 2.48, C–O 3.20 | 2.00 | 0.07 | yes |
| whole | whole | −678.1607 | −652.6123 | −0.791 | C–O 1.15, C–O 1.17 | O–Y 2.47, C–O 2.90 | 2.39 | 0.05 | yes |
| whole | whole | −677.8074 | −652.6123 | −0.438 | C–O 1.16, C–O 1.16 | O–O 2.90, C–O 2.91 | 2.24 | 0.03 | yes |
| whole | whole | −677.7388 | −652.6123 | −0.370 | C–O 1.16, C–O 1.16 | C–O 2.63, O–O 2.90 | 2.35 | 0.07 | yes |

#### CO

| Started | Ended | Energy (eV) | E_slab (eV) | Adsorption energy (eV) | Its bonds (Å) | Closest contacts (Å) | Height (Å) | Face's largest move (Å) | Counts |
| --- | --- | --- | --- | --- | --- | --- | --- | --- | --- |
| whole | whole | −669.2932 | −652.6123 | −0.641 | O–C 1.12 | C–Y 2.76, O–O 3.33 | 2.03 | 0.05 | yes |
| whole | whole | −669.2921 | −652.6123 | −0.640 | O–C 1.12 | C–Y 2.75, O–O 3.32 | 2.13 | 0.05 | yes |
| whole | whole | −669.2913 | −652.6123 | −0.640 | O–C 1.12 | C–Y 2.74, O–O 3.35 | 2.15 | 0.05 | yes |
| whole | whole | −669.2885 | −652.6123 | −0.637 | O–C 1.12 | C–Y 2.76, O–O 3.38 | 2.03 | 0.05 | yes |
| whole | whole | −669.2569 | −652.6123 | −0.605 | O–C 1.12 | C–Y 2.73, O–Y 3.84 | 2.07 | 0.08 | yes |
| whole | whole | −669.1455 | −652.6123 | −0.494 | O–C 1.14 | O–Y 2.58, C–O 3.06 | 1.68 | 0.08 | yes |
| whole | whole | −669.1280 | −652.6123 | −0.476 | O–C 1.14 | O–Y 2.59, C–O 2.99 | 1.79 | 0.06 | yes |
| whole | whole | −669.1246 | −652.6123 | −0.473 | O–C 1.14 | O–Y 2.59, C–O 3.04 | 1.81 | 0.06 | yes |
| whole | whole | −669.1160 | −652.6123 | −0.464 | O–C 1.13 | O–Y 2.60, C–O 3.17 | 1.60 | 0.08 | yes |
| whole | whole | −668.8888 | −652.6123 | −0.237 | O–C 1.13 | C–B 3.11, O–O 3.35 | 1.96 | 0.07 | yes, though still falling |
| whole | whole | −668.8689 | −652.6123 | −0.217 | O–C 1.13 | C–O 2.89, O–O 3.20 | 2.33 | 0.03 | yes |
| whole | whole | −668.8521 | −652.6123 | −0.200 | O–C 1.13 | C–O 3.14, O–O 3.26 | 2.67 | 0.05 | yes |
| whole | whole | −668.8184 | −652.6123 | −0.167 | O–C 1.13 | C–O 3.07, O–O 3.23 | 2.61 | 0.04 | yes |
| whole | whole | −668.8002 | −652.6123 | −0.148 | O–C 1.13 | C–O 3.12, O–O 3.21 | 2.55 | 0.03 | yes |

#### NH₃

| Started | Ended | Energy (eV) | E_slab (eV) | Adsorption energy (eV) | Its bonds (Å) | Closest contacts (Å) | Height (Å) | Face's largest move (Å) | Counts |
| --- | --- | --- | --- | --- | --- | --- | --- | --- | --- |
| whole | whole | −674.9390 | −652.6123 | −1.550 | N–H 1.01, N–H 1.02, N–H 1.02 | H–O 2.27, N–Y 2.48 | 1.39 | 0.13 | yes |
| whole | whole | −674.8975 | −652.6123 | −1.508 | N–H 1.01, N–H 1.02, N–H 1.02 | H–O 2.20, N–Y 2.48 | 1.53 | 0.10 | yes |
| whole | whole | −674.8940 | −652.6123 | −1.505 | N–H 1.01, N–H 1.02, N–H 1.02 | H–O 2.32, N–Y 2.49 | 1.54 | 0.10 | yes |
| whole | whole | −674.8905 | −652.6123 | −1.501 | N–H 1.01, N–H 1.02, N–H 1.02 | H–O 2.32, N–Y 2.49 | 1.54 | 0.10 | yes |
| whole | whole | −674.8897 | −652.6123 | −1.501 | N–H 1.01, N–H 1.02, N–H 1.02 | H–O 2.23, N–Y 2.49 | 1.52 | 0.11 | yes |
| whole | whole | −674.8889 | −652.6123 | −1.500 | N–H 1.01, N–H 1.01, N–H 1.02 | H–O 2.18, N–Y 2.49 | 1.54 | 0.11 | yes |
| whole | whole | −674.8889 | −652.6123 | −1.500 | N–H 1.01, N–H 1.02, N–H 1.02 | H–O 2.24, N–Y 2.49 | 1.51 | 0.11 | yes |
| whole | whole | −674.8887 | −652.6123 | −1.500 | N–H 1.01, N–H 1.02, N–H 1.02 | H–O 2.19, N–Y 2.49 | 1.51 | 0.11 | yes |
| whole | whole | −674.8886 | −652.6123 | −1.500 | N–H 1.01, N–H 1.02, N–H 1.03 | H–O 2.30, N–Y 2.49 | 1.25 | 0.13 | yes |
| whole | whole | −674.8886 | −652.6123 | −1.500 | N–H 1.01, N–H 1.02, N–H 1.02 | H–O 2.09, N–Y 2.48 | 1.51 | 0.10 | yes |
| whole | whole | −674.8868 | −652.6123 | −1.498 | N–H 1.01, N–H 1.02, N–H 1.03 | H–O 2.18, N–Y 2.49 | 1.19 | 0.14 | yes |
| whole | whole | −674.8764 | −652.6123 | −1.487 | N–H 1.01, N–H 1.01, N–H 1.02 | H–O 2.34, N–Y 2.48 | 1.61 | 0.09 | yes |
| whole | whole | −674.6255 | −652.6123 | −1.236 | N–H 1.01, N–H 1.01, N–H 1.03 | H–O 1.74, N–Ga 2.06 | 1.17 | 0.30 | yes |
| whole | whole | −674.6243 | −652.6123 | −1.235 | N–H 1.01, N–H 1.01, N–H 1.04 | H–O 1.74, N–Ga 2.05 | 1.17 | 0.31 | yes |

For the most strongly bound try, NH₃, E = −674.9390 − (−652.6123) − (−20.7768) = −1.550 eV.

### The check in DFT

These lowest tries are run as they are in r²SCAN+rVV10, with a dipole correction, a 600 eV cutoff and a 2×1×1 mesh. Forces remain, since DFT relaxes nothing here and the held atoms never moved. For the clean slab VASP printed:

```
       N       E                     dE             d eps       ncg     rms          rms(c)
DAV:   1    -0.827424887961E+03   -0.82742E+03   -0.16808E+01  1840   0.180E+01    0.405E+00
DAV:   2    -0.827242997648E+03    0.18189E+00   -0.17137E+00  2256   0.556E+00    0.433E+00
DAV:   3    -0.827263153743E+03   -0.20156E-01   -0.22992E-01  2360   0.143E+00    0.476E+00
DAV:   4    -0.827264627789E+03   -0.14740E-02   -0.28453E-02  2504   0.533E-01    0.601E+00
DAV:   5    -0.827258218567E+03    0.64092E-02   -0.10898E-01  2304   0.203E+00    0.290E+00
DAV:   6    -0.827258067836E+03    0.15073E-03   -0.28736E-02  2280   0.560E-01    0.236E+00
DAV:   7    -0.827256504238E+03    0.15636E-02   -0.61512E-03  2648   0.267E-01    0.185E+00
DAV:   8    -0.827254398537E+03    0.21057E-02   -0.26771E-03  2240   0.199E-01    0.110E+00
DAV:   9    -0.827252930302E+03    0.14682E-02   -0.15714E-03  2184   0.146E-01    0.646E-01
DAV:  10    -0.827251309740E+03    0.16206E-02   -0.13983E-03  2216   0.216E-01    0.249E-01
DAV:  11    -0.827251773473E+03   -0.46373E-03   -0.53865E-04  1696   0.125E-01    0.258E-01
DAV:  12    -0.827251204756E+03    0.56872E-03   -0.85257E-04  1960   0.184E-01    0.102E-01
DAV:  13    -0.827251534125E+03   -0.32937E-03   -0.19500E-04  1296   0.514E-02    0.557E-02
DAV:  14    -0.827251797736E+03   -0.26361E-03   -0.66083E-05  1096   0.539E-02    0.678E-02
DAV:  15    -0.827251462340E+03    0.33540E-03   -0.44153E-05  1136   0.330E-02    0.447E-02
DAV:  16    -0.827251509549E+03   -0.47209E-04   -0.20650E-05  1080   0.246E-02
   1 F= -.82725151E+03 E0= -.82725151E+03  d E =-.259634E-36

  FREE ENERGIE OF THE ION-ELECTRON SYSTEM (eV)
  ---------------------------------------------------
  free  energy   TOTEN  =      -827.25150955 eV

  energy  without entropy=     -827.25150955  energy(sigma->0) =     -827.25150955

 dipolmoment           0.000000      0.000000     -0.458003 electrons x Angstroem
```

With NH₃:

```
       N       E                     dE             d eps       ncg     rms          rms(c)
DAV:   1    -0.849176726481E+03   -0.84918E+03   -0.16948E+01  1880   0.179E+01    0.402E+00
DAV:   2    -0.849008797951E+03    0.16793E+00   -0.17471E+00  2296   0.547E+00    0.435E+00
DAV:   3    -0.849028761164E+03   -0.19963E-01   -0.23209E-01  2480   0.139E+00    0.486E+00
DAV:   4    -0.849027520361E+03    0.12408E-02   -0.30466E-02  2560   0.863E-01    0.633E+00
DAV:   5    -0.849021251619E+03    0.62687E-02   -0.22883E-01  2376   0.322E+00    0.100E+00
DAV:   6    -0.849017420376E+03    0.38312E-02   -0.41737E-02  2296   0.814E-01    0.831E-01
DAV:   7    -0.849014395761E+03    0.30246E-02   -0.11344E-02  2696   0.355E-01    0.756E-01
DAV:   8    -0.849012724413E+03    0.16713E-02   -0.23037E-03  2384   0.156E-01    0.700E-01
DAV:   9    -0.849010795350E+03    0.19291E-02   -0.31656E-03  2264   0.400E-01    0.706E-01
DAV:  10    -0.849011156898E+03   -0.36155E-03   -0.35469E-03  2408   0.390E-01    0.454E-01
DAV:  11    -0.849012189154E+03   -0.10323E-02   -0.62226E-04  1592   0.834E-02    0.217E-01
DAV:  12    -0.849012545390E+03   -0.35624E-03   -0.93182E-05  1152   0.892E-02    0.140E-01
DAV:  13    -0.849012863448E+03   -0.31806E-03   -0.73274E-04  1864   0.123E-01    0.101E-01
DAV:  14    -0.849013075580E+03   -0.21213E-03   -0.75908E-05  1200   0.455E-02    0.496E-02
DAV:  15    -0.849013292107E+03   -0.21653E-03   -0.40653E-05  1056   0.475E-02    0.258E-02
DAV:  16    -0.849013303205E+03   -0.11098E-04   -0.30639E-05  1200   0.456E-02
   1 F= -.84901330E+03 E0= -.84901330E+03  d E =-.435050E-22

  FREE ENERGIE OF THE ION-ELECTRON SYSTEM (eV)
  ---------------------------------------------------
  free  energy   TOTEN  =      -849.01330320 eV

  energy  without entropy=     -849.01330320  energy(sigma->0) =     -849.01330320

 dipolmoment           0.000000      0.000000     -0.865053 electrons x Angstroem

 POSITION                                       TOTAL-FORCE (eV/Angst)
 -----------------------------------------------------------------------------------
      4.09459      6.13849     18.55690         0.010613      0.001934      0.028426
      5.69401      6.39278     18.76676         0.017037     -0.007523      0.071337
      4.84758      7.33678     17.74264        -0.010604      0.042223     -0.035177
      9.89154      8.26095      9.01681        -0.091852      0.015266     -0.164975
      4.24394      3.55723      8.98409         0.034908     -0.045614      0.013039
      6.63378      6.56059      8.76060         0.019808      0.046804     -0.174315
      1.29794      1.42800      8.83426        -0.003928      0.027822     -0.139537
      2.79103      6.52242     11.26108        -0.349919     -0.618069      0.265767
      5.41950      1.27183     11.26188         0.548291     -0.199473      0.770176
      5.59880      8.86326     11.30459         0.207810      0.411753     -0.306897
      8.22727      3.61267     11.30539        -0.229694      1.035601     -1.585334
      9.61181      8.85778     13.57730        -0.032110      0.040087     -0.036261
      4.18220      3.65039     13.60118         0.025931      0.046925     -0.073447
      6.79420      6.48120     13.62069         0.066203     -0.007022     -0.007471
      1.42726      1.34589     13.61832         0.047616     -0.004014      0.000877
      2.48765      7.11449     15.85029        -0.012759     -0.013189      0.059228
      5.15957      1.84632     15.77107         0.030279     -0.057210     -0.019894
      5.74391      8.93281     16.02802        -0.041922     -0.027842      0.066873
      8.39131      3.72738     16.18076         0.017837     -0.021132      0.021142
      4.95590      6.37204     18.07064         0.006032     -0.041618      0.003266
      2.22347      7.20125      8.26655        -0.028751      0.031227      0.167271
      5.25075      0.80786      7.96980         0.007837      0.008482     -0.002138
      7.60586      6.06011      7.99173         0.039761     -0.036266      0.090992
      2.36888      1.01476      8.11821        -0.037547     -0.040577      0.080247
      5.45553      6.94415      8.15415         0.054683     -0.062711      0.033968
      8.28976      1.77635      8.19794         0.156730     -0.013053      0.037937
      2.85088      9.07206      9.36109         0.046868      0.100603      0.086200
      5.50587      3.51798      8.98136        -0.339157      0.118062      0.018127
      8.68405      8.54701      9.57624        -0.105425      0.000906      0.115655
      3.03177      3.73219      9.29953         0.276487     -0.103007      0.071171
      5.55305      9.04048      9.93505         0.038858     -0.067665      0.176140
      8.03925      3.91845     10.01617         0.010755     -0.080750      0.156262
      1.42548      1.50934     10.25284        -0.002972      0.056670      0.003010
      6.78367      6.56733     10.20279        -0.002324      0.006608      0.073035
      3.90203      6.43585     10.45537        -0.014179     -0.005890     -0.114102
      6.58974      1.39250     10.55306        -0.430117     -0.229440      0.386317
      4.22584      1.21346     10.57399        -0.708458      1.408325      0.687464
      9.69973      6.48888     10.69953         0.277844     -0.564825      1.226679
      1.31857      3.64621     11.86694         1.222020     -0.569251      0.331786
      6.79246      8.92162     11.99247         0.358520     -0.099840     -0.010267
      4.42856      8.74258     12.01341         0.051656     -0.309030      0.045707
      7.10700      3.65606     12.10722        -0.302304     -0.302469      1.301861
      4.04887      3.58956     12.23773        -0.113378     -0.062513     -1.095919
      9.50806      8.74274     12.23930         0.136260     -0.040495     -0.183266
      2.95681      6.42822     12.61733        -0.069338      0.310803      0.662015
      5.48832      1.19448     12.64827        -0.244438     -0.093747     -0.206933
      7.91329      6.50307     12.82652        -0.014864     -0.041568      0.029754
      2.56194      1.22578     12.83602         0.016412     -0.020686      0.019531
      5.55041      6.42134     13.05392        -0.006484     -0.025596      0.018838
      8.32874      1.40054     13.07084        -0.020071     -0.030680      0.030317
      2.70698      8.92903     14.13595         0.009491     -0.021816     -0.014925
      5.42645      3.73645     14.15600        -0.035502      0.002608     -0.018036
      8.48726      8.98673     14.36385        -0.053278      0.049056     -0.024223
      3.07320      3.79247     14.39191        -0.041604      0.012184      0.010227
      5.64891      8.88064     14.58557        -0.021926     -0.010754     -0.014184
      8.24580      3.68364     14.75324         0.030747      0.039004      0.015818
      1.50844      1.33344     14.97103        -0.030638     -0.038726      0.003882
      6.90736      6.38796     14.97427        -0.003896     -0.056417      0.007629
      3.76398      6.78730     15.42570        -0.033981     -0.008869     -0.049032
      6.49205      1.60399     15.50889        -0.034380      0.048825     -0.029665
      4.14424      1.15296     15.13971         0.064558      0.029133      0.026622
      9.55475      6.39740     15.36725         0.104621     -0.069510      0.029137
      1.40314      3.27831     16.76168        -0.068015      0.098779     -0.017024
      6.88403      8.48417     16.67833        -0.073648      0.101265      0.031011
      4.68950      9.36740     16.74804         0.046271     -0.013326     -0.073799
      7.36535      4.23753     16.89373        -0.035522      0.069471      0.013071
      4.58520      2.84475     16.57495         0.074483     -0.073204      0.035189
     10.18575      8.14948     16.64793         0.025644     -0.057042     -0.061398
      4.10653      7.71403      9.01071        -0.103531     -0.095485     -0.120468
      3.82291      0.25449      8.92918        -0.003874     -0.033098     -0.072468
      6.57226      1.75471      8.70907         0.008669     -0.075778     -0.090645
      2.80336      2.44730     11.27834        -1.536576     -0.905667      0.178915
      8.21494      7.68779     11.28813        -0.713422     -0.235299     -1.576207
      4.22783      7.69697     13.69072         0.046671      0.073481     -0.128037
      4.11050      0.00178     13.58325         0.022619     -0.036333     -0.074177
      6.96270      2.59882     13.74102         0.014120     -0.084764     -0.061168
      2.77137      2.52471     15.78927         0.012426     -0.071139      0.023776
      8.18916      7.66979     15.72880         0.035655      0.059580      0.017904
      9.27622      5.26173      8.87389         0.018951      0.208373     -0.353518
      0.03351      0.01333     11.28323         0.457087      0.585833     -0.135296
      5.50915      5.06754     11.28323         1.457055      0.603681     -0.646927
      9.53286      5.08375     13.55152        -0.025493      0.008919     -0.060152
      0.04010      0.01499     16.03132        -0.058928     -0.047641      0.153662
      5.54886      4.95249     16.12058        -0.069314      0.077344      0.080020
 -----------------------------------------------------------------------------------
    total drift:                                0.057518      0.020654     -0.081450
```

For NH₃ alone:

```
  FREE ENERGIE OF THE ION-ELECTRON SYSTEM (eV)
  ---------------------------------------------------
  free  energy   TOTEN  =       -20.19720939 eV

  energy  without entropy=      -20.19720939  energy(sigma->0) =      -20.19720939
```

So E = −849.0133 − (−827.2515) − (−20.1972) = −1.565 eV, against PET-MAD's −1.550. The largest force on the molecule's atoms is 0.07 eV/Å.

With H₂O:

```
       N       E                     dE             d eps       ncg     rms          rms(c)
DAV:   1    -0.843929791947E+03   -0.84393E+03   -0.16829E+01  1856   0.179E+01    0.403E+00
DAV:   2    -0.843758080404E+03    0.17171E+00   -0.17396E+00  2312   0.548E+00    0.434E+00
DAV:   3    -0.843778121463E+03   -0.20041E-01   -0.23090E-01  2456   0.143E+00    0.479E+00
DAV:   4    -0.843778848282E+03   -0.72682E-03   -0.28341E-02  2560   0.604E-01    0.610E+00
DAV:   5    -0.843773088457E+03    0.57598E-02   -0.13180E-01  2392   0.242E+00    0.235E+00
DAV:   6    -0.843772270663E+03    0.81779E-03   -0.32242E-02  2328   0.608E-01    0.193E+00
DAV:   7    -0.843770351337E+03    0.19193E-02   -0.71567E-03  2736   0.283E-01    0.152E+00
DAV:   8    -0.843768042173E+03    0.23092E-02   -0.26141E-03  2360   0.213E-01    0.901E-01
DAV:   9    -0.843766313030E+03    0.17291E-02   -0.18037E-03  2216   0.215E-01    0.488E-01
DAV:  10    -0.843764790932E+03    0.15221E-02   -0.17609E-03  2312   0.294E-01    0.265E-01
DAV:  11    -0.843765656693E+03   -0.86576E-03   -0.78166E-04  1936   0.130E-01    0.246E-01
DAV:  12    -0.843765567022E+03    0.89671E-04   -0.35889E-04  1464   0.136E-01    0.129E-01
DAV:  13    -0.843765133645E+03    0.43338E-03   -0.28365E-04  1472   0.740E-02    0.106E-01
DAV:  14    -0.843765500954E+03   -0.36731E-03   -0.82161E-05  1192   0.478E-02    0.700E-02
DAV:  15    -0.843765528994E+03   -0.28040E-04   -0.15704E-04  1272   0.122E-01
   1 F= -.84376553E+03 E0= -.84376553E+03  d E =-.350901E-12

  FREE ENERGIE OF THE ION-ELECTRON SYSTEM (eV)
  ---------------------------------------------------
  free  energy   TOTEN  =      -843.76552899 eV

  energy  without entropy=     -843.76552899  energy(sigma->0) =     -843.76552899

 dipolmoment           0.000000      0.000000     -0.502486 electrons x Angstroem

 POSITION                                       TOTAL-FORCE (eV/Angst)
 -----------------------------------------------------------------------------------
      7.23665      2.12289     17.93830         0.001636      0.007266      0.021198
      8.73633      2.22090     17.79369        -0.028534     -0.008590      0.069827
      9.89154      8.26095      9.01681        -0.081359      0.028607     -0.161154
      4.24394      3.55723      8.98409         0.025795     -0.045482      0.007669
      6.63378      6.56059      8.76060         0.011092      0.048292     -0.192372
      1.29794      1.42800      8.83426        -0.000422      0.025530     -0.128028
      2.79103      6.52242     11.26108        -0.305500     -0.588325      0.345718
      5.41950      1.27183     11.26188         0.562554     -0.219855      0.770283
      5.59880      8.86326     11.30459         0.202177      0.446287     -0.311988
      8.22727      3.61267     11.30539        -0.251041      0.999166     -1.566273
      9.62757      8.83913     13.58598         0.002184      0.025811     -0.065313
      4.16655      3.66333     13.59316         0.009454      0.028247     -0.049463
      6.79737      6.49923     13.63586         0.060529     -0.017355     -0.023615
      1.41149      1.33938     13.63481         0.043416      0.013696     -0.011623
      2.49750      7.05444     15.91120         0.042282     -0.028508     -0.059453
      5.14005      1.85864     15.72789        -0.050525     -0.016680      0.066209
      5.77035      8.93901     16.04437         0.052709     -0.052270      0.036838
      8.35277      3.79041     16.12922        -0.102692     -0.010415      0.110078
      2.22347      7.20125      8.26655        -0.032638      0.017683      0.165348
      5.25075      0.80786      7.96980         0.007752      0.011609     -0.002426
      7.60586      6.06011      7.99173         0.036597     -0.034645      0.096563
      2.36888      1.01476      8.11821        -0.036677     -0.039556      0.072532
      5.45553      6.94415      8.15415         0.059021     -0.065836      0.032730
      8.28976      1.77635      8.19794         0.156512     -0.011126      0.032015
      2.85088      9.07206      9.36109         0.048291      0.080528      0.051131
      5.50587      3.51798      8.98136        -0.337100      0.131398      0.030129
      8.68405      8.54701      9.57624        -0.113233     -0.005381      0.107506
      3.03177      3.73219      9.29953         0.280972     -0.101115      0.072610
      5.55305      9.04048      9.93505         0.042897     -0.073504      0.183609
      8.03925      3.91845     10.01617         0.015716     -0.064872      0.136408
      1.42548      1.50934     10.25284         0.015348      0.067886     -0.011490
      6.78367      6.56733     10.20279        -0.031536     -0.014868      0.086055
      3.90203      6.43585     10.45537         0.012001     -0.021567     -0.125014
      6.58974      1.39250     10.55306        -0.453152     -0.217643      0.378383
      4.22584      1.21346     10.57399        -0.727525      1.420817      0.715724
      9.69973      6.48888     10.69953         0.254984     -0.599754      1.233177
      1.31857      3.64621     11.86694         1.246777     -0.615785      0.274454
      6.79246      8.92162     11.99247         0.322354     -0.100782     -0.051041
      4.42856      8.74258     12.01341         0.104740     -0.271844     -0.020827
      7.10700      3.65606     12.10722        -0.343870     -0.360110      1.285364
      4.04887      3.58956     12.23773        -0.261435     -0.104525     -1.279148
      9.50806      8.74274     12.23930         0.318372      0.007251      0.003073
      2.95681      6.42822     12.61733         0.013769      0.311195      0.690519
      5.48832      1.19448     12.64827        -0.237822     -0.035652     -0.263523
      7.89837      6.51003     12.81793        -0.025389     -0.030439      0.023832
      2.55301      1.23026     12.85563         0.024663     -0.037768      0.025957
      5.53862      6.41816     13.09320        -0.013047     -0.033025      0.024771
      8.32508      1.38670     13.06072        -0.020323     -0.033881      0.039556
      2.71151      8.87311     14.16942        -0.013481      0.050379      0.015318
      5.42222      3.75750     14.12984        -0.007703     -0.007049     -0.043025
      8.49420      8.97612     14.36041        -0.039180      0.044608      0.005798
      3.07352      3.82175     14.39959        -0.030299     -0.003466     -0.058799
      5.65834      8.85747     14.58673        -0.021840      0.009687      0.036862
      8.22478      3.71712     14.72301         0.009095     -0.008934     -0.007592
      1.45842      1.35903     14.99099        -0.046124     -0.058083     -0.016360
      6.93998      6.39756     14.98548        -0.037447     -0.070860     -0.021285
      3.80105      6.72686     15.55934        -0.024111      0.040485     -0.044430
      6.46067      1.62733     15.43739         0.018296     -0.021963     -0.013182
      4.11563      1.16468     15.11769         0.051848      0.012531      0.043601
      9.58859      6.34559     15.37369         0.031920     -0.020303      0.016926
      1.38479      3.37454     16.74032        -0.067189      0.030472     -0.058211
      6.91974      8.50205     16.67484        -0.174353      0.091267     -0.001095
      4.73788      9.43929     16.73494         0.010447     -0.048773     -0.020882
      7.29254      4.23134     16.85349         0.028865     -0.008619     -0.092706
      4.57059      2.85919     16.54783         0.089737     -0.093425     -0.067749
     10.14086      8.10078     16.66394         0.046081     -0.004986      0.021526
      8.02128      1.55442     17.97638         0.031964      0.020849     -0.028268
      4.10653      7.71403      9.01071        -0.113108     -0.080908     -0.123248
      3.82291      0.25449      8.92918        -0.008780     -0.036896     -0.077968
      6.57226      1.75471      8.70907         0.018045     -0.086601     -0.086078
      2.80336      2.44730     11.27834        -1.633796     -1.008595      0.272392
      8.21494      7.68779     11.28813        -0.671686     -0.135606     -1.586606
      4.23681      7.73725     13.70288         0.011071     -0.021186     -0.061507
      6.90397     10.09033     13.59071         0.011999     -0.008524     -0.106126
      6.95226      2.55572     13.72391        -0.003698      0.005512     -0.011998
      2.73970      2.52643     15.76917         0.061645      0.041815      0.071798
      8.24857      7.68277     15.76673         0.042081      0.001896      0.047608
      9.27622      5.26173      8.87389         0.019047      0.203965     -0.360426
      0.03351      0.01333     11.28323         0.422783      0.526949     -0.158555
      5.50915      5.06754     11.28323         1.520730      0.706007     -0.519445
      9.52004      5.10324     13.52861        -0.025396      0.007195     -0.066521
      2.82893     10.10693     16.19862        -0.039454      0.045394     -0.005940
      5.48523      4.97122     15.97305         0.011219      0.075657      0.239660
 -----------------------------------------------------------------------------------
    total drift:                                0.055168      0.024655     -0.047133
```

For H₂O alone:

```
  FREE ENERGIE OF THE ION-ELECTRON SYSTEM (eV)
  ---------------------------------------------------
  free  energy   TOTEN  =       -15.06444121 eV

  energy  without entropy=      -15.06444121  energy(sigma->0) =      -15.06444121
```

So E = −843.7655 − (−827.2515) − (−15.0644) = −1.450 eV, against PET-MAD's −1.443. The largest force on the molecule's atoms is 0.08 eV/Å.

With H₂O, split:

```
       N       E                     dE             d eps       ncg     rms          rms(c)
DAV:   1    -0.843811736169E+03   -0.84381E+03   -0.16785E+01  1880   0.179E+01    0.402E+00
DAV:   2    -0.843643832063E+03    0.16790E+00   -0.17258E+00  2304   0.544E+00    0.437E+00
DAV:   3    -0.843664227080E+03   -0.20395E-01   -0.22974E-01  2488   0.139E+00    0.485E+00
DAV:   4    -0.843663454437E+03    0.77264E-03   -0.28284E-02  2560   0.757E-01    0.629E+00
DAV:   5    -0.843657909090E+03    0.55453E-02   -0.19380E-01  2368   0.284E+00    0.118E+00
DAV:   6    -0.843655190030E+03    0.27191E-02   -0.36232E-02  2320   0.720E-01    0.981E-01
DAV:   7    -0.843653036152E+03    0.21539E-02   -0.87553E-03  2720   0.279E-01    0.945E-01
DAV:   8    -0.843651334018E+03    0.17021E-02   -0.19239E-03  2424   0.144E-01    0.672E-01
DAV:   9    -0.843648148784E+03    0.31852E-02   -0.27681E-03  2240   0.385E-01    0.648E-01
DAV:  10    -0.843647641859E+03    0.50692E-03   -0.33008E-03  2424   0.387E-01    0.537E-01
DAV:  11    -0.843648986739E+03   -0.13449E-02   -0.69575E-04  1752   0.962E-02    0.220E-01
DAV:  12    -0.843649265050E+03   -0.27831E-03   -0.11691E-04  1208   0.771E-02    0.154E-01
DAV:  13    -0.843649385512E+03   -0.12046E-03   -0.81744E-04  1944   0.159E-01    0.134E-01
DAV:  14    -0.843649637437E+03   -0.25193E-03   -0.12061E-04  1280   0.482E-02    0.770E-02
DAV:  15    -0.843649841705E+03   -0.20427E-03   -0.35144E-05  1144   0.345E-02    0.347E-02
DAV:  16    -0.843649965154E+03   -0.12345E-03   -0.24059E-05  1176   0.286E-02    0.131E-02
DAV:  17    -0.843649952662E+03    0.12493E-04   -0.14957E-05  1176   0.234E-02
   1 F= -.84364995E+03 E0= -.84364995E+03  d E =-.519764E-17

  FREE ENERGIE OF THE ION-ELECTRON SYSTEM (eV)
  ---------------------------------------------------
  free  energy   TOTEN  =      -843.64995266 eV

  energy  without entropy=     -843.64995266  energy(sigma->0) =     -843.64995266

 dipolmoment           0.000000      0.000000     -0.530632 electrons x Angstroem

 POSITION                                       TOTAL-FORCE (eV/Angst)
 -----------------------------------------------------------------------------------
      3.87256      5.11842     18.57773         0.169922      0.040656      0.021955
      7.46200      4.00076     17.80081         0.059174      0.074589      0.307043
      9.89154      8.26095      9.01681        -0.090717      0.020849     -0.165013
      4.24394      3.55723      8.98409         0.025854     -0.047130      0.012287
      6.63378      6.56059      8.76060         0.024487      0.047000     -0.195799
      1.29794      1.42800      8.83426        -0.010544      0.032095     -0.111732
      2.79103      6.52242     11.26108        -0.337405     -0.613700      0.302894
      5.41950      1.27183     11.26188         0.562753     -0.196950      0.728879
      5.59880      8.86326     11.30459         0.225318      0.420753     -0.381461
      8.22727      3.61267     11.30539        -0.226120      1.046092     -1.547411
      9.60744      8.87276     13.57723        -0.019013      0.010601     -0.025702
      4.19765      3.64851     13.60075         0.014053      0.013096     -0.032117
      6.79531      6.48321     13.65704         0.018931     -0.004571      0.070253
      1.42843      1.36670     13.59777         0.038728     -0.015605      0.080816
      2.45946      7.12739     15.85791         0.077477     -0.023391      0.075053
      5.19132      1.83179     15.74789        -0.074908     -0.004763      0.016642
      5.76617      9.03048     16.05648        -0.030625     -0.002218      0.092879
      8.45178      3.67520     16.10421         0.123959     -0.045071     -0.007655
      2.22347      7.20125      8.26655        -0.028583      0.027394      0.167006
      5.25075      0.80786      7.96980         0.007169      0.006511     -0.007231
      7.60586      6.06011      7.99173         0.032696     -0.032019      0.095112
      2.36888      1.01476      8.11821        -0.029877     -0.047006      0.070849
      5.45553      6.94415      8.15415         0.057564     -0.062410      0.038362
      8.28976      1.77635      8.19794         0.151304     -0.011826      0.025391
      2.85088      9.07206      9.36109         0.051791      0.091573      0.075309
      5.50587      3.51798      8.98136        -0.335260      0.125000      0.022388
      8.68405      8.54701      9.57624        -0.112617     -0.002850      0.108948
      3.03177      3.73219      9.29953         0.280795     -0.097407      0.064918
      5.55305      9.04048      9.93505         0.032336     -0.082214      0.219532
      8.03925      3.91845     10.01617         0.017701     -0.068409      0.139672
      1.42548      1.50934     10.25284        -0.014104      0.052439     -0.059217
      6.78367      6.56733     10.20279        -0.001395      0.013907      0.108967
      3.90203      6.43585     10.45537        -0.006132     -0.001335     -0.115455
      6.58974      1.39250     10.55306        -0.426855     -0.227237      0.368225
      4.22584      1.21346     10.57399        -0.671320      1.388669      0.679154
      9.69973      6.48888     10.69953         0.238111     -0.569208      1.233108
      1.31857      3.64621     11.86694         1.232848     -0.476167      0.429832
      6.79246      8.92162     11.99247         0.294654     -0.153104     -0.094388
      4.42856      8.74258     12.01341         0.098399     -0.269959     -0.027269
      7.10700      3.65606     12.10722        -0.297027     -0.283323      1.174547
      4.04887      3.58956     12.23773        -0.233926     -0.044525     -0.977762
      9.50806      8.74274     12.23930         0.163512     -0.052593     -0.367247
      2.95681      6.42822     12.61733        -0.008111      0.390524      0.553762
      5.48832      1.19448     12.64827        -0.128916     -0.038296     -0.363784
      7.90763      6.50006     12.84361        -0.012218     -0.043432      0.050663
      2.56118      1.23535     12.81905         0.029194     -0.058784     -0.016044
      5.54760      6.42066     13.08358        -0.036620     -0.067693      0.033366
      8.32721      1.40869     13.05614        -0.012058     -0.007553     -0.026321
      2.70140      8.96024     14.13280        -0.013425      0.007091     -0.087689
      5.43927      3.70361     14.14841        -0.056184      0.064127     -0.003968
      8.47209      8.98384     14.34289         0.021244      0.029993      0.002978
      3.11491      3.84215     14.43334        -0.077482     -0.000352     -0.011971
      5.62519      8.91987     14.60112        -0.015869     -0.111027     -0.115910
      8.23839      3.71044     14.74755        -0.048180     -0.009081     -0.095003
      1.51304      1.37991     14.94502        -0.101703     -0.027739     -0.045764
      6.89986      6.41583     15.01370        -0.059701     -0.069491      0.023954
      3.73955      6.83876     15.39874         0.000093     -0.026289     -0.051776
      6.52947      1.60698     15.50350         0.052204     -0.021188     -0.103178
      4.18359      1.15417     15.07992         0.007570     -0.003366      0.045438
      9.54342      6.37580     15.40056         0.042288     -0.071835      0.006414
      1.39777      3.23238     16.74733        -0.080029      0.095454     -0.024195
      6.92331      8.60688     16.66685        -0.110094      0.010637      0.076080
      4.75535      9.57349     16.75729        -0.041237     -0.065494     -0.092362
      7.37524      4.19557     16.86753        -0.114472      0.005926     -0.161102
      4.60302      2.79119     16.56543         0.015406     -0.089310     -0.017338
     10.14721      8.18061     16.61341         0.012675     -0.042315     -0.028667
      4.51188      5.39348     17.92007        -0.115075      0.042127      0.023508
      4.10653      7.71403      9.01071        -0.115023     -0.093781     -0.131099
      3.82291      0.25449      8.92918         0.000396     -0.011235     -0.075120
      6.57226      1.75471      8.70907         0.016422     -0.078982     -0.089078
      2.80336      2.44730     11.27834        -1.537819     -0.893642      0.115505
      8.21494      7.68779     11.28813        -0.686955     -0.282359     -1.440391
      4.23550      7.74062     13.69277         0.061461      0.032890     -0.061655
      6.89348     10.08552     13.57853         0.058969      0.000884     -0.033847
      6.92902      2.56213     13.70177         0.044455     -0.019825      0.098964
      2.82202      2.47428     15.78051        -0.013781      0.038140      0.180522
      8.18361      7.70606     15.74824         0.055252     -0.039946      0.054160
      9.27622      5.26173      8.87389         0.019351      0.192521     -0.355552
      0.03351      0.01333     11.28323         0.423603      0.564343     -0.148311
      5.50915      5.06754     11.28323         1.501686      0.711490     -0.462704
      9.54934      5.10929     13.54500        -0.050620      0.006407     -0.085977
      0.06719      0.02018     16.05469         0.013223      0.010265      0.088053
      5.23385      5.08339     16.06670         0.006968     -0.006040      0.160873
 -----------------------------------------------------------------------------------
    total drift:                                0.055866      0.011717      0.008115
```

So E = −843.6500 − (−827.2515) − (−15.0644) = −1.334 eV, against PET-MAD's −1.334. The largest force on the molecule's atoms is 0.32 eV/Å.

With CO₂:

```
       N       E                     dE             d eps       ncg     rms          rms(c)
DAV:   1    -0.853401172090E+03   -0.85340E+03   -0.17198E+01  1896   0.181E+01    0.407E+00
DAV:   2    -0.853219865185E+03    0.18131E+00   -0.17624E+00  2328   0.547E+00    0.434E+00
DAV:   3    -0.853240680885E+03   -0.20816E-01   -0.23544E-01  2528   0.139E+00    0.484E+00
DAV:   4    -0.853240093942E+03    0.58694E-03   -0.28431E-02  2568   0.773E-01    0.629E+00
DAV:   5    -0.853234564149E+03    0.55298E-02   -0.20026E-01  2440   0.286E+00    0.104E+00
DAV:   6    -0.853232100070E+03    0.24641E-02   -0.36907E-02  2328   0.712E-01    0.864E-01
DAV:   7    -0.853229979553E+03    0.21205E-02   -0.90919E-03  2720   0.274E-01    0.885E-01
DAV:   8    -0.853228461425E+03    0.15181E-02   -0.17694E-03  2360   0.123E-01    0.651E-01
DAV:   9    -0.853225400282E+03    0.30611E-02   -0.24964E-03  2288   0.314E-01    0.680E-01
DAV:  10    -0.853224748421E+03    0.65186E-03   -0.39135E-03  2472   0.417E-01    0.574E-01
DAV:  11    -0.853226059176E+03   -0.13108E-02   -0.73382E-04  1784   0.909E-02    0.239E-01
DAV:  12    -0.853226221678E+03   -0.16250E-03   -0.57571E-05  1208   0.416E-02    0.200E-01
DAV:  13    -0.853226179470E+03    0.42208E-04   -0.94235E-05  1216   0.684E-02
   1 F= -.85322618E+03 E0= -.85322618E+03  d E =-.903615E-35

  FREE ENERGIE OF THE ION-ELECTRON SYSTEM (eV)
  ---------------------------------------------------
  free  energy   TOTEN  =      -853.22617947 eV

  energy  without entropy=     -853.22617947  energy(sigma->0) =     -853.22617947

 dipolmoment           0.000000      0.000000     -0.678577 electrons x Angstroem

 POSITION                                       TOTAL-FORCE (eV/Angst)
 -----------------------------------------------------------------------------------
      9.89154      8.26095      9.01681        -0.085442      0.014376     -0.166179
      4.24394      3.55723      8.98409         0.039708     -0.045797      0.011060
      6.63378      6.56059      8.76060         0.020778      0.046512     -0.178217
      1.29794      1.42800      8.83426        -0.003639      0.027762     -0.143486
      2.79103      6.52242     11.26108        -0.351763     -0.611700      0.262523
      5.41950      1.27183     11.26188         0.557895     -0.200288      0.768620
      5.59880      8.86326     11.30459         0.167890      0.411257     -0.309488
      8.22727      3.61267     11.30539        -0.247002      1.047197     -1.583601
      9.61097      8.84638     13.57945        -0.008571      0.005109     -0.024933
      4.18443      3.65038     13.60005         0.022316      0.031193     -0.068301
      6.79653      6.47179     13.61891         0.052522      0.009522     -0.009893
      1.42921      1.34132     13.62036         0.035243      0.007848      0.007436
      2.49657      7.10224     15.86963        -0.048057     -0.008312      0.065782
      5.16465      1.83109     15.76621         0.047523     -0.037510     -0.016806
      5.74106      8.91902     16.02957        -0.030283     -0.052621      0.109353
      8.39408      3.73749     16.16233         0.001558     -0.035238      0.046146
      4.66008      7.14442     18.77359        -0.018216      0.115926     -0.063670
      2.22347      7.20125      8.26655        -0.031612      0.033656      0.167106
      5.25075      0.80786      7.96980         0.009053      0.011241      0.007180
      7.60586      6.06011      7.99173         0.035283     -0.032987      0.094733
      2.36888      1.01476      8.11821        -0.046268     -0.036665      0.085724
      5.45553      6.94415      8.15415         0.056304     -0.061478      0.036113
      8.28976      1.77635      8.19794         0.162048     -0.015911      0.043323
      2.85088      9.07206      9.36109         0.046160      0.093715      0.075551
      5.50587      3.51798      8.98136        -0.344779      0.117040      0.017010
      8.68405      8.54701      9.57624        -0.106956      0.002710      0.114588
      3.03177      3.73219      9.29953         0.277873     -0.103615      0.074923
      5.55305      9.04048      9.93505         0.047173     -0.066550      0.182174
      8.03925      3.91845     10.01617         0.017746     -0.079174      0.156192
      1.42548      1.50934     10.25284        -0.000809      0.058882      0.001750
      6.78367      6.56733     10.20279        -0.007057      0.006951      0.071167
      3.90203      6.43585     10.45537        -0.015931     -0.010183     -0.111488
      6.58974      1.39250     10.55306        -0.439732     -0.229775      0.388213
      4.22584      1.21346     10.57399        -0.705177      1.412841      0.693704
      9.69973      6.48888     10.69953         0.295184     -0.565751      1.223240
      1.31857      3.64621     11.86694         1.240252     -0.581404      0.339364
      6.79246      8.92162     11.99247         0.366320     -0.111332     -0.026647
      4.42856      8.74258     12.01341         0.067130     -0.314385      0.046993
      7.10700      3.65606     12.10722        -0.307103     -0.350888      1.304882
      4.04887      3.58956     12.23773        -0.083680     -0.058927     -1.046402
      9.50806      8.74274     12.23930         0.140501     -0.030398     -0.110611
      2.95681      6.42822     12.61733        -0.048526      0.299845      0.685050
      5.48832      1.19448     12.64827        -0.235086     -0.092564     -0.207191
      7.91433      6.49848     12.82292        -0.032703     -0.032082      0.040270
      2.56405      1.22315     12.83681        -0.005283     -0.009356      0.049219
      5.55018      6.41735     13.05448         0.007492     -0.043899      0.018476
      8.33043      1.38878     13.07125         0.008773     -0.029405      0.026985
      2.70631      8.90735     14.14214        -0.003333     -0.007197      0.000799
      5.43203      3.73622     14.15578        -0.042003      0.038481      0.011082
      8.48616      8.97327     14.36690        -0.027872      0.040652     -0.019603
      3.08164      3.79455     14.39643        -0.014805     -0.008041      0.009092
      5.65096      8.86119     14.58295        -0.021228      0.003402     -0.013424
      8.25458      3.67316     14.73619         0.006428      0.054583      0.041570
      1.50629      1.33432     14.97323        -0.025669     -0.028569     -0.028393
      6.91227      6.36592     14.97042        -0.043608     -0.098976      0.011384
      3.77528      6.76901     15.45017         0.044341     -0.030395     -0.022657
      6.49671      1.59377     15.49841        -0.070516      0.057060     -0.016478
      4.14684      1.14054     15.13773         0.051364      0.046270      0.043012
      9.56390      6.39441     15.37169         0.076869     -0.078687      0.010934
      1.41479      3.31861     16.74601        -0.140789      0.052018     -0.031515
      6.87050      8.44800     16.68319        -0.057756      0.109216      0.013613
      4.70268      9.39958     16.73530         0.000766     -0.013779     -0.070764
      7.34772      4.23864     16.85914        -0.001659      0.028382     -0.020636
      4.59136      2.83173     16.57110         0.064886     -0.057559     -0.007986
     10.19622      8.13601     16.66725         0.070385     -0.076797     -0.087521
      4.38557      8.02444     19.45564        -0.027634      0.126017      0.148772
      4.92833      6.20545     18.13039         0.063488     -0.192440     -0.126629
      4.10653      7.71403      9.01071        -0.104963     -0.095840     -0.119547
      3.82291      0.25449      8.92918        -0.006328     -0.033738     -0.076148
      6.57226      1.75471      8.70907         0.008437     -0.076295     -0.088992
      2.80336      2.44730     11.27834        -1.552092     -0.924183      0.170919
      8.21494      7.68779     11.28813        -0.706396     -0.248638     -1.583848
      4.23198      7.69380     13.69471         0.038603      0.067669     -0.144096
      6.89638     10.10253     13.58267         0.037853     -0.054242     -0.066136
      6.96840      2.58592     13.73857        -0.013352     -0.046882     -0.084061
      2.77063      2.51591     15.79034        -0.005543     -0.018044      0.050534
      8.18764      7.65217     15.73434         0.007933      0.060682      0.036958
      9.27622      5.26173      8.87389         0.022121      0.209066     -0.350898
      0.03351      0.01333     11.28323         0.454205      0.549096     -0.166448
      5.50915      5.06754     11.28323         1.475640      0.601277     -0.682302
      9.53632      5.08264     13.55422        -0.027481      0.020780     -0.085165
      2.83013     10.10523     16.03929        -0.056282      0.007754      0.181585
      5.52556      4.93142     16.10088         0.006934      0.112510      0.015055
 -----------------------------------------------------------------------------------
    total drift:                                0.059011     -0.011064     -0.072734
```

For CO₂ alone:

```
  FREE ENERGIE OF THE ION-ELECTRON SYSTEM (eV)
  ---------------------------------------------------
  free  energy   TOTEN  =       -25.19075556 eV

  energy  without entropy=      -25.19075556  energy(sigma->0) =      -25.19075556
```

So E = −853.2262 − (−827.2515) − (−25.1908) = −0.784 eV, against PET-MAD's −0.934. The largest force on the molecule's atoms is 0.24 eV/Å.

### Result

| Molecule | PET-MAD (eV) | DFT at that geometry, where checked (eV) | Closest contacts (Å) |
| --- | --- | --- | --- |
| NH₃ | −1.55 | −1.56 | H–O 2.27, N–Y 2.48 |
| H₂O | −1.44 | −1.45 | H–O 1.76, O–Y 2.37 |
| H₂O, split | −1.33 or lower | −1.33 | H–O 0.96, O–Y 2.01 |
| CO₂ | −0.93 | −0.78 | O–Y 2.47, C–O 3.04 |
| CO | −0.64 |  | C–Y 2.76, O–O 3.33 |

DFT differs from PET-MAD by −0.01, −0.01, 0.00 and +0.15 eV. The largest in size, 0.15 eV, is taken as PET-MAD's error bar for the molecules that were checked.

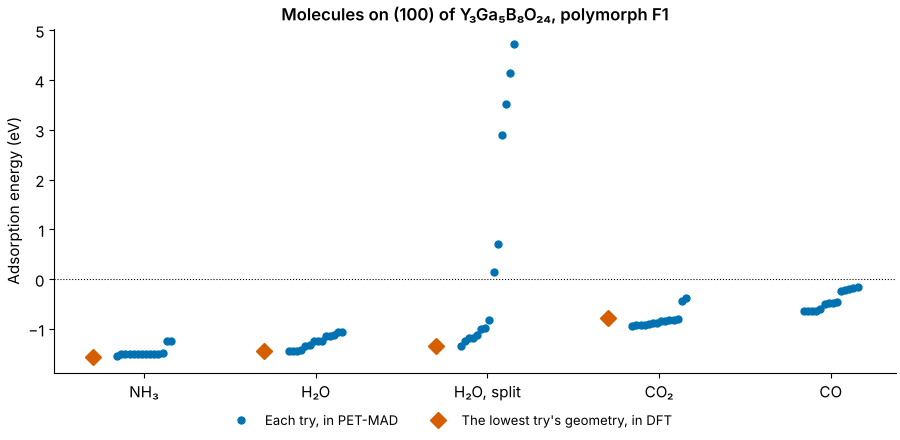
The adsorption energy at the end of each try that counts. Below zero the molecule is bound.

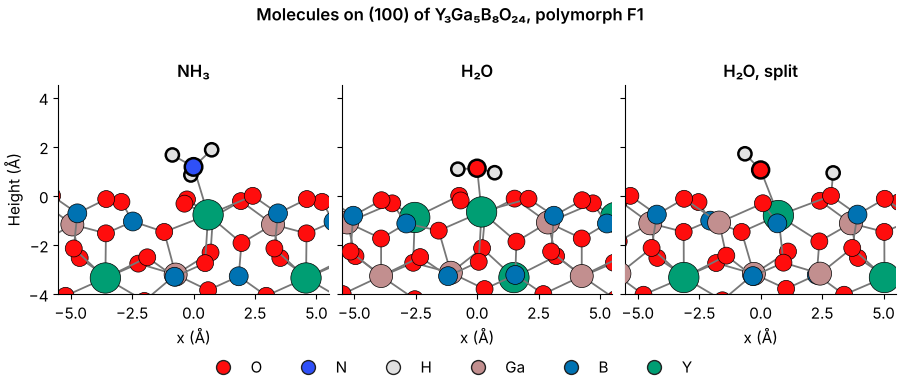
The geometries of the most strongly bound molecules in PET-MAD, seen along y, with a slice of the slab 7.2 Å deep. The molecule's atoms have heavy outlines and are drawn in front, and heights are from the face's outermost atom, which can lie outside the slice.

### Limits

These are static energies at 0 K for one molecule in each cell, with no zero-point energy or entropy. No barrier to splitting was calculated, and a search from random starts can miss the lowest site. Molecules with a spin, such as O₂, were left out, as PET-MAD has none. CO₂ was only started straight, and its lowest try stayed nearly so. Bent and bonded to the face, it might bind far more strongly. The lowest try of H₂O, split hadn't finished relaxing, so its energy is an upper bound in PET-MAD.
